# Simulated properties of Zn3Ga8Co, polymorph F2 (part 1 of 3)

Zn3Ga8Co is treated as an alloy, with no charges. A structure search gave the polymorphs and their orderings their names. “The learned potential” is the interatomic potential of that search. Our DFT code, like VASP, is a plane-wave DFT code. These logs supplement a report on the compound, whose other calculations supply the inputs that aren't derived here.

F2-183, an ordering of polymorph F2, as partly relaxed in r²SCAN+rVV10 with no U, in fractional coordinates:
P1; a 6.412, b 10.846, c 12.092, α 69.4, β 84.6, γ 87.5
Zn 0.107 0.252 0.379
Zn 0.160 0.883 0.448
Zn 0.954 0.930 0.753
Zn 0.755 0.361 0.244
Zn 0.607 0.992 0.233
Zn 0.620 0.743 0.372
Zn 0.656 0.405 0.449
Zn 0.341 0.595 0.553
Zn 0.446 0.429 0.758
Zn 0.266 0.460 0.426
Zn 0.073 0.299 0.781
Zn 0.924 0.703 0.220
Ga 0.057 0.071 0.250
Ga 0.895 0.759 0.624
Ga 0.851 0.107 0.553
Ga 0.767 0.964 0.428
Ga 0.527 0.190 0.438
Ga 0.379 0.010 0.759
Ga 0.247 0.634 0.759
Ga 0.478 0.811 0.565
Ga 0.576 0.802 0.771
Ga 0.241 0.033 0.561
Ga 0.566 0.552 0.902
Ga 0.802 0.225 0.103
Ga 0.433 0.447 0.106
Ga 0.497 0.998 0.000
Ga 0.189 0.774 0.901
Ga 0.754 0.749 0.000
Ga 0.429 0.199 0.233
Ga 0.559 0.572 0.249
Ga 0.380 0.280 0.628
Ga 0.249 0.861 0.238
Ga 0.042 0.670 0.424
Ga 0.873 0.501 0.769
Ga 0.759 0.139 0.761
Ga 0.969 0.329 0.571
Ga 0.733 0.549 0.567
Ga 0.075 0.050 0.901
Ga 0.301 0.720 0.097
Ga 0.919 0.949 0.102
Ga 0.996 0.496 0.002
Ga 0.693 0.272 0.906
Ga 0.248 0.254 0.992
Ga 0.104 0.492 0.234
Co 0.899 0.683 0.844
Co 0.108 0.310 0.154
Co 0.410 0.181 0.842
Co 0.589 0.812 0.152
Zn has 7 to 10 neighbours at 2.46–2.95 Å (uncounted ones from 2.94); Ga has 2 to 9 neighbours at 2.30–2.98 Å (uncounted ones from 2.84); Co has 9 neighbours at 2.30–2.57 Å.

F2-567, an ordering of polymorph F2, as partly relaxed in r²SCAN+rVV10 with no U, in fractional coordinates:
P1; a 6.413, b 10.840, c 12.077, α 70.0, β 84.4, γ 87.3
Zn 0.062 0.069 0.241
Zn 0.159 0.906 0.446
Zn 0.906 0.758 0.625
Zn 0.845 0.096 0.557
Zn 0.955 0.927 0.754
Zn 0.241 0.633 0.760
Zn 0.499 0.998 0.004
Zn 0.425 0.198 0.226
Zn 0.389 0.256 0.623
Zn 0.461 0.432 0.746
Zn 0.030 0.693 0.435
Zn 0.744 0.545 0.565
Ga 0.106 0.230 0.372
Ga 0.773 0.960 0.428
Ga 0.739 0.357 0.240
Ga 0.537 0.179 0.430
Ga 0.373 0.002 0.776
Ga 0.469 0.831 0.568
Ga 0.585 0.805 0.768
Ga 0.240 0.044 0.571
Ga 0.557 0.557 0.895
Ga 0.810 0.221 0.094
Ga 0.425 0.441 0.096
Ga 0.191 0.765 0.901
Ga 0.752 0.755 0.001
Ga 0.617 0.994 0.230
Ga 0.628 0.740 0.381
Ga 0.543 0.568 0.244
Ga 0.646 0.400 0.449
Ga 0.344 0.611 0.555
Ga 0.248 0.467 0.435
Ga 0.253 0.857 0.247
Ga 0.873 0.511 0.762
Ga 0.741 0.134 0.760
Ga 0.963 0.318 0.569
Ga 0.087 0.311 0.772
Ga 0.059 0.061 0.897
Ga 0.315 0.739 0.089
Ga 0.931 0.946 0.099
Ga 0.988 0.496 0.998
Ga 0.684 0.274 0.901
Ga 0.259 0.239 0.009
Ga 0.125 0.494 0.231
Ga 0.938 0.698 0.230
Co 0.891 0.683 0.850
Co 0.087 0.316 0.157
Co 0.395 0.187 0.843
Co 0.605 0.803 0.167
Zn has 2 to 10 neighbours at 2.41–2.97 Å (uncounted ones from 2.89); Ga has 2 to 8 neighbours at 2.31–2.95 Å (uncounted ones from 2.80); Co has 9 neighbours at 2.31–2.56 Å.

A calculation below may use another cell or other axes, or relax the structure again.

## Charges and bonding of Zn3Ga8Co in polymorph F2

Values are weighted means over 2 orderings of this polymorph, ordering F2-183 (P1) (85%) and ordering F2-2 (P-1) (2%), which together stand for 87% of its weight at 300 K. Each one's share includes the orderings that it stands for, which have no DFT of their own.

Bader's analysis divides space at the surfaces across which the electron density has no gradient, so that each nucleus has a basin. The basins were found in the density of all electrons, rebuilt from the projector-augmented waves, with the weights of Yu and Trinkle in critic2. The smooth valence density was then added up in them, since a grid can't resolve the cusps at the nuclei.

### Ordering F2-183 (P1)

The cell has 48 atoms, and these vectors in Å, which fix the axes x, y and z and all fractional coordinates: a₁ = (6.4118, 0.0015, -0.0022); a₂ = (0.4732, 10.8360, 0.0162); a₃ = (1.1330, 4.1914, 11.2856). The density is that of r²SCAN+rVV10 in VASP at 600 eV, on a 5×4×3 mesh of k-points, and is tabulated on a grid of 108×192×216 points.

```
       N       E                     dE             d eps       ncg     rms          rms(c)
DAV:   1    -0.510628651627E+03   -0.51063E+03   -0.19148E-03 28920   0.849E-02    0.159E-01
DAV:   2    -0.510628676930E+03   -0.25303E-04   -0.29644E-04 25185   0.217E-01    0.175E-01
DAV:   3    -0.510628681922E+03   -0.49911E-05   -0.77551E-05 21915   0.530E-02    0.191E-01
DAV:   4    -0.510628647866E+03    0.34055E-04   -0.19274E-05 16785   0.983E-02    0.226E-01
DAV:   5    -0.510628708816E+03   -0.60950E-04   -0.19337E-05 17010   0.706E-02    0.187E-01
DAV:   6    -0.510628938581E+03   -0.22976E-03   -0.55286E-05 20295   0.149E-01    0.391E-02
DAV:   7    -0.510628959297E+03   -0.20717E-04   -0.99976E-06 16110   0.712E-02    0.199E-02
DAV:   8    -0.510628997038E+03   -0.37741E-04   -0.74011E-06 15855   0.455E-02    0.283E-02
DAV:   9    -0.510628988968E+03    0.80699E-05   -0.58460E-06 15750   0.386E-02
   1 F= -.51062899E+03 E0= -.51059769E+03  d E =-.625882E-01
```

This is critic2's table, with the atoms in order of atomic number. Volumes are in bohr³, each of 0.14818 Å³. The last column has the valence electrons in each basin, and the columns cp, ncp and mult, which label the sites, aren't used. Nor are Pop and Lap, the sums of the whole density and its Laplacian, which the cusps spoil.

```
* Integrated atomic properties
# Integrable properties 1 to 4
# Id   cp   ncp   Name  Z   mult     Volume            Pop             Lap          electrons
  1    1    1      Co   27  --   8.98449872E+01  2.83186521E+01  5.23632668E-01  1.75995867E+01
  2    2    2      Co   27  --   9.06686408E+01  2.67353657E+01 -4.81846185E-01  1.75813038E+01
  3    3    3      Co   27  --   8.95924351E+01  2.82834187E+01 -1.93860434E+00  1.76046334E+01
  4    4    4      Co   27  --   8.95897229E+01  2.72649465E+01 -5.04600679E-01  1.76047616E+01
  5    5    5      Zn   30  --   1.00708866E+02  2.87342251E+01 -3.86107174E-01  1.18326220E+01
  6    6    6      Zn   30  --   1.04067140E+02  2.90777955E+01 -1.00433139E+00  1.19689140E+01
  7    7    7      Zn   30  --   1.01482549E+02  2.91610173E+01  1.93539431E-01  1.18894837E+01
  8    8    8      Zn   30  --   1.01583718E+02  2.87024544E+01 -7.18847985E-01  1.18941247E+01
  9    9    9      Zn   30  --   1.02741528E+02  2.86979747E+01  2.39062234E-01  1.19343841E+01
  10   10   10     Zn   30  --   1.01201530E+02  3.02086194E+01 -4.01117524E-01  1.18135410E+01
  11   11   11     Zn   30  --   1.03066135E+02  3.02331414E+01  3.50252500E-02  1.19601022E+01
  12   12   12     Zn   30  --   1.04874561E+02  2.93100112E+01 -3.93261921E-01  1.19767066E+01
  13   13   13     Zn   30  --   1.00303780E+02  3.03252339E+01 -6.00848818E-01  1.19158591E+01
  14   14   14     Zn   30  --   1.04316078E+02  2.92940874E+01  3.43799301E-01  1.20356541E+01
  15   15   15     Zn   30  --   9.98348556E+01  2.99298679E+01  3.63968190E-01  1.19703482E+01
  16   16   16     Zn   30  --   9.95268399E+01  2.95588317E+01  3.32993760E-01  1.19740753E+01
  17   17   17     Ga   31  --   1.15053651E+02  3.16311062E+01  9.20016542E-01  1.29377149E+01
  18   18   18     Ga   31  --   1.11846397E+02  2.98221923E+01  1.49231977E-01  1.28852494E+01
  19   19   19     Ga   31  --   1.19162478E+02  3.02970674E+01  4.74979680E-01  1.30813115E+01
  20   20   20     Ga   31  --   1.21167033E+02  3.03199747E+01 -7.35965097E-02  1.30237604E+01
  21   21   21     Ga   31  --   1.20431592E+02  3.03427527E+01  2.91587318E-01  1.30876032E+01
  22   22   22     Ga   31  --   1.14207047E+02  3.59353601E+01  6.57483955E-01  1.29562769E+01
  23   23   23     Ga   31  --   1.14407526E+02  3.03197919E+01 -1.06203162E-01  1.29652789E+01
  24   24   24     Ga   31  --   1.19095349E+02  3.01984412E+01  8.72695391E-01  1.30971356E+01
  25   25   25     Ga   31  --   1.13911049E+02  3.06808660E+01 -7.14469221E-02  1.29856437E+01
  26   26   26     Ga   31  --   1.21790651E+02  3.05252469E+01  3.66139293E-01  1.30565823E+01
  27   27   27     Ga   31  --   1.16477187E+02  3.36285229E+01  6.00775103E-01  1.29828790E+01
  28   28   28     Ga   31  --   1.13618565E+02  3.03195375E+01  8.19189275E-01  1.29353020E+01
  29   29   29     Ga   31  --   1.16392065E+02  3.10112830E+01 -3.65548059E-01  1.29832021E+01
  30   30   30     Ga   31  --   1.15618535E+02  2.97627685E+01  2.45130992E-01  1.26599018E+01
  31   31   31     Ga   31  --   1.13628521E+02  2.96385502E+01  3.75486051E-01  1.29414775E+01
  32   32   32     Ga   31  --   1.15402757E+02  3.03050812E+01  1.99296912E-01  1.26875082E+01
  33   33   33     Ga   31  --   1.13851827E+02  2.98347538E+01  3.02266710E-01  1.29852896E+01
  34   34   34     Ga   31  --   1.14037563E+02  2.99531170E+01  1.68783796E-01  1.29798139E+01
  35   35   35     Ga   31  --   1.12868351E+02  3.02422307E+01  7.02313628E-01  1.28982172E+01
  36   36   36     Ga   31  --   1.13605168E+02  3.03391150E+01  2.92728411E-01  1.29589180E+01
  37   37   37     Ga   31  --   1.19280645E+02  2.97528976E+01 -1.05148931E-01  1.30592855E+01
  38   38   38     Ga   31  --   1.12493094E+02  3.20004677E+01 -6.84235942E-01  1.29926194E+01
  39   39   39     Ga   31  --   1.14240150E+02  3.11224746E+01  3.47398822E-01  1.29472629E+01
  40   40   40     Ga   31  --   1.19742593E+02  2.99050664E+01 -3.45433648E-01  1.30608587E+01
  41   41   41     Ga   31  --   1.18249797E+02  3.03967787E+01 -8.51250553E-01  1.31212548E+01
  42   42   42     Ga   31  --   1.17164120E+02  3.01893457E+01  1.21497958E-01  1.29942040E+01
  43   43   43     Ga   31  --   1.12125298E+02  2.99816782E+01  3.93476355E-01  1.29006921E+01
  44   44   44     Ga   31  --   1.17159586E+02  3.14919564E+01 -4.76940821E-01  1.29761924E+01
  45   45   45     Ga   31  --   1.15432185E+02  2.94048363E+01  6.30692925E-02  1.26696575E+01
  46   46   46     Ga   31  --   1.12882200E+02  3.11065538E+01 -9.98090237E-01  1.29204657E+01
  47   47   47     Ga   31  --   1.16371703E+02  3.17258916E+01  3.45622095E-03  1.26964560E+01
  48   48   48     Ga   31  --   1.13437301E+02  2.99169097E+01  1.08436285E-01  1.30158887E+01
------------------------------------------------------------------------------------------------
  Sum                            5.28855535E+03  1.44593826E+03  4.95835317E-12  6.28000004E+02
```

critic2 took 12.0 s, reading the grids included, with 16 threads (AMD EPYC).

The basins hold 628.000 of the cell's 628 valence electrons, and fill 783.68 of its 783.68 Å³. An atom's charge is the valence count that the calculation gives it, less the electrons N in its basin. Its radius is that of a sphere of the basin's volume.

| Site | Atoms | Fractional position | Valence | N | Charge (e) | Volume (Å³) | Radius (Å) |
| --- | --- | --- | --- | --- | --- | --- | --- |
| Zn1 | 1 | 0.107 0.252 0.379 | 12 | 11.833 | +0.167 | 14.92 | 1.53 |
| Zn2 | 1 | 0.160 0.883 0.448 | 12 | 11.969 | +0.031 | 15.42 | 1.54 |
| Zn3 | 1 | 0.954 0.930 0.753 | 12 | 11.889 | +0.111 | 15.04 | 1.53 |
| Zn4 | 1 | 0.755 0.361 0.244 | 12 | 11.894 | +0.106 | 15.05 | 1.53 |
| Zn5 | 1 | 0.607 0.992 0.233 | 12 | 11.934 | +0.066 | 15.22 | 1.54 |
| Zn6 | 1 | 0.620 0.743 0.372 | 12 | 11.813 | +0.187 | 15.00 | 1.53 |
| Zn7 | 1 | 0.656 0.405 0.449 | 12 | 11.960 | +0.040 | 15.27 | 1.54 |
| Zn8 | 1 | 0.341 0.595 0.553 | 12 | 11.977 | +0.023 | 15.54 | 1.55 |
| Zn9 | 1 | 0.446 0.429 0.758 | 12 | 11.916 | +0.084 | 14.86 | 1.53 |
| Zn10 | 1 | 0.266 0.461 0.426 | 12 | 12.036 | -0.036 | 15.46 | 1.55 |
| Zn11 | 1 | 0.073 0.299 0.781 | 12 | 11.970 | +0.030 | 14.79 | 1.52 |
| Zn12 | 1 | 0.924 0.703 0.220 | 12 | 11.974 | +0.026 | 14.75 | 1.52 |
| Ga1 | 1 | 0.057 0.071 0.250 | 13 | 12.938 | +0.062 | 17.05 | 1.60 |
| Ga2 | 1 | 0.895 0.759 0.624 | 13 | 12.885 | +0.115 | 16.57 | 1.58 |
| Ga3 | 1 | 0.851 0.107 0.553 | 13 | 13.081 | -0.081 | 17.66 | 1.62 |
| Ga4 | 1 | 0.767 0.964 0.428 | 13 | 13.024 | -0.024 | 17.96 | 1.62 |
| Ga5 | 1 | 0.527 0.190 0.438 | 13 | 13.088 | -0.088 | 17.85 | 1.62 |
| Ga6 | 1 | 0.379 0.010 0.759 | 13 | 12.956 | +0.044 | 16.92 | 1.59 |
| Ga7 | 1 | 0.247 0.634 0.759 | 13 | 12.965 | +0.035 | 16.95 | 1.59 |
| Ga8 | 1 | 0.478 0.811 0.565 | 13 | 13.097 | -0.097 | 17.65 | 1.62 |
| Ga9 | 1 | 0.576 0.802 0.771 | 13 | 12.986 | +0.014 | 16.88 | 1.59 |
| Ga10 | 1 | 0.240 0.033 0.561 | 13 | 13.057 | -0.057 | 18.05 | 1.63 |
| Ga11 | 1 | 0.566 0.552 0.902 | 13 | 12.983 | +0.017 | 17.26 | 1.60 |
| Ga12 | 1 | 0.802 0.225 0.103 | 13 | 12.935 | +0.065 | 16.84 | 1.59 |
| Ga13 | 1 | 0.433 0.447 0.106 | 13 | 12.983 | +0.017 | 17.25 | 1.60 |
| Ga14 | 1 | 0.497 0.998 0.000 | 13 | 12.660 | +0.340 | 17.13 | 1.60 |
| Ga15 | 1 | 0.189 0.774 0.901 | 13 | 12.941 | +0.059 | 16.84 | 1.59 |
| Ga16 | 1 | 0.754 0.749 0.000 | 13 | 12.688 | +0.312 | 17.10 | 1.60 |
| Ga17 | 1 | 0.429 0.199 0.233 | 13 | 12.985 | +0.015 | 16.87 | 1.59 |
| Ga18 | 1 | 0.559 0.572 0.249 | 13 | 12.980 | +0.020 | 16.90 | 1.59 |
| Ga19 | 1 | 0.380 0.280 0.628 | 13 | 12.898 | +0.102 | 16.73 | 1.59 |
| Ga20 | 1 | 0.249 0.861 0.238 | 13 | 12.959 | +0.041 | 16.83 | 1.59 |
| Ga21 | 1 | 0.042 0.670 0.424 | 13 | 13.059 | -0.059 | 17.68 | 1.62 |
| Ga22 | 1 | 0.873 0.501 0.769 | 13 | 12.993 | +0.007 | 16.67 | 1.58 |
| Ga23 | 1 | 0.759 0.139 0.761 | 13 | 12.947 | +0.053 | 16.93 | 1.59 |
| Ga24 | 1 | 0.969 0.329 0.571 | 13 | 13.061 | -0.061 | 17.74 | 1.62 |
| Ga25 | 1 | 0.733 0.549 0.567 | 13 | 13.121 | -0.121 | 17.52 | 1.61 |
| Ga26 | 1 | 0.075 0.050 0.901 | 13 | 12.994 | +0.006 | 17.36 | 1.61 |
| Ga27 | 1 | 0.301 0.720 0.097 | 13 | 12.901 | +0.099 | 16.62 | 1.58 |
| Ga28 | 1 | 0.919 0.949 0.102 | 13 | 12.976 | +0.024 | 17.36 | 1.61 |
| Ga29 | 1 | 0.996 0.496 0.002 | 13 | 12.670 | +0.330 | 17.11 | 1.60 |
| Ga30 | 1 | 0.693 0.272 0.906 | 13 | 12.921 | +0.079 | 16.73 | 1.59 |
| Ga31 | 1 | 0.248 0.254 0.992 | 13 | 12.697 | +0.303 | 17.24 | 1.60 |
| Ga32 | 1 | 0.104 0.492 0.234 | 13 | 13.016 | -0.016 | 16.81 | 1.59 |
| Co1 | 1 | 0.899 0.683 0.844 | 17 | 17.600 | -0.600 | 13.31 | 1.47 |
| Co2 | 1 | 0.108 0.310 0.154 | 17 | 17.581 | -0.581 | 13.44 | 1.47 |
| Co3 | 1 | 0.410 0.181 0.842 | 17 | 17.605 | -0.605 | 13.28 | 1.47 |
| Co4 | 1 | 0.589 0.812 0.152 | 17 | 17.605 | -0.605 | 13.28 | 1.47 |

For an error bar the charges were found again in r²SCAN with lighter settings: 500 eV, a 4×3×2 mesh, a grid of 90×150×180 points and no rVV10.

```
* Integrated atomic properties
# Integrable properties 1 to 4
# Id   cp   ncp   Name  Z   mult     Volume            Pop             Lap          electrons
  1    1    1      Co   27  --   8.93808299E+01  2.71172907E+01  4.93140360E-02  1.75835796E+01
  2    2    2      Co   27  --   9.02886414E+01  2.65085006E+01 -7.40911981E-01  1.75663944E+01
  3    3    3      Co   27  --   8.91737667E+01  2.73955967E+01  2.61224100E-01  1.75894580E+01
  4    4    4      Co   27  --   8.91887330E+01  2.91774382E+01 -7.15842545E-02  1.75892914E+01
  5    5    5      Zn   30  --   1.00473972E+02  2.96523689E+01  7.72540485E-01  1.18261258E+01
  6    6    6      Zn   30  --   1.03972700E+02  2.85487624E+01 -9.50722631E-01  1.19655946E+01
  7    7    7      Zn   30  --   1.00784677E+02  2.86545422E+01 -1.82420988E-01  1.18736853E+01
  8    8    8      Zn   30  --   1.01781035E+02  3.50728735E+01 -1.61226763E+00  1.18959774E+01
  9    9    9      Zn   30  --   1.02315943E+02  2.89734564E+01 -3.21950670E-01  1.19260996E+01
  10   10   10     Zn   30  --   1.01086758E+02  2.89956693E+01  7.94476781E-01  1.18105170E+01
  11   11   11     Zn   30  --   1.03084650E+02  2.92897547E+01 -5.21162346E-01  1.19600770E+01
  12   12   12     Zn   30  --   1.04825991E+02  2.88285646E+01  5.18681697E-01  1.19755134E+01
  13   13   13     Zn   30  --   9.96623656E+01  2.89236737E+01  6.76319195E-01  1.19015921E+01
  14   14   14     Zn   30  --   1.04152646E+02  3.16292814E+01 -1.48773421E+00  1.20314206E+01
  15   15   15     Zn   30  --   9.96744304E+01  2.85377145E+01  7.80527677E-02  1.19628353E+01
  16   16   16     Zn   30  --   9.94503742E+01  2.87597628E+01  2.63480685E-01  1.19695925E+01
  17   17   17     Ga   31  --   1.14655983E+02  3.16562608E+01  1.70778749E-01  1.29309359E+01
  18   18   18     Ga   31  --   1.11974430E+02  2.95209027E+01 -2.98625713E-01  1.28895128E+01
  19   19   19     Ga   31  --   1.19430801E+02  2.97589147E+01  1.39706393E-01  1.30899682E+01
  20   20   20     Ga   31  --   1.21150214E+02  3.14179892E+01 -9.15801328E-01  1.30242982E+01
  21   21   21     Ga   31  --   1.20492921E+02  2.95838129E+01 -3.35692795E-02  1.30863662E+01
  22   22   22     Ga   31  --   1.13965718E+02  2.97490040E+01  9.07368236E-02  1.29544126E+01
  23   23   23     Ga   31  --   1.14945471E+02  3.00968230E+01  1.82824058E-01  1.29756011E+01
  24   24   24     Ga   31  --   1.19229730E+02  2.99437846E+01  6.57246902E-01  1.30991822E+01
  25   25   25     Ga   31  --   1.14038257E+02  3.08671824E+01 -4.77143094E-01  1.29865310E+01
  26   26   26     Ga   31  --   1.21678418E+02  3.13202153E+01  3.82907341E-01  1.30543737E+01
  27   27   27     Ga   31  --   1.16650891E+02  3.12974841E+01  6.30390115E-01  1.29885750E+01
  28   28   28     Ga   31  --   1.13852996E+02  2.97899479E+01  2.79391162E+00  1.29429048E+01
  29   29   29     Ga   31  --   1.16516325E+02  5.12233575E+01 -1.75138003E+00  1.29879228E+01
  30   30   30     Ga   31  --   1.15612735E+02  3.00379550E+01 -1.05389483E+00  1.26639913E+01
  31   31   31     Ga   31  --   1.13760297E+02  3.39383473E+01 -3.34943590E-01  1.29453631E+01
  32   32   32     Ga   31  --   1.15983608E+02  3.00770513E+01  1.37789882E-01  1.27022282E+01
  33   33   33     Ga   31  --   1.14067727E+02  3.05343416E+01  1.33888215E+00  1.29891411E+01
  34   34   34     Ga   31  --   1.13867616E+02  2.99263343E+01 -7.96721269E-01  1.29794985E+01
  35   35   35     Ga   31  --   1.13097183E+02  3.51644806E+01 -1.57619111E+00  1.29053545E+01
  36   36   36     Ga   31  --   1.14143983E+02  3.02075120E+01  4.37072633E-01  1.29710369E+01
  37   37   37     Ga   31  --   1.19445186E+02  2.98141877E+01 -5.47809163E-02  1.30622515E+01
  38   38   38     Ga   31  --   1.12240657E+02  2.95656855E+01 -2.55982100E-01  1.29881155E+01
  39   39   39     Ga   31  --   1.14774571E+02  3.16629335E+01  4.44465612E-01  1.29581777E+01
  40   40   40     Ga   31  --   1.19847746E+02  3.01866393E+01 -7.84827527E-01  1.30627055E+01
  41   41   41     Ga   31  --   1.18231711E+02  3.07957167E+01 -8.36080253E-01  1.31213027E+01
  42   42   42     Ga   31  --   1.17328325E+02  2.96700899E+01  1.28084896E+00  1.29997544E+01
  43   43   43     Ga   31  --   1.12272578E+02  3.03684728E+01  2.78456833E+00  1.29047434E+01
  44   44   44     Ga   31  --   1.17351745E+02  2.95256386E+01  3.80769731E-01  1.29839772E+01
  45   45   45     Ga   31  --   1.15324595E+02  2.91481031E+01  6.41071695E-02  1.26711525E+01
  46   46   46     Ga   31  --   1.13069133E+02  3.08077778E+01 -3.03464738E-01  1.29262035E+01
  47   47   47     Ga   31  --   1.16964603E+02  2.95696525E+01  4.41322591E-01  1.27110578E+01
  48   48   48     Ga   31  --   1.13291683E+02  3.03674740E+01 -4.10258325E-01  1.30156180E+01
------------------------------------------------------------------------------------------------
  Sum                            5.28855535E+03  1.46365932E+03 -1.42980072E-11  6.28000012E+02
```

critic2 took 6.5 s, reading the grids included, with 16 threads (Intel(R) Xeon(R) Processor).

The error bar is the size of the change in each element's mean. It covers the settings, but neither the functional nor the choice of how to divide space.

| Element | First run (e) | Lighter settings (e) | ± |
| --- | --- | --- | --- |
| Zn | +0.070 | +0.075 | 0.006 |
| Ga | +0.049 | +0.045 | 0.004 |
| Co | -0.598 | -0.582 | 0.015 |

Hirshfeld's rule divides space otherwise. It shares the density at each point among the atoms in proportion to their free, neutral densities, and usually gives smaller charges. Here it was applied to the smooth valence density of the first run.

```
* Integrated atomic properties
# Integrable properties 1 to 4
# Id   cp   ncp   Name  Z   mult     Volume            Pop             Lap          electrons
  1    1    1      Co   27  --   8.92224315E+01  2.80807704E+01 -4.13157247E-01  1.73174016E+01
  2    2    2      Co   27  --   9.03254800E+01  2.65232541E+01 -2.92380199E-01  1.73258530E+01
  3    3    3      Co   27  --   8.89944174E+01  2.80480596E+01 -2.98850765E-01  1.73248226E+01
  4    4    4      Co   27  --   8.91081162E+01  2.70367850E+01 -2.02835389E-01  1.73328198E+01
  5    5    5      Zn   30  --   1.01977221E+02  2.87652749E+01 -5.56202568E-01  1.18679594E+01
  6    6    6      Zn   30  --   1.02898569E+02  2.90318800E+01 -6.79242382E-01  1.19239753E+01
  7    7    7      Zn   30  --   1.00638297E+02  2.91400649E+01 -7.22750208E-01  1.18730209E+01
  8    8    8      Zn   30  --   1.01207138E+02  2.86932250E+01 -5.97579593E-01  1.18891212E+01
  9    9    9      Zn   30  --   1.01112011E+02  2.86584296E+01 -6.41615889E-01  1.18992467E+01
  10   10   10     Zn   30  --   1.03025531E+02  3.02562688E+01 -4.52414853E-01  1.18658644E+01
  11   11   11     Zn   30  --   1.02370114E+02  3.02021788E+01 -5.58692670E-01  1.19299837E+01
  12   12   12     Zn   30  --   1.03039430E+02  2.92631900E+01 -5.01694370E-01  1.19309633E+01
  13   13   13     Zn   30  --   9.91815710E+01  3.02962122E+01 -6.28677927E-01  1.18911393E+01
  14   14   14     Zn   30  --   1.01209316E+02  2.92045909E+01 -5.51029657E-01  1.19471429E+01
  15   15   15     Zn   30  --   9.79022454E+01  2.98660253E+01 -7.19293380E-01  1.19106181E+01
  16   16   16     Zn   30  --   9.78920769E+01  2.94985191E+01 -6.85680190E-01  1.19179308E+01
  17   17   17     Ga   31  --   1.16232772E+02  3.16870044E+01  2.52891392E-01  1.29978139E+01
  18   18   18     Ga   31  --   1.14320603E+02  2.99030824E+01  2.75108215E-01  1.29701678E+01
  19   19   19     Ga   31  --   1.17643700E+02  3.02614202E+01  2.18156206E-01  1.30450976E+01
  20   20   20     Ga   31  --   1.20525942E+02  3.03242897E+01  2.56489848E-01  1.30275722E+01
  21   21   21     Ga   31  --   1.18736279E+02  3.03044803E+01  2.51384758E-01  1.30486651E+01
  22   22   22     Ga   31  --   1.14648865E+02  3.59715239E+01  6.86406655E-02  1.29972562E+01
  23   23   23     Ga   31  --   1.14472081E+02  3.03440342E+01  2.68728585E-01  1.29937842E+01
  24   24   24     Ga   31  --   1.17186869E+02  3.01485228E+01  2.58448755E-01  1.30468184E+01
  25   25   25     Ga   31  --   1.13679686E+02  3.06903246E+01  1.40616933E-01  1.29996345E+01
  26   26   26     Ga   31  --   1.20024057E+02  3.05077204E+01  2.28731540E-01  1.30386461E+01
  27   27   27     Ga   31  --   1.15381019E+02  3.36459226E+01  8.89129094E-02  1.30041773E+01
  28   28   28     Ga   31  --   1.14817332E+02  3.03818378E+01  2.40388051E-01  1.30025680E+01
  29   29   29     Ga   31  --   1.15771732E+02  3.10361399E+01  1.50846653E-01  1.30119848E+01
  30   30   30     Ga   31  --   1.20312861E+02  2.99492832E+01  2.80387868E-01  1.28605837E+01
  31   31   31     Ga   31  --   1.14227562E+02  2.96860305E+01  1.85033446E-01  1.29943783E+01
  32   32   32     Ga   31  --   1.19336388E+02  3.04688405E+01  2.94619325E-01  1.28642076E+01
  33   33   33     Ga   31  --   1.14205548E+02  2.98625096E+01  3.07158262E-01  1.30177288E+01
  34   34   34     Ga   31  --   1.14037974E+02  2.99833146E+01  4.56723633E-01  1.30141697E+01
  35   35   35     Ga   31  --   1.15021152E+02  3.03174929E+01  4.40322412E-01  1.29777519E+01
  36   36   36     Ga   31  --   1.14502644E+02  3.03838188E+01  3.33465423E-01  1.30079282E+01
  37   37   37     Ga   31  --   1.18285866E+02  2.97472558E+01  4.44988916E-01  1.30531601E+01
  38   38   38     Ga   31  --   1.12321133E+02  3.20195396E+01  2.32185641E-01  1.30160904E+01
  39   39   39     Ga   31  --   1.14871504E+02  3.11621126E+01  2.36022605E-01  1.29915331E+01
  40   40   40     Ga   31  --   1.18454528E+02  2.98888277E+01  3.67877703E-01  1.30441787E+01
  41   41   41     Ga   31  --   1.15901992E+02  3.03424039E+01  3.45451743E-01  1.30661970E+01
  42   42   42     Ga   31  --   1.15870920E+02  3.02029042E+01  2.15617172E-01  1.30115956E+01
  43   43   43     Ga   31  --   1.14074517E+02  3.00691150E+01  1.90868537E-01  1.29935614E+01
  44   44   44     Ga   31  --   1.16615639E+02  3.15228080E+01  2.31675786E-01  1.30109012E+01
  45   45   45     Ga   31  --   1.20149613E+02  2.95797703E+01  2.76633728E-01  1.28572651E+01
  46   46   46     Ga   31  --   1.14103870E+02  3.11770636E+01  2.42231779E-01  1.29961565E+01
  47   47   47     Ga   31  --   1.20031832E+02  3.18828332E+01  2.91147096E-01  1.28660444E+01
  48   48   48     Ga   31  --   1.12684904E+02  2.99213028E+01  4.30341700E-01  1.30245235E+01
------------------------------------------------------------------------------------------------
  Sum                            5.28855535E+03  1.44593826E+03 -7.65704222E-10  6.28000004E+02
```

critic2 took 27.9 s, reading the grids included, with 16 threads (AMD EPYC).

| Element | Valence | Mean N | Hirshfeld charge (e) | Bader charge (e) |
| --- | --- | --- | --- | --- |
| Zn | 12 | 11.904 | +0.096 | +0.070 |
| Ga | 13 | 12.995 | +0.005 | +0.049 |
| Co | 17 | 17.325 | -0.325 | -0.598 |

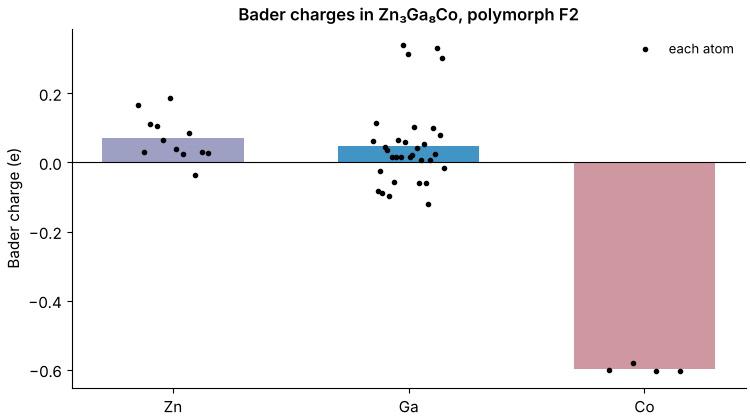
Ordering F2-183 (P1). The Bader charge of each atom (dots) and each element's mean (bars).

Neighbours are pairs with no third atom in the sphere that they span, and within 1.2 times either atom's nearest distance, with each distance scaled by the two covalent radii. A contact with under a fifth of the density of the densest one between the same elements is left out, as is one whose line dips twice. Along each pair's straight line the density of all electrons was interpolated, and its least value found. That lies close to the bond critical point of an unbent bond. It is low where closed shells touch, and higher where electrons are shared. Its place divides the distance into two radii.

| Pair | Distance (Å) | In the cell | Least density (e/Å³) | First radius (Å) | Second radius (Å) |
| --- | --- | --- | --- | --- | --- |
| Ga14–Co4 | 2.299 | 1 | 0.485 | 1.15 | 1.15 |
| Ga14–Co3 | 2.310 | 1 | 0.480 | 1.16 | 1.16 |
| Ga16–Co4 | 2.325 | 1 | 0.464 | 1.16 | 1.16 |
| Ga31–Co2 | 2.338 | 1 | 0.459 | 1.17 | 1.17 |
| Ga29–Co2 | 2.341 | 1 | 0.452 | 1.17 | 1.17 |
| Ga16–Co1 | 2.350 | 1 | 0.448 | 1.18 | 1.18 |
| Ga29–Co1 | 2.356 | 1 | 0.445 | 1.18 | 1.18 |
| Ga31–Co3 | 2.360 | 1 | 0.438 | 1.18 | 1.18 |
| Ga27–Co4 | 2.391 | 1 | 0.417 | 1.17 | 1.22 |
| Ga15–Co1 | 2.408 | 1 | 0.404 | 1.18 | 1.23 |
| Ga30–Co3 | 2.414 | 1 | 0.401 | 1.18 | 1.23 |
| Ga12–Co2 | 2.427 | 1 | 0.394 | 1.19 | 1.24 |
| Ga6–Co3 | 2.428 | 1 | 0.389 | 1.21 | 1.21 |
| Ga17–Co2 | 2.438 | 1 | 0.383 | 1.22 | 1.22 |
| Ga20–Co4 | 2.445 | 1 | 0.381 | 1.22 | 1.22 |
| Ga23–Co3 | 2.450 | 1 | 0.382 | 1.23 | 1.23 |
| Ga19–Co3 | 2.457 | 1 | 0.372 | 1.23 | 1.23 |
| Ga9–Co1 | 2.458 | 1 | 0.371 | 1.23 | 1.23 |
| Ga1–Co2 | 2.459 | 1 | 0.372 | 1.23 | 1.23 |
| Ga22–Co1 | 2.463 | 1 | 0.371 | 1.23 | 1.23 |
| Ga18–Co4 | 2.465 | 1 | 0.370 | 1.23 | 1.23 |
| Ga7–Co1 | 2.482 | 1 | 0.362 | 1.24 | 1.24 |
| Ga2–Co1 | 2.486 | 1 | 0.355 | 1.24 | 1.24 |
| Ga32–Co2 | 2.486 | 1 | 0.354 | 1.24 | 1.24 |
| Ga13–Co2 | 2.513 | 1 | 0.346 | 1.26 | 1.26 |
| Ga11–Co1 | 2.526 | 1 | 0.339 | 1.26 | 1.26 |
| Ga26–Co3 | 2.537 | 1 | 0.335 | 1.27 | 1.27 |
| Ga28–Co4 | 2.537 | 1 | 0.334 | 1.27 | 1.27 |
| Zn12–Co4 | 2.468 | 1 | 0.341 | 1.21 | 1.26 |
| Zn5–Co4 | 2.481 | 1 | 0.334 | 1.22 | 1.27 |
| Zn11–Co3 | 2.495 | 1 | 0.329 | 1.22 | 1.27 |
| Zn6–Co4 | 2.519 | 1 | 0.316 | 1.23 | 1.28 |
| Zn9–Co3 | 2.526 | 1 | 0.315 | 1.24 | 1.29 |
| Zn3–Co1 | 2.540 | 1 | 0.309 | 1.24 | 1.30 |
| Zn4–Co2 | 2.545 | 1 | 0.304 | 1.25 | 1.30 |
| Zn1–Co2 | 2.566 | 1 | 0.294 | 1.26 | 1.31 |
| Ga15–Ga27 | 2.400 | 1 | 0.459 | 1.20 | 1.20 |
| Ga12–Ga30 | 2.410 | 1 | 0.452 | 1.21 | 1.21 |
| Ga11–Ga13 | 2.412 | 1 | 0.453 | 1.21 | 1.21 |
| Ga26–Ga28 | 2.421 | 1 | 0.449 | 1.21 | 1.21 |
| Ga6–Ga9 | 2.500 | 1 | 0.380 | 1.25 | 1.25 |
| Ga22–Ga25 | 2.542 | 1 | 0.347 | 1.25 | 1.30 |
| Ga10–Ga5 | 2.544 | 1 | 0.338 | 1.27 | 1.27 |
| Ga10–Ga6 | 2.550 | 1 | 0.344 | 1.27 | 1.27 |
| Ga3–Ga5 | 2.562 | 1 | 0.328 | 1.28 | 1.28 |
| Ga17–Ga5 | 2.578 | 1 | 0.323 | 1.26 | 1.31 |
| Ga21–Ga25 | 2.578 | 1 | 0.316 | 1.29 | 1.29 |
| Ga4–Ga8 | 2.586 | 1 | 0.314 | 1.29 | 1.29 |
| Ga13–Ga17 | 2.588 | 1 | 0.308 | 1.29 | 1.29 |
| Ga10–Ga3 | 2.589 | 1 | 0.310 | 1.29 | 1.29 |
| Ga11–Ga22 | 2.589 | 1 | 0.305 | 1.29 | 1.29 |
| Ga1–Ga20 | 2.592 | 1 | 0.321 | 1.30 | 1.30 |
| Ga26–Ga6 | 2.599 | 1 | 0.300 | 1.30 | 1.30 |
| Ga8–Ga9 | 2.604 | 1 | 0.315 | 1.33 | 1.28 |
| Ga1–Ga12 | 2.614 | 1 | 0.295 | 1.31 | 1.31 |
| Ga3–Ga4 | 2.621 | 1 | 0.300 | 1.31 | 1.31 |
| Ga11–Ga9 | 2.623 | 1 | 0.292 | 1.31 | 1.31 |
| Ga13–Ga32 | 2.630 | 1 | 0.285 | 1.31 | 1.31 |
| Ga18–Ga27 | 2.638 | 1 | 0.287 | 1.32 | 1.32 |
| Ga23–Ga30 | 2.643 | 1 | 0.284 | 1.32 | 1.32 |
| Ga24–Ga3 | 2.644 | 1 | 0.281 | 1.32 | 1.32 |
| Ga20–Ga27 | 2.649 | 1 | 0.285 | 1.32 | 1.32 |
| Ga23–Ga3 | 2.659 | 1 | 0.291 | 1.33 | 1.33 |
| Ga15–Ga7 | 2.660 | 1 | 0.279 | 1.33 | 1.33 |
| Ga1–Ga4 | 2.668 | 1 | 0.291 | 1.31 | 1.36 |
| Ga23–Ga26 | 2.688 | 1 | 0.280 | 1.34 | 1.34 |
| Ga22–Ga30 | 2.690 | 1 | 0.267 | 1.34 | 1.34 |
| Ga12–Ga17 | 2.707 | 1 | 0.261 | 1.35 | 1.35 |
| Ga2–Ga9 | 2.716 | 1 | 0.255 | 1.36 | 1.36 |
| Ga11–Ga7 | 2.719 | 1 | 0.266 | 1.36 | 1.36 |
| Ga2–Ga22 | 2.728 | 1 | 0.252 | 1.36 | 1.36 |
| Ga27–Ga32 | 2.729 | 1 | 0.254 | 1.36 | 1.36 |
| Ga13–Ga18 | 2.734 | 1 | 0.260 | 1.37 | 1.37 |
| Ga20–Ga21 | 2.738 | 1 | 0.261 | 1.34 | 1.40 |
| Ga20–Ga28 | 2.739 | 1 | 0.257 | 1.37 | 1.37 |
| Ga24–Ga25 | 2.751 | 1 | 0.247 | 1.38 | 1.38 |
| Ga1–Ga17 | 2.768 | 1 | 0.240 | 1.38 | 1.38 |
| Ga19–Ga24 | 2.768 | 1 | 0.255 | 1.36 | 1.41 |
| Ga23–Ga24 | 2.770 | 1 | 0.248 | 1.36 | 1.41 |
| Ga15–Ga9 | 2.778 | 1 | 0.235 | 1.39 | 1.39 |
| Ga10–Ga8 | 2.781 | 1 | 0.238 | 1.39 | 1.39 |
| Ga2–Ga4 | 2.786 | 1 | 0.236 | 1.42 | 1.37 |
| Ga15–Ga6 | 2.792 | 1 | 0.229 | 1.40 | 1.40 |
| Ga7–Ga8 | 2.793 | 1 | 0.237 | 1.37 | 1.42 |
| Ga19–Ga6 | 2.795 | 1 | 0.231 | 1.40 | 1.40 |
| Ga1–Ga28 | 2.798 | 1 | 0.234 | 1.40 | 1.40 |
| Ga2–Ga8 | 2.816 | 1 | 0.227 | 1.38 | 1.44 |
| Ga22–Ga7 | 2.828 | 1 | 0.216 | 1.41 | 1.41 |
| Ga2–Ga25 | 2.859 | 1 | 0.213 | 1.40 | 1.46 |
| Ga19–Ga5 | 2.859 | 1 | 0.214 | 1.43 | 1.43 |
| Ga4–Ga5 | 2.866 | 1 | 0.201 | 1.43 | 1.43 |
| Ga23–Ga6 | 2.867 | 1 | 0.210 | 1.43 | 1.43 |
| Ga7–Ga9 | 2.898 | 1 | 0.207 | 1.45 | 1.45 |
| Ga2–Ga7 | 2.905 | 1 | 0.199 | 1.45 | 1.45 |
| Ga2–Ga21 | 2.975 | 1 | 0.183 | 1.52 | 1.46 |
| Zn11–Ga22 | 2.457 | 1 | 0.367 | 1.20 | 1.25 |
| Zn5–Ga17 | 2.473 | 1 | 0.362 | 1.21 | 1.26 |
| Zn12–Ga32 | 2.476 | 1 | 0.355 | 1.21 | 1.26 |
| Zn8–Ga21 | 2.517 | 1 | 0.332 | 1.23 | 1.28 |
| Zn9–Ga7 | 2.518 | 1 | 0.326 | 1.23 | 1.28 |
| Zn2–Ga8 | 2.524 | 1 | 0.315 | 1.24 | 1.29 |
| Zn10–Ga32 | 2.537 | 1 | 0.318 | 1.27 | 1.27 |
| Zn7–Ga24 | 2.538 | 1 | 0.314 | 1.24 | 1.29 |
| Zn12–Ga21 | 2.547 | 1 | 0.303 | 1.25 | 1.30 |
| Zn12–Ga28 | 2.547 | 1 | 0.301 | 1.27 | 1.27 |
| Zn7–Ga5 | 2.553 | 1 | 0.295 | 1.25 | 1.30 |
| Zn8–Ga25 | 2.553 | 1 | 0.299 | 1.25 | 1.30 |
| Zn3–Ga15 | 2.554 | 1 | 0.297 | 1.25 | 1.30 |
| Zn7–Ga25 | 2.555 | 1 | 0.299 | 1.25 | 1.30 |
| Zn2–Ga10 | 2.562 | 1 | 0.303 | 1.26 | 1.31 |
| Zn5–Ga28 | 2.562 | 1 | 0.292 | 1.26 | 1.31 |
| Zn3–Ga23 | 2.565 | 1 | 0.303 | 1.26 | 1.31 |
| Zn10–Ga24 | 2.566 | 1 | 0.292 | 1.26 | 1.31 |
| Zn4–Ga18 | 2.573 | 1 | 0.298 | 1.26 | 1.31 |
| Zn7–Ga18 | 2.573 | 1 | 0.301 | 1.26 | 1.31 |
| Zn1–Ga32 | 2.575 | 1 | 0.289 | 1.26 | 1.31 |
| Zn11–Ga26 | 2.577 | 1 | 0.287 | 1.26 | 1.31 |
| Zn5–Ga4 | 2.578 | 1 | 0.288 | 1.24 | 1.34 |
| Zn2–Ga21 | 2.584 | 1 | 0.280 | 1.29 | 1.29 |
| Zn8–Ga8 | 2.587 | 1 | 0.281 | 1.27 | 1.32 |
| Zn11–Ga24 | 2.588 | 1 | 0.291 | 1.27 | 1.32 |
| Zn9–Ga30 | 2.598 | 1 | 0.280 | 1.27 | 1.32 |
| Zn2–Ga2 | 2.599 | 1 | 0.291 | 1.27 | 1.33 |
| Zn4–Ga12 | 2.613 | 1 | 0.275 | 1.28 | 1.33 |
| Zn1–Ga3 | 2.620 | 1 | 0.278 | 1.28 | 1.34 |
| Zn3–Ga3 | 2.622 | 1 | 0.277 | 1.28 | 1.34 |
| Zn10–Ga21 | 2.627 | 1 | 0.270 | 1.29 | 1.34 |
| Zn11–Ga19 | 2.632 | 1 | 0.265 | 1.29 | 1.34 |
| Zn2–Ga4 | 2.638 | 1 | 0.259 | 1.29 | 1.35 |
| Zn2–Ga20 | 2.644 | 1 | 0.268 | 1.30 | 1.35 |
| Zn7–Ga19 | 2.659 | 1 | 0.265 | 1.30 | 1.36 |
| Zn2–Ga1 | 2.660 | 1 | 0.263 | 1.30 | 1.36 |
| Zn8–Ga7 | 2.670 | 1 | 0.263 | 1.31 | 1.36 |
| Zn10–Ga19 | 2.676 | 1 | 0.252 | 1.28 | 1.39 |
| Zn4–Ga32 | 2.678 | 1 | 0.246 | 1.31 | 1.37 |
| Zn10–Ga18 | 2.684 | 1 | 0.256 | 1.32 | 1.37 |
| Zn6–Ga25 | 2.692 | 1 | 0.246 | 1.32 | 1.37 |
| Zn12–Ga27 | 2.692 | 1 | 0.245 | 1.32 | 1.37 |
| Zn9–Ga19 | 2.695 | 1 | 0.245 | 1.32 | 1.37 |
| Zn4–Ga13 | 2.699 | 1 | 0.251 | 1.32 | 1.38 |
| Zn9–Ga11 | 2.710 | 1 | 0.247 | 1.33 | 1.38 |
| Zn11–Ga30 | 2.718 | 1 | 0.238 | 1.36 | 1.36 |
| Zn12–Ga18 | 2.724 | 1 | 0.234 | 1.33 | 1.39 |
| Zn3–Ga26 | 2.731 | 1 | 0.239 | 1.34 | 1.39 |
| Zn5–Ga20 | 2.736 | 1 | 0.230 | 1.34 | 1.40 |
| Zn5–Ga12 | 2.742 | 1 | 0.229 | 1.34 | 1.40 |
| Zn3–Ga10 | 2.749 | 1 | 0.232 | 1.32 | 1.43 |
| Zn6–Ga8 | 2.754 | 1 | 0.225 | 1.35 | 1.40 |
| Zn11–Ga31 | 2.759 | 1 | 0.227 | 1.35 | 1.41 |
| Zn4–Ga5 | 2.762 | 1 | 0.228 | 1.33 | 1.44 |
| Zn1–Ga17 | 2.763 | 1 | 0.219 | 1.35 | 1.41 |
| Zn9–Ga25 | 2.778 | 1 | 0.221 | 1.33 | 1.44 |
| Zn1–Ga10 | 2.780 | 1 | 0.221 | 1.36 | 1.42 |
| Zn3–Ga9 | 2.794 | 1 | 0.210 | 1.37 | 1.42 |
| Zn1–Ga24 | 2.795 | 1 | 0.215 | 1.37 | 1.43 |
| Zn11–Ga23 | 2.799 | 1 | 0.219 | 1.37 | 1.43 |
| Zn6–Ga18 | 2.814 | 1 | 0.209 | 1.38 | 1.44 |
| Zn12–Ga20 | 2.825 | 1 | 0.216 | 1.38 | 1.44 |
| Zn4–Ga17 | 2.827 | 1 | 0.211 | 1.39 | 1.44 |
| Zn12–Ga16 | 2.838 | 1 | 0.209 | 1.39 | 1.45 |
| Zn1–Ga5 | 2.841 | 1 | 0.197 | 1.36 | 1.48 |
| Zn6–Ga21 | 2.848 | 1 | 0.207 | 1.37 | 1.48 |
| Zn3–Ga2 | 2.867 | 1 | 0.193 | 1.40 | 1.46 |
| Zn9–Ga22 | 2.905 | 1 | 0.192 | 1.42 | 1.48 |
| Zn3–Ga6 | 2.909 | 1 | 0.191 | 1.43 | 1.48 |
| Zn6–Ga4 | 2.930 | 1 | 0.181 | 1.41 | 1.52 |
| Zn1–Ga1 | 2.949 | 1 | 0.175 | 1.45 | 1.50 |
| Zn10–Zn8 | 2.555 | 1 | 0.281 | 1.28 | 1.28 |
| Zn10–Zn7 | 2.567 | 1 | 0.264 | 1.28 | 1.28 |
| Zn8–Zn9 | 2.628 | 1 | 0.253 | 1.31 | 1.31 |
| Zn5–Zn6 | 2.635 | 1 | 0.244 | 1.32 | 1.32 |
| Zn12–Zn6 | 2.678 | 1 | 0.230 | 1.34 | 1.34 |
| Zn4–Zn7 | 2.698 | 1 | 0.229 | 1.35 | 1.35 |
| Zn6–Zn8 | 2.764 | 1 | 0.205 | 1.38 | 1.38 |
| Zn1–Zn10 | 2.768 | 1 | 0.213 | 1.36 | 1.41 |
| Zn11–Zn9 | 2.771 | 1 | 0.202 | 1.39 | 1.39 |
| Zn1–Zn4 | 2.878 | 1 | 0.178 | 1.44 | 1.44 |

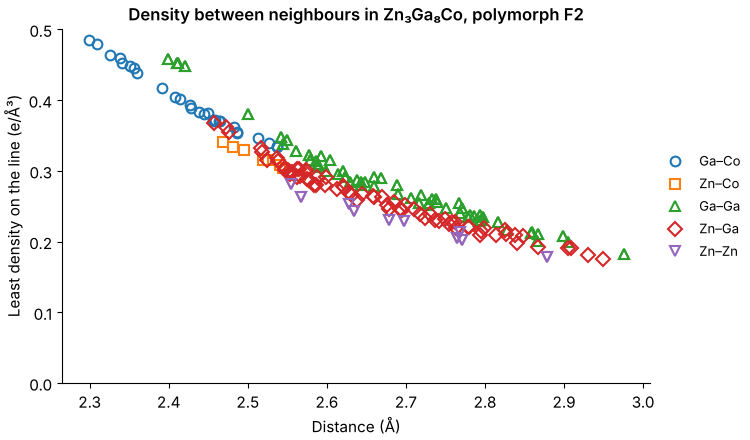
Ordering F2-183 (P1). The least electron density on the straight line between each pair of neighbours, against their distance.

This is the density in e/Å³ along the densest contact of each pair of elements, against the share of the way from the first atom to the second.

| Share | Ga–Co, 2.30 Å | Zn–Co, 2.47 Å | Ga–Ga, 2.40 Å | Zn–Ga, 2.46 Å | Zn–Zn, 2.55 Å |
| --- | --- | --- | --- | --- | --- |
| 0.15 | 31.1 | 24.3 | 27.3 | 24.6 | 21.8 |
| 0.20 | 10.7 | 8.2 | 8.84 | 8.38 | 7.04 |
| 0.25 | 3.71 | 2.85 | 3 | 2.93 | 2.41 |
| 0.30 | 1.55 | 1.18 | 1.28 | 1.22 | 1 |
| 0.35 | 0.852 | 0.628 | 0.738 | 0.656 | 0.539 |
| 0.40 | 0.604 | 0.431 | 0.548 | 0.456 | 0.368 |
| 0.45 | 0.509 | 0.357 | 0.477 | 0.382 | 0.299 |
| 0.50 | 0.485 | 0.342 | 0.459 | 0.368 | 0.281 |
| 0.55 | 0.52 | 0.37 | 0.476 | 0.391 | 0.299 |
| 0.60 | 0.653 | 0.468 | 0.546 | 0.464 | 0.367 |
| 0.65 | 1.01 | 0.724 | 0.733 | 0.64 | 0.538 |
| 0.70 | 1.93 | 1.4 | 1.27 | 1.13 | 1 |
| 0.75 | 4.36 | 3.25 | 3 | 2.66 | 2.41 |
| 0.80 | 10.5 | 8.35 | 8.84 | 7.94 | 7.04 |
| 0.85 | 22.9 | 20.2 | 27.3 | 25.2 | 21.7 |

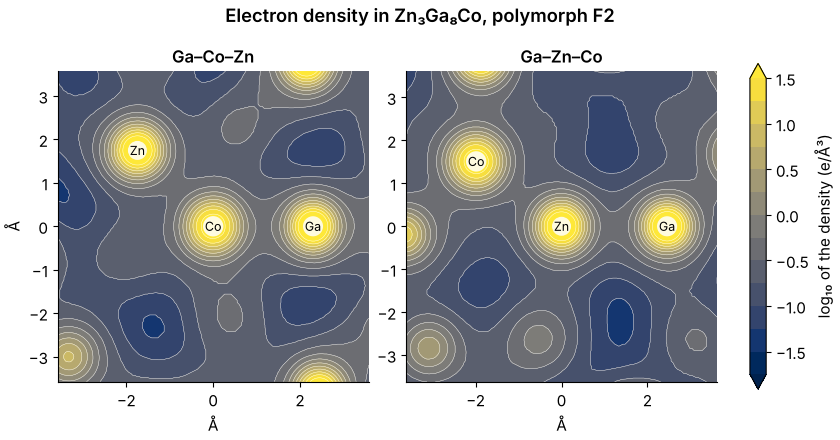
Ordering F2-183 (P1). The density of all electrons in planes through Ga–Co–Zn and Ga–Zn–Co, with contours a quarter of a decade apart. Atoms within 0.35 Å of a plane are labelled.

The electron localisation function, ELF, is near 1 where electrons pair, 0.5 in a uniform gas, and near 0 between closed shells. It was found from the smooth valence orbitals on a grid of 40×70×72 points, so it is only qualitative near a nucleus, and means nothing inside the cores. These are its values along the same lines.

| Share | Ga–Co | Zn–Co | Ga–Ga | Zn–Ga | Zn–Zn |
| --- | --- | --- | --- | --- | --- |
| 0.25 | 0.14 | 0.13 | 0.16 | 0.13 | 0.14 |
| 0.30 | 0.23 | 0.21 | 0.23 | 0.21 | 0.21 |
| 0.35 | 0.26 | 0.23 | 0.27 | 0.25 | 0.23 |
| 0.40 | 0.30 | 0.24 | 0.38 | 0.27 | 0.24 |
| 0.45 | 0.39 | 0.28 | 0.56 | 0.37 | 0.31 |
| 0.50 | 0.40 | 0.31 | 0.66 | 0.49 | 0.36 |
| 0.55 | 0.30 | 0.26 | 0.55 | 0.47 | 0.31 |
| 0.60 | 0.21 | 0.20 | 0.37 | 0.33 | 0.24 |
| 0.65 | 0.21 | 0.20 | 0.26 | 0.24 | 0.23 |
| 0.70 | 0.29 | 0.27 | 0.23 | 0.23 | 0.21 |
| 0.75 | 0.42 | 0.40 | 0.16 | 0.16 | 0.14 |

| Pair | Mean ELF where the density is least |
| --- | --- |
| Ga–Co | 0.40 |
| Zn–Co | 0.32 |
| Ga–Ga | 0.49 |
| Zn–Ga | 0.40 |
| Zn–Zn | 0.33 |

Its maxima above 0.6 that lie over 0.45 Å from every nucleus mark bonding pairs, lone pairs, or the closed outer shell of an anion or a cation. One this close to a heavy atom can lie inside its core. In a void with almost no density the function is unreliable. This is the highest beside each site.

| Nearest site | ELF | Fractional position | Distance (Å) | Next nearest | Its distance (Å) |
| --- | --- | --- | --- | --- | --- |
| Ga28 | 0.68 | 0.050 0.000 0.014 | 1.26 | Ga26 | 1.28 |
| Ga26 | 0.68 | 0.000 0.986 0.000 | 1.22 | Ga28 | 1.22 |
| Ga11 | 0.67 | 0.475 0.514 0.000 | 1.21 | Ga13 | 1.24 |
| Ga13 | 0.67 | 0.550 0.500 0.014 | 1.25 | Ga11 | 1.27 |
| Ga12 | 0.66 | 0.775 0.243 0.000 | 1.22 | Ga30 | 1.23 |
| Ga15 | 0.66 | 0.250 0.729 0.000 | 1.21 | Ga27 | 1.22 |
| Ga30 | 0.66 | 0.750 0.271 0.000 | 1.22 | Ga12 | 1.24 |
| Ga27 | 0.66 | 0.300 0.757 0.986 | 1.26 | Ga15 | 1.26 |
| Ga6 | 0.62 | 0.500 0.914 0.764 | 1.26 | Ga9 | 1.26 |
| Ga3 | 0.61 | 0.700 0.071 0.486 | 1.47 | Ga4 | 1.58 |

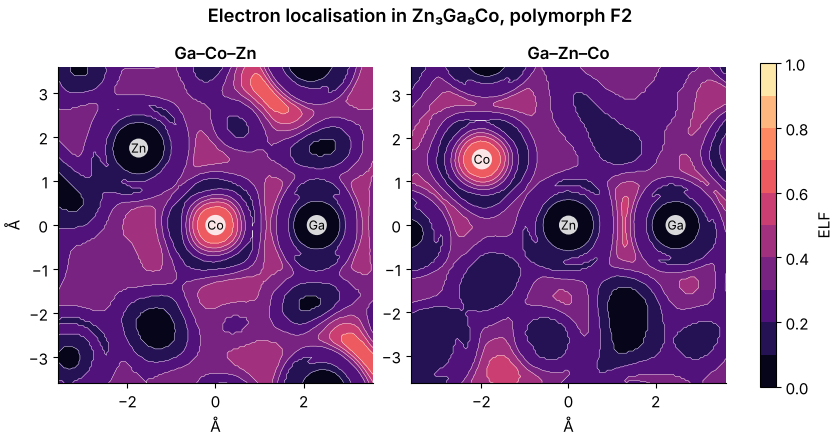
Ordering F2-183 (P1). The electron localisation function of the valence electrons in planes through Ga–Co–Zn and Ga–Zn–Co. Atoms within 0.35 Å of a plane are labelled, and values inside their cores mean nothing. Any specks or ragged edges where the density is low are numerical noise.

VASP averages an electron's electrostatic energy in the smooth density over a small sphere round each nucleus. Between atoms of one element, a lower energy tends to bind the core electrons more tightly. It isn't a core level, which also feels exchange and correlation, and the true shape of the atom's own shells inside its sphere. So calculated core levels can split by more or less. These are VASP's values in eV, with the atoms in order of atomic number.

```
 average (electrostatic) potential at core
       1 -88.8200       2 -88.7157       3 -88.7771       4 -88.7072       5 -67.2954
       6 -67.4280       7 -67.3146       8 -67.2593       9 -67.2585      10 -67.2388
      11 -67.4193      12 -67.3390      13 -67.3116      14 -67.3663      15 -67.3287
      16 -67.3032      17-114.0615      18-114.1845      19-114.0775      20-114.0866
      21-114.0649      22-114.0328      23-114.0820      24-114.0590      25-114.0707
      26-114.0047      27-113.9493      28-113.9648      29-113.8960      30-114.1538
      31-113.9939      32-114.2142      33-113.9870      34-114.0182      35-114.1484
      36-114.0294      37-114.0090      38-114.0336      39-114.0307      40-114.0249
      41-114.0293      42-113.9036      43-113.9822      44-113.8975      45-114.2333
      46-113.9950      47-114.1954      48-114.0275
```

| Site | Energy at the core (eV) | Below the element's mean (eV) | Madelung potential of the Bader charges (V) |
| --- | --- | --- | --- |
| Zn1 | -67.295 | -0.03 | -1.85 |
| Zn2 | -67.428 | +0.11 | -0.31 |
| Zn3 | -67.315 | -0.01 | -1.17 |
| Zn4 | -67.259 | -0.06 | -0.78 |
| Zn5 | -67.258 | -0.06 | -0.34 |
| Zn6 | -67.239 | -0.08 | -1.86 |
| Zn7 | -67.419 | +0.10 | -0.53 |
| Zn8 | -67.339 | +0.02 | -0.42 |
| Zn9 | -67.312 | -0.01 | -0.94 |
| Zn10 | -67.366 | +0.04 | +0.14 |
| Zn11 | -67.329 | +0.01 | -0.47 |
| Zn12 | -67.303 | -0.02 | -0.20 |
| Ga1 | -114.061 | +0.02 | -0.46 |
| Ga2 | -114.184 | +0.14 | -1.75 |
| Ga3 | -114.078 | +0.03 | +0.28 |
| Ga4 | -114.087 | +0.04 | +0.10 |
| Ga5 | -114.065 | +0.02 | +0.41 |
| Ga6 | -114.033 | -0.01 | -0.81 |
| Ga7 | -114.082 | +0.04 | -0.69 |
| Ga8 | -114.059 | +0.01 | +0.46 |
| Ga9 | -114.071 | +0.03 | -0.56 |
| Ga10 | -114.005 | -0.04 | +0.07 |
| Ga11 | -113.949 | -0.10 | -0.03 |
| Ga12 | -113.965 | -0.08 | +0.01 |
| Ga13 | -113.896 | -0.15 | +0.11 |
| Ga14 | -114.154 | +0.11 | -2.86 |
| Ga15 | -113.994 | -0.05 | -0.22 |
| Ga16 | -114.214 | +0.17 | -2.65 |
| Ga17 | -113.987 | -0.06 | -0.18 |
| Ga18 | -114.018 | -0.03 | -0.23 |
| Ga19 | -114.148 | +0.10 | -1.61 |
| Ga20 | -114.029 | -0.02 | -0.27 |
| Ga21 | -114.009 | -0.04 | +0.33 |
| Ga22 | -114.034 | -0.01 | -0.54 |
| Ga23 | -114.031 | -0.01 | -0.82 |
| Ga24 | -114.025 | -0.02 | +0.10 |
| Ga25 | -114.029 | -0.02 | +0.60 |
| Ga26 | -113.904 | -0.14 | +0.24 |
| Ga27 | -113.982 | -0.06 | -0.51 |
| Ga28 | -113.897 | -0.15 | +0.28 |
| Ga29 | -114.233 | +0.19 | -2.76 |
| Ga30 | -113.995 | -0.05 | -0.33 |
| Ga31 | -114.195 | +0.15 | -2.51 |
| Ga32 | -114.028 | -0.02 | +0.08 |
| Co1 | -88.820 | +0.06 | +4.70 |
| Co2 | -88.716 | -0.04 | +4.92 |
| Co3 | -88.777 | +0.02 | +4.88 |
| Co4 | -88.707 | -0.05 | +5.23 |

The Madelung potentials are Ewald sums over point charges at the other nuclei. A higher one binds electrons more tightly, but it leaves out the atom's own charge and the shapes of its neighbours, so it need not follow small shifts. Their energy, E = ½ Σ qV, is -0.18 eV per atom with the Bader charges.

### Ordering F2-2 (P-1)

The cell has 24 atoms, and these vectors in Å, which fix the axes x, y and z and all fractional coordinates: a₁ = (6.0894, 0.0005, -0.0033); a₂ = (-3.0400, 5.6701, 0.0023); a₃ = (-0.0274, -2.8580, 11.3371). The density is that of r²SCAN+rVV10 in VASP at 600 eV, on a 6×6×3 mesh of k-points, and is tabulated on a grid of 108×108×200 points.

```
       N       E                     dE             d eps       ncg     rms          rms(c)
DAV:   1    -0.258053010518E+03   -0.25805E+03   -0.12681E+01 31920   0.619E+01    0.163E+01
DAV:   2    -0.289962825550E+03   -0.31910E+02   -0.73838E+01 32872   0.228E+02    0.709E+01
DAV:   3    -0.254110165271E+03    0.35853E+02   -0.48205E+01 35916   0.835E+01    0.361E+00
DAV:   4    -0.255486610388E+03   -0.13764E+01   -0.89039E+00 31728   0.120E+01    0.534E+00
DAV:   5    -0.255484451586E+03    0.21588E-02   -0.87766E-01 34600   0.843E+00    0.633E+00
DAV:   6    -0.255492648459E+03   -0.81969E-02   -0.30327E-01 34440   0.499E+00    0.874E+00
DAV:   7    -0.255464221559E+03    0.28427E-01   -0.21854E-01 38896   0.558E+00    0.646E+00
DAV:   8    -0.255476994255E+03   -0.12773E-01   -0.33541E-01 39808   0.430E+00    0.236E+00
DAV:   9    -0.255487844971E+03   -0.10851E-01   -0.18873E-01 36344   0.324E+00    0.223E+00
DAV:  10    -0.255500090170E+03   -0.12245E-01   -0.10480E-01 40264   0.149E+00    0.427E+00
DAV:  11    -0.255506943433E+03   -0.68533E-02   -0.57863E-02 33976   0.147E+00    0.553E+00
DAV:  12    -0.255511870572E+03   -0.49271E-02   -0.36861E-02 39616   0.106E+00    0.668E+00
DAV:  13    -0.255511712728E+03    0.15784E-03   -0.23065E-02 37648   0.111E+00    0.744E+00
DAV:  14    -0.255510930622E+03    0.78211E-03   -0.18127E-02 30032   0.197E+00    0.781E+00
DAV:  15    -0.255510383628E+03    0.54699E-03   -0.16731E-02 34416   0.227E+00    0.819E+00
DAV:  16    -0.255511423376E+03   -0.10397E-02   -0.75442E-03 37080   0.514E-01    0.826E+00
DAV:  17    -0.255511938379E+03   -0.51500E-03   -0.33067E-03 39128   0.404E-01    0.863E+00
DAV:  18    -0.255511833085E+03    0.10529E-03   -0.28080E-03 32768   0.342E-01    0.846E+00
DAV:  19    -0.255511280834E+03    0.55225E-03   -0.29248E-03 32152   0.600E-01    0.784E+00
DAV:  20    -0.255509696110E+03    0.15847E-02   -0.32028E-03 32904   0.756E-01    0.677E+00
DAV:  21    -0.255509632818E+03    0.63292E-04   -0.21729E-03 34592   0.261E-01    0.670E+00
DAV:  22    -0.255509647259E+03   -0.14441E-04   -0.10827E-03 34608   0.257E-01    0.695E+00
DAV:  23    -0.255509207443E+03    0.43982E-03   -0.77869E-04 30736   0.304E-01    0.646E+00
DAV:  24    -0.255508106464E+03    0.11010E-02   -0.64319E-04 31680   0.332E-01    0.566E+00
DAV:  25    -0.255506428928E+03    0.16775E-02   -0.54315E-04 35520   0.276E-01    0.454E+00
DAV:  26    -0.255504990074E+03    0.14389E-02   -0.29253E-04 33840   0.212E-01    0.369E+00
DAV:  27    -0.255501574463E+03    0.34156E-02   -0.11852E-03 30976   0.320E-01    0.121E+00
DAV:  28    -0.255500886011E+03    0.68845E-03   -0.12824E-03 33328   0.218E-01    0.308E-01
DAV:  29    -0.255500901369E+03   -0.15357E-04   -0.65121E-04 38520   0.173E-01    0.183E-01
DAV:  30    -0.255500731000E+03    0.17037E-03   -0.46730E-04 28544   0.138E-01    0.302E-01
DAV:  31    -0.255500580942E+03    0.15006E-03   -0.30950E-04 24328   0.135E-01    0.528E-01
DAV:  32    -0.255500538109E+03    0.42832E-04   -0.17094E-04 27120   0.166E-01    0.546E-01
DAV:  33    -0.255500502951E+03    0.35158E-04   -0.16974E-04 28520   0.143E-01    0.581E-01
DAV:  34    -0.255500493984E+03    0.89672E-05   -0.93637E-05 24048   0.101E-01    0.646E-01
DAV:  35    -0.255500703847E+03   -0.20986E-03   -0.47916E-05 21520   0.133E-01    0.383E-01
DAV:  36    -0.255500935858E+03   -0.23201E-03   -0.45026E-05 19120   0.706E-02    0.120E-01
DAV:  37    -0.255501037778E+03   -0.10192E-03   -0.18226E-05 14816   0.982E-02    0.248E-02
DAV:  38    -0.255501028471E+03    0.93066E-05   -0.40517E-05 17952   0.874E-02    0.217E-02
DAV:  39    -0.255500944151E+03    0.84321E-04   -0.18775E-05 15728   0.674E-02    0.803E-02
DAV:  40    -0.255500955993E+03   -0.11842E-04   -0.66129E-06 13360   0.425E-02    0.691E-02
DAV:  41    -0.255500964313E+03   -0.83202E-05   -0.46050E-06 13016   0.511E-02    0.571E-02
DAV:  42    -0.255500997695E+03   -0.33382E-04   -0.37492E-06 12816   0.332E-02    0.286E-02
DAV:  43    -0.255501007159E+03   -0.94637E-05   -0.39216E-06 12616   0.381E-02    0.181E-02
DAV:  44    -0.255501005553E+03    0.16057E-05   -0.30536E-06 12656   0.266E-02
   1 F= -.25550101E+03 E0= -.25548769E+03  d E =-.266291E-01
```

This is critic2's table, with the atoms in order of atomic number. Volumes are in bohr³, each of 0.14818 Å³. The last column has the valence electrons in each basin, and the columns cp, ncp and mult, which label the sites, aren't used. Nor are Pop and Lap, the sums of the whole density and its Laplacian, which the cusps spoil.

```
* Integrated atomic properties
# Integrable properties 1 to 4
# Id   cp   ncp   Name  Z   mult     Volume            Pop             Lap          electrons
  1    1    1      Co   27  --   8.98557858E+01  2.88120707E+01  4.08135639E+00  1.76073073E+01
  2    2    1      Co   27  --   8.98557858E+01  2.88120707E+01  4.08135639E+00  1.76073073E+01
  3    3    2      Zn   30  --   1.00431384E+02  2.88829532E+01 -2.36782052E-01  1.18184258E+01
  4    4    3      Zn   30  --   1.01356172E+02  2.87886793E+01 -1.93586452E+00  1.18832018E+01
  5    5    4      Zn   30  --   1.02541117E+02  2.95548908E+01  4.05828107E-01  1.19979297E+01
  6    6    2      Zn   30  --   1.00431384E+02  2.88829532E+01 -2.36782052E-01  1.18184258E+01
  7    7    4      Zn   30  --   1.02541117E+02  2.95548908E+01  4.05828109E-01  1.19979297E+01
  8    8    3      Zn   30  --   1.01356172E+02  2.87886793E+01 -1.93586453E+00  1.18832018E+01
  9    9    5      Ga   31  --   1.20243026E+02  3.01263778E+01 -9.35523567E-01  1.31077944E+01
  10   10   6      Ga   31  --   1.15339184E+02  2.98926651E+01  1.60688843E+00  1.29896230E+01
  11   11   7      Ga   31  --   1.19218186E+02  2.99083377E+01  1.31897066E+00  1.30552967E+01
  12   12   8      Ga   31  --   1.12932645E+02  3.03493403E+01 -4.81810189E-01  1.29667725E+01
  13   13   6      Ga   31  --   1.15339184E+02  2.98926651E+01  1.60688843E+00  1.29896230E+01
  14   14   7      Ga   31  --   1.19218186E+02  2.99083377E+01  1.31897066E+00  1.30552967E+01
  15   15   9      Ga   31  --   1.13789649E+02  3.02301128E+01 -2.74354799E-01  1.29892018E+01
  16   16   5      Ga   31  --   1.20243026E+02  3.01263778E+01 -9.35523566E-01  1.31077944E+01
  17   17   10     Ga   31  --   1.16474678E+02  3.02441934E+01  1.37181177E+00  1.29870378E+01
  18   18   11     Ga   31  --   1.13331541E+02  3.12591386E+01  1.35883806E+00  1.29235101E+01
  19   19   10     Ga   31  --   1.16474678E+02  3.02441934E+01  1.37181177E+00  1.29870378E+01
  20   20   12     Ga   31  --   1.16096440E+02  6.02269263E+01 -8.17919590E+00  1.26553978E+01
  21   21   11     Ga   31  --   1.13331541E+02  3.12591386E+01  1.35883807E+00  1.29235101E+01
  22   22   13     Ga   31  --   1.14640798E+02  6.02635329E+01 -4.37952068E+00  1.26924028E+01
  23   23   8      Ga   31  --   1.12932645E+02  3.03493403E+01 -4.81810189E-01  1.29667725E+01
  24   24   9      Ga   31  --   1.13789649E+02  3.02301128E+01 -2.74354799E-01  1.29892018E+01
------------------------------------------------------------------------------------------------
  Sum                            2.64176397E+03  7.76587978E+02  2.26124119E-11  3.14000002E+02
```

critic2 took 6.8 s, reading the grids included, with 16 threads (Intel(R) Xeon(R) Processor @ 2.80GHz).

The basins hold 314.000 of the cell's 314 valence electrons, and fill 391.47 of its 391.47 Å³. An atom's charge is the valence count that the calculation gives it, less the electrons N in its basin. Its radius is that of a sphere of the basin's volume.

| Site | Atoms | Fractional position | Valence | N | Charge (e) | Volume (Å³) | Radius (Å) |
| --- | --- | --- | --- | --- | --- | --- | --- |
| Zn1 | 2 | 0.142 0.290 0.623 | 12 | 11.818 | +0.182 | 14.88 | 1.53 |
| Zn2 | 2 | 0.607 0.625 0.747 | 12 | 11.883 | +0.117 | 15.02 | 1.53 |
| Zn3 | 2 | 0.788 0.504 0.556 | 12 | 11.998 | +0.002 | 15.20 | 1.54 |
| Ga1 | 2 | 0.644 0.820 0.561 | 13 | 13.108 | -0.108 | 17.82 | 1.62 |
| Ga2 | 2 | 0.035 0.644 0.762 | 13 | 12.990 | +0.010 | 17.09 | 1.60 |
| Ga3 | 2 | 0.228 0.872 0.568 | 13 | 13.055 | -0.055 | 17.67 | 1.62 |
| Ga4 | 2 | 0.225 0.865 0.239 | 13 | 12.967 | +0.033 | 16.73 | 1.59 |
| Ga5 | 2 | 0.621 0.845 0.228 | 13 | 12.989 | +0.011 | 16.86 | 1.59 |
| Ga6 | 2 | 0.997 0.983 0.101 | 13 | 12.987 | +0.013 | 17.26 | 1.60 |
| Ga7 | 2 | 0.461 0.863 0.905 | 13 | 12.924 | +0.076 | 16.79 | 1.59 |
| Ga8 | 1 | 0.000 0.500 0.000 | 13 | 12.655 | +0.345 | 17.20 | 1.60 |
| Ga9 | 1 | 0.500 0.500 0.000 | 13 | 12.692 | +0.308 | 16.99 | 1.59 |
| Co | 2 | 0.789 0.574 0.154 | 17 | 17.607 | -0.607 | 13.32 | 1.47 |

For an error bar the charges were found again in r²SCAN with lighter settings: 500 eV, a 5×4×2 mesh, a grid of 90×90×162 points and no rVV10.

```
* Integrated atomic properties
# Integrable properties 1 to 4
# Id   cp   ncp   Name  Z   mult     Volume            Pop             Lap          electrons
  1    1    1      Co   27  --   8.95440222E+01  2.81166335E+01  4.99742668E+01  1.75926075E+01
  2    2    1      Co   27  --   8.95440222E+01  2.81166335E+01  4.99742668E+01  1.75926075E+01
  3    3    2      Zn   30  --   1.00021651E+02  3.16374857E+01 -2.85121582E+00  1.18075842E+01
  4    4    3      Zn   30  --   1.01109703E+02  2.90999378E+01 -1.19674344E+00  1.18751031E+01
  5    5    4      Zn   30  --   1.02447267E+02  2.97666516E+01  3.12678489E-01  1.19989966E+01
  6    6    2      Zn   30  --   1.00021651E+02  3.16374857E+01 -2.85121582E+00  1.18075842E+01
  7    7    4      Zn   30  --   1.02447267E+02  2.97666516E+01  3.12678490E-01  1.19989966E+01
  8    8    3      Zn   30  --   1.01109703E+02  2.90999378E+01 -1.19674345E+00  1.18751031E+01
  9    9    5      Ga   31  --   1.20437463E+02  3.98354988E+01 -2.39460755E+01  1.31132918E+01
  10   10   6      Ga   31  --   1.15565697E+02  3.02496717E+01  6.40285584E+00  1.29957705E+01
  11   11   7      Ga   31  --   1.19353726E+02  3.01589050E+01  2.50373479E+01  1.30583821E+01
  12   12   8      Ga   31  --   1.13112019E+02  3.06121850E+01  1.36513071E+00  1.29711382E+01
  13   13   6      Ga   31  --   1.15565697E+02  3.02496717E+01  6.40285584E+00  1.29957705E+01
  14   14   7      Ga   31  --   1.19353726E+02  3.01589050E+01  2.50373479E+01  1.30583821E+01
  15   15   9      Ga   31  --   1.13903657E+02  3.97457433E+01 -1.27304807E+00  1.29904693E+01
  16   16   5      Ga   31  --   1.20437463E+02  3.98354988E+01 -2.39460755E+01  1.31132918E+01
  17   17   10     Ga   31  --   1.16590665E+02  2.95480022E+01 -1.15269561E+01  1.29911698E+01
  18   18   11     Ga   31  --   1.13426255E+02  2.95034111E+01  8.74134035E+00  1.29254616E+01
  19   19   10     Ga   31  --   1.16590665E+02  2.95480022E+01 -1.15269561E+01  1.29911698E+01
  20   20   12     Ga   31  --   1.16137974E+02  8.44655602E+01 -3.21253358E+01  1.26627740E+01
  21   21   11     Ga   31  --   1.13426255E+02  2.95034111E+01  8.74134035E+00  1.29254616E+01
  22   22   13     Ga   31  --   1.14601752E+02  8.44991122E+01 -6.99538264E+01  1.26972723E+01
  23   23   8      Ga   31  --   1.13112019E+02  3.06121850E+01  1.36513071E+00  1.29711382E+01
  24   24   9      Ga   31  --   1.13903657E+02  3.97457433E+01 -1.27304806E+00  1.29904693E+01
------------------------------------------------------------------------------------------------
  Sum                            2.64176397E+03  8.65512924E+02 -2.03794537E-10  3.13999996E+02
```

critic2 took 2.9 s, reading the grids included, with 16 threads (Intel(R) Xeon(R) Processor).

The error bar is the size of the change in each element's mean. It covers the settings, but neither the functional nor the choice of how to divide space.

| Element | First run (e) | Lighter settings (e) | ± |
| --- | --- | --- | --- |
| Zn | +0.100 | +0.106 | 0.006 |
| Ga | +0.038 | +0.034 | 0.004 |
| Co | -0.607 | -0.593 | 0.015 |

Hirshfeld's rule divides space otherwise. It shares the density at each point among the atoms in proportion to their free, neutral densities, and usually gives smaller charges. Here it was applied to the smooth valence density of the first run.

```
* Integrated atomic properties
# Integrable properties 1 to 4
# Id   cp   ncp   Name  Z   mult     Volume            Pop             Lap          electrons
  1    1    1      Co   27  --   8.91901980E+01  2.85741840E+01 -4.75604898E-02  1.73250038E+01
  2    2    1      Co   27  --   8.91901980E+01  2.85741840E+01 -4.75604900E-02  1.73250038E+01
  3    3    2      Zn   30  --   1.02256948E+02  2.89219156E+01 -5.05146093E-01  1.18620455E+01
  4    4    3      Zn   30  --   1.00818391E+02  2.87844630E+01 -5.82613454E-01  1.18831501E+01
  5    5    4      Zn   30  --   1.00946008E+02  2.94968752E+01 -5.69956104E-01  1.19405894E+01
  6    6    2      Zn   30  --   1.02256948E+02  2.89219156E+01 -5.05146093E-01  1.18620455E+01
  7    7    4      Zn   30  --   1.00946008E+02  2.94968752E+01 -5.69956104E-01  1.19405894E+01
  8    8    3      Zn   30  --   1.00818391E+02  2.87844630E+01 -5.82613454E-01  1.18831501E+01
  9    9    5      Ga   31  --   1.17763721E+02  3.00836752E+01  3.77571190E-01  1.30643636E+01
  10   10   6      Ga   31  --   1.14636668E+02  2.98986284E+01  3.47662278E-01  1.29999539E+01
  11   11   7      Ga   31  --   1.18268001E+02  2.98994834E+01  3.38691294E-01  1.30458424E+01
  12   12   8      Ga   31  --   1.13688181E+02  3.03903212E+01  2.48383825E-01  1.30120352E+01
  13   13   6      Ga   31  --   1.14636668E+02  2.98986284E+01  3.47662278E-01  1.29999539E+01
  14   14   7      Ga   31  --   1.18268001E+02  2.98994834E+01  3.38691294E-01  1.30458424E+01
  15   15   9      Ga   31  --   1.13702471E+02  3.02500244E+01  2.48987758E-01  1.30138982E+01
  16   16   5      Ga   31  --   1.17763721E+02  3.00836752E+01  3.77571190E-01  1.30643636E+01
  17   17   10     Ga   31  --   1.15442691E+02  3.02582035E+01  1.77597301E-01  1.30047201E+01
  18   18   11     Ga   31  --   1.14560648E+02  3.13205780E+01  2.18277173E-01  1.29903248E+01
  19   19   10     Ga   31  --   1.15442691E+02  3.02582035E+01  1.77597301E-01  1.30047201E+01
  20   20   12     Ga   31  --   1.20592325E+02  6.04057373E+01 -2.61580363E-01  1.28482574E+01
  21   21   11     Ga   31  --   1.14560648E+02  3.13205780E+01  2.18277173E-01  1.29903248E+01
  22   22   13     Ga   31  --   1.18623799E+02  6.04255374E+01 -2.42208991E-01  1.28678907E+01
  23   23   8      Ga   31  --   1.13688181E+02  3.03903212E+01  2.48383825E-01  1.30120352E+01
  24   24   9      Ga   31  --   1.13702471E+02  3.02500244E+01  2.48987758E-01  1.30138982E+01
------------------------------------------------------------------------------------------------
  Sum                            2.64176397E+03  7.76587978E+02  5.74592818E-10  3.14000002E+02
```

critic2 took 27.3 s, reading the grids included, with 16 threads (Intel(R) Xeon(R) Processor @ 2.80GHz).

| Element | Valence | Mean N | Hirshfeld charge (e) | Bader charge (e) |
| --- | --- | --- | --- | --- |
| Zn | 12 | 11.895 | +0.105 | +0.100 |
| Ga | 13 | 12.999 | +0.001 | +0.038 |
| Co | 17 | 17.325 | -0.325 | -0.607 |

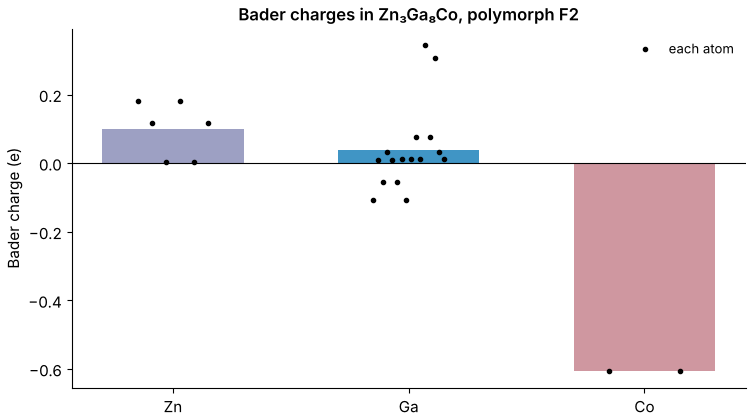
Ordering F2-2 (P-1). The Bader charge of each atom (dots) and each element's mean (bars).

Neighbours are pairs with no third atom in the sphere that they span, and within 1.2 times either atom's nearest distance, with each distance scaled by the two covalent radii. A contact with under a fifth of the density of the densest one between the same elements is left out, as is one whose line dips twice. Along each pair's straight line the density of all electrons was interpolated, and its least value found. That lies close to the bond critical point of an unbent bond. It is low where closed shells touch, and higher where electrons are shared. Its place divides the distance into two radii.

| Pair | Distance (Å) | In the cell | Least density (e/Å³) | First radius (Å) | Second radius (Å) |
| --- | --- | --- | --- | --- | --- |
| Ga8–Co | 2.312 | 2 | 0.477 | 1.16 | 1.16 |
| Ga9–Co | 2.323 | 2 | 0.467 | 1.16 | 1.16 |
| Ga7–Co | 2.410 | 2 | 0.402 | 1.18 | 1.23 |
| Ga5–Co | 2.420 | 2 | 0.392 | 1.21 | 1.21 |
| Ga4–Co | 2.456 | 2 | 0.373 | 1.23 | 1.23 |
| Ga2–Co | 2.469 | 2 | 0.369 | 1.23 | 1.23 |
| Ga6–Co | 2.544 | 2 | 0.332 | 1.27 | 1.27 |
| Zn1–Co | 2.526 | 2 | 0.313 | 1.24 | 1.29 |
| Zn2–Co | 2.557 | 2 | 0.302 | 1.25 | 1.30 |
| Ga7–Ga7 | 2.413 | 1 | 0.454 | 1.21 | 1.21 |
| Ga6–Ga6 | 2.418 | 1 | 0.448 | 1.21 | 1.21 |
| Ga4–Ga5 | 2.482 | 2 | 0.391 | 1.24 | 1.24 |
| Ga3–Ga5 | 2.531 | 2 | 0.354 | 1.29 | 1.24 |
| Ga1–Ga4 | 2.570 | 2 | 0.333 | 1.28 | 1.28 |
| Ga4–Ga6 | 2.574 | 2 | 0.310 | 1.29 | 1.29 |
| Ga1–Ga3 | 2.580 | 2 | 0.317 | 1.29 | 1.29 |
| Ga5–Ga6 | 2.620 | 2 | 0.292 | 1.31 | 1.31 |
| Ga2–Ga7 | 2.651 | 2 | 0.281 | 1.33 | 1.33 |
| Ga2–Ga6 | 2.674 | 2 | 0.286 | 1.34 | 1.34 |
| Ga1–Ga3 | 2.709 | 2 | 0.263 | 1.35 | 1.35 |
| Ga4–Ga7 | 2.771 | 2 | 0.237 | 1.39 | 1.39 |
| Ga2–Ga4 | 2.884 | 2 | 0.202 | 1.44 | 1.44 |
| Ga2–Ga3 | 2.909 | 2 | 0.205 | 1.43 | 1.48 |
| Zn3–Ga3 | 2.501 | 2 | 0.329 | 1.23 | 1.28 |
| Zn2–Ga2 | 2.549 | 2 | 0.314 | 1.25 | 1.30 |
| Zn3–Ga1 | 2.559 | 2 | 0.299 | 1.25 | 1.31 |
| Zn3–Ga2 | 2.569 | 2 | 0.304 | 1.26 | 1.31 |
| Zn2–Ga7 | 2.577 | 2 | 0.286 | 1.26 | 1.31 |
| Zn3–Ga3 | 2.583 | 2 | 0.279 | 1.27 | 1.32 |
| Zn3–Ga1 | 2.597 | 2 | 0.285 | 1.27 | 1.32 |
| Zn1–Ga1 | 2.664 | 2 | 0.261 | 1.31 | 1.36 |
| Zn1–Ga4 | 2.679 | 2 | 0.248 | 1.31 | 1.37 |
| Zn2–Ga1 | 2.691 | 2 | 0.251 | 1.29 | 1.40 |
| Zn2–Ga5 | 2.750 | 2 | 0.224 | 1.35 | 1.40 |
| Zn2–Ga6 | 2.763 | 2 | 0.228 | 1.35 | 1.41 |
| Zn1–Ga5 | 2.771 | 2 | 0.221 | 1.36 | 1.41 |
| Zn1–Ga3 | 2.817 | 2 | 0.206 | 1.38 | 1.44 |
| Zn1–Ga2 | 2.839 | 2 | 0.200 | 1.39 | 1.45 |
| Zn2–Ga4 | 2.906 | 2 | 0.192 | 1.42 | 1.48 |
| Zn1–Ga3 | 2.917 | 2 | 0.182 | 1.40 | 1.52 |
| Zn1–Ga1 | 3.040 | 2 | 0.156 | 1.46 | 1.58 |
| Zn2–Zn3 | 2.618 | 2 | 0.260 | 1.31 | 1.31 |
| Zn1–Zn3 | 2.650 | 2 | 0.242 | 1.32 | 1.32 |
| Zn1–Zn2 | 2.762 | 2 | 0.203 | 1.38 | 1.38 |
| Zn3–Zn3 | 2.920 | 1 | 0.176 | 1.46 | 1.46 |

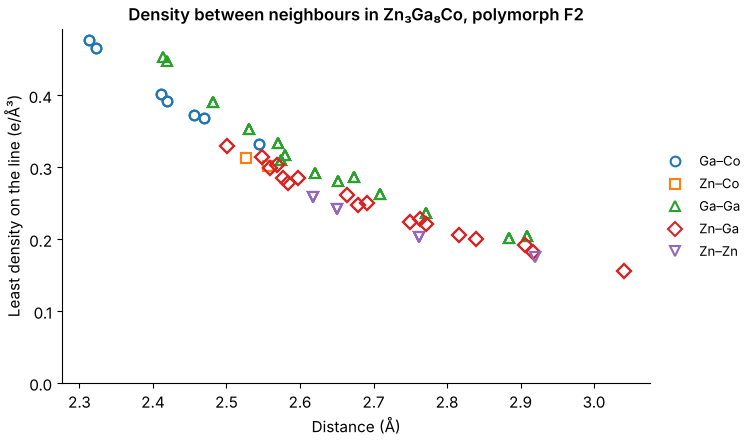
Ordering F2-2 (P-1). The least electron density on the straight line between each pair of neighbours, against their distance.

This is the density in e/Å³ along the densest contact of each pair of elements, against the share of the way from the first atom to the second.

| Share | Ga–Co, 2.31 Å | Zn–Co, 2.53 Å | Ga–Ga, 2.41 Å | Zn–Ga, 2.50 Å | Zn–Zn, 2.62 Å |
| --- | --- | --- | --- | --- | --- |
| 0.15 | 30.5 | 22.6 | 26.8 | 23.3 | 20.1 |
| 0.20 | 10.4 | 7.4 | 8.61 | 7.74 | 6.3 |
| 0.25 | 3.6 | 2.54 | 2.91 | 2.68 | 2.14 |
| 0.30 | 1.5 | 1.05 | 1.24 | 1.11 | 0.892 |
| 0.35 | 0.833 | 0.568 | 0.721 | 0.596 | 0.485 |
| 0.40 | 0.593 | 0.393 | 0.539 | 0.412 | 0.334 |
| 0.45 | 0.5 | 0.327 | 0.471 | 0.343 | 0.274 |
| 0.50 | 0.477 | 0.313 | 0.454 | 0.33 | 0.26 |
| 0.55 | 0.509 | 0.338 | 0.471 | 0.352 | 0.276 |
| 0.60 | 0.636 | 0.421 | 0.539 | 0.419 | 0.336 |
| 0.65 | 0.976 | 0.643 | 0.721 | 0.584 | 0.488 |
| 0.70 | 1.87 | 1.23 | 1.24 | 1.03 | 0.895 |
| 0.75 | 4.23 | 2.89 | 2.91 | 2.43 | 2.14 |
| 0.80 | 10.3 | 7.58 | 8.61 | 7.3 | 6.31 |
| 0.85 | 22.6 | 19 | 26.8 | 23.7 | 20.1 |

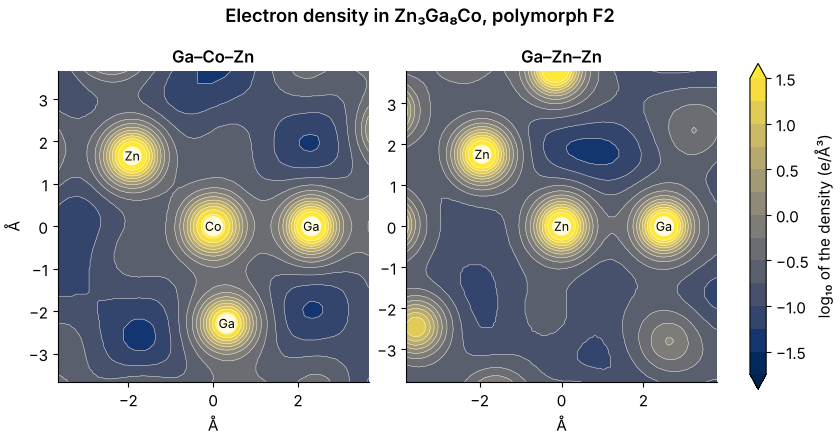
Ordering F2-2 (P-1). The density of all electrons in planes through Ga–Co–Zn and Ga–Zn–Zn, with contours a quarter of a decade apart. Atoms within 0.35 Å of a plane are labelled.

The electron localisation function, ELF, is near 1 where electrons pair, 0.5 in a uniform gas, and near 0 between closed shells. It was found from the smooth valence orbitals on a grid of 36×40×70 points, so it is only qualitative near a nucleus, and means nothing inside the cores. These are its values along the same lines.

| Share | Ga–Co | Zn–Co | Ga–Ga | Zn–Ga | Zn–Zn |
| --- | --- | --- | --- | --- | --- |
| 0.25 | 0.14 | 0.14 | 0.16 | 0.13 | 0.15 |
| 0.30 | 0.23 | 0.21 | 0.23 | 0.20 | 0.21 |
| 0.35 | 0.26 | 0.23 | 0.27 | 0.23 | 0.21 |
| 0.40 | 0.31 | 0.23 | 0.38 | 0.24 | 0.23 |
| 0.45 | 0.40 | 0.29 | 0.57 | 0.33 | 0.30 |
| 0.50 | 0.41 | 0.32 | 0.66 | 0.44 | 0.36 |
| 0.55 | 0.30 | 0.27 | 0.57 | 0.43 | 0.30 |
| 0.60 | 0.21 | 0.20 | 0.38 | 0.30 | 0.23 |
| 0.65 | 0.21 | 0.18 | 0.27 | 0.23 | 0.22 |
| 0.70 | 0.28 | 0.25 | 0.23 | 0.22 | 0.21 |
| 0.75 | 0.41 | 0.37 | 0.16 | 0.17 | 0.15 |

| Pair | Mean ELF where the density is least |
| --- | --- |
| Ga–Co | 0.39 |
| Zn–Co | 0.32 |
| Ga–Ga | 0.51 |
| Zn–Ga | 0.38 |
| Zn–Zn | 0.33 |

Its maxima above 0.6 that lie over 0.45 Å from every nucleus mark bonding pairs, lone pairs, or the closed outer shell of an anion or a cation. One this close to a heavy atom can lie inside its core. In a void with almost no density the function is unreliable. This is the highest beside each site.

| Nearest site | ELF | Fractional position | Distance (Å) | Next nearest | Its distance (Å) |
| --- | --- | --- | --- | --- | --- |
| Ga6 | 0.67 | 0.028 0.000 0.000 | 1.22 | Ga6 | 1.23 |
| Ga7 | 0.67 | 0.472 0.000 0.000 | 1.19 | Ga7 | 1.24 |
| Ga4 | 0.62 | 0.611 0.200 0.786 | 1.27 | Ga5 | 1.31 |
| Ga1 | 0.60 | 0.611 0.250 0.471 | 1.43 | Ga3 | 1.54 |

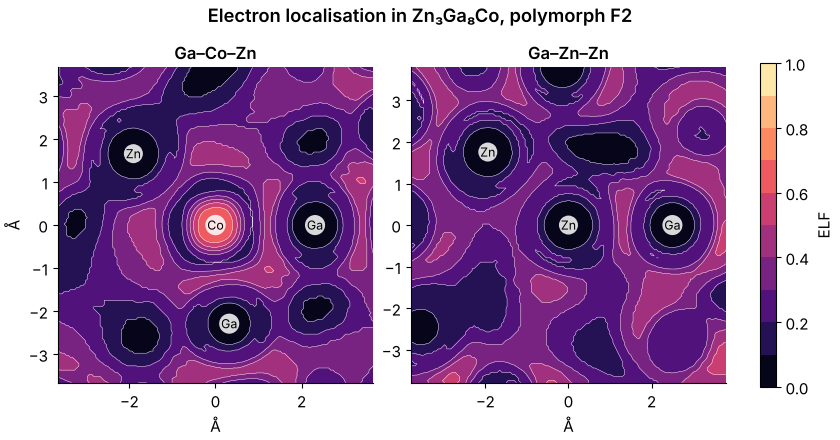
Ordering F2-2 (P-1). The electron localisation function of the valence electrons in planes through Ga–Co–Zn and Ga–Zn–Zn. Atoms within 0.35 Å of a plane are labelled, and values inside their cores mean nothing. Any specks or ragged edges where the density is low are numerical noise.

VASP averages an electron's electrostatic energy in the smooth density over a small sphere round each nucleus. Between atoms of one element, a lower energy tends to bind the core electrons more tightly. It isn't a core level, which also feels exchange and correlation, and the true shape of the atom's own shells inside its sphere. So calculated core levels can split by more or less. These are VASP's values in eV, with the atoms in order of atomic number.

```
 average (electrostatic) potential at core
       1 -88.7573       2 -88.7573       3 -67.2827       4 -67.2641       5 -67.4331
       6 -67.2827       7 -67.4331       8 -67.2641       9-113.9924      10-114.0263
      11-114.0422      12-113.9875      13-114.0263      14-114.0422      15-113.9948
      16-113.9924      17-113.9488      18-113.9874      19-113.9488      20-114.1882
      21-113.9874      22-114.2091      23-113.9875      24-113.9948
```

| Site | Energy at the core (eV) | Below the element's mean (eV) | Madelung potential of the Bader charges (V) |
| --- | --- | --- | --- |
| Zn1 | -67.283 | -0.04 | -1.99 |
| Zn2 | -67.264 | -0.06 | -1.03 |
| Zn3 | -67.433 | +0.11 | -0.17 |
| Ga1 | -113.992 | -0.03 | +0.67 |
| Ga2 | -114.026 | 0.00 | -0.26 |
| Ga3 | -114.042 | +0.02 | +0.15 |
| Ga4 | -113.987 | -0.03 | -0.54 |
| Ga5 | -113.995 | -0.03 | -0.34 |
| Ga6 | -113.949 | -0.07 | +0.12 |
| Ga7 | -113.987 | -0.03 | -0.29 |
| Ga8 | -114.188 | +0.17 | -3.00 |
| Ga9 | -114.209 | +0.19 | -2.65 |
| Co | -88.757 | 0.00 | +5.03 |

The Madelung potentials are Ewald sums over point charges at the other nuclei. A higher one binds electrons more tightly, but it leaves out the atom's own charge and the shapes of its neighbours, so it need not follow small shifts. Their energy, E = ½ Σ qV, is -0.19 eV per atom with the Bader charges.

### Means over the orderings

The weights are scaled to add to one: 0.975 and 0.025. The spread is the weighted standard deviation.

| Element | Bader charge (e) | Spread between orderings (e) | Volume (Å³) |
| --- | --- | --- | --- |
| Zn | +0.070 | 0.005 | 15.11 |
| Ga | +0.048 | 0.002 | 17.16 |
| Co | -0.598 | 0.002 | 13.33 |

| Pair | Distance (Å) | Least density (e/Å³) | Orderings that have it |
| --- | --- | --- | --- |
| Ga–Co | 2.427 | 0.397 | F2-183 (P1) and F2-2 (P-1) |
| Zn–Co | 2.518 | 0.317 | F2-183 (P1) and F2-2 (P-1) |
| Ga–Ga | 2.683 | 0.283 | F2-183 (P1) and F2-2 (P-1) |
| Zn–Ga | 2.672 | 0.261 | F2-183 (P1) and F2-2 (P-1) |
| Zn–Zn | 2.695 | 0.230 | F2-183 (P1) and F2-2 (P-1) |

## Vibrations at the zone centre, in DFT: polymorph F2 of Zn3Ga8Co

Polymorph F2 of Zn3Ga8Co has several orderings, and each that is calculated stands for those nearest to it. At 300 K, ordering F2-183 (P1) stands for 85% and ordering F2-567 (P1) stands for 12% of the polymorph. Orderings that stand for the other 2% weren't taken further.

### Ordering F2-183 (P1)

#### The relaxed cell

Frequencies are curvatures of the energy at its minimum, and a low one moves a lot with a small error in the structure. So the cell and the atoms were relaxed again with the settings that give the forces: r²SCAN+rVV10 in our DFT code, with projector-augmented waves up to 500 eV and a mesh of 6×4×3 k-points through Γ. All the runs here are without spin polarisation or spin–orbit coupling, so what follows holds for the unpolarised crystal only. Our DFT code's steps follow, between which the energy can also shift slightly as the basis follows the cell. The aim was forces under 0.004 eV/Å and stresses under 0.01 GPa.

| Step | Energy above the lowest (meV/atom) | Largest force component (eV/Å) | Pressure (GPa) |
| --- | --- | --- | --- |
| 1 | 0.571 | 0.0709 | -0.114 |
| 2 | 0.211 | 0.0360 | 0.003 |
| 3 | 0.070 | 0.0201 | 0.001 |
| 4 | 0.033 | 0.0122 | 0.017 |
| 5 | 0.018 | 0.0174 | -0.004 |
| 6 | 0.007 | 0.0117 | -0.002 |
| 7 | 0.002 | 0.0043 | -0.001 |
| 8 | 0.000 | 0.0051 | 0.005 |
| 9 | 0.000 | 0.0026 | -0.005 |
| 10 | 0.007 | 0.0026 | -0.005 |

The volume went from 16.327 to 16.304 Å³ per atom. The total energy at rest is -3784.8002 eV per atom, which compares only with runs of the same build and settings. The space group is P1 and the point group 1. The primitive cell that it returned, averaged over that symmetry, has these vectors, as rows in Å. They fix the Cartesian axes x, y and z of every tensor below:

```
 6.4126  -0.0065   0.0192
 0.4648  10.8265  -0.0844
 1.1597   4.1142  11.2424
```

| Atom | Fractional coordinates in the primitive cell |
| --- | --- |
| Co1 | 0.90108 0.68168 0.84283 |
| Co2 | 0.10593 0.31110 0.15401 |
| Co3 | 0.41033 0.17948 0.84241 |
| Co4 | 0.58907 0.81292 0.15239 |
| Zn1 | 0.10485 0.25371 0.37841 |
| Zn2 | 0.15280 0.89285 0.44681 |
| Zn3 | 0.95453 0.92792 0.75437 |
| Zn4 | 0.75148 0.36176 0.24477 |
| Zn5 | 0.60355 0.99522 0.23115 |
| Zn6 | 0.61609 0.74422 0.37228 |
| Zn7 | 0.65294 0.41086 0.44726 |
| Zn8 | 0.35083 0.58986 0.55316 |
| Zn9 | 0.44529 0.42627 0.75866 |
| Zn10 | 0.25839 0.46079 0.42658 |
| Zn11 | 0.07366 0.29567 0.78066 |
| Zn12 | 0.92300 0.70445 0.22250 |
| Ga1 | 0.05352 0.07320 0.24946 |
| Ga2 | 0.89872 0.75726 0.62374 |
| Ga3 | 0.85612 0.10244 0.55438 |
| Ga4 | 0.75626 0.96661 0.42803 |
| Ga5 | 0.53164 0.19501 0.43816 |
| Ga6 | 0.38046 0.00568 0.76093 |
| Ga7 | 0.25048 0.63321 0.75668 |
| Ga8 | 0.47154 0.80920 0.56391 |
| Ga9 | 0.57786 0.79992 0.77007 |
| Ga10 | 0.24832 0.03496 0.56184 |
| Ga11 | 0.56511 0.55099 0.90114 |
| Ga12 | 0.80262 0.22453 0.10189 |
| Ga13 | 0.43231 0.44792 0.10534 |
| Ga14 | 0.49766 0.99735 0.99986 |
| Ga15 | 0.19075 0.77294 0.90119 |
| Ga16 | 0.75406 0.74947 0.99940 |
| Ga17 | 0.42804 0.20181 0.23398 |
| Ga18 | 0.55822 0.57383 0.24698 |
| Ga19 | 0.38166 0.27563 0.62685 |
| Ga20 | 0.24740 0.86140 0.24003 |
| Ga21 | 0.04836 0.67532 0.42613 |
| Ga22 | 0.87563 0.49813 0.76910 |
| Ga23 | 0.75942 0.13661 0.76016 |
| Ga24 | 0.96483 0.32527 0.57159 |
| Ga25 | 0.74292 0.54801 0.56704 |
| Ga26 | 0.07360 0.04912 0.90156 |
| Ga27 | 0.29964 0.72052 0.09717 |
| Ga28 | 0.91927 0.94882 0.10271 |
| Ga29 | 0.99678 0.49543 0.00094 |
| Ga30 | 0.69214 0.27290 0.90550 |
| Ga31 | 0.24961 0.25377 0.99248 |
| Ga32 | 0.10120 0.49394 0.23347 |

On the 6×4×3 k-mesh, r²SCAN+rVV10 gives this structure no gap. The levels are filled as a metal's, with a Gaussian smearing of 0.1 eV, and the frequencies can depend on both that width and the mesh. The response to an electric field wasn't calculated, as that is done here only for gaps above 0.3 eV.

#### Displaced cells and force constants

Each atom that symmetry doesn't relate to an earlier one was moved by 0.015 Å, in as many directions as its site's symmetry needs, and in both senses unless symmetry turns one into the other. That takes 288 cells, where there would be 288 without symmetry. Our DFT code returned these energies in eV (at zero smearing) and forces along x, y and z in eV/Å, with the shifts in Å:

```
at rest; energy -181670.409714
Co1 -0.00078 -0.00059 -0.00024
Co2 0.00264 -0.00043 -0.00042
Co3 -0.00054 0.00169 0.00042
Co4 0.00023 -0.00087 -0.00021
Zn1 -0.00082 0.00034 -0.00007
Zn2 -0.00163 -0.00190 -0.00023
Zn3 0.00026 0.00101 -0.00051
Zn4 -0.00156 0.00065 0.00197
Zn5 0.00079 0.00063 0.00009
Zn6 -0.00023 -0.00056 0.00180
Zn7 -0.00077 -0.00064 0.00020
Zn8 0.00078 0.00173 0.00040
Zn9 -0.00023 0.00009 0.00032
Zn10 0.00082 -0.00014 -0.00049
Zn11 -0.00038 0.00036 -0.00034
Zn12 0.00186 0.00036 0.00071
Ga1 -0.00092 -0.00069 -0.00039
Ga2 0.00156 -0.00033 -0.00032
Ga3 0.00150 0.00161 0.00121
Ga4 0.00046 -0.00108 -0.00081
Ga5 -0.00049 0.00129 -0.00102
Ga6 -0.00100 -0.00077 -0.00003
Ga7 0.00087 -0.00098 -0.00089
Ga8 0.00026 -0.00168 -0.00008
Ga9 -0.00126 -0.00020 -0.00056
Ga10 -0.00045 0.00099 0.00067
Ga11 -0.00005 -0.00007 -0.00037
Ga12 -0.00042 0.00065 -0.00062
Ga13 0.00029 -0.00043 0.00012
Ga14 0.00010 -0.00021 0.00030
Ga15 0.00079 0.00129 0.00071
Ga16 -0.00106 0.00099 0.00039
Ga17 0.00011 0.00048 0.00061
Ga18 0.00002 -0.00078 -0.00047
Ga19 0.00065 -0.00021 -0.00057
Ga20 -0.00058 0.00006 0.00066
Ga21 0.00006 0.00137 0.00010
Ga22 -0.00046 -0.00147 -0.00055
Ga23 0.00117 -0.00091 -0.00062
Ga24 -0.00007 -0.00015 0.00007
Ga25 -0.00108 -0.00025 0.00040
Ga26 0.00028 -0.00018 0.00028
Ga27 -0.00088 -0.00044 -0.00032
Ga28 -0.00061 -0.00060 -0.00067
Ga29 0.00043 0.00007 0.00029
Ga30 0.00057 0.00051 -0.00016
Ga31 -0.00059 -0.00003 -0.00074
Ga32 0.00036 0.00036 -0.00002

Co1 moved by 0.01500 -0.00002 0.00004; energy -181670.408435
Co1 -0.16133 0.00004 -0.00975
Co2 0.00403 -0.00039 -0.00056
Co3 0.00204 0.00328 0.00034
Co4 0.00229 -0.00054 -0.00002
Zn1 -0.00030 0.00043 0.00002
Zn2 -0.00300 -0.00208 -0.00084
Zn3 -0.00094 0.00303 -0.00390
Zn4 -0.00142 0.00065 0.00142
Zn5 0.00087 0.00041 -0.00039
Zn6 0.00078 -0.00063 0.00229
Zn7 -0.00102 -0.00056 0.00030
Zn8 0.00157 0.00152 0.00084
Zn9 0.00043 0.00242 -0.00185
Zn10 0.00102 0.00065 -0.00087
Zn11 -0.00038 0.00030 -0.00042
Zn12 0.00224 0.00059 0.00168
Ga1 -0.00136 -0.00098 -0.00037
Ga2 0.00219 0.00193 0.00337
Ga3 0.00227 0.00122 0.00102
Ga4 0.00052 -0.00153 -0.00148
Ga5 -0.00083 0.00131 -0.00066
Ga6 -0.00053 0.00347 0.00142
Ga7 0.02883 -0.01455 -0.01356
Ga8 0.00423 -0.00450 0.00105
Ga9 0.03145 -0.01897 0.01124
Ga10 -0.00014 0.00192 -0.00001
Ga11 0.02075 0.01070 -0.01182
Ga12 0.00028 0.00085 -0.00129
Ga13 0.00244 0.00143 0.00212
Ga14 -0.00049 -0.00027 0.00079
Ga15 0.03652 0.02353 0.01941
Ga16 0.00827 -0.01131 -0.01536
Ga17 0.00064 -0.00016 0.00076
Ga18 0.00041 -0.00032 0.00017
Ga19 0.00050 -0.00069 -0.00104
Ga20 -0.00019 -0.00018 0.00155
Ga21 0.00121 0.00202 0.00001
Ga22 0.00005 0.00334 0.00364
Ga23 0.00107 -0.00143 -0.00127
Ga24 0.00038 -0.00005 0.00026
Ga25 0.00004 0.00170 0.00117
Ga26 0.00154 0.00040 0.00067
Ga27 0.00182 0.00195 -0.00128
Ga28 -0.00002 -0.00046 -0.00049
Ga29 0.00983 -0.00971 0.01248
Ga30 0.00226 0.00019 0.00055
Ga31 -0.00127 -0.00076 -0.00088
Ga32 0.00043 0.00077 -0.00043

Co1 moved by -0.01500 0.00002 -0.00004; energy -181670.408586
Co1 0.15904 -0.00217 0.00901
Co2 0.00124 -0.00054 -0.00019
Co3 -0.00314 0.00009 0.00050
Co4 -0.00182 -0.00113 -0.00032
Zn1 -0.00135 0.00026 -0.00015
Zn2 -0.00029 -0.00171 0.00036
Zn3 0.00136 -0.00110 0.00290
Zn4 -0.00170 0.00067 0.00251
Zn5 0.00070 0.00083 0.00059
Zn6 -0.00123 -0.00049 0.00129
Zn7 -0.00054 -0.00073 0.00008
Zn8 0.00005 0.00191 -0.00008
Zn9 -0.00090 -0.00232 0.00246
Zn10 0.00064 -0.00094 -0.00012
Zn11 -0.00041 0.00039 -0.00027
Zn12 0.00148 0.00013 -0.00027
Ga1 -0.00050 -0.00040 -0.00039
Ga2 0.00102 -0.00258 -0.00386
Ga3 0.00071 0.00199 0.00140
Ga4 0.00041 -0.00064 -0.00015
Ga5 -0.00017 0.00127 -0.00138
Ga6 -0.00148 -0.00495 -0.00153
Ga7 -0.02554 0.01172 0.01093
Ga8 -0.00373 0.00119 -0.00135
Ga9 -0.03568 0.01970 -0.01315
Ga10 -0.00076 0.00004 0.00138
Ga11 -0.02213 -0.01163 0.01163
Ga12 -0.00111 0.00046 0.00005
Ga13 -0.00190 -0.00234 -0.00182
Ga14 0.00069 -0.00016 -0.00018
Ga15 -0.03290 -0.01942 -0.01715
Ga16 -0.01035 0.01342 0.01628
Ga17 -0.00045 0.00113 0.00047
Ga18 -0.00036 -0.00122 -0.00109
Ga19 0.00080 0.00025 -0.00012
Ga20 -0.00096 0.00030 -0.00023
Ga21 -0.00108 0.00074 0.00021
Ga22 -0.00082 -0.00614 -0.00471
Ga23 0.00130 -0.00039 0.00004
Ga24 -0.00052 -0.00027 -0.00011
Ga25 -0.00218 -0.00221 -0.00037
Ga26 -0.00103 -0.00072 -0.00010
Ga27 -0.00356 -0.00279 0.00073
Ga28 -0.00120 -0.00075 -0.00085
Ga29 -0.00896 0.00977 -0.01182
Ga30 -0.00110 0.00078 -0.00086
Ga31 0.00010 0.00072 -0.00060
Ga32 0.00030 -0.00004 0.00039

Co1 moved by 0.00064 0.01499 -0.00012; energy -181670.408414
Co1 -0.00670 -0.18241 -0.01212
Co2 0.00311 0.00146 -0.00235
Co3 0.00101 0.01041 0.00032
Co4 0.00101 -0.00003 0.00280
Zn1 -0.00056 0.00098 0.00056
Zn2 -0.00159 -0.00181 -0.00059
Zn3 0.00332 0.02608 -0.01100
Zn4 -0.00206 0.00076 0.00210
Zn5 0.00065 0.00038 0.00073
Zn6 -0.00043 0.00012 0.00156
Zn7 -0.00107 -0.00120 -0.00024
Zn8 0.00047 0.00235 0.00012
Zn9 -0.00102 0.00102 -0.00087
Zn10 0.00094 -0.00014 -0.00008
Zn11 -0.00024 0.00076 0.00119
Zn12 0.00159 0.00099 0.00008
Ga1 -0.00126 -0.00127 -0.00085
Ga2 0.00307 0.00197 0.00179
Ga3 0.00169 0.00304 0.00077
Ga4 0.00107 -0.00091 0.00023
Ga5 -0.00112 0.00042 -0.00087
Ga6 -0.00275 0.00211 0.00066
Ga7 -0.00894 0.00514 0.00028
Ga8 0.00111 -0.00112 -0.00052
Ga9 -0.01072 0.00812 -0.00365
Ga10 -0.00104 0.00276 -0.00027
Ga11 0.01055 0.00718 -0.00405
Ga12 -0.00082 -0.00067 -0.00131
Ga13 0.00262 0.00070 0.00086
Ga14 -0.00047 -0.00173 0.00148
Ga15 0.02203 0.01770 0.00926
Ga16 -0.01339 0.02848 0.02978
Ga17 -0.00004 0.00060 0.00032
Ga18 0.00034 0.00076 -0.00079
Ga19 0.00035 -0.00114 -0.00038
Ga20 -0.00017 -0.00002 0.00061
Ga21 0.00080 0.00207 -0.00120
Ga22 0.00437 0.03796 0.01135
Ga23 0.00088 -0.00011 -0.00120
Ga24 0.00003 -0.00069 -0.00028
Ga25 -0.00074 0.00287 0.00212
Ga26 0.00276 0.00228 -0.00158
Ga27 0.00146 0.00190 -0.00079
Ga28 -0.00087 -0.00152 -0.00020
Ga29 -0.01048 0.02358 -0.02695
Ga30 0.00193 0.00021 0.00376
Ga31 -0.00117 -0.00188 -0.00155
Ga32 0.00048 0.00147 0.00091

Co1 moved by -0.00064 -0.01499 0.00012; energy -181670.408280
Co1 0.00499 0.18182 0.01080
Co2 0.00222 -0.00231 0.00162
Co3 -0.00206 -0.00705 0.00051
Co4 -0.00064 -0.00170 -0.00310
Zn1 -0.00108 -0.00029 -0.00071
Zn2 -0.00169 -0.00198 0.00013
Zn3 -0.00255 -0.02225 0.00909
Zn4 -0.00105 0.00054 0.00184
Zn5 0.00094 0.00087 -0.00055
Zn6 -0.00003 -0.00123 0.00203
Zn7 -0.00048 -0.00012 0.00061
Zn8 0.00113 0.00109 0.00068
Zn9 0.00056 -0.00089 0.00149
Zn10 0.00072 -0.00015 -0.00089
Zn11 -0.00052 -0.00017 -0.00190
Zn12 0.00212 -0.00026 0.00133
Ga1 -0.00060 -0.00011 0.00007
Ga2 0.00005 -0.00258 -0.00242
Ga3 0.00128 0.00022 0.00164
Ga4 -0.00015 -0.00126 -0.00186
Ga5 0.00013 0.00216 -0.00118
Ga6 0.00075 -0.00357 -0.00078
Ga7 0.01079 -0.00712 -0.00213
Ga8 -0.00059 -0.00223 0.00036
Ga9 0.00796 -0.00842 0.00243
Ga10 0.00017 -0.00075 0.00159
Ga11 -0.01113 -0.00756 0.00350
Ga12 0.00001 0.00195 0.00010
Ga13 -0.00207 -0.00156 -0.00060
Ga14 0.00068 0.00132 -0.00084
Ga15 -0.01950 -0.01466 -0.00748
Ga16 0.01080 -0.02565 -0.02784
Ga17 0.00023 0.00037 0.00090
Ga18 -0.00028 -0.00229 -0.00015
Ga19 0.00093 0.00072 -0.00080
Ga20 -0.00097 0.00014 0.00071
Ga21 -0.00071 0.00067 0.00141
Ga22 -0.00565 -0.04368 -0.01347
Ga23 0.00144 -0.00165 -0.00009
Ga24 -0.00015 0.00044 0.00044
Ga25 -0.00145 -0.00339 -0.00141
Ga26 -0.00219 -0.00256 0.00219
Ga27 -0.00318 -0.00278 0.00018
Ga28 -0.00037 0.00033 -0.00111
Ga29 0.01178 -0.02418 0.02861
Ga30 -0.00083 0.00069 -0.00407
Ga31 0.00000 0.00181 0.00010
Ga32 0.00024 -0.00073 -0.00098

Co1 moved by 0.00145 0.00513 0.01402; energy -181670.408380
Co1 -0.02409 -0.07486 -0.16848
Co2 0.00283 -0.00165 0.00362
Co3 0.00000 0.00467 -0.00040
Co4 0.00152 0.00255 0.00663
Zn1 -0.00087 0.00050 0.00039
Zn2 -0.00121 -0.00079 0.00002
Zn3 -0.00148 0.00032 0.00026
Zn4 -0.00109 0.00066 0.00152
Zn5 0.00048 0.00037 -0.00052
Zn6 0.00031 0.00033 0.00250
Zn7 -0.00123 -0.00127 -0.00038
Zn8 0.00009 0.00230 0.00087
Zn9 0.00021 0.00039 0.00046
Zn10 0.00105 -0.00002 -0.00088
Zn11 -0.00010 -0.00010 0.00048
Zn12 0.00120 0.00105 0.00015
Ga1 -0.00097 -0.00091 -0.00118
Ga2 0.00145 -0.00001 0.03394
Ga3 0.00165 0.00174 0.00206
Ga4 -0.00012 0.00063 -0.00366
Ga5 -0.00035 0.00129 -0.00089
Ga6 -0.00228 0.00007 0.00082
Ga7 -0.01040 0.00258 0.00564
Ga8 0.00292 -0.00236 0.00203
Ga9 0.01018 -0.00400 0.00412
Ga10 -0.00054 0.00082 0.00111
Ga11 0.00239 0.00184 0.00412
Ga12 0.00033 0.00128 -0.00043
Ga13 -0.00255 -0.00137 0.00053
Ga14 0.00024 -0.00169 0.00144
Ga15 0.01975 0.01331 0.01414
Ga16 -0.01916 0.03481 0.04964
Ga17 -0.00062 0.00013 0.00059
Ga18 0.00087 0.00078 -0.00064
Ga19 0.00045 -0.00047 -0.00025
Ga20 0.00065 0.00046 0.00054
Ga21 0.00057 -0.00042 -0.00267
Ga22 0.00437 0.02572 0.00952
Ga23 0.00053 -0.00004 -0.00008
Ga24 0.00036 -0.00108 -0.00002
Ga25 -0.00088 0.00487 0.00366
Ga26 0.00197 0.00113 -0.00047
Ga27 0.00389 0.00225 -0.00008
Ga28 -0.00202 -0.00196 0.00045
Ga29 0.00987 -0.01378 0.02781
Ga30 0.00062 -0.00025 0.00110
Ga31 -0.00105 0.00030 0.00015
Ga32 0.00025 -0.00013 0.00073

Co1 moved by -0.00145 -0.00513 -0.01402; energy -181670.408280
Co1 0.02268 0.07304 0.16691
Co2 0.00252 0.00072 -0.00439
Co3 -0.00108 -0.00132 0.00123
Co4 -0.00114 -0.00413 -0.00688
Zn1 -0.00077 0.00016 -0.00053
Zn2 -0.00209 -0.00300 -0.00053
Zn3 0.00198 0.00159 -0.00126
Zn4 -0.00202 0.00064 0.00243
Zn5 0.00110 0.00088 0.00073
Zn6 -0.00074 -0.00143 0.00107
Zn7 -0.00033 -0.00006 0.00076
Zn8 0.00152 0.00112 -0.00009
Zn9 -0.00067 -0.00024 0.00018
Zn10 0.00064 -0.00026 -0.00007
Zn11 -0.00066 0.00078 -0.00116
Zn12 0.00253 -0.00030 0.00132
Ga1 -0.00089 -0.00048 0.00040
Ga2 0.00156 -0.00061 -0.03742
Ga3 0.00134 0.00148 0.00036
Ga4 0.00104 -0.00282 0.00202
Ga5 -0.00064 0.00128 -0.00114
Ga6 0.00029 -0.00162 -0.00091
Ga7 0.01245 -0.00467 -0.00759
Ga8 -0.00250 -0.00093 -0.00225
Ga9 -0.01272 0.00370 -0.00517
Ga10 -0.00037 0.00116 0.00024
Ga11 -0.00236 -0.00190 -0.00489
Ga12 -0.00115 0.00002 -0.00080
Ga13 0.00311 0.00050 -0.00025
Ga14 -0.00003 0.00124 -0.00080
Ga15 -0.01752 -0.01031 -0.01259
Ga16 0.01575 -0.03048 -0.04585
Ga17 0.00082 0.00082 0.00062
Ga18 -0.00080 -0.00231 -0.00029
Ga19 0.00085 0.00005 -0.00092
Ga20 -0.00180 -0.00035 0.00076
Ga21 -0.00044 0.00321 0.00287
Ga22 -0.00541 -0.02996 -0.01090
Ga23 0.00182 -0.00177 -0.00117
Ga24 -0.00051 0.00082 0.00017
Ga25 -0.00132 -0.00553 -0.00298
Ga26 -0.00144 -0.00146 0.00105
Ga27 -0.00559 -0.00311 -0.00044
Ga28 0.00080 0.00074 -0.00177
Ga29 -0.00868 0.01327 -0.02626
Ga30 0.00052 0.00126 -0.00141
Ga31 -0.00014 -0.00032 -0.00161
Ga32 0.00047 0.00087 -0.00079

Co2 moved by 0.01500 -0.00002 0.00004; energy -181670.408523
Co1 0.00063 -0.00018 -0.00039
Co2 -0.16314 0.00460 -0.00631
Co3 0.00139 0.00173 0.00000
Co4 0.00296 0.00096 -0.00014
Zn1 0.00045 0.00160 0.00263
Zn2 -0.00113 -0.00194 -0.00049
Zn3 -0.00027 0.00065 -0.00047
Zn4 0.01888 -0.00789 -0.00882
Zn5 0.00210 0.00208 0.00188
Zn6 -0.00034 -0.00092 0.00139
Zn7 -0.00009 -0.00067 0.00011
Zn8 0.00069 0.00224 0.00057
Zn9 0.00002 0.00040 0.00082
Zn10 0.00195 0.00111 0.00078
Zn11 -0.00013 0.00073 0.00098
Zn12 0.00149 0.00030 0.00078
Ga1 -0.00061 0.00191 -0.00535
Ga2 0.00210 -0.00062 0.00026
Ga3 0.00097 0.00126 0.00062
Ga4 0.00002 0.00040 -0.00211
Ga5 0.00335 -0.00074 -0.00056
Ga6 -0.00058 -0.00086 -0.00072
Ga7 0.00114 -0.00080 -0.00134
Ga8 -0.00022 -0.00186 0.00088
Ga9 -0.00086 -0.00074 -0.00074
Ga10 -0.00032 0.00063 0.00007
Ga11 0.00225 0.00207 0.00117
Ga12 0.03389 0.01750 0.01529
Ga13 0.02396 0.01246 -0.01024
Ga14 -0.00018 -0.00039 0.00079
Ga15 0.00129 0.00126 -0.00009
Ga16 -0.00211 0.00035 0.00038
Ga17 0.03728 -0.01705 0.01393
Ga18 0.00025 -0.00026 -0.00345
Ga19 0.00137 0.00002 -0.00012
Ga20 -0.00021 0.00036 0.00008
Ga21 0.00060 0.00096 0.00053
Ga22 -0.00039 -0.00116 -0.00089
Ga23 0.00165 -0.00103 -0.00026
Ga24 0.00068 0.00058 -0.00053
Ga25 -0.00086 0.00036 0.00007
Ga26 0.00077 0.00024 0.00065
Ga27 0.00100 -0.00008 0.00027
Ga28 0.00102 0.00027 -0.00096
Ga29 0.01136 -0.01256 0.01568
Ga30 0.00381 0.00256 -0.00181
Ga31 0.01067 -0.01238 -0.01731
Ga32 0.00147 0.00256 0.00249

Co2 moved by -0.01500 0.00002 -0.00004; energy -181670.408415
Co1 -0.00216 -0.00093 -0.00019
Co2 0.16869 -0.00463 0.00569
Co3 -0.00249 0.00157 0.00077
Co4 -0.00248 -0.00268 -0.00028
Zn1 -0.00212 -0.00093 -0.00286
Zn2 -0.00212 -0.00186 0.00002
Zn3 0.00079 0.00137 -0.00057
Zn4 -0.02323 0.00994 0.01349
Zn5 -0.00054 -0.00088 -0.00163
Zn6 -0.00011 -0.00020 0.00222
Zn7 -0.00149 -0.00060 0.00031
Zn8 0.00088 0.00123 0.00023
Zn9 -0.00049 -0.00023 -0.00018
Zn10 -0.00031 -0.00138 -0.00176
Zn11 -0.00063 0.00000 -0.00164
Zn12 0.00225 0.00044 0.00064
Ga1 -0.00114 -0.00320 0.00455
Ga2 0.00103 -0.00003 -0.00090
Ga3 0.00206 0.00194 0.00182
Ga4 0.00087 -0.00253 0.00046
Ga5 -0.00432 0.00329 -0.00142
Ga6 -0.00140 -0.00065 0.00064
Ga7 0.00060 -0.00115 -0.00044
Ga8 0.00075 -0.00150 -0.00105
Ga9 -0.00164 0.00033 -0.00039
Ga10 -0.00061 0.00137 0.00130
Ga11 -0.00232 -0.00214 -0.00197
Ga12 -0.03698 -0.01767 -0.01732
Ga13 -0.02200 -0.01238 0.01002
Ga14 0.00038 -0.00002 -0.00019
Ga15 0.00027 0.00131 0.00150
Ga16 -0.00001 0.00160 0.00041
Ga17 -0.03504 0.01690 -0.01170
Ga18 -0.00019 -0.00121 0.00252
Ga19 -0.00007 -0.00044 -0.00101
Ga20 -0.00099 -0.00026 0.00123
Ga21 -0.00049 0.00177 -0.00032
Ga22 -0.00052 -0.00177 -0.00020
Ga23 0.00069 -0.00081 -0.00098
Ga24 -0.00084 -0.00089 0.00068
Ga25 -0.00130 -0.00086 0.00071
Ga26 -0.00021 -0.00058 -0.00009
Ga27 -0.00279 -0.00075 -0.00090
Ga28 -0.00219 -0.00154 -0.00039
Ga29 -0.01057 0.01290 -0.01530
Ga30 -0.00271 -0.00158 0.00140
Ga31 -0.01195 0.01225 0.01569
Ga32 -0.00079 -0.00193 -0.00261

Co2 moved by 0.00064 0.01499 -0.00012; energy -181670.408376
Co1 -0.00066 0.00130 -0.00231
Co2 0.00027 -0.17601 -0.00712
Co3 -0.00024 0.00273 0.00435
Co4 0.00168 0.00697 -0.00038
Zn1 0.00028 0.00014 0.00362
Zn2 -0.00137 -0.00126 0.00053
Zn3 -0.00008 0.00038 -0.00096
Zn4 -0.00964 0.00399 0.00353
Zn5 -0.00156 0.00263 0.00019
Zn6 -0.00045 -0.00094 0.00159
Zn7 -0.00071 -0.00022 0.00030
Zn8 0.00088 0.00206 0.00032
Zn9 0.00000 0.00116 -0.00002
Zn10 0.00113 0.00198 0.00107
Zn11 -0.00062 0.00111 -0.00084
Zn12 0.00177 -0.00024 0.00210
Ga1 0.00258 0.03050 -0.01275
Ga2 0.00165 -0.00001 0.00035
Ga3 0.00133 0.00146 0.00100
Ga4 0.00019 0.00080 -0.00084
Ga5 0.00019 0.00153 -0.00054
Ga6 -0.00097 -0.00092 0.00047
Ga7 0.00044 -0.00045 -0.00028
Ga8 -0.00040 -0.00212 0.00057
Ga9 -0.00114 -0.00053 -0.00105
Ga10 0.00018 0.00136 0.00105
Ga11 0.00248 0.00123 0.00039
Ga12 0.01864 0.01442 0.00737
Ga13 0.01249 0.00900 -0.00379
Ga14 -0.00027 -0.00148 0.00178
Ga15 0.00016 -0.00039 -0.00027
Ga16 -0.00208 -0.00098 -0.00054
Ga17 -0.01010 0.00701 -0.00191
Ga18 -0.00157 -0.00006 -0.00288
Ga19 0.00057 -0.00011 -0.00081
Ga20 -0.00048 -0.00016 -0.00084
Ga21 -0.00009 0.00128 0.00050
Ga22 -0.00007 -0.00031 -0.00016
Ga23 0.00160 -0.00081 -0.00100
Ga24 0.00050 0.00071 -0.00152
Ga25 -0.00104 -0.00028 0.00066
Ga26 0.00019 -0.00090 0.00110
Ga27 0.00163 0.00072 0.00324
Ga28 0.00172 0.00127 -0.00244
Ga29 -0.01264 0.02553 -0.03018
Ga30 0.00304 0.00292 -0.00023
Ga31 -0.01143 0.02673 0.02625
Ga32 0.00202 0.03727 0.01134

Co2 moved by -0.00064 -0.01499 0.00012; energy -181670.408421
Co1 -0.00095 -0.00249 0.00170
Co2 0.00549 0.17499 0.00684
Co3 -0.00077 0.00062 -0.00365
Co4 -0.00123 -0.00868 -0.00004
Zn1 -0.00190 0.00049 -0.00374
Zn2 -0.00188 -0.00260 -0.00098
Zn3 0.00060 0.00164 -0.00005
Zn4 0.00638 -0.00267 0.00045
Zn5 0.00314 -0.00144 0.00004
Zn6 0.00001 -0.00018 0.00202
Zn7 -0.00086 -0.00106 0.00008
Zn8 0.00069 0.00142 0.00048
Zn9 -0.00047 -0.00098 0.00068
Zn10 0.00055 -0.00225 -0.00199
Zn11 -0.00014 -0.00039 0.00017
Zn12 0.00194 0.00107 -0.00063
Ga1 -0.00471 -0.03414 0.01321
Ga2 0.00147 -0.00063 -0.00098
Ga3 0.00167 0.00175 0.00141
Ga4 0.00067 -0.00299 -0.00076
Ga5 -0.00119 0.00104 -0.00154
Ga6 -0.00103 -0.00061 -0.00051
Ga7 0.00130 -0.00148 -0.00152
Ga8 0.00091 -0.00124 -0.00071
Ga9 -0.00135 0.00013 -0.00007
Ga10 -0.00108 0.00062 0.00032
Ga11 -0.00253 -0.00136 -0.00115
Ga12 -0.02035 -0.01347 -0.00889
Ga13 -0.01130 -0.00955 0.00384
Ga14 0.00046 0.00106 -0.00122
Ga15 0.00136 0.00299 0.00165
Ga16 -0.00003 0.00298 0.00128
Ga17 0.01055 -0.00611 0.00322
Ga18 0.00162 -0.00143 0.00198
Ga19 0.00072 -0.00030 -0.00033
Ga20 -0.00066 0.00019 0.00221
Ga21 0.00018 0.00142 -0.00029
Ga22 -0.00084 -0.00263 -0.00093
Ga23 0.00074 -0.00103 -0.00023
Ga24 -0.00063 -0.00100 0.00168
Ga25 -0.00112 -0.00022 0.00012
Ga26 0.00038 0.00052 -0.00056
Ga27 -0.00335 -0.00147 -0.00386
Ga28 -0.00296 -0.00258 0.00105
Ga29 0.01295 -0.02460 0.02961
Ga30 -0.00193 -0.00188 -0.00012
Ga31 0.01069 -0.02745 -0.02885
Ga32 -0.00121 -0.03401 -0.01043

Co2 moved by 0.00145 0.00513 0.01402; energy -181670.408292
Co1 -0.00083 -0.00169 0.00373
Co2 -0.01707 -0.06750 -0.17130
Co3 0.00060 0.00369 0.00709
Co4 0.00099 0.00177 -0.00101
Zn1 -0.00178 0.00165 0.02690
Zn2 -0.00131 -0.00142 0.00038
Zn3 0.00031 0.00070 -0.00157
Zn4 -0.01058 0.00273 0.00654
Zn5 -0.00001 0.00112 0.00050
Zn6 -0.00038 -0.00098 0.00189
Zn7 -0.00120 -0.00011 0.00111
Zn8 0.00070 0.00205 0.00052
Zn9 0.00025 0.00134 0.00086
Zn10 0.00087 0.00337 0.00237
Zn11 -0.00082 0.00162 -0.00026
Zn12 0.00180 -0.00057 0.00176
Ga1 -0.00362 -0.00203 0.00449
Ga2 0.00142 -0.00040 0.00080
Ga3 0.00154 0.00212 0.00236
Ga4 0.00032 -0.00135 -0.00019
Ga5 0.00217 -0.00004 0.00257
Ga6 -0.00156 -0.00104 -0.00092
Ga7 0.00105 -0.00098 -0.00092
Ga8 0.00069 -0.00091 -0.00022
Ga9 -0.00195 -0.00074 -0.00066
Ga10 -0.00004 0.00202 -0.00042
Ga11 -0.00260 -0.00138 0.00050
Ga12 0.01586 0.01106 0.01231
Ga13 0.00339 0.00233 0.00467
Ga14 0.00013 -0.00130 0.00182
Ga15 0.00153 0.00159 0.00074
Ga16 -0.00198 0.00125 0.00094
Ga17 0.01119 -0.00288 0.00763
Ga18 -0.00024 -0.00070 -0.00104
Ga19 0.00131 0.00031 0.00006
Ga20 -0.00101 0.00115 0.00090
Ga21 0.00023 0.00017 0.00063
Ga22 -0.00091 -0.00190 -0.00003
Ga23 0.00249 -0.00031 -0.00126
Ga24 0.00083 -0.00074 -0.00223
Ga25 -0.00090 0.00026 -0.00011
Ga26 -0.00069 -0.00149 0.00178
Ga27 -0.00010 -0.00041 0.00068
Ga28 0.00086 0.00103 -0.00127
Ga29 0.01070 -0.01629 0.02847
Ga30 0.00484 0.00356 0.00032
Ga31 -0.01841 0.03463 0.04852
Ga32 0.00192 0.02564 0.00958

Co2 moved by -0.00145 -0.00513 -0.01402; energy -181670.408351
Co1 -0.00078 0.00058 -0.00427
Co2 0.02203 0.06728 0.17247
Co3 -0.00162 -0.00047 -0.00640
Co4 -0.00052 -0.00348 0.00060
Zn1 0.00024 -0.00078 -0.02478
Zn2 -0.00194 -0.00240 -0.00083
Zn3 0.00021 0.00132 0.00056
Zn4 0.00715 -0.00128 -0.00250
Zn5 0.00158 0.00013 -0.00029
Zn6 -0.00007 -0.00013 0.00172
Zn7 -0.00037 -0.00116 -0.00071
Zn8 0.00087 0.00146 0.00028
Zn9 -0.00072 -0.00118 -0.00023
Zn10 0.00082 -0.00356 -0.00328
Zn11 0.00006 -0.00092 -0.00046
Zn12 0.00192 0.00132 -0.00032
Ga1 0.00180 0.00071 -0.00531
Ga2 0.00170 -0.00021 -0.00142
Ga3 0.00150 0.00108 0.00012
Ga4 0.00057 -0.00081 -0.00142
Ga5 -0.00309 0.00255 -0.00459
Ga6 -0.00044 -0.00049 0.00085
Ga7 0.00069 -0.00095 -0.00087
Ga8 -0.00018 -0.00244 0.00007
Ga9 -0.00055 0.00035 -0.00047
Ga10 -0.00087 -0.00002 0.00182
Ga11 0.00251 0.00125 -0.00127
Ga12 -0.01726 -0.01007 -0.01364
Ga13 -0.00292 -0.00328 -0.00439
Ga14 0.00005 0.00091 -0.00126
Ga15 0.00001 0.00099 0.00066
Ga16 -0.00013 0.00069 -0.00017
Ga17 -0.01083 0.00371 -0.00644
Ga18 0.00029 -0.00079 0.00011
Ga19 -0.00003 -0.00074 -0.00118
Ga20 -0.00015 -0.00105 0.00042
Ga21 -0.00012 0.00251 -0.00044
Ga22 -0.00001 -0.00105 -0.00106
Ga23 -0.00015 -0.00151 0.00004
Ga24 -0.00099 0.00042 0.00241
Ga25 -0.00129 -0.00076 0.00087
Ga26 0.00126 0.00114 -0.00123
Ga27 -0.00166 -0.00045 -0.00132
Ga28 -0.00205 -0.00226 -0.00009
Ga29 -0.01023 0.01712 -0.02878
Ga30 -0.00377 -0.00256 -0.00075
Ga31 0.01868 -0.03716 -0.05353
Ga32 -0.00118 -0.02359 -0.00931

Co3 moved by 0.01500 -0.00002 0.00004; energy -181670.408404
Co1 0.00181 0.00083 -0.00045
Co2 0.00459 -0.00021 0.00055
Co3 -0.17422 0.01150 -0.01187
Co4 0.00132 -0.00137 0.00068
Zn1 -0.00032 0.00053 0.00052
Zn2 -0.00192 -0.00181 -0.00016
Zn3 0.00173 0.00249 -0.00296
Zn4 -0.00112 0.00054 0.00279
Zn5 0.00101 0.00079 -0.00007
Zn6 0.00001 -0.00047 0.00183
Zn7 -0.00155 -0.00106 -0.00086
Zn8 0.00120 0.00137 0.00046
Zn9 -0.00030 0.00141 -0.00216
Zn10 0.00101 -0.00032 -0.00160
Zn11 0.03087 -0.01552 0.00820
Zn12 0.00230 -0.00015 0.00073
Ga1 -0.00060 -0.00041 0.00022
Ga2 0.00142 -0.00084 -0.00079
Ga3 0.00309 0.00179 0.00176
Ga4 0.00115 -0.00060 -0.00118
Ga5 0.00077 0.00221 -0.00100
Ga6 0.00024 0.00568 0.00505
Ga7 0.00125 -0.00119 -0.00143
Ga8 0.00019 -0.00163 0.00021
Ga9 -0.00128 -0.00012 -0.00044
Ga10 0.00028 0.00266 0.00120
Ga11 0.00126 0.00087 -0.00025
Ga12 0.00253 0.00269 -0.00154
Ga13 0.00066 -0.00024 0.00034
Ga14 0.01058 -0.01247 0.01552
Ga15 0.00234 0.00108 0.00146
Ga16 -0.00195 0.00048 0.00045
Ga17 0.00012 0.00056 0.00127
Ga18 -0.00025 -0.00112 -0.00032
Ga19 0.00494 -0.00065 0.00483
Ga20 -0.00012 0.00017 -0.00046
Ga21 -0.00008 0.00124 0.00112
Ga22 0.00081 0.00093 0.00105
Ga23 0.03670 -0.01440 -0.01570
Ga24 0.00436 -0.00308 0.00180
Ga25 -0.00111 0.00071 -0.00013
Ga26 0.02031 0.00856 -0.01019
Ga27 0.00003 0.00025 -0.00092
Ga28 0.00171 0.00081 0.00200
Ga29 -0.00016 -0.00013 0.00094
Ga30 0.03516 0.02181 0.01834
Ga31 0.00893 -0.01378 -0.01839
Ga32 0.00031 -0.00039 -0.00045

Co3 moved by -0.01500 0.00002 -0.00004; energy -181670.408425
Co1 -0.00337 -0.00200 -0.00003
Co2 0.00072 -0.00060 -0.00131
Co3 0.17209 -0.00904 0.01240
Co4 -0.00089 -0.00042 -0.00102
Zn1 -0.00133 0.00015 -0.00067
Zn2 -0.00134 -0.00200 -0.00030
Zn3 -0.00123 -0.00055 0.00189
Zn4 -0.00200 0.00077 0.00113
Zn5 0.00057 0.00047 0.00025
Zn6 -0.00047 -0.00065 0.00176
Zn7 -0.00001 -0.00020 0.00122
Zn8 0.00036 0.00207 0.00035
Zn9 -0.00021 -0.00132 0.00285
Zn10 0.00065 0.00005 0.00059
Zn11 -0.03332 0.01738 -0.00953
Zn12 0.00140 0.00088 0.00070
Ga1 -0.00124 -0.00096 -0.00100
Ga2 0.00169 0.00018 0.00012
Ga3 -0.00003 0.00140 0.00061
Ga4 -0.00023 -0.00159 -0.00041
Ga5 -0.00173 0.00039 -0.00104
Ga6 -0.00209 -0.00711 -0.00506
Ga7 0.00052 -0.00076 -0.00034
Ga8 0.00033 -0.00173 -0.00038
Ga9 -0.00128 -0.00031 -0.00070
Ga10 -0.00117 -0.00069 0.00013
Ga11 -0.00139 -0.00097 -0.00047
Ga12 -0.00336 -0.00136 0.00038
Ga13 -0.00008 -0.00063 -0.00010
Ga14 -0.01045 0.01198 -0.01489
Ga15 -0.00074 0.00146 -0.00003
Ga16 -0.00016 0.00153 0.00035
Ga17 0.00011 0.00039 -0.00009
Ga18 0.00028 -0.00042 -0.00060
Ga19 -0.00354 0.00024 -0.00591
Ga20 -0.00103 -0.00005 0.00177
Ga21 0.00018 0.00150 -0.00090
Ga22 -0.00173 -0.00386 -0.00219
Ga23 -0.03226 0.01154 0.01345
Ga24 -0.00450 0.00284 -0.00175
Ga25 -0.00103 -0.00122 0.00095
Ga26 -0.02105 -0.00972 0.01133
Ga27 -0.00179 -0.00112 0.00029
Ga28 -0.00297 -0.00205 -0.00328
Ga29 0.00102 0.00026 -0.00035
Ga30 -0.03212 -0.01929 -0.01778
Ga31 -0.01018 0.01400 0.01718
Ga32 0.00041 0.00110 0.00042

Co3 moved by 0.00064 0.01499 -0.00012; energy -181670.408330
Co1 0.00095 0.00814 -0.00038
Co2 0.00278 0.00061 0.00146
Co3 0.00217 -0.19178 -0.00320
Co4 -0.00022 0.00096 -0.00340
Zn1 -0.00104 0.00086 -0.00039
Zn2 -0.00212 -0.00241 -0.00035
Zn3 -0.00090 0.00203 -0.00152
Zn4 -0.00127 0.00047 0.00206
Zn5 0.00103 0.00166 0.00099
Zn6 0.00016 0.00005 0.00219
Zn7 -0.00081 -0.00035 -0.00010
Zn8 0.00064 0.00336 -0.00062
Zn9 0.00256 0.02831 -0.01054
Zn10 0.00135 0.00018 0.00020
Zn11 -0.01087 0.00643 -0.00360
Zn12 0.00193 0.00029 0.00014
Ga1 -0.00063 0.00074 -0.00042
Ga2 0.00141 -0.00067 -0.00056
Ga3 0.00134 0.00234 0.00084
Ga4 0.00062 -0.00133 -0.00058
Ga5 0.00024 0.00226 -0.00208
Ga6 0.00385 0.04172 0.01594
Ga7 0.00066 -0.00070 -0.00127
Ga8 0.00024 -0.00111 -0.00002
Ga9 -0.00142 0.00027 0.00190
Ga10 -0.00024 0.00398 0.00197
Ga11 0.00232 0.00206 -0.00231
Ga12 0.00181 0.00265 -0.00101
Ga13 0.00028 -0.00138 0.00046
Ga14 -0.01302 0.02898 -0.03302
Ga15 0.00295 0.00201 0.00358
Ga16 -0.00145 -0.00076 -0.00090
Ga17 -0.00018 0.00103 -0.00079
Ga18 -0.00028 -0.00163 -0.00073
Ga19 0.00117 0.00147 -0.00134
Ga20 -0.00137 0.00051 0.00103
Ga21 -0.00065 0.00040 0.00024
Ga22 -0.00228 0.00232 0.00004
Ga23 -0.00881 0.00578 0.00100
Ga24 0.00015 0.00012 -0.00060
Ga25 -0.00196 0.00125 -0.00030
Ga26 0.01045 0.00665 -0.00382
Ga27 -0.00135 -0.00176 -0.00122
Ga28 0.00167 0.00073 0.00033
Ga29 -0.00021 -0.00117 0.00138
Ga30 0.02164 0.01720 0.00828
Ga31 -0.01354 0.02692 0.03011
Ga32 0.00027 0.00030 0.00094

Co3 moved by -0.00064 -0.01499 0.00012; energy -181670.408194
Co1 -0.00248 -0.00930 -0.00011
Co2 0.00246 -0.00148 -0.00217
Co3 -0.00330 0.19582 0.00317
Co4 0.00072 -0.00268 0.00312
Zn1 -0.00060 -0.00017 0.00026
Zn2 -0.00114 -0.00143 -0.00013
Zn3 0.00139 -0.00007 0.00045
Zn4 -0.00184 0.00084 0.00187
Zn5 0.00054 -0.00040 -0.00083
Zn6 -0.00061 -0.00118 0.00139
Zn7 -0.00075 -0.00092 0.00048
Zn8 0.00091 0.00011 0.00140
Zn9 -0.00287 -0.02615 0.01029
Zn10 0.00030 -0.00045 -0.00122
Zn11 0.00987 -0.00567 0.00283
Zn12 0.00177 0.00043 0.00128
Ga1 -0.00120 -0.00210 -0.00035
Ga2 0.00169 0.00002 -0.00012
Ga3 0.00169 0.00090 0.00159
Ga4 0.00031 -0.00086 -0.00101
Ga5 -0.00124 0.00031 0.00002
Ga6 -0.00627 -0.04622 -0.01729
Ga7 0.00108 -0.00119 -0.00057
Ga8 0.00029 -0.00222 -0.00013
Ga9 -0.00110 -0.00082 -0.00307
Ga10 -0.00071 -0.00201 -0.00070
Ga11 -0.00240 -0.00210 0.00161
Ga12 -0.00262 -0.00135 -0.00020
Ga13 0.00029 0.00052 -0.00020
Ga14 0.01372 -0.03020 0.03492
Ga15 -0.00141 0.00045 -0.00216
Ga16 -0.00066 0.00273 0.00173
Ga17 0.00040 -0.00005 0.00199
Ga18 0.00032 0.00006 -0.00022
Ga19 0.00013 -0.00186 0.00020
Ga20 0.00023 -0.00041 0.00031
Ga21 0.00076 0.00234 -0.00002
Ga22 0.00138 -0.00521 -0.00120
Ga23 0.01126 -0.00762 -0.00226
Ga24 -0.00027 -0.00041 0.00077
Ga25 -0.00015 -0.00173 0.00107
Ga26 -0.01034 -0.00727 0.00456
Ga27 -0.00037 0.00087 0.00061
Ga28 -0.00293 -0.00194 -0.00164
Ga29 0.00106 0.00134 -0.00076
Ga30 -0.01952 -0.01567 -0.00819
Ga31 0.01177 -0.02605 -0.03040
Ga32 0.00046 0.00043 -0.00099

Co3 moved by 0.00145 0.00513 0.01402; energy -181670.408374
Co1 -0.00005 0.00241 -0.00109
Co2 0.00245 0.00383 0.00578
Co3 -0.02452 -0.06779 -0.17622
Co4 0.00088 -0.00337 0.00385
Zn1 -0.00021 0.00086 0.00031
Zn2 -0.00201 -0.00235 -0.00096
Zn3 0.00041 0.00124 -0.00035
Zn4 -0.00057 0.00101 0.00181
Zn5 0.00075 -0.00009 0.00100
Zn6 -0.00042 -0.00074 0.00185
Zn7 -0.00055 -0.00005 0.00067
Zn8 0.00098 0.00172 0.00130
Zn9 -0.00172 -0.00066 0.00004
Zn10 0.00013 0.00134 -0.00314
Zn11 0.00776 -0.00311 0.00059
Zn12 0.00136 -0.00007 0.00067
Ga1 0.00021 0.00107 -0.00083
Ga2 0.00148 -0.00033 0.00005
Ga3 0.00081 0.00225 0.00226
Ga4 0.00045 -0.00147 -0.00075
Ga5 -0.00022 0.00086 -0.00233
Ga6 0.00409 0.03103 0.01389
Ga7 0.00005 -0.00031 -0.00041
Ga8 0.00064 -0.00198 0.00049
Ga9 -0.00102 -0.00088 0.00082
Ga10 -0.00088 0.00553 0.00307
Ga11 0.00164 0.00123 -0.00151
Ga12 0.00474 0.00304 -0.00039
Ga13 -0.00093 -0.00172 0.00145
Ga14 0.01205 -0.01933 0.03685
Ga15 0.00111 0.00078 0.00152
Ga16 -0.00171 0.00149 0.00109
Ga17 -0.00142 0.00067 -0.00151
Ga18 0.00003 -0.00075 -0.00133
Ga19 0.00200 -0.00168 0.03318
Ga20 0.00024 0.00016 0.00002
Ga21 0.00031 0.00119 0.00004
Ga22 -0.00154 -0.00065 0.00040
Ga23 -0.00931 0.00326 0.00733
Ga24 0.00194 -0.00124 0.00295
Ga25 -0.00090 0.00013 0.00062
Ga26 0.00219 0.00094 0.00493
Ga27 -0.00008 0.00040 0.00006
Ga28 -0.00372 -0.00180 -0.00042
Ga29 0.00080 -0.00138 0.00153
Ga30 0.02013 0.01289 0.01395
Ga31 -0.01807 0.03233 0.04795
Ga32 0.00020 0.00011 -0.00106

Co3 moved by -0.00145 -0.00513 -0.01402; energy -181670.408190
Co1 -0.00151 -0.00361 0.00060
Co2 0.00277 -0.00454 -0.00642
Co3 0.02360 0.07103 0.17604
Co4 -0.00036 0.00153 -0.00419
Zn1 -0.00142 -0.00015 -0.00046
Zn2 -0.00126 -0.00150 0.00049
Zn3 0.00010 0.00075 -0.00068
Zn4 -0.00253 0.00030 0.00211
Zn5 0.00081 0.00136 -0.00084
Zn6 -0.00004 -0.00040 0.00173
Zn7 -0.00102 -0.00121 -0.00033
Zn8 0.00057 0.00173 -0.00051
Zn9 0.00124 0.00072 0.00066
Zn10 0.00153 -0.00163 0.00213
Zn11 -0.00848 0.00387 -0.00119
Zn12 0.00235 0.00078 0.00075
Ga1 -0.00203 -0.00243 0.00005
Ga2 0.00163 -0.00033 -0.00072
Ga3 0.00222 0.00096 0.00015
Ga4 0.00051 -0.00069 -0.00083
Ga5 -0.00076 0.00171 0.00019
Ga6 -0.00628 -0.03418 -0.01438
Ga7 0.00169 -0.00163 -0.00139
Ga8 -0.00012 -0.00134 -0.00065
Ga9 -0.00150 0.00043 -0.00195
Ga10 -0.00006 -0.00366 -0.00186
Ga11 -0.00174 -0.00133 0.00079
Ga12 -0.00552 -0.00173 -0.00075
Ga13 0.00151 0.00084 -0.00119
Ga14 -0.01143 0.01798 -0.03504
Ga15 0.00047 0.00181 -0.00010
Ga16 -0.00041 0.00052 -0.00028
Ga17 0.00167 0.00032 0.00274
Ga18 0.00001 -0.00080 0.00038
Ga19 -0.00105 0.00153 -0.03703
Ga20 -0.00139 -0.00004 0.00131
Ga21 -0.00019 0.00154 0.00018
Ga22 0.00062 -0.00230 -0.00153
Ga23 0.01196 -0.00519 -0.00868
Ga24 -0.00214 0.00100 -0.00283
Ga25 -0.00123 -0.00063 0.00018
Ga26 -0.00151 -0.00125 -0.00437
Ga27 -0.00166 -0.00127 -0.00068
Ga28 0.00248 0.00059 -0.00087
Ga29 0.00006 0.00149 -0.00091
Ga30 -0.01825 -0.01136 -0.01405
Ga31 0.01555 -0.03016 -0.04681
Ga32 0.00051 0.00061 0.00101

Co4 moved by 0.01500 -0.00002 0.00004; energy -181670.408429
Co1 0.00126 0.00013 0.00067
Co2 0.00535 0.00089 -0.00039
Co3 0.00059 0.00119 0.00113
Co4 -0.17558 0.01251 -0.01262
Zn1 -0.00060 0.00032 -0.00033
Zn2 -0.00093 -0.00209 -0.00029
Zn3 0.00069 0.00134 0.00019
Zn4 -0.00132 0.00068 0.00156
Zn5 -0.00148 0.00381 0.00336
Zn6 0.00161 0.00049 0.00679
Zn7 -0.00054 -0.00083 -0.00010
Zn8 0.00087 0.00125 -0.00019
Zn9 -0.00030 -0.00001 0.00010
Zn10 0.00064 0.00110 -0.00123
Zn11 -0.00004 -0.00008 -0.00027
Zn12 0.03744 -0.01641 0.01273
Ga1 0.00035 0.00149 -0.00339
Ga2 0.00223 -0.00025 -0.00011
Ga3 0.00186 0.00208 0.00120
Ga4 0.00081 -0.00004 0.00118
Ga5 -0.00062 0.00095 -0.00070
Ga6 -0.00084 -0.00055 -0.00033
Ga7 0.00140 -0.00128 -0.00024
Ga8 0.00104 -0.00126 -0.00057
Ga9 -0.00127 0.00025 0.00030
Ga10 -0.00018 0.00142 0.00032
Ga11 0.00045 0.00020 0.00005
Ga12 0.00110 0.00150 -0.00060
Ga13 0.00214 0.00030 0.00007
Ga14 0.01105 -0.01386 0.01708
Ga15 0.00410 0.00364 -0.00060
Ga16 0.01150 -0.01487 -0.02049
Ga17 -0.00024 0.00036 0.00074
Ga18 0.00210 0.00025 -0.00345
Ga19 0.00086 -0.00002 -0.00042
Ga20 0.03084 -0.01333 -0.01304
Ga21 0.00423 -0.00111 0.00180
Ga22 -0.00037 -0.00180 -0.00112
Ga23 0.00139 -0.00097 -0.00136
Ga24 -0.00030 -0.00011 0.00104
Ga25 -0.00090 -0.00082 0.00020
Ga26 0.00329 0.00124 0.00236
Ga27 0.03629 0.02112 0.01812
Ga28 0.01917 0.00945 -0.01029
Ga29 -0.00016 -0.00043 0.00089
Ga30 0.00113 0.00087 -0.00088
Ga31 -0.00136 -0.00041 -0.00093
Ga32 0.00127 0.00167 0.00209

Co4 moved by -0.01500 0.00002 -0.00004; energy -181670.408352
Co1 -0.00285 -0.00138 -0.00124
Co2 -0.00009 -0.00176 -0.00047
Co3 -0.00163 0.00224 -0.00038
Co4 0.17703 -0.01315 0.01242
Zn1 -0.00105 0.00037 0.00021
Zn2 -0.00236 -0.00170 -0.00014
Zn3 -0.00017 0.00069 -0.00122
Zn4 -0.00181 0.00062 0.00237
Zn5 0.00297 -0.00270 -0.00323
Zn6 -0.00214 -0.00162 -0.00325
Zn7 -0.00101 -0.00044 0.00047
Zn8 0.00072 0.00219 0.00100
Zn9 -0.00015 0.00019 0.00053
Zn10 0.00099 -0.00137 0.00021
Zn11 -0.00071 0.00080 -0.00041
Zn12 -0.03183 0.01605 -0.01046
Ga1 -0.00219 -0.00280 0.00263
Ga2 0.00089 -0.00041 -0.00051
Ga3 0.00114 0.00116 0.00123
Ga4 0.00009 -0.00213 -0.00280
Ga5 -0.00037 0.00164 -0.00134
Ga6 -0.00115 -0.00099 0.00028
Ga7 0.00034 -0.00068 -0.00155
Ga8 -0.00055 -0.00210 0.00041
Ga9 -0.00126 -0.00065 -0.00139
Ga10 -0.00073 0.00058 0.00101
Ga11 -0.00053 -0.00031 -0.00078
Ga12 -0.00199 -0.00017 -0.00065
Ga13 -0.00151 -0.00120 0.00016
Ga14 -0.01077 0.01353 -0.01654
Ga15 -0.00255 -0.00110 0.00192
Ga16 -0.01357 0.01657 0.02094
Ga17 0.00047 0.00061 0.00049
Ga18 -0.00204 -0.00172 0.00247
Ga19 0.00046 -0.00040 -0.00073
Ga20 -0.03382 0.01450 0.01535
Ga21 -0.00412 0.00381 -0.00153
Ga22 -0.00055 -0.00112 0.00001
Ga23 0.00097 -0.00087 0.00013
Ga24 0.00018 -0.00020 -0.00089
Ga25 -0.00127 0.00031 0.00065
Ga26 -0.00271 -0.00155 -0.00187
Ga27 -0.04026 -0.02365 -0.01961
Ga28 -0.01909 -0.00979 0.00849
Ga29 0.00101 0.00060 -0.00032
Ga30 0.00000 0.00015 0.00056
Ga31 0.00017 0.00033 -0.00056
Ga32 -0.00056 -0.00098 -0.00207

Co4 moved by 0.00064 0.01499 -0.00012; energy -181670.408227
Co1 -0.00038 0.00026 0.00291
Co2 0.00457 0.00736 -0.00063
Co3 -0.00098 0.00350 -0.00290
Co4 0.00566 -0.19549 -0.00264
Zn1 -0.00096 -0.00006 -0.00014
Zn2 -0.00197 -0.00165 -0.00042
Zn3 0.00036 0.00206 -0.00054
Zn4 -0.00148 -0.00020 0.00131
Zn5 0.00287 0.03934 0.01319
Zn6 0.00069 -0.00055 0.00372
Zn7 -0.00090 0.00025 0.00045
Zn8 0.00065 0.00204 0.00035
Zn9 -0.00040 -0.00048 -0.00017
Zn10 0.00036 0.00150 -0.00094
Zn11 -0.00025 0.00016 -0.00072
Zn12 -0.00900 0.00453 -0.00280
Ga1 -0.00172 0.00048 -0.00155
Ga2 0.00148 -0.00013 -0.00041
Ga3 0.00144 0.00219 0.00117
Ga4 0.00051 0.00178 0.00157
Ga5 -0.00055 0.00243 -0.00149
Ga6 -0.00083 0.00019 0.00079
Ga7 0.00125 -0.00094 -0.00107
Ga8 0.00108 -0.00048 -0.00098
Ga9 -0.00158 0.00057 -0.00143
Ga10 -0.00050 0.00079 0.00074
Ga11 0.00000 -0.00074 0.00033
Ga12 0.00192 0.00285 0.00177
Ga13 0.00307 0.00200 -0.00274
Ga14 -0.01465 0.03239 -0.03634
Ga15 0.00356 0.00348 0.00051
Ga16 -0.01419 0.02878 0.03107
Ga17 -0.00040 0.00130 0.00293
Ga18 0.00264 0.03094 -0.01338
Ga19 0.00061 0.00020 -0.00035
Ga20 -0.01013 0.00711 0.00295
Ga21 0.00054 0.00159 0.00001
Ga22 -0.00080 -0.00179 0.00032
Ga23 0.00066 -0.00068 0.00002
Ga24 -0.00006 -0.00101 0.00034
Ga25 -0.00079 -0.00008 0.00108
Ga26 0.00263 0.00120 0.00097
Ga27 0.02118 0.01625 0.00897
Ga28 0.00854 0.00768 -0.00456
Ga29 -0.00037 -0.00109 0.00141
Ga30 0.00003 -0.00105 -0.00103
Ga31 -0.00116 -0.00196 -0.00230
Ga32 -0.00230 0.00321 0.00063

Co4 moved by -0.00064 -0.01499 0.00012; energy -181670.408292
Co1 -0.00113 -0.00145 -0.00352
Co2 0.00068 -0.00825 -0.00021
Co3 -0.00014 -0.00015 0.00359
Co4 -0.00468 0.19341 0.00320
Zn1 -0.00068 0.00075 0.00002
Zn2 -0.00132 -0.00215 -0.00005
Zn3 0.00015 -0.00004 -0.00048
Zn4 -0.00162 0.00143 0.00267
Zn5 -0.00103 -0.03551 -0.01194
Zn6 -0.00114 -0.00059 -0.00016
Zn7 -0.00064 -0.00157 -0.00004
Zn8 0.00092 0.00141 0.00044
Zn9 -0.00006 0.00068 0.00083
Zn10 0.00125 -0.00179 -0.00005
Zn11 -0.00049 0.00057 0.00004
Zn12 0.01290 -0.00378 0.00428
Ga1 -0.00013 -0.00181 0.00082
Ga2 0.00163 -0.00053 -0.00023
Ga3 0.00155 0.00108 0.00126
Ga4 0.00040 -0.00395 -0.00317
Ga5 -0.00045 0.00014 -0.00055
Ga6 -0.00116 -0.00173 -0.00084
Ga7 0.00050 -0.00102 -0.00070
Ga8 -0.00054 -0.00287 0.00083
Ga9 -0.00094 -0.00099 0.00032
Ga10 -0.00042 0.00121 0.00058
Ga11 -0.00008 0.00059 -0.00108
Ga12 -0.00275 -0.00147 -0.00303
Ga13 -0.00250 -0.00299 0.00293
Ga14 0.01422 -0.03181 0.03544
Ga15 -0.00201 -0.00089 0.00088
Ga16 0.01266 -0.02751 -0.03142
Ga17 0.00060 -0.00022 -0.00167
Ga18 -0.00275 -0.03486 0.01370
Ga19 0.00069 -0.00059 -0.00078
Ga20 0.00878 -0.00693 -0.00156
Ga21 -0.00044 0.00114 0.00017
Ga22 -0.00013 -0.00114 -0.00141
Ga23 0.00168 -0.00112 -0.00127
Ga24 -0.00008 0.00070 -0.00017
Ga25 -0.00137 -0.00045 -0.00025
Ga26 -0.00205 -0.00156 -0.00044
Ga27 -0.02399 -0.01757 -0.00998
Ga28 -0.00920 -0.00852 0.00304
Ga29 0.00123 0.00123 -0.00088
Ga30 0.00106 0.00210 0.00068
Ga31 -0.00001 0.00192 0.00078
Ga32 0.00303 -0.00254 -0.00061

Co4 moved by 0.00145 0.00513 0.01402; energy -181670.408208
Co1 -0.00033 0.00249 0.00659
Co2 0.00360 0.00220 -0.00123
Co3 0.00016 -0.00074 0.00440
Co4 -0.02377 -0.06995 -0.18706
Zn1 -0.00096 0.00000 0.00008
Zn2 -0.00260 -0.00198 0.00064
Zn3 0.00091 0.00207 -0.00003
Zn4 -0.00196 0.00138 0.00239
Zn5 0.00289 0.02749 0.00934
Zn6 0.00234 0.00100 0.03383
Zn7 -0.00038 -0.00103 0.00099
Zn8 0.00103 0.00204 0.00088
Zn9 0.00000 -0.00014 -0.00051
Zn10 0.00079 -0.00021 0.00023
Zn11 -0.00104 -0.00007 -0.00029
Zn12 0.01163 -0.00387 0.00360
Ga1 -0.00015 -0.00013 -0.00034
Ga2 0.00230 0.00015 0.00034
Ga3 0.00161 0.00186 0.00117
Ga4 0.00006 0.00265 0.00257
Ga5 -0.00059 0.00090 -0.00076
Ga6 -0.00140 -0.00178 0.00038
Ga7 0.00185 -0.00045 -0.00153
Ga8 0.00055 -0.00197 -0.00087
Ga9 -0.00207 0.00073 -0.00180
Ga10 -0.00078 0.00097 0.00009
Ga11 -0.00090 -0.00119 0.00123
Ga12 0.00014 0.00162 0.00003
Ga13 0.00186 0.00125 -0.00099
Ga14 0.01214 -0.01955 0.03609
Ga15 0.00573 0.00445 0.00134
Ga16 -0.02007 0.03533 0.05154
Ga17 0.00018 0.00019 0.00196
Ga18 -0.00142 -0.00111 0.00387
Ga19 0.00037 -0.00051 -0.00012
Ga20 -0.01177 0.00463 0.00938
Ga21 0.00212 0.00070 0.00360
Ga22 -0.00073 -0.00205 -0.00110
Ga23 0.00194 -0.00066 -0.00087
Ga24 0.00018 -0.00019 0.00060
Ga25 -0.00070 0.00075 -0.00089
Ga26 -0.00237 -0.00132 0.00072
Ga27 0.01836 0.01187 0.01381
Ga28 0.00122 0.00066 0.00474
Ga29 0.00049 -0.00108 0.00170
Ga30 0.00147 0.00102 0.00014
Ga31 -0.00138 0.00064 -0.00038
Ga32 -0.00057 0.00098 0.00049

Co4 moved by -0.00145 -0.00513 -0.01402; energy -181670.408198
Co1 -0.00117 -0.00384 -0.00724
Co2 0.00169 -0.00302 0.00040
Co3 -0.00129 0.00420 -0.00364
Co4 0.02384 0.06857 0.18820
Zn1 -0.00069 0.00069 -0.00020
Zn2 -0.00068 -0.00181 -0.00108
Zn3 -0.00041 -0.00006 -0.00100
Zn4 -0.00115 -0.00009 0.00155
Zn5 -0.00121 -0.02491 -0.00887
Zn6 -0.00243 -0.00204 -0.02769
Zn7 -0.00116 -0.00026 -0.00059
Zn8 0.00055 0.00139 -0.00006
Zn9 -0.00046 0.00033 0.00118
Zn10 0.00084 -0.00006 -0.00123
Zn11 0.00030 0.00081 -0.00039
Zn12 -0.00788 0.00452 -0.00225
Ga1 -0.00169 -0.00122 -0.00043
Ga2 0.00079 -0.00083 -0.00096
Ga3 0.00139 0.00144 0.00125
Ga4 0.00084 -0.00477 -0.00414
Ga5 -0.00039 0.00166 -0.00127
Ga6 -0.00059 0.00024 -0.00043
Ga7 -0.00009 -0.00150 -0.00024
Ga8 -0.00005 -0.00139 0.00077
Ga9 -0.00047 -0.00116 0.00067
Ga10 -0.00015 0.00102 0.00122
Ga11 0.00082 0.00107 -0.00198
Ga12 -0.00100 -0.00033 -0.00129
Ga13 -0.00125 -0.00214 0.00120
Ga14 -0.01236 0.02005 -0.03655
Ga15 -0.00422 -0.00188 -0.00003
Ga16 0.01961 -0.03574 -0.05387
Ga17 0.00004 0.00081 -0.00075
Ga18 0.00148 -0.00036 -0.00488
Ga19 0.00093 0.00012 -0.00100
Ga20 0.01016 -0.00432 -0.00791
Ga21 -0.00198 0.00200 -0.00338
Ga22 -0.00020 -0.00088 -0.00002
Ga23 0.00040 -0.00115 -0.00037
Ga24 -0.00032 -0.00012 -0.00044
Ga25 -0.00145 -0.00126 0.00176
Ga26 0.00293 0.00097 -0.00019
Ga27 -0.02082 -0.01316 -0.01453
Ga28 -0.00252 -0.00190 -0.00607
Ga29 0.00035 0.00127 -0.00116
Ga30 -0.00036 0.00000 -0.00047
Ga31 0.00021 -0.00073 -0.00113
Ga32 0.00128 -0.00025 -0.00050

Zn1 moved by 0.01500 -0.00002 0.00004; energy -181670.409450
Co1 -0.00025 -0.00035 -0.00043
Co2 0.00396 0.00062 -0.00190
Co3 -0.00003 0.00145 0.00110
Co4 0.00045 -0.00102 -0.00033
Zn1 -0.03121 -0.00273 0.01151
Zn2 -0.00232 -0.00194 -0.00043
Zn3 0.00015 0.00064 0.00005
Zn4 0.00575 -0.00113 0.00473
Zn5 0.00044 0.00062 0.00061
Zn6 -0.00009 -0.00049 0.00185
Zn7 0.00051 -0.00192 0.00030
Zn8 0.00099 0.00109 0.00005
Zn9 -0.00007 0.00003 0.00053
Zn10 0.00317 0.00411 0.00102
Zn11 -0.00031 0.00014 -0.00076
Zn12 0.00195 0.00050 0.00103
Ga1 -0.00216 0.00156 0.00030
Ga2 0.00152 -0.00031 -0.00073
Ga3 0.00848 0.00968 -0.01114
Ga4 0.00054 -0.00074 -0.00180
Ga5 0.00961 0.00545 0.00088
Ga6 -0.00080 -0.00051 -0.00061
Ga7 0.00084 -0.00116 -0.00113
Ga8 0.00044 -0.00124 -0.00027
Ga9 -0.00107 -0.00019 -0.00038
Ga10 -0.00204 -0.00090 0.00514
Ga11 -0.00002 -0.00002 -0.00047
Ga12 0.00067 0.00176 0.00150
Ga13 0.00015 -0.00037 -0.00168
Ga14 0.00001 -0.00026 0.00032
Ga15 0.00063 0.00122 0.00089
Ga16 -0.00130 0.00110 0.00029
Ga17 0.00708 -0.00557 -0.00966
Ga18 0.00002 -0.00013 -0.00026
Ga19 0.00088 0.00064 0.00101
Ga20 -0.00077 0.00003 0.00062
Ga21 0.00009 0.00104 -0.00015
Ga22 -0.00042 -0.00178 -0.00068
Ga23 0.00083 -0.00091 0.00043
Ga24 -0.00077 -0.00385 -0.00260
Ga25 -0.00090 -0.00014 0.00055
Ga26 0.00076 0.00021 0.00041
Ga27 -0.00074 -0.00028 0.00003
Ga28 -0.00075 -0.00062 -0.00056
Ga29 0.00079 -0.00061 0.00059
Ga30 0.00033 0.00047 -0.00034
Ga31 -0.00045 0.00002 -0.00052
Ga32 -0.00457 -0.00322 0.00109

Zn1 moved by -0.01500 0.00002 -0.00004; energy -181670.409529
Co1 -0.00130 -0.00083 -0.00005
Co2 0.00137 -0.00146 0.00112
Co3 -0.00104 0.00193 -0.00026
Co4 0.00001 -0.00071 -0.00010
Zn1 0.02889 0.00391 -0.01204
Zn2 -0.00094 -0.00184 -0.00003
Zn3 0.00035 0.00137 -0.00105
Zn4 -0.00912 0.00255 -0.00104
Zn5 0.00115 0.00063 -0.00043
Zn6 -0.00036 -0.00063 0.00174
Zn7 -0.00201 0.00066 0.00008
Zn8 0.00058 0.00236 0.00075
Zn9 -0.00039 0.00017 0.00012
Zn10 -0.00153 -0.00426 -0.00198
Zn11 -0.00046 0.00059 0.00009
Zn12 0.00177 0.00023 0.00038
Ga1 0.00038 -0.00290 -0.00107
Ga2 0.00159 -0.00033 0.00009
Ga3 -0.00556 -0.00665 0.01404
Ga4 0.00037 -0.00144 0.00018
Ga5 -0.01001 -0.00296 -0.00277
Ga6 -0.00120 -0.00103 0.00053
Ga7 0.00091 -0.00080 -0.00065
Ga8 0.00008 -0.00211 0.00011
Ga9 -0.00144 -0.00022 -0.00074
Ga10 0.00108 0.00282 -0.00366
Ga11 -0.00006 -0.00011 -0.00027
Ga12 -0.00152 -0.00046 -0.00273
Ga13 0.00044 -0.00051 0.00195
Ga14 0.00018 -0.00017 0.00028
Ga15 0.00094 0.00137 0.00053
Ga16 -0.00082 0.00089 0.00049
Ga17 -0.00664 0.00626 0.01044
Ga18 0.00001 -0.00140 -0.00069
Ga19 0.00043 -0.00105 -0.00214
Ga20 -0.00039 0.00008 0.00069
Ga21 0.00002 0.00168 0.00035
Ga22 -0.00051 -0.00116 -0.00042
Ga23 0.00152 -0.00091 -0.00166
Ga24 0.00071 0.00354 0.00275
Ga25 -0.00125 -0.00035 0.00025
Ga26 -0.00021 -0.00056 0.00015
Ga27 -0.00102 -0.00060 -0.00066
Ga28 -0.00046 -0.00058 -0.00076
Ga29 0.00007 0.00074 0.00000
Ga30 0.00080 0.00056 0.00001
Ga31 -0.00073 -0.00007 -0.00095
Ga32 0.00531 0.00376 -0.00099

Zn1 moved by 0.00064 0.01499 -0.00012; energy -181670.409372
Co1 -0.00067 0.00005 -0.00031
Co2 0.00396 -0.00058 0.00060
Co3 -0.00033 0.00218 0.00078
Co4 0.00022 -0.00127 -0.00044
Zn1 -0.00577 -0.04646 0.01081
Zn2 -0.00228 -0.00046 -0.00047
Zn3 0.00049 0.00122 0.00058
Zn4 -0.00279 -0.00064 0.00154
Zn5 0.00103 0.00024 -0.00013
Zn6 -0.00018 -0.00032 0.00171
Zn7 -0.00122 -0.00055 0.00035
Zn8 0.00098 0.00059 0.00007
Zn9 -0.00005 0.00009 0.00030
Zn10 0.00796 0.01099 0.00284
Zn11 -0.00053 0.00033 -0.00140
Zn12 0.00168 -0.00035 0.00081
Ga1 0.00169 0.00684 0.00312
Ga2 0.00164 -0.00166 -0.00038
Ga3 0.00920 0.00389 -0.00833
Ga4 0.00239 0.00040 -0.00126
Ga5 -0.00226 -0.00061 -0.00076
Ga6 -0.00114 -0.00081 0.00018
Ga7 0.00062 -0.00139 -0.00063
Ga8 0.00064 -0.00164 -0.00058
Ga9 -0.00124 -0.00012 -0.00038
Ga10 -0.00356 0.00480 -0.00504
Ga11 0.00008 -0.00026 -0.00026
Ga12 0.00047 0.00078 0.00066
Ga13 0.00050 -0.00026 -0.00070
Ga14 0.00014 -0.00003 0.00000
Ga15 0.00085 0.00119 0.00125
Ga16 -0.00104 0.00123 0.00048
Ga17 -0.00893 0.00179 0.00690
Ga18 0.00045 0.00053 -0.00082
Ga19 0.00225 -0.00017 0.00090
Ga20 -0.00049 -0.00031 0.00037
Ga21 -0.00026 0.00220 -0.00023
Ga22 -0.00044 -0.00062 -0.00025
Ga23 0.00086 -0.00087 -0.00053
Ga24 -0.00283 0.00175 0.00913
Ga25 -0.00074 -0.00072 0.00100
Ga26 0.00022 0.00006 0.00044
Ga27 -0.00070 -0.00111 0.00017
Ga28 -0.00036 -0.00029 -0.00038
Ga29 0.00020 -0.00037 -0.00018
Ga30 0.00057 0.00032 -0.00027
Ga31 -0.00089 0.00019 -0.00078
Ga32 -0.00041 0.02019 -0.02049

Zn1 moved by -0.00064 -0.01499 0.00012; energy -181670.409361
Co1 -0.00089 -0.00122 -0.00017
Co2 0.00136 -0.00018 -0.00135
Co3 -0.00074 0.00118 0.00006
Co4 0.00024 -0.00045 0.00001
Zn1 0.00379 0.04552 -0.01067
Zn2 -0.00095 -0.00334 0.00001
Zn3 0.00003 0.00079 -0.00160
Zn4 -0.00029 0.00193 0.00242
Zn5 0.00056 0.00101 0.00031
Zn6 -0.00027 -0.00080 0.00188
Zn7 -0.00032 -0.00074 0.00003
Zn8 0.00058 0.00286 0.00072
Zn9 -0.00042 0.00010 0.00035
Zn10 -0.00589 -0.01047 -0.00362
Zn11 -0.00024 0.00039 0.00071
Zn12 0.00205 0.00109 0.00059
Ga1 -0.00362 -0.00857 -0.00415
Ga2 0.00147 0.00102 -0.00026
Ga3 -0.00629 -0.00053 0.01089
Ga4 -0.00151 -0.00257 -0.00036
Ga5 0.00123 0.00318 -0.00128
Ga6 -0.00086 -0.00073 -0.00025
Ga7 0.00112 -0.00057 -0.00115
Ga8 -0.00013 -0.00172 0.00043
Ga9 -0.00127 -0.00029 -0.00074
Ga10 0.00278 -0.00286 0.00659
Ga11 -0.00017 0.00013 -0.00047
Ga12 -0.00131 0.00052 -0.00190
Ga13 0.00007 -0.00062 0.00097
Ga14 0.00006 -0.00039 0.00061
Ga15 0.00072 0.00139 0.00017
Ga16 -0.00108 0.00075 0.00031
Ga17 0.00924 -0.00077 -0.00577
Ga18 -0.00040 -0.00206 -0.00014
Ga19 -0.00094 -0.00026 -0.00204
Ga20 -0.00067 0.00044 0.00095
Ga21 0.00038 0.00055 0.00044
Ga22 -0.00049 -0.00231 -0.00085
Ga23 0.00149 -0.00095 -0.00070
Ga24 0.00259 -0.00197 -0.00867
Ga25 -0.00142 0.00024 -0.00018
Ga26 0.00033 -0.00041 0.00012
Ga27 -0.00108 0.00023 -0.00079
Ga28 -0.00085 -0.00091 -0.00094
Ga29 0.00066 0.00051 0.00077
Ga30 0.00057 0.00071 -0.00005
Ga31 -0.00030 -0.00024 -0.00070
Ga32 0.00108 -0.01861 0.01947

Zn1 moved by 0.00145 0.00513 0.01402; energy -181670.409141
Co1 -0.00062 0.00024 -0.00004
Co2 0.00559 0.00304 0.02296
Co3 0.00013 0.00150 0.00104
Co4 -0.00001 -0.00108 -0.00011
Zn1 0.00661 -0.00670 -0.07901
Zn2 -0.00185 -0.00245 -0.00045
Zn3 0.00055 0.00120 -0.00143
Zn4 0.00379 -0.00093 0.00339
Zn5 0.00121 -0.00003 0.00030
Zn6 -0.00018 -0.00040 0.00186
Zn7 -0.00168 0.00006 0.00046
Zn8 0.00107 0.00101 0.00020
Zn9 -0.00012 0.00001 0.00048
Zn10 0.00518 0.00717 0.00062
Zn11 -0.00036 0.00005 -0.00186
Zn12 0.00162 0.00069 0.00120
Ga1 0.00231 0.00828 0.00191
Ga2 0.00140 -0.00087 -0.00030
Ga3 -0.01040 -0.00591 0.01366
Ga4 0.00066 -0.00120 -0.00091
Ga5 0.00223 0.00175 -0.00123
Ga6 -0.00126 -0.00075 -0.00091
Ga7 0.00063 -0.00091 -0.00097
Ga8 0.00051 -0.00136 -0.00027
Ga9 -0.00104 -0.00051 -0.00007
Ga10 0.00322 -0.00551 0.00646
Ga11 0.00019 0.00021 0.00010
Ga12 0.00217 0.00196 0.00169
Ga13 -0.00179 -0.00144 0.00216
Ga14 0.00006 -0.00026 0.00023
Ga15 0.00062 0.00098 0.00060
Ga16 -0.00119 0.00105 0.00037
Ga17 -0.01426 0.00673 0.00635
Ga18 -0.00074 -0.00072 -0.00059
Ga19 0.00299 0.00071 0.00175
Ga20 -0.00060 -0.00003 0.00059
Ga21 -0.00007 0.00100 -0.00002
Ga22 -0.00043 -0.00036 -0.00014
Ga23 0.00161 -0.00042 -0.00147
Ga24 -0.00510 0.01049 0.01429
Ga25 -0.00069 -0.00074 0.00076
Ga26 -0.00014 -0.00021 0.00029
Ga27 -0.00045 -0.00007 0.00025
Ga28 -0.00036 -0.00055 -0.00029
Ga29 0.00073 -0.00156 0.00107
Ga30 0.00032 0.00048 -0.00034
Ga31 -0.00161 0.00127 0.00062
Ga32 -0.00043 -0.01494 0.00475

Zn1 moved by -0.00145 -0.00513 -0.01402; energy -181670.409142
Co1 -0.00094 -0.00142 -0.00043
Co2 -0.00051 -0.00407 -0.02617
Co3 -0.00121 0.00185 -0.00021
Co4 0.00046 -0.00065 -0.00032
Zn1 -0.00780 0.00748 0.08046
Zn2 -0.00141 -0.00134 -0.00001
Zn3 -0.00003 0.00081 0.00041
Zn4 -0.00703 0.00230 0.00052
Zn5 0.00037 0.00128 -0.00011
Zn6 -0.00027 -0.00071 0.00173
Zn7 0.00014 -0.00134 -0.00007
Zn8 0.00049 0.00244 0.00060
Zn9 -0.00034 0.00019 0.00017
Zn10 -0.00342 -0.00720 -0.00166
Zn11 -0.00042 0.00067 0.00118
Zn12 0.00210 0.00004 0.00022
Ga1 -0.00424 -0.01003 -0.00279
Ga2 0.00172 0.00022 -0.00034
Ga3 0.01309 0.00887 -0.01095
Ga4 0.00027 -0.00095 -0.00070
Ga5 -0.00321 0.00080 -0.00086
Ga6 -0.00073 -0.00081 0.00084
Ga7 0.00112 -0.00105 -0.00082
Ga8 0.00000 -0.00198 0.00011
Ga9 -0.00147 0.00010 -0.00104
Ga10 -0.00407 0.00735 -0.00500
Ga11 -0.00028 -0.00034 -0.00085
Ga12 -0.00306 -0.00068 -0.00296
Ga13 0.00239 0.00058 -0.00191
Ga14 0.00014 -0.00016 0.00035
Ga15 0.00095 0.00161 0.00081
Ga16 -0.00093 0.00094 0.00041
Ga17 0.01492 -0.00595 -0.00532
Ga18 0.00077 -0.00084 -0.00034
Ga19 -0.00166 -0.00113 -0.00288
Ga20 -0.00055 0.00016 0.00072
Ga21 0.00018 0.00173 0.00024
Ga22 -0.00050 -0.00257 -0.00095
Ga23 0.00073 -0.00140 0.00025
Ga24 0.00464 -0.01018 -0.01333
Ga25 -0.00146 0.00022 0.00005
Ga26 0.00069 -0.00014 0.00028
Ga27 -0.00131 -0.00080 -0.00088
Ga28 -0.00084 -0.00064 -0.00103
Ga29 0.00011 0.00172 -0.00054
Ga30 0.00082 0.00054 0.00001
Ga31 0.00043 -0.00135 -0.00217
Ga32 0.00115 0.01582 -0.00472

Zn2 moved by 0.01500 -0.00002 0.00004; energy -181670.409225
Co1 -0.00213 -0.00048 0.00035
Co2 0.00313 -0.00020 -0.00023
Co3 -0.00083 0.00122 0.00024
Co4 0.00096 -0.00124 -0.00118
Zn1 -0.00151 -0.00030 0.00001
Zn2 -0.07014 -0.01587 -0.01818
Zn3 0.00013 0.00061 -0.00125
Zn4 -0.00159 0.00082 0.00184
Zn5 0.00194 0.00078 -0.00099
Zn6 0.00120 -0.00103 0.00095
Zn7 -0.00076 -0.00111 -0.00007
Zn8 0.00035 0.00065 0.00124
Zn9 -0.00041 0.00002 0.00059
Zn10 0.00128 -0.00067 -0.00055
Zn11 -0.00066 0.00060 0.00003
Zn12 0.00252 0.00098 0.00125
Ga1 -0.00269 -0.00413 0.00901
Ga2 0.01057 0.00542 -0.01836
Ga3 0.00155 0.00015 0.00041
Ga4 0.03191 -0.00821 0.00061
Ga5 -0.00066 0.00395 -0.00106
Ga6 -0.00086 -0.00125 -0.00041
Ga7 0.00041 -0.00116 -0.00002
Ga8 0.03051 -0.00973 0.02136
Ga9 -0.00253 -0.00020 -0.00089
Ga10 -0.00049 0.01747 0.00912
Ga11 -0.00008 0.00001 -0.00036
Ga12 -0.00083 0.00084 -0.00193
Ga13 0.00055 -0.00030 -0.00030
Ga14 -0.00025 -0.00042 0.00058
Ga15 0.00109 0.00129 0.00073
Ga16 -0.00131 0.00114 0.00062
Ga17 0.00082 0.00070 0.00048
Ga18 -0.00022 -0.00088 -0.00053
Ga19 0.00110 0.00041 -0.00039
Ga20 -0.00261 -0.00148 -0.00215
Ga21 0.00070 0.01429 0.00158
Ga22 -0.00036 -0.00191 -0.00024
Ga23 0.00134 -0.00091 -0.00051
Ga24 -0.00013 0.00011 -0.00008
Ga25 -0.00163 -0.00038 0.00087
Ga26 0.00025 0.00001 -0.00004
Ga27 -0.00037 -0.00076 -0.00062
Ga28 -0.00032 -0.00045 -0.00064
Ga29 0.00047 -0.00022 0.00019
Ga30 0.00094 0.00092 -0.00025
Ga31 -0.00074 -0.00003 -0.00056
Ga32 0.00040 0.00093 -0.00031

Zn2 moved by -0.01500 0.00002 -0.00004; energy -181670.409170
Co1 0.00058 -0.00070 -0.00079
Co2 0.00214 -0.00067 -0.00062
Co3 -0.00024 0.00217 0.00063
Co4 -0.00048 -0.00051 0.00075
Zn1 -0.00013 0.00097 -0.00013
Zn2 0.06741 0.01199 0.01591
Zn3 0.00039 0.00140 0.00022
Zn4 -0.00153 0.00049 0.00209
Zn5 -0.00041 0.00047 0.00116
Zn6 -0.00168 -0.00012 0.00263
Zn7 -0.00079 -0.00017 0.00046
Zn8 0.00120 0.00279 -0.00043
Zn9 -0.00006 0.00016 0.00006
Zn10 0.00037 0.00039 -0.00044
Zn11 -0.00010 0.00012 -0.00071
Zn12 0.00120 -0.00026 0.00016
Ga1 0.00097 0.00275 -0.00984
Ga2 -0.00766 -0.00629 0.01827
Ga3 0.00142 0.00309 0.00200
Ga4 -0.03260 0.00662 -0.00236
Ga5 -0.00031 -0.00140 -0.00097
Ga6 -0.00113 -0.00026 0.00035
Ga7 0.00131 -0.00078 -0.00178
Ga8 -0.02863 0.00606 -0.02027
Ga9 0.00004 -0.00022 -0.00025
Ga10 -0.00057 -0.01536 -0.00767
Ga11 0.00000 -0.00012 -0.00039
Ga12 -0.00002 0.00046 0.00067
Ga13 0.00003 -0.00056 0.00054
Ga14 0.00044 0.00000 0.00000
Ga15 0.00048 0.00129 0.00067
Ga16 -0.00081 0.00085 0.00015
Ga17 -0.00061 0.00029 0.00075
Ga18 0.00026 -0.00068 -0.00041
Ga19 0.00020 -0.00085 -0.00076
Ga20 0.00136 0.00166 0.00359
Ga21 -0.00044 -0.01160 -0.00135
Ga22 -0.00055 -0.00102 -0.00087
Ga23 0.00100 -0.00091 -0.00071
Ga24 -0.00001 -0.00040 0.00022
Ga25 -0.00054 -0.00012 -0.00005
Ga26 0.00030 -0.00037 0.00060
Ga27 -0.00138 -0.00012 -0.00002
Ga28 -0.00090 -0.00075 -0.00071
Ga29 0.00038 0.00036 0.00038
Ga30 0.00020 0.00011 -0.00007
Ga31 -0.00044 -0.00003 -0.00093
Ga32 0.00033 -0.00021 0.00026

Zn2 moved by 0.00064 0.01499 -0.00012; energy -181670.409139
Co1 -0.00102 -0.00048 0.00095
Co2 0.00262 0.00027 -0.00016
Co3 -0.00045 0.00117 0.00015
Co4 0.00007 -0.00062 -0.00043
Zn1 -0.00090 0.00176 -0.00119
Zn2 -0.01827 -0.07370 -0.01257
Zn3 0.00021 0.00109 0.00048
Zn4 -0.00142 0.00065 0.00190
Zn5 0.00103 0.00073 0.00089
Zn6 -0.00179 -0.00026 0.00261
Zn7 -0.00120 -0.00034 0.00011
Zn8 0.00027 0.00396 -0.00047
Zn9 0.00018 -0.00002 0.00012
Zn10 0.00152 -0.00058 -0.00056
Zn11 -0.00024 0.00026 -0.00048
Zn12 0.00238 0.00109 0.00060
Ga1 -0.00296 0.00243 -0.01174
Ga2 0.00910 -0.00066 -0.00956
Ga3 -0.00004 0.00327 0.00245
Ga4 -0.00686 -0.00353 -0.00103
Ga5 0.00066 0.00284 -0.00143
Ga6 -0.00225 -0.00128 -0.00134
Ga7 -0.00013 -0.00065 -0.00224
Ga8 -0.00512 -0.00783 -0.00283
Ga9 -0.00099 0.00003 -0.00082
Ga10 0.01404 0.03184 0.02282
Ga11 0.00017 -0.00014 -0.00034
Ga12 -0.00050 0.00103 -0.00010
Ga13 0.00012 0.00008 -0.00014
Ga14 0.00011 -0.00033 0.00093
Ga15 0.00106 0.00093 0.00071
Ga16 -0.00145 0.00088 0.00026
Ga17 0.00039 0.00120 -0.00031
Ga18 -0.00007 -0.00078 -0.00053
Ga19 0.00076 0.00017 -0.00114
Ga20 -0.00292 0.00097 0.01371
Ga21 0.01318 0.03609 0.00257
Ga22 -0.00047 -0.00182 0.00011
Ga23 0.00108 -0.00072 -0.00018
Ga24 0.00077 -0.00023 -0.00008
Ga25 -0.00076 0.00063 0.00077
Ga26 0.00052 -0.00031 0.00021
Ga27 -0.00110 -0.00074 -0.00142
Ga28 -0.00032 -0.00068 -0.00058
Ga29 0.00046 0.00028 0.00000
Ga30 0.00055 0.00064 -0.00004
Ga31 -0.00052 0.00007 -0.00042
Ga32 0.00049 0.00133 -0.00023

Zn2 moved by -0.00064 -0.01499 0.00012; energy -181670.409199
Co1 -0.00053 -0.00070 -0.00141
Co2 0.00266 -0.00108 -0.00073
Co3 -0.00062 0.00221 0.00071
Co4 0.00040 -0.00111 0.00000
Zn1 -0.00076 -0.00105 0.00103
Zn2 0.01532 0.07052 0.01174
Zn3 0.00031 0.00092 -0.00150
Zn4 -0.00169 0.00067 0.00203
Zn5 0.00055 0.00054 -0.00069
Zn6 0.00134 -0.00085 0.00099
Zn7 -0.00036 -0.00091 0.00029
Zn8 0.00132 -0.00052 0.00127
Zn9 -0.00066 0.00021 0.00052
Zn10 0.00014 0.00026 -0.00042
Zn11 -0.00053 0.00047 -0.00020
Zn12 0.00132 -0.00038 0.00080
Ga1 0.00101 -0.00385 0.01071
Ga2 -0.00604 0.00015 0.00897
Ga3 0.00296 -0.00006 -0.00003
Ga4 0.00779 0.00124 -0.00058
Ga5 -0.00161 -0.00024 -0.00061
Ga6 0.00025 -0.00024 0.00127
Ga7 0.00186 -0.00130 0.00047
Ga8 0.00551 0.00462 0.00260
Ga9 -0.00151 -0.00044 -0.00031
Ga10 -0.01414 -0.02854 -0.02022
Ga11 -0.00025 0.00002 -0.00040
Ga12 -0.00033 0.00027 -0.00114
Ga13 0.00047 -0.00094 0.00039
Ga14 0.00007 -0.00010 -0.00033
Ga15 0.00051 0.00166 0.00071
Ga16 -0.00068 0.00110 0.00052
Ga17 -0.00017 -0.00024 0.00150
Ga18 0.00010 -0.00078 -0.00041
Ga19 0.00053 -0.00060 -0.00002
Ga20 0.00183 -0.00083 -0.01270
Ga21 -0.01392 -0.03544 -0.00258
Ga22 -0.00045 -0.00111 -0.00121
Ga23 0.00127 -0.00111 -0.00105
Ga24 -0.00092 -0.00008 0.00023
Ga25 -0.00140 -0.00118 0.00003
Ga26 0.00004 -0.00005 0.00035
Ga27 -0.00067 -0.00012 0.00078
Ga28 -0.00090 -0.00053 -0.00076
Ga29 0.00039 -0.00015 0.00058
Ga30 0.00059 0.00040 -0.00029
Ga31 -0.00067 -0.00013 -0.00106
Ga32 0.00025 -0.00060 0.00018

Zn2 moved by 0.00145 0.00513 0.01402; energy -181670.409027
Co1 -0.00154 -0.00086 0.00070
Co2 0.00244 0.00054 0.00006
Co3 -0.00046 0.00137 -0.00037
Co4 0.00017 -0.00097 0.00056
Zn1 -0.00109 0.00055 -0.00057
Zn2 -0.02923 -0.03921 -0.07841
Zn3 -0.00012 0.00124 0.00150
Zn4 -0.00161 0.00064 0.00186
Zn5 0.00013 0.00098 0.00058
Zn6 -0.00074 -0.00017 0.00203
Zn7 -0.00112 -0.00066 0.00002
Zn8 0.00092 0.00182 -0.00041
Zn9 0.00046 0.00045 -0.00002
Zn10 0.00116 -0.00091 -0.00030
Zn11 -0.00046 0.00016 -0.00042
Zn12 0.00286 0.00108 0.00075
Ga1 0.00659 -0.01382 0.01596
Ga2 -0.01066 -0.00800 0.01657
Ga3 -0.00013 0.00305 0.00045
Ga4 0.00335 -0.00200 -0.00523
Ga5 -0.00052 0.00198 -0.00086
Ga6 -0.00231 -0.00125 -0.00126
Ga7 0.00081 -0.00123 0.00074
Ga8 0.02152 -0.00956 0.00912
Ga9 -0.00085 -0.00100 -0.00155
Ga10 0.01329 0.03511 0.01880
Ga11 0.00014 -0.00024 0.00006
Ga12 -0.00114 0.00063 -0.00116
Ga13 0.00039 -0.00048 -0.00026
Ga14 -0.00004 -0.00036 0.00028
Ga15 0.00095 0.00094 0.00077
Ga16 -0.00131 0.00068 0.00035
Ga17 -0.00027 -0.00054 0.00064
Ga18 0.00012 -0.00100 -0.00035
Ga19 0.00093 0.00012 -0.00068
Ga20 -0.00621 0.01417 0.02569
Ga21 0.00608 0.01707 -0.00337
Ga22 -0.00065 -0.00088 -0.00074
Ga23 0.00121 -0.00064 -0.00033
Ga24 0.00052 0.00000 0.00003
Ga25 -0.00128 0.00073 0.00009
Ga26 0.00067 -0.00001 0.00040
Ga27 -0.00157 -0.00096 -0.00108
Ga28 -0.00154 -0.00061 -0.00044
Ga29 0.00025 0.00021 0.00031
Ga30 0.00047 0.00096 0.00035
Ga31 -0.00080 -0.00006 -0.00047
Ga32 0.00021 0.00093 -0.00038

Zn2 moved by -0.00145 -0.00513 -0.01402; energy -181670.409071
Co1 -0.00002 -0.00034 -0.00109
Co2 0.00285 -0.00140 -0.00090
Co3 -0.00060 0.00203 0.00124
Co4 0.00031 -0.00076 -0.00099
Zn1 -0.00056 0.00013 0.00043
Zn2 0.02502 0.03502 0.07874
Zn3 0.00064 0.00076 -0.00251
Zn4 -0.00150 0.00068 0.00207
Zn5 0.00144 0.00027 -0.00041
Zn6 0.00028 -0.00094 0.00160
Zn7 -0.00044 -0.00061 0.00037
Zn8 0.00066 0.00164 0.00119
Zn9 -0.00092 -0.00026 0.00066
Zn10 0.00049 0.00063 -0.00068
Zn11 -0.00031 0.00057 -0.00026
Zn12 0.00082 -0.00037 0.00063
Ga1 -0.00874 0.01302 -0.01730
Ga2 0.01329 0.00705 -0.01686
Ga3 0.00310 0.00019 0.00195
Ga4 -0.00224 -0.00021 0.00367
Ga5 -0.00048 0.00059 -0.00118
Ga6 0.00031 -0.00023 0.00119
Ga7 0.00093 -0.00072 -0.00251
Ga8 -0.02045 0.00604 -0.00919
Ga9 -0.00163 0.00057 0.00043
Ga10 -0.01346 -0.03159 -0.01678
Ga11 -0.00021 0.00012 -0.00080
Ga12 0.00032 0.00065 -0.00007
Ga13 0.00019 -0.00038 0.00051
Ga14 0.00022 -0.00006 0.00031
Ga15 0.00063 0.00165 0.00065
Ga16 -0.00081 0.00130 0.00042
Ga17 0.00048 0.00151 0.00058
Ga18 -0.00009 -0.00056 -0.00059
Ga19 0.00036 -0.00057 -0.00046
Ga20 0.00543 -0.01500 -0.02599
Ga21 -0.00604 -0.01461 0.00379
Ga22 -0.00027 -0.00205 -0.00035
Ga23 0.00114 -0.00120 -0.00092
Ga24 -0.00065 -0.00031 0.00012
Ga25 -0.00086 -0.00121 0.00071
Ga26 -0.00011 -0.00034 0.00014
Ga27 -0.00020 0.00012 0.00045
Ga28 0.00028 -0.00063 -0.00095
Ga29 0.00060 -0.00006 0.00026
Ga30 0.00066 0.00006 -0.00067
Ga31 -0.00038 -0.00001 -0.00101
Ga32 0.00053 -0.00019 0.00035

Zn3 moved by 0.01500 -0.00002 0.00004; energy -181670.409367
Co1 -0.00186 0.00235 -0.00304
Co2 0.00212 -0.00075 -0.00020
Co3 0.00093 0.00050 0.00088
Co4 0.00066 -0.00077 0.00042
Zn1 -0.00092 0.00058 0.00016
Zn2 -0.00177 -0.00194 -0.00060
Zn3 -0.04847 0.01276 -0.02096
Zn4 -0.00129 0.00065 0.00156
Zn5 0.00072 0.00071 -0.00001
Zn6 -0.00021 -0.00053 0.00179
Zn7 -0.00084 -0.00057 0.00063
Zn8 0.00057 0.00146 0.00065
Zn9 -0.00035 -0.00053 0.00034
Zn10 0.00119 0.00001 -0.00090
Zn11 -0.00002 0.00070 -0.00005
Zn12 0.00188 0.00040 0.00084
Ga1 -0.00083 -0.00066 -0.00050
Ga2 0.00037 0.00295 0.00265
Ga3 0.00101 -0.00024 0.01148
Ga4 0.00122 -0.00134 -0.00028
Ga5 -0.00204 0.00058 0.00034
Ga6 0.00980 -0.00060 0.00083
Ga7 0.00160 -0.00182 -0.00112
Ga8 0.00043 -0.00121 -0.00016
Ga9 0.01241 0.00711 -0.00023
Ga10 0.00274 0.00123 -0.00775
Ga11 0.00013 -0.00031 -0.00006
Ga12 -0.00074 0.00075 -0.00083
Ga13 0.00035 -0.00071 -0.00002
Ga14 -0.00035 -0.00060 0.00017
Ga15 0.01483 -0.01185 0.02065
Ga16 -0.00129 0.00094 -0.00284
Ga17 0.00015 0.00070 0.00028
Ga18 -0.00031 -0.00089 -0.00029
Ga19 0.00033 -0.00005 -0.00111
Ga20 -0.00040 -0.00001 0.00075
Ga21 0.00028 0.00167 0.00020
Ga22 -0.00005 -0.00066 -0.00056
Ga23 0.00758 -0.01769 -0.00327
Ga24 0.00031 0.00059 -0.00079
Ga25 -0.00104 -0.00027 0.00037
Ga26 0.00133 0.00700 0.00366
Ga27 -0.00117 -0.00051 -0.00150
Ga28 -0.00060 -0.00082 -0.00071
Ga29 0.00038 0.00053 -0.00019
Ga30 0.00070 0.00069 0.00021
Ga31 -0.00027 0.00016 -0.00092
Ga32 0.00082 0.00031 0.00003

Zn3 moved by -0.01500 0.00002 -0.00004; energy -181670.409335
Co1 0.00044 -0.00347 0.00254
Co2 0.00317 -0.00011 -0.00064
Co3 -0.00201 0.00291 -0.00003
Co4 -0.00020 -0.00095 -0.00083
Zn1 -0.00072 0.00011 -0.00030
Zn2 -0.00150 -0.00185 0.00014
Zn3 0.04820 -0.01080 0.01947
Zn4 -0.00183 0.00065 0.00237
Zn5 0.00085 0.00055 0.00019
Zn6 -0.00024 -0.00059 0.00181
Zn7 -0.00070 -0.00071 -0.00024
Zn8 0.00099 0.00198 0.00014
Zn9 -0.00011 0.00072 0.00031
Zn10 0.00047 -0.00028 -0.00010
Zn11 -0.00073 0.00002 -0.00063
Zn12 0.00183 0.00033 0.00059
Ga1 -0.00102 -0.00072 -0.00028
Ga2 0.00282 -0.00358 -0.00326
Ga3 0.00209 0.00350 -0.00912
Ga4 -0.00030 -0.00083 -0.00133
Ga5 0.00104 0.00198 -0.00239
Ga6 -0.01123 -0.00071 -0.00084
Ga7 0.00015 -0.00010 -0.00067
Ga8 0.00007 -0.00217 -0.00003
Ga9 -0.01551 -0.00799 -0.00083
Ga10 -0.00351 0.00082 0.00870
Ga11 -0.00022 0.00019 -0.00069
Ga12 -0.00010 0.00055 -0.00041
Ga13 0.00023 -0.00016 0.00026
Ga14 0.00055 0.00018 0.00045
Ga15 -0.01291 0.01395 -0.01850
Ga16 -0.00079 0.00105 0.00362
Ga17 0.00006 0.00027 0.00094
Ga18 0.00035 -0.00065 -0.00065
Ga19 0.00097 -0.00034 -0.00004
Ga20 -0.00075 0.00013 0.00057
Ga21 -0.00016 0.00106 0.00001
Ga22 -0.00090 -0.00226 -0.00053
Ga23 -0.00517 0.01624 0.00205
Ga24 -0.00045 -0.00089 0.00093
Ga25 -0.00111 -0.00023 0.00043
Ga26 -0.00083 -0.00721 -0.00300
Ga27 -0.00058 -0.00038 0.00085
Ga28 -0.00061 -0.00038 -0.00062
Ga29 0.00048 -0.00038 0.00076
Ga30 0.00043 0.00034 -0.00053
Ga31 -0.00092 -0.00022 -0.00058
Ga32 -0.00009 0.00042 -0.00006

Zn3 moved by 0.00064 0.01499 -0.00012; energy -181670.408991
Co1 0.00115 0.02265 -0.00955
Co2 0.00226 -0.00106 -0.00046
Co3 0.00109 0.00265 0.00018
Co4 0.00057 0.00018 0.00053
Zn1 -0.00120 0.00058 0.00011
Zn2 -0.00202 -0.00180 0.00001
Zn3 0.01066 -0.09356 0.02202
Zn4 -0.00148 0.00074 0.00176
Zn5 0.00068 0.00052 0.00033
Zn6 -0.00023 -0.00077 0.00169
Zn7 -0.00111 -0.00006 0.00026
Zn8 0.00055 0.00150 0.00028
Zn9 -0.00076 0.00020 0.00039
Zn10 0.00068 0.00000 -0.00067
Zn11 -0.00053 0.00156 -0.00012
Zn12 0.00169 0.00027 0.00087
Ga1 -0.00098 -0.00068 -0.00040
Ga2 0.00482 0.00878 0.00843
Ga3 -0.00156 0.00436 -0.01325
Ga4 0.00141 -0.00131 -0.00034
Ga5 -0.00065 0.00154 0.00000
Ga6 0.00052 0.00040 0.00106
Ga7 -0.00184 0.00275 -0.00056
Ga8 -0.00099 -0.00109 -0.00008
Ga9 0.00909 0.00246 -0.00081
Ga10 -0.00006 0.00026 -0.00100
Ga11 0.00109 0.00081 -0.00074
Ga12 -0.00068 0.00125 -0.00053
Ga13 0.00005 -0.00042 0.00010
Ga14 -0.00034 -0.00047 0.00034
Ga15 -0.01418 0.00341 -0.01316
Ga16 0.00081 0.00053 -0.00396
Ga17 0.00017 0.00078 0.00046
Ga18 -0.00004 -0.00032 -0.00048
Ga19 0.00134 0.00015 -0.00088
Ga20 -0.00042 0.00018 0.00089
Ga21 0.00020 0.00142 -0.00008
Ga22 0.00040 0.00010 -0.00014
Ga23 -0.01824 0.03180 0.00115
Ga24 -0.00056 0.00124 -0.00030
Ga25 -0.00047 -0.00104 -0.00027
Ga26 0.00796 0.00893 0.01068
Ga27 0.00033 -0.00025 0.00016
Ga28 -0.00056 -0.00053 -0.00082
Ga29 -0.00053 0.00149 -0.00104
Ga30 0.00130 -0.00036 -0.00108
Ga31 0.00005 0.00016 -0.00103
Ga32 0.00054 0.00010 0.00007

Zn3 moved by -0.00064 -0.01499 0.00012; energy -181670.409023
Co1 -0.00305 -0.02575 0.01013
Co2 0.00303 0.00020 -0.00036
Co3 -0.00211 0.00078 0.00067
Co4 -0.00011 -0.00192 -0.00096
Zn1 -0.00045 0.00012 -0.00025
Zn2 -0.00124 -0.00199 -0.00045
Zn3 -0.00874 0.09578 -0.02442
Zn4 -0.00164 0.00057 0.00217
Zn5 0.00090 0.00074 -0.00015
Zn6 -0.00022 -0.00035 0.00191
Zn7 -0.00043 -0.00123 0.00014
Zn8 0.00101 0.00195 0.00051
Zn9 0.00030 -0.00002 0.00026
Zn10 0.00097 -0.00027 -0.00032
Zn11 -0.00021 -0.00079 -0.00056
Zn12 0.00203 0.00046 0.00055
Ga1 -0.00087 -0.00070 -0.00038
Ga2 -0.00186 -0.00990 -0.00946
Ga3 0.00446 -0.00120 0.01544
Ga4 -0.00049 -0.00085 -0.00127
Ga5 -0.00033 0.00105 -0.00205
Ga6 -0.00248 -0.00195 -0.00112
Ga7 0.00364 -0.00473 -0.00122
Ga8 0.00151 -0.00227 -0.00008
Ga9 -0.01190 -0.00291 -0.00030
Ga10 -0.00090 0.00172 0.00240
Ga11 -0.00120 -0.00097 0.00002
Ga12 -0.00015 0.00005 -0.00072
Ga13 0.00053 -0.00044 0.00015
Ga14 0.00052 0.00005 0.00026
Ga15 0.01596 -0.00072 0.01480
Ga16 -0.00293 0.00148 0.00476
Ga17 0.00003 0.00019 0.00076
Ga18 0.00008 -0.00123 -0.00046
Ga19 -0.00004 -0.00055 -0.00026
Ga20 -0.00073 -0.00006 0.00043
Ga21 -0.00010 0.00132 0.00029
Ga22 -0.00134 -0.00305 -0.00095
Ga23 0.01941 -0.03191 -0.00231
Ga24 0.00045 -0.00148 0.00041
Ga25 -0.00168 0.00058 0.00107
Ga26 -0.00707 -0.00889 -0.00960
Ga27 -0.00209 -0.00062 -0.00080
Ga28 -0.00066 -0.00066 -0.00051
Ga29 0.00139 -0.00138 0.00166
Ga30 -0.00018 0.00140 0.00075
Ga31 -0.00124 -0.00023 -0.00046
Ga32 0.00019 0.00063 -0.00011

Zn3 moved by 0.00145 0.00513 0.01402; energy -181670.409361
Co1 -0.00336 -0.00122 0.00063
Co2 0.00251 -0.00110 -0.00134
Co3 -0.00214 0.00111 0.00108
Co4 0.00104 -0.00055 0.00055
Zn1 -0.00044 0.00143 -0.00133
Zn2 -0.00246 -0.00091 0.00153
Zn3 -0.01944 -0.00872 -0.05083
Zn4 -0.00154 0.00025 0.00232
Zn5 0.00076 0.00051 -0.00034
Zn6 -0.00006 -0.00076 0.00183
Zn7 -0.00043 -0.00097 0.00024
Zn8 0.00072 0.00147 0.00041
Zn9 -0.00053 0.00005 0.00046
Zn10 0.00096 -0.00017 -0.00085
Zn11 -0.00080 0.00075 -0.00032
Zn12 0.00189 0.00031 0.00047
Ga1 -0.00106 -0.00067 -0.00027
Ga2 0.00392 0.00697 0.00483
Ga3 0.00825 -0.00724 0.01729
Ga4 0.00167 -0.00009 0.00123
Ga5 -0.00009 0.00172 -0.00202
Ga6 0.00076 -0.00030 -0.00234
Ga7 -0.00007 -0.00002 -0.00129
Ga8 -0.00036 -0.00116 0.00031
Ga9 0.00249 0.00096 -0.00235
Ga10 -0.00759 0.00074 0.00707
Ga11 -0.00012 0.00027 0.00018
Ga12 -0.00038 0.00102 -0.00070
Ga13 0.00011 -0.00066 0.00009
Ga14 -0.00028 -0.00022 0.00017
Ga15 0.01810 -0.01114 0.01310
Ga16 -0.00394 -0.00016 0.00396
Ga17 -0.00029 0.00098 0.00075
Ga18 -0.00003 -0.00078 -0.00072
Ga19 0.00055 -0.00005 -0.00076
Ga20 -0.00058 0.00034 0.00083
Ga21 0.00013 0.00112 0.00002
Ga22 -0.00009 -0.00184 -0.00047
Ga23 -0.00532 0.00622 -0.00520
Ga24 0.00016 -0.00001 0.00071
Ga25 -0.00104 -0.00026 0.00036
Ga26 0.00717 0.01222 0.01189
Ga27 -0.00126 -0.00103 -0.00138
Ga28 -0.00009 0.00063 0.00025
Ga29 0.00071 0.00049 0.00091
Ga30 0.00112 -0.00035 -0.00059
Ga31 0.00019 0.00057 -0.00046
Ga32 0.00057 0.00020 0.00009

Zn3 moved by -0.00145 -0.00513 -0.01402; energy -181670.409282
Co1 0.00181 0.00021 -0.00114
Co2 0.00277 0.00024 0.00048
Co3 0.00107 0.00230 -0.00023
Co4 -0.00059 -0.00118 -0.00094
Zn1 -0.00121 -0.00074 0.00119
Zn2 -0.00079 -0.00291 -0.00201
Zn3 0.01932 0.00990 0.05035
Zn4 -0.00158 0.00106 0.00161
Zn5 0.00081 0.00073 0.00052
Zn6 -0.00040 -0.00036 0.00176
Zn7 -0.00112 -0.00032 0.00016
Zn8 0.00085 0.00199 0.00038
Zn9 0.00007 0.00014 0.00019
Zn10 0.00069 -0.00011 -0.00013
Zn11 0.00004 -0.00003 -0.00036
Zn12 0.00183 0.00041 0.00094
Ga1 -0.00077 -0.00069 -0.00049
Ga2 -0.00090 -0.00806 -0.00565
Ga3 -0.00560 0.01105 -0.01558
Ga4 -0.00078 -0.00207 -0.00287
Ga5 -0.00090 0.00084 -0.00004
Ga6 -0.00276 -0.00123 0.00223
Ga7 0.00181 -0.00191 -0.00048
Ga8 0.00087 -0.00221 -0.00049
Ga9 -0.00497 -0.00133 0.00127
Ga10 0.00703 0.00138 -0.00596
Ga11 0.00004 -0.00040 -0.00092
Ga12 -0.00045 0.00028 -0.00054
Ga13 0.00047 -0.00021 0.00015
Ga14 0.00047 -0.00021 0.00043
Ga15 -0.01613 0.01333 -0.01152
Ga16 0.00175 0.00212 -0.00310
Ga17 0.00050 0.00000 0.00047
Ga18 0.00006 -0.00077 -0.00023
Ga19 0.00074 -0.00037 -0.00038
Ga20 -0.00056 -0.00024 0.00048
Ga21 -0.00002 0.00163 0.00020
Ga22 -0.00084 -0.00108 -0.00063
Ga23 0.00761 -0.00810 0.00383
Ga24 -0.00028 -0.00028 -0.00057
Ga25 -0.00110 -0.00022 0.00044
Ga26 -0.00619 -0.01182 -0.01084
Ga27 -0.00048 0.00014 0.00074
Ga28 -0.00114 -0.00181 -0.00153
Ga29 0.00014 -0.00034 -0.00033
Ga30 0.00001 0.00138 0.00026
Ga31 -0.00138 -0.00064 -0.00103
Ga32 0.00016 0.00051 -0.00013

Zn4 moved by 0.01500 -0.00002 0.00004; energy -181670.409056
Co1 -0.00064 -0.00110 0.00042
Co2 0.02437 -0.00981 -0.00922
Co3 -0.00010 0.00196 0.00132
Co4 0.00047 -0.00082 -0.00069
Zn1 0.00676 -0.00124 0.00566
Zn2 -0.00166 -0.00177 -0.00033
Zn3 0.00053 0.00108 -0.00054
Zn4 -0.08173 0.01157 0.01232
Zn5 0.00134 0.00081 0.00025
Zn6 -0.00018 -0.00041 0.00184
Zn7 -0.00218 -0.00234 -0.00332
Zn8 0.00087 0.00185 0.00051
Zn9 -0.00019 0.00014 0.00015
Zn10 0.00283 -0.00134 -0.00133
Zn11 -0.00039 0.00082 0.00004
Zn12 0.00211 0.00082 0.00074
Ga1 -0.00052 -0.00385 0.00012
Ga2 0.00174 -0.00056 -0.00050
Ga3 0.00143 0.00088 0.00122
Ga4 0.00060 -0.00126 -0.00109
Ga5 0.00139 0.00523 -0.01034
Ga6 -0.00076 -0.00043 0.00000
Ga7 0.00052 -0.00089 -0.00109
Ga8 0.00072 -0.00159 -0.00060
Ga9 -0.00125 -0.00012 -0.00065
Ga10 -0.00206 0.00024 0.00199
Ga11 0.00021 0.00003 -0.00067
Ga12 -0.00580 -0.00144 -0.00211
Ga13 0.01407 -0.00220 0.01042
Ga14 0.00025 0.00012 0.00050
Ga15 0.00092 0.00090 0.00042
Ga16 -0.00128 0.00071 0.00035
Ga17 0.00992 0.00716 0.00262
Ga18 0.00512 -0.01822 0.00072
Ga19 0.00057 -0.00042 -0.00037
Ga20 -0.00001 -0.00020 0.00086
Ga21 0.00010 0.00154 0.00043
Ga22 -0.00034 -0.00184 -0.00053
Ga23 0.00139 -0.00116 -0.00053
Ga24 0.00026 0.00067 0.00046
Ga25 -0.00093 -0.00005 0.00055
Ga26 0.00023 -0.00023 0.00015
Ga27 -0.00114 0.00011 -0.00115
Ga28 -0.00049 -0.00012 -0.00084
Ga29 0.00151 0.00136 -0.00547
Ga30 0.00107 0.00106 -0.00033
Ga31 -0.00053 -0.00136 -0.00278
Ga32 0.02087 0.01570 0.00040

Zn4 moved by -0.01500 0.00002 -0.00004; energy -181670.409180
Co1 -0.00091 -0.00008 -0.00091
Co2 -0.01772 0.00817 0.00750
Co3 -0.00098 0.00140 -0.00048
Co4 -0.00002 -0.00093 0.00027
Zn1 -0.00810 0.00181 -0.00552
Zn2 -0.00160 -0.00203 -0.00013
Zn3 -0.00001 0.00095 -0.00049
Zn4 0.07708 -0.01018 -0.00720
Zn5 0.00024 0.00044 -0.00006
Zn6 -0.00028 -0.00071 0.00176
Zn7 0.00069 0.00101 0.00362
Zn8 0.00070 0.00160 0.00029
Zn9 -0.00027 0.00005 0.00050
Zn10 -0.00118 0.00109 0.00036
Zn11 -0.00037 -0.00009 -0.00071
Zn12 0.00160 -0.00008 0.00068
Ga1 -0.00132 0.00248 -0.00090
Ga2 0.00138 -0.00009 -0.00015
Ga3 0.00156 0.00236 0.00119
Ga4 0.00031 -0.00090 -0.00053
Ga5 -0.00243 -0.00275 0.00854
Ga6 -0.00124 -0.00111 -0.00007
Ga7 0.00123 -0.00107 -0.00069
Ga8 -0.00020 -0.00176 0.00044
Ga9 -0.00127 -0.00028 -0.00048
Ga10 0.00116 0.00175 -0.00064
Ga11 -0.00031 -0.00016 -0.00006
Ga12 0.00494 0.00287 0.00097
Ga13 -0.01416 0.00146 -0.01084
Ga14 -0.00006 -0.00054 0.00011
Ga15 0.00065 0.00168 0.00099
Ga16 -0.00083 0.00127 0.00044
Ga17 -0.01009 -0.00662 -0.00145
Ga18 -0.00506 0.01705 -0.00164
Ga19 0.00073 -0.00001 -0.00078
Ga20 -0.00114 0.00031 0.00046
Ga21 0.00002 0.00120 -0.00022
Ga22 -0.00058 -0.00110 -0.00056
Ga23 0.00096 -0.00067 -0.00070
Ga24 -0.00040 -0.00097 -0.00031
Ga25 -0.00122 -0.00046 0.00024
Ga26 0.00031 -0.00012 0.00041
Ga27 -0.00063 -0.00099 0.00052
Ga28 -0.00072 -0.00108 -0.00050
Ga29 -0.00067 -0.00122 0.00602
Ga30 0.00006 -0.00004 0.00001
Ga31 -0.00063 0.00128 0.00126
Ga32 -0.01922 -0.01420 -0.00053

Zn4 moved by 0.00064 0.01499 -0.00012; energy -181670.409167
Co1 -0.00078 -0.00050 -0.00024
Co2 -0.00521 0.00292 0.00085
Co3 -0.00064 0.00152 0.00092
Co4 0.00025 -0.00163 0.00083
Zn1 -0.00238 -0.00092 -0.00094
Zn2 -0.00147 -0.00191 -0.00027
Zn3 0.00028 0.00110 -0.00098
Zn4 0.00629 -0.07154 -0.01732
Zn5 0.00167 0.00179 0.00029
Zn6 -0.00037 -0.00111 0.00176
Zn7 -0.00209 0.00173 0.01162
Zn8 0.00074 0.00156 0.00028
Zn9 -0.00041 0.00020 0.00071
Zn10 -0.00004 0.00069 -0.00010
Zn11 -0.00022 0.00046 -0.00039
Zn12 0.00276 0.00256 0.00013
Ga1 -0.00227 0.00248 -0.00079
Ga2 0.00148 -0.00017 -0.00035
Ga3 0.00163 0.00152 0.00085
Ga4 0.00076 -0.00056 -0.00133
Ga5 0.00263 0.00328 -0.00862
Ga6 -0.00073 -0.00066 -0.00042
Ga7 0.00100 -0.00096 -0.00062
Ga8 0.00053 -0.00160 -0.00035
Ga9 -0.00123 -0.00023 -0.00061
Ga10 -0.00141 0.00097 0.00170
Ga11 -0.00038 0.00022 -0.00024
Ga12 0.00025 0.02091 0.01817
Ga13 -0.00092 -0.00276 -0.00217
Ga14 0.00032 0.00010 0.00015
Ga15 0.00056 0.00118 0.00061
Ga16 -0.00089 0.00140 0.00000
Ga17 0.00606 0.00658 0.00201
Ga18 -0.01532 0.02843 -0.00250
Ga19 0.00087 -0.00035 -0.00041
Ga20 -0.00076 0.00123 0.00056
Ga21 0.00001 0.00101 0.00023
Ga22 -0.00056 -0.00139 -0.00035
Ga23 0.00097 -0.00100 -0.00083
Ga24 0.00020 -0.00004 0.00000
Ga25 -0.00118 -0.00031 0.00029
Ga26 -0.00009 0.00030 0.00027
Ga27 -0.00201 -0.00103 0.00016
Ga28 -0.00055 -0.00063 -0.00081
Ga29 -0.00030 -0.00154 -0.00043
Ga30 -0.00002 0.00036 -0.00101
Ga31 -0.00091 0.00043 -0.00026
Ga32 0.01388 0.00590 -0.00007

Zn4 moved by -0.00064 -0.01499 0.00012; energy -181670.409193
Co1 -0.00078 -0.00067 -0.00025
Co2 0.01061 -0.00372 -0.00174
Co3 -0.00044 0.00185 -0.00008
Co4 0.00017 -0.00004 -0.00126
Zn1 0.00070 0.00164 0.00079
Zn2 -0.00179 -0.00189 -0.00019
Zn3 0.00024 0.00092 -0.00005
Zn4 -0.00847 0.07199 0.02178
Zn5 -0.00009 -0.00060 -0.00010
Zn6 -0.00009 -0.00001 0.00183
Zn7 0.00051 -0.00293 -0.01091
Zn8 0.00084 0.00189 0.00050
Zn9 -0.00005 -0.00002 -0.00005
Zn10 0.00169 -0.00097 -0.00087
Zn11 -0.00054 0.00026 -0.00029
Zn12 0.00094 -0.00182 0.00129
Ga1 0.00045 -0.00390 0.00004
Ga2 0.00163 -0.00049 -0.00030
Ga3 0.00136 0.00171 0.00158
Ga4 0.00017 -0.00163 -0.00028
Ga5 -0.00370 -0.00067 0.00673
Ga6 -0.00126 -0.00087 0.00036
Ga7 0.00075 -0.00100 -0.00117
Ga8 -0.00001 -0.00175 0.00018
Ga9 -0.00129 -0.00018 -0.00053
Ga10 0.00051 0.00102 -0.00036
Ga11 0.00029 -0.00035 -0.00050
Ga12 -0.00102 -0.02047 -0.02039
Ga13 0.00155 0.00187 0.00246
Ga14 -0.00013 -0.00053 0.00045
Ga15 0.00101 0.00140 0.00080
Ga16 -0.00124 0.00058 0.00078
Ga17 -0.00623 -0.00576 -0.00082
Ga18 0.01436 -0.02833 0.00153
Ga19 0.00043 -0.00006 -0.00073
Ga20 -0.00037 -0.00112 0.00076
Ga21 0.00010 0.00173 -0.00002
Ga22 -0.00037 -0.00154 -0.00075
Ga23 0.00138 -0.00082 -0.00041
Ga24 -0.00035 -0.00027 0.00015
Ga25 -0.00096 -0.00018 0.00052
Ga26 0.00065 -0.00066 0.00029
Ga27 0.00026 0.00018 -0.00078
Ga28 -0.00068 -0.00055 -0.00053
Ga29 0.00114 0.00168 0.00105
Ga30 0.00116 0.00066 0.00069
Ga31 -0.00028 -0.00049 -0.00124
Ga32 -0.01274 -0.00510 0.00000

Zn4 moved by 0.00145 0.00513 0.01402; energy -181670.409286
Co1 -0.00127 -0.00046 -0.00064
Co2 -0.00866 0.00188 0.00422
Co3 0.00023 0.00170 0.00042
Co4 -0.00012 -0.00175 0.00079
Zn1 0.00201 -0.00076 0.00145
Zn2 -0.00169 -0.00195 -0.00032
Zn3 -0.00009 0.00087 -0.00022
Zn4 0.00396 -0.04175 -0.05109
Zn5 0.00114 0.00090 0.00017
Zn6 -0.00042 -0.00096 0.00198
Zn7 -0.00273 0.00866 0.01689
Zn8 0.00089 0.00147 -0.00007
Zn9 -0.00030 0.00028 0.00077
Zn10 -0.00043 0.00060 0.00083
Zn11 -0.00021 0.00042 -0.00043
Zn12 0.00204 0.00120 0.00044
Ga1 -0.00138 0.00070 -0.00110
Ga2 0.00137 0.00002 -0.00050
Ga3 0.00218 0.00063 0.00257
Ga4 0.00064 -0.00111 -0.00057
Ga5 -0.00485 -0.00339 0.00650
Ga6 -0.00097 -0.00088 -0.00008
Ga7 0.00076 -0.00068 -0.00035
Ga8 0.00057 -0.00195 -0.00036
Ga9 -0.00125 -0.00010 -0.00051
Ga10 0.00005 0.00106 0.00016
Ga11 0.00086 -0.00028 0.00062
Ga12 0.00010 0.02540 0.01587
Ga13 0.00940 -0.00382 0.00755
Ga14 0.00030 -0.00019 0.00038
Ga15 0.00078 0.00132 0.00053
Ga16 -0.00070 0.00089 0.00036
Ga17 0.00232 0.00395 -0.00203
Ga18 -0.00607 0.00872 -0.00520
Ga19 0.00141 0.00005 -0.00127
Ga20 -0.00068 0.00032 0.00057
Ga21 0.00009 0.00112 0.00033
Ga22 -0.00053 -0.00157 -0.00050
Ga23 0.00110 -0.00095 -0.00102
Ga24 0.00056 0.00019 0.00137
Ga25 -0.00101 -0.00058 0.00026
Ga26 0.00034 -0.00006 0.00036
Ga27 -0.00128 0.00012 -0.00067
Ga28 -0.00058 -0.00076 -0.00037
Ga29 -0.00173 -0.00231 0.00520
Ga30 -0.00003 0.00079 -0.00078
Ga31 -0.00076 0.00062 0.00001
Ga32 0.00464 0.00239 -0.00255

Zn4 moved by -0.00145 -0.00513 -0.01402; energy -181670.409189
Co1 -0.00028 -0.00072 0.00015
Co2 0.01425 -0.00279 -0.00511
Co3 -0.00132 0.00167 0.00044
Co4 0.00058 0.00001 -0.00122
Zn1 -0.00355 0.00140 -0.00157
Zn2 -0.00156 -0.00185 -0.00013
Zn3 0.00062 0.00115 -0.00081
Zn4 -0.00666 0.04383 0.05465
Zn5 0.00044 0.00034 0.00002
Zn6 -0.00004 -0.00014 0.00162
Zn7 0.00094 -0.00919 -0.01539
Zn8 0.00068 0.00198 0.00085
Zn9 -0.00016 -0.00010 -0.00011
Zn10 0.00208 -0.00087 -0.00180
Zn11 -0.00054 0.00032 -0.00024
Zn12 0.00167 -0.00048 0.00099
Ga1 -0.00047 -0.00206 0.00032
Ga2 0.00174 -0.00068 -0.00014
Ga3 0.00083 0.00258 -0.00013
Ga4 0.00028 -0.00106 -0.00104
Ga5 0.00357 0.00574 -0.00828
Ga6 -0.00102 -0.00065 0.00002
Ga7 0.00099 -0.00128 -0.00145
Ga8 -0.00004 -0.00139 0.00019
Ga9 -0.00127 -0.00030 -0.00062
Ga10 -0.00097 0.00093 0.00120
Ga11 -0.00095 0.00016 -0.00139
Ga12 -0.00085 -0.02537 -0.01784
Ga13 -0.00919 0.00307 -0.00740
Ga14 -0.00011 -0.00023 0.00022
Ga15 0.00079 0.00126 0.00088
Ga16 -0.00142 0.00109 0.00042
Ga17 -0.00215 -0.00299 0.00332
Ga18 0.00612 -0.01031 0.00415
Ga19 -0.00010 -0.00047 0.00015
Ga20 -0.00047 -0.00021 0.00074
Ga21 0.00002 0.00161 -0.00012
Ga22 -0.00039 -0.00135 -0.00059
Ga23 0.00123 -0.00088 -0.00023
Ga24 -0.00069 -0.00048 -0.00120
Ga25 -0.00113 0.00009 0.00056
Ga26 0.00022 -0.00030 0.00021
Ga27 -0.00047 -0.00098 0.00003
Ga28 -0.00064 -0.00044 -0.00097
Ga29 0.00266 0.00252 -0.00475
Ga30 0.00118 0.00019 0.00044
Ga31 -0.00042 -0.00068 -0.00150
Ga32 -0.00399 -0.00174 0.00245

Zn5 moved by 0.01500 -0.00002 0.00004; energy -181670.409338
Co1 -0.00070 -0.00073 -0.00053
Co2 0.00397 -0.00283 -0.00053
Co3 -0.00032 0.00192 0.00027
Co4 -0.00194 0.00128 0.00149
Zn1 -0.00119 0.00060 0.00032
Zn2 -0.00043 -0.00171 -0.00110
Zn3 0.00019 0.00091 -0.00049
Zn4 -0.00100 0.00152 0.00197
Zn5 -0.05122 0.01498 0.00269
Zn6 -0.00374 -0.00021 0.00147
Zn7 -0.00062 -0.00059 0.00007
Zn8 0.00070 0.00191 0.00027
Zn9 0.00008 0.00018 0.00028
Zn10 0.00099 -0.00021 -0.00026
Zn11 -0.00036 0.00042 -0.00049
Zn12 0.00194 -0.00065 0.00039
Ga1 0.00421 -0.00178 0.00013
Ga2 0.00165 -0.00014 -0.00104
Ga3 0.00144 -0.00019 0.00014
Ga4 0.00462 0.00279 0.01548
Ga5 -0.00086 0.00081 -0.00156
Ga6 -0.00069 -0.00038 0.00023
Ga7 0.00123 -0.00070 -0.00101
Ga8 0.00007 -0.00143 0.00015
Ga9 -0.00159 -0.00036 -0.00063
Ga10 -0.00036 0.00103 0.00092
Ga11 -0.00032 0.00022 -0.00012
Ga12 0.00047 0.00674 -0.00381
Ga13 0.00049 0.00019 -0.00048
Ga14 -0.00029 0.00020 0.00549
Ga15 0.00081 0.00101 0.00044
Ga16 -0.00135 0.00142 0.00073
Ga17 0.00765 -0.02050 0.00034
Ga18 0.00058 0.00077 -0.00048
Ga19 0.00081 -0.00030 -0.00055
Ga20 0.01634 0.00985 -0.00153
Ga21 0.00001 0.00065 0.00074
Ga22 -0.00062 -0.00170 -0.00056
Ga23 0.00101 -0.00095 -0.00075
Ga24 -0.00030 -0.00007 0.00009
Ga25 -0.00134 -0.00009 0.00052
Ga26 -0.00003 -0.00019 0.00115
Ga27 -0.00043 -0.00046 -0.00011
Ga28 0.01918 -0.01377 -0.01974
Ga29 0.00077 0.00018 0.00015
Ga30 0.00055 0.00100 0.00008
Ga31 -0.00053 -0.00040 -0.00031
Ga32 0.00042 -0.00024 0.00009

Zn5 moved by -0.01500 0.00002 -0.00004; energy -181670.409313
Co1 -0.00086 -0.00044 0.00005
Co2 0.00132 0.00200 -0.00032
Co3 -0.00076 0.00145 0.00055
Co4 0.00250 -0.00283 -0.00184
Zn1 -0.00047 0.00009 -0.00045
Zn2 -0.00278 -0.00209 0.00068
Zn3 0.00032 0.00112 -0.00053
Zn4 -0.00211 -0.00020 0.00196
Zn5 0.05232 -0.01367 -0.00199
Zn6 0.00327 -0.00080 0.00203
Zn7 -0.00092 -0.00070 0.00032
Zn8 0.00086 0.00155 0.00052
Zn9 -0.00054 0.00001 0.00037
Zn10 0.00066 -0.00006 -0.00073
Zn11 -0.00040 0.00031 -0.00019
Zn12 0.00179 0.00140 0.00104
Ga1 -0.00582 0.00048 -0.00089
Ga2 0.00147 -0.00053 0.00040
Ga3 0.00156 0.00343 0.00228
Ga4 -0.00371 -0.00487 -0.01666
Ga5 -0.00012 0.00174 -0.00050
Ga6 -0.00130 -0.00115 -0.00028
Ga7 0.00051 -0.00126 -0.00077
Ga8 0.00046 -0.00193 -0.00033
Ga9 -0.00092 -0.00006 -0.00050
Ga10 -0.00056 0.00096 0.00043
Ga11 0.00023 -0.00034 -0.00062
Ga12 -0.00134 -0.00523 0.00244
Ga13 0.00008 -0.00104 0.00072
Ga14 0.00053 -0.00063 -0.00489
Ga15 0.00075 0.00157 0.00097
Ga16 -0.00078 0.00059 0.00007
Ga17 -0.00729 0.02195 0.00087
Ga18 -0.00055 -0.00229 -0.00046
Ga19 0.00049 -0.00011 -0.00059
Ga20 -0.01820 -0.01037 0.00287
Ga21 0.00009 0.00208 -0.00052
Ga22 -0.00030 -0.00124 -0.00054
Ga23 0.00134 -0.00087 -0.00048
Ga24 0.00016 -0.00023 0.00006
Ga25 -0.00080 -0.00041 0.00028
Ga26 0.00060 -0.00018 -0.00058
Ga27 -0.00131 -0.00041 -0.00052
Ga28 -0.01976 0.01192 0.01756
Ga29 0.00009 -0.00004 0.00043
Ga30 0.00057 0.00001 -0.00040
Ga31 -0.00065 0.00034 -0.00118
Ga32 0.00031 0.00097 -0.00013

Zn5 moved by 0.00064 0.01499 -0.00012; energy -181670.408811
Co1 -0.00098 -0.00084 -0.00041
Co2 0.00419 0.00147 -0.00078
Co3 -0.00036 0.00270 -0.00074
Co4 0.00319 0.03519 0.01321
Zn1 -0.00085 -0.00002 -0.00061
Zn2 -0.00142 -0.00181 0.00005
Zn3 0.00034 0.00089 -0.00059
Zn4 -0.00134 0.00190 0.00182
Zn5 0.01367 -0.12510 -0.01757
Zn6 -0.00308 0.01219 -0.01192
Zn7 -0.00036 0.00000 0.00049
Zn8 0.00064 0.00152 0.00052
Zn9 -0.00010 -0.00011 0.00022
Zn10 0.00108 -0.00019 -0.00032
Zn11 -0.00006 0.00011 -0.00078
Zn12 -0.00039 0.00254 0.00054
Ga1 -0.00120 0.00046 -0.00108
Ga2 0.00166 -0.00026 -0.00049
Ga3 0.00137 0.00118 0.00092
Ga4 0.00335 -0.00140 0.00838
Ga5 -0.00044 0.00237 0.00003
Ga6 -0.00074 -0.00008 0.00035
Ga7 0.00123 -0.00068 -0.00111
Ga8 0.00011 -0.00174 -0.00030
Ga9 -0.00196 -0.00014 -0.00078
Ga10 -0.00017 0.00118 0.00109
Ga11 0.00007 0.00010 -0.00038
Ga12 0.00931 0.01045 -0.01029
Ga13 0.00057 -0.00178 0.00105
Ga14 0.00201 -0.00012 0.00669
Ga15 0.00067 0.00132 0.00075
Ga16 -0.00239 0.00254 0.00209
Ga17 -0.02652 0.04775 0.00118
Ga18 0.00088 0.00190 -0.00120
Ga19 0.00071 -0.00038 0.00032
Ga20 0.01289 0.00475 -0.00058
Ga21 -0.00019 0.00113 0.00043
Ga22 -0.00076 -0.00139 -0.00080
Ga23 0.00071 -0.00076 -0.00068
Ga24 -0.00001 -0.00036 0.00002
Ga25 -0.00067 -0.00034 0.00076
Ga26 0.00125 0.00036 -0.00014
Ga27 0.00091 0.00072 0.00019
Ga28 -0.01663 0.00188 0.01106
Ga29 0.00057 -0.00023 0.00069
Ga30 0.00051 0.00105 -0.00064
Ga31 -0.00115 -0.00041 -0.00044
Ga32 -0.00010 0.00049 -0.00020

Zn5 moved by -0.00064 -0.01499 0.00012; energy -181670.408741
Co1 -0.00057 -0.00034 -0.00007
Co2 0.00113 -0.00227 -0.00008
Co3 -0.00072 0.00066 0.00161
Co4 -0.00308 -0.03957 -0.01485
Zn1 -0.00080 0.00073 0.00047
Zn2 -0.00185 -0.00199 -0.00053
Zn3 0.00018 0.00113 -0.00043
Zn4 -0.00175 -0.00055 0.00212
Zn5 -0.01035 0.12664 0.01899
Zn6 0.00270 -0.01395 0.01621
Zn7 -0.00119 -0.00128 -0.00011
Zn8 0.00093 0.00192 0.00029
Zn9 -0.00036 0.00030 0.00043
Zn10 0.00057 -0.00008 -0.00066
Zn11 -0.00070 0.00061 0.00010
Zn12 0.00414 -0.00182 0.00089
Ga1 -0.00066 -0.00184 0.00031
Ga2 0.00145 -0.00040 -0.00015
Ga3 0.00163 0.00207 0.00152
Ga4 -0.00249 -0.00088 -0.01008
Ga5 -0.00053 0.00019 -0.00207
Ga6 -0.00125 -0.00146 -0.00042
Ga7 0.00051 -0.00128 -0.00068
Ga8 0.00042 -0.00160 0.00011
Ga9 -0.00055 -0.00026 -0.00035
Ga10 -0.00074 0.00081 0.00026
Ga11 -0.00015 -0.00023 -0.00036
Ga12 -0.00977 -0.00874 0.00862
Ga13 0.00000 0.00094 -0.00079
Ga14 -0.00182 -0.00026 -0.00614
Ga15 0.00090 0.00128 0.00067
Ga16 0.00029 -0.00061 -0.00133
Ga17 0.02516 -0.04417 0.00002
Ga18 -0.00086 -0.00349 0.00026
Ga19 0.00058 -0.00002 -0.00145
Ga20 -0.01444 -0.00470 0.00193
Ga21 0.00030 0.00160 -0.00022
Ga22 -0.00017 -0.00153 -0.00031
Ga23 0.00164 -0.00107 -0.00056
Ga24 -0.00012 0.00006 0.00013
Ga25 -0.00148 -0.00017 0.00004
Ga26 -0.00070 -0.00072 0.00069
Ga27 -0.00271 -0.00165 -0.00085
Ga28 0.01559 -0.00295 -0.01252
Ga29 0.00028 0.00036 -0.00010
Ga30 0.00063 -0.00002 0.00031
Ga31 -0.00004 0.00036 -0.00105
Ga32 0.00083 0.00023 0.00016

Zn5 moved by 0.00145 0.00513 0.01402; energy -181670.409114
Co1 -0.00130 -0.00007 -0.00113
Co2 0.00493 0.00002 -0.00033
Co3 -0.00061 0.00292 0.00062
Co4 0.00414 0.02312 0.00914
Zn1 -0.00038 0.00002 0.00002
Zn2 -0.00247 -0.00106 0.00010
Zn3 0.00019 0.00119 -0.00104
Zn4 -0.00129 0.00132 0.00191
Zn5 0.00226 -0.05824 -0.06174
Zn6 -0.00062 -0.00630 0.00239
Zn7 -0.00069 -0.00052 0.00045
Zn8 0.00080 0.00242 0.00024
Zn9 -0.00032 -0.00010 0.00034
Zn10 0.00091 -0.00013 -0.00005
Zn11 -0.00028 0.00019 -0.00059
Zn12 0.00069 0.00084 0.00047
Ga1 -0.00014 0.00000 -0.00225
Ga2 0.00136 0.00015 -0.00186
Ga3 0.00153 -0.00072 0.00007
Ga4 0.01726 0.00700 0.02822
Ga5 -0.00163 0.00322 0.00011
Ga6 -0.00070 0.00000 -0.00061
Ga7 0.00096 -0.00102 -0.00094
Ga8 -0.00223 -0.00265 0.00327
Ga9 -0.00170 0.00005 0.00025
Ga10 -0.00021 0.00160 0.00176
Ga11 0.00022 -0.00044 -0.00021
Ga12 -0.00084 -0.00152 -0.00010
Ga13 0.00012 -0.00051 0.00051
Ga14 0.00545 0.00183 0.01174
Ga15 0.00070 0.00135 0.00073
Ga16 -0.00220 0.00185 0.00208
Ga17 -0.00807 0.01518 -0.00200
Ga18 0.00050 0.00082 -0.00089
Ga19 0.00069 -0.00056 -0.00031
Ga20 0.00558 0.00191 -0.00243
Ga21 0.00031 0.00090 0.00054
Ga22 -0.00052 -0.00150 -0.00028
Ga23 0.00091 -0.00077 -0.00061
Ga24 0.00006 -0.00047 -0.00016
Ga25 -0.00089 0.00018 -0.00023
Ga26 0.00062 0.00040 -0.00064
Ga27 0.00032 0.00060 0.00063
Ga28 -0.02379 0.00825 0.01188
Ga29 0.00015 -0.00033 0.00058
Ga30 0.00036 -0.00056 0.00117
Ga31 -0.00051 -0.00009 -0.00052
Ga32 0.00036 0.00022 -0.00030

Zn5 moved by -0.00145 -0.00513 -0.01402; energy -181670.409149
Co1 -0.00026 -0.00110 0.00064
Co2 0.00037 -0.00087 -0.00052
Co3 -0.00047 0.00045 0.00021
Co4 -0.00382 -0.02617 -0.00981
Zn1 -0.00127 0.00068 -0.00014
Zn2 -0.00079 -0.00273 -0.00057
Zn3 0.00033 0.00084 0.00002
Zn4 -0.00182 -0.00001 0.00202
Zn5 -0.00214 0.06097 0.06124
Zn6 0.00015 0.00510 0.00116
Zn7 -0.00086 -0.00076 -0.00007
Zn8 0.00077 0.00103 0.00056
Zn9 -0.00014 0.00028 0.00031
Zn10 0.00074 -0.00014 -0.00094
Zn11 -0.00047 0.00054 -0.00009
Zn12 0.00301 -0.00010 0.00096
Ga1 -0.00169 -0.00138 0.00147
Ga2 0.00175 -0.00080 0.00121
Ga3 0.00147 0.00395 0.00236
Ga4 -0.01514 -0.00876 -0.02802
Ga5 0.00066 -0.00067 -0.00215
Ga6 -0.00129 -0.00152 0.00056
Ga7 0.00078 -0.00094 -0.00083
Ga8 0.00272 -0.00072 -0.00342
Ga9 -0.00081 -0.00045 -0.00137
Ga10 -0.00071 0.00040 -0.00040
Ga11 -0.00032 0.00031 -0.00053
Ga12 -0.00005 0.00278 -0.00106
Ga13 0.00046 -0.00036 -0.00027
Ga14 -0.00550 -0.00239 -0.01168
Ga15 0.00086 0.00124 0.00068
Ga16 0.00009 0.00010 -0.00131
Ga17 0.00822 -0.01426 0.00296
Ga18 -0.00047 -0.00239 -0.00004
Ga19 0.00060 0.00017 -0.00081
Ga20 -0.00669 -0.00175 0.00383
Ga21 -0.00020 0.00182 -0.00032
Ga22 -0.00040 -0.00143 -0.00082
Ga23 0.00143 -0.00106 -0.00062
Ga24 -0.00019 0.00017 0.00032
Ga25 -0.00126 -0.00068 0.00104
Ga26 -0.00005 -0.00077 0.00121
Ga27 -0.00209 -0.00149 -0.00127
Ga28 0.02332 -0.00972 -0.01344
Ga29 0.00070 0.00047 0.00000
Ga30 0.00077 0.00159 -0.00151
Ga31 -0.00068 0.00004 -0.00096
Ga32 0.00037 0.00050 0.00026

Zn6 moved by 0.01500 -0.00002 0.00004; energy -181670.409479
Co1 0.00023 -0.00082 0.00030
Co2 0.00253 -0.00066 -0.00049
Co3 -0.00030 0.00206 0.00006
Co4 0.00217 -0.00001 0.00193
Zn1 -0.00069 0.00039 -0.00005
Zn2 -0.00018 -0.00351 -0.00033
Zn3 0.00028 0.00101 -0.00032
Zn4 -0.00151 0.00051 0.00181
Zn5 -0.00271 -0.00222 0.00110
Zn6 -0.02677 0.00316 0.00503
Zn7 -0.00249 -0.00033 -0.00001
Zn8 0.00349 0.00575 -0.00675
Zn9 -0.00038 -0.00020 0.00114
Zn10 0.00086 0.00007 -0.00087
Zn11 -0.00031 0.00049 -0.00027
Zn12 0.01008 -0.00577 -0.00982
Ga1 -0.00116 0.00022 -0.00046
Ga2 0.00159 0.00128 0.00152
Ga3 0.00192 0.00074 0.00115
Ga4 0.00214 -0.00001 -0.00004
Ga5 -0.00061 0.00136 -0.00117
Ga6 -0.00096 -0.00081 -0.00015
Ga7 0.00096 -0.00071 -0.00027
Ga8 -0.00006 -0.00544 -0.00310
Ga9 -0.00122 -0.00044 -0.00127
Ga10 -0.00026 0.00136 0.00091
Ga11 0.00038 0.00009 -0.00045
Ga12 -0.00040 0.00094 -0.00041
Ga13 0.00036 -0.00048 0.00031
Ga14 0.00049 -0.00081 0.00093
Ga15 0.00067 0.00131 0.00055
Ga16 -0.00115 0.00113 0.00029
Ga17 -0.00006 0.00033 0.00078
Ga18 -0.00139 0.00297 0.00136
Ga19 0.00036 -0.00046 -0.00099
Ga20 0.00752 -0.00228 0.00351
Ga21 0.00847 0.00391 -0.00016
Ga22 -0.00055 -0.00141 -0.00134
Ga23 0.00117 -0.00107 -0.00060
Ga24 -0.00019 0.00034 -0.00016
Ga25 -0.00247 -0.00272 0.00676
Ga26 0.00031 -0.00016 -0.00001
Ga27 -0.00047 0.00069 0.00197
Ga28 -0.00005 -0.00059 -0.00162
Ga29 0.00037 0.00019 0.00052
Ga30 0.00046 0.00049 -0.00001
Ga31 -0.00069 0.00007 -0.00065
Ga32 0.00017 0.00008 -0.00019

Zn6 moved by -0.01500 0.00002 -0.00004; energy -181670.409558
Co1 -0.00178 -0.00034 -0.00078
Co2 0.00276 -0.00020 -0.00036
Co3 -0.00078 0.00131 0.00079
Co4 -0.00161 -0.00173 -0.00233
Zn1 -0.00096 0.00030 -0.00009
Zn2 -0.00305 -0.00026 -0.00013
Zn3 0.00025 0.00102 -0.00069
Zn4 -0.00161 0.00080 0.00212
Zn5 0.00431 0.00336 -0.00086
Zn6 0.02550 -0.00383 -0.00150
Zn7 0.00094 -0.00092 0.00040
Zn8 -0.00199 -0.00242 0.00781
Zn9 -0.00010 0.00039 -0.00048
Zn10 0.00080 -0.00036 -0.00013
Zn11 -0.00045 0.00023 -0.00040
Zn12 -0.00609 0.00621 0.01076
Ga1 -0.00069 -0.00160 -0.00032
Ga2 0.00154 -0.00192 -0.00214
Ga3 0.00107 0.00250 0.00127
Ga4 -0.00126 -0.00212 -0.00155
Ga5 -0.00037 0.00122 -0.00088
Ga6 -0.00104 -0.00072 0.00010
Ga7 0.00080 -0.00124 -0.00151
Ga8 0.00069 0.00209 0.00296
Ga9 -0.00130 0.00003 0.00015
Ga10 -0.00065 0.00064 0.00044
Ga11 -0.00048 -0.00022 -0.00030
Ga12 -0.00044 0.00036 -0.00082
Ga13 0.00022 -0.00038 -0.00006
Ga14 -0.00030 0.00037 -0.00032
Ga15 0.00089 0.00128 0.00087
Ga16 -0.00098 0.00086 0.00050
Ga17 0.00027 0.00064 0.00044
Ga18 0.00152 -0.00446 -0.00226
Ga19 0.00095 0.00006 -0.00016
Ga20 -0.00884 0.00251 -0.00241
Ga21 -0.00785 -0.00129 0.00048
Ga22 -0.00039 -0.00153 0.00022
Ga23 0.00118 -0.00076 -0.00063
Ga24 0.00005 -0.00063 0.00031
Ga25 0.00025 0.00214 -0.00580
Ga26 0.00025 -0.00020 0.00057
Ga27 -0.00128 -0.00155 -0.00261
Ga28 -0.00119 -0.00062 0.00031
Ga29 0.00047 -0.00005 0.00005
Ga30 0.00067 0.00054 -0.00031
Ga31 -0.00050 -0.00012 -0.00084
Ga32 0.00057 0.00063 0.00014

Zn6 moved by 0.00064 0.01499 -0.00012; energy -181670.409417
Co1 -0.00081 0.00008 0.00048
Co2 0.00229 -0.00080 -0.00072
Co3 -0.00044 0.00231 0.00000
Co4 0.00133 -0.00082 0.00120
Zn1 -0.00074 0.00058 0.00000
Zn2 -0.00201 -0.00166 0.00011
Zn3 0.00029 0.00080 -0.00064
Zn4 -0.00141 0.00009 0.00170
Zn5 0.00095 0.01390 -0.01111
Zn6 0.00204 -0.03784 -0.00130
Zn7 -0.00143 0.00110 -0.00019
Zn8 0.00413 0.00197 -0.00426
Zn9 0.00001 0.00036 0.00087
Zn10 0.00262 0.00058 -0.00076
Zn11 -0.00039 0.00048 -0.00040
Zn12 -0.00648 0.00121 0.00710
Ga1 -0.00081 0.00026 -0.00023
Ga2 0.00278 -0.00040 0.00051
Ga3 0.00183 0.00062 0.00106
Ga4 0.00674 0.00511 -0.00085
Ga5 -0.00124 0.00129 -0.00101
Ga6 -0.00092 -0.00033 -0.00005
Ga7 0.00040 -0.00082 -0.00072
Ga8 -0.00426 0.00117 0.01162
Ga9 -0.00131 -0.00012 -0.00144
Ga10 0.00015 0.00029 0.00099
Ga11 -0.00008 0.00004 -0.00046
Ga12 -0.00033 -0.00041 -0.00031
Ga13 0.00007 -0.00033 0.00020
Ga14 -0.00005 -0.00009 -0.00005
Ga15 0.00059 0.00111 0.00048
Ga16 -0.00140 0.00125 0.00059
Ga17 -0.00038 0.00028 0.00054
Ga18 0.00300 0.01098 0.00627
Ga19 0.00071 -0.00184 -0.00069
Ga20 -0.00208 -0.00119 0.00002
Ga21 -0.00207 0.00052 0.00089
Ga22 -0.00053 -0.00129 -0.00057
Ga23 0.00098 -0.00091 -0.00047
Ga24 0.00036 0.00005 -0.00023
Ga25 -0.00398 0.00257 -0.00673
Ga26 0.00063 -0.00041 0.00008
Ga27 0.00016 -0.00061 0.00081
Ga28 -0.00051 -0.00021 -0.00202
Ga29 0.00062 0.00006 0.00004
Ga30 0.00069 0.00052 0.00016
Ga31 -0.00047 0.00016 -0.00029
Ga32 0.00076 0.00035 -0.00022

Zn6 moved by -0.00064 -0.01499 0.00012; energy -181670.409458
Co1 -0.00075 -0.00127 -0.00096
Co2 0.00301 -0.00005 -0.00014
Co3 -0.00063 0.00107 0.00085
Co4 -0.00084 -0.00084 -0.00152
Zn1 -0.00090 0.00011 -0.00014
Zn2 -0.00123 -0.00215 -0.00057
Zn3 0.00023 0.00123 -0.00038
Zn4 -0.00171 0.00122 0.00222
Zn5 0.00056 -0.01203 0.01065
Zn6 -0.00257 0.03594 0.00507
Zn7 -0.00010 -0.00239 0.00059
Zn8 -0.00260 0.00154 0.00512
Zn9 -0.00046 -0.00017 -0.00022
Zn10 -0.00100 -0.00086 -0.00022
Zn11 -0.00036 0.00024 -0.00028
Zn12 0.01027 -0.00041 -0.00575
Ga1 -0.00102 -0.00161 -0.00056
Ga2 0.00034 -0.00026 -0.00116
Ga3 0.00117 0.00257 0.00136
Ga4 -0.00560 -0.00681 -0.00065
Ga5 0.00026 0.00130 -0.00105
Ga6 -0.00109 -0.00119 -0.00001
Ga7 0.00135 -0.00113 -0.00105
Ga8 0.00465 -0.00446 -0.01139
Ga9 -0.00122 -0.00028 0.00030
Ga10 -0.00106 0.00171 0.00037
Ga11 -0.00001 -0.00016 -0.00027
Ga12 -0.00052 0.00170 -0.00091
Ga13 0.00053 -0.00053 0.00007
Ga14 0.00025 -0.00035 0.00066
Ga15 0.00098 0.00147 0.00094
Ga16 -0.00073 0.00074 0.00020
Ga17 0.00058 0.00069 0.00065
Ga18 -0.00311 -0.01305 -0.00763
Ga19 0.00058 0.00142 -0.00044
Ga20 0.00098 0.00128 0.00131
Ga21 0.00214 0.00223 -0.00067
Ga22 -0.00040 -0.00166 -0.00054
Ga23 0.00137 -0.00093 -0.00076
Ga24 -0.00050 -0.00035 0.00039
Ga25 0.00191 -0.00306 0.00771
Ga26 -0.00007 0.00005 0.00048
Ga27 -0.00190 -0.00025 -0.00143
Ga28 -0.00072 -0.00101 0.00072
Ga29 0.00023 0.00009 0.00054
Ga30 0.00045 0.00050 -0.00048
Ga31 -0.00071 -0.00022 -0.00119
Ga32 -0.00002 0.00036 0.00017

Zn6 moved by 0.00145 0.00513 0.01402; energy -181670.409094
Co1 -0.00025 -0.00061 0.00080
Co2 0.00212 -0.00076 -0.00034
Co3 -0.00045 0.00231 0.00017
Co4 0.00516 0.00103 0.02879
Zn1 -0.00074 0.00035 0.00005
Zn2 -0.00242 -0.00115 -0.00011
Zn3 0.00026 0.00084 -0.00047
Zn4 -0.00146 0.00042 0.00205
Zn5 0.00027 -0.00827 0.00193
Zn6 0.00203 -0.01656 -0.08571
Zn7 -0.00108 -0.00145 -0.00020
Zn8 -0.00598 -0.00221 0.00725
Zn9 -0.00001 0.00031 -0.00036
Zn10 0.00106 -0.00040 -0.00057
Zn11 -0.00031 0.00015 0.00000
Zn12 -0.01321 0.00700 0.00893
Ga1 -0.00157 -0.00063 -0.00062
Ga2 0.00395 0.00088 0.00209
Ga3 0.00154 0.00069 0.00100
Ga4 0.00490 0.00417 -0.00102
Ga5 -0.00088 0.00087 -0.00093
Ga6 -0.00080 0.00015 0.00001
Ga7 0.00094 -0.00095 -0.00163
Ga8 -0.00731 0.01119 0.01781
Ga9 -0.00106 -0.00051 -0.00221
Ga10 0.00016 0.00036 0.00068
Ga11 -0.00034 -0.00014 -0.00027
Ga12 0.00001 0.00056 -0.00043
Ga13 0.00016 -0.00061 0.00033
Ga14 0.00068 -0.00165 0.00185
Ga15 0.00040 0.00115 0.00038
Ga16 -0.00221 0.00247 0.00205
Ga17 -0.00039 0.00080 0.00107
Ga18 0.00369 0.01281 0.00422
Ga19 0.00052 -0.00064 -0.00037
Ga20 0.00474 -0.00178 0.00157
Ga21 0.00224 0.00182 0.00029
Ga22 -0.00094 -0.00142 -0.00126
Ga23 0.00115 -0.00075 -0.00063
Ga24 -0.00008 0.00024 0.00017
Ga25 0.00446 -0.00918 0.01031
Ga26 0.00037 0.00003 0.00079
Ga27 0.00186 0.00059 0.00186
Ga28 -0.00245 -0.00180 0.00129
Ga29 0.00043 -0.00008 0.00032
Ga30 0.00032 0.00025 -0.00029
Ga31 -0.00060 0.00000 -0.00082
Ga32 0.00112 0.00017 0.00021

Zn6 moved by -0.00145 -0.00513 -0.01402; energy -181670.409014
Co1 -0.00132 -0.00057 -0.00128
Co2 0.00316 -0.00010 -0.00051
Co3 -0.00062 0.00107 0.00069
Co4 -0.00514 -0.00283 -0.03186
Zn1 -0.00091 0.00034 -0.00018
Zn2 -0.00082 -0.00264 -0.00034
Zn3 0.00026 0.00119 -0.00055
Zn4 -0.00166 0.00089 0.00187
Zn5 0.00130 0.00958 -0.00169
Zn6 -0.00192 0.01577 0.09102
Zn7 -0.00047 0.00019 0.00059
Zn8 0.00736 0.00551 -0.00628
Zn9 -0.00045 -0.00013 0.00102
Zn10 0.00060 0.00012 -0.00042
Zn11 -0.00045 0.00058 -0.00066
Zn12 0.01747 -0.00650 -0.00780
Ga1 -0.00028 -0.00075 -0.00015
Ga2 -0.00079 -0.00154 -0.00271
Ga3 0.00146 0.00253 0.00142
Ga4 -0.00391 -0.00617 -0.00062
Ga5 -0.00011 0.00171 -0.00111
Ga6 -0.00119 -0.00168 -0.00006
Ga7 0.00080 -0.00098 -0.00014
Ga8 0.00739 -0.01380 -0.01696
Ga9 -0.00150 0.00011 0.00106
Ga10 -0.00106 0.00162 0.00068
Ga11 0.00025 0.00001 -0.00046
Ga12 -0.00085 0.00073 -0.00081
Ga13 0.00044 -0.00023 -0.00007
Ga14 -0.00050 0.00124 -0.00130
Ga15 0.00117 0.00144 0.00103
Ga16 0.00009 -0.00050 -0.00134
Ga17 0.00060 0.00018 0.00015
Ga18 -0.00380 -0.01493 -0.00535
Ga19 0.00078 0.00022 -0.00077
Ga20 -0.00599 0.00195 -0.00024
Ga21 -0.00213 0.00091 -0.00011
Ga22 0.00001 -0.00153 0.00014
Ga23 0.00120 -0.00108 -0.00060
Ga24 -0.00006 -0.00052 -0.00002
Ga25 -0.00644 0.00835 -0.00919
Ga26 0.00018 -0.00039 -0.00023
Ga27 -0.00366 -0.00148 -0.00253
Ga28 0.00125 0.00062 -0.00262
Ga29 0.00042 0.00023 0.00025
Ga30 0.00082 0.00077 -0.00003
Ga31 -0.00058 -0.00005 -0.00067
Ga32 -0.00038 0.00055 -0.00024

Zn7 moved by 0.01500 -0.00002 0.00004; energy -181670.409220
Co1 -0.00102 -0.00086 -0.00058
Co2 0.00335 -0.00039 -0.00094
Co3 -0.00130 0.00169 0.00076
Co4 0.00046 -0.00101 0.00024
Zn1 0.00043 -0.00019 -0.00099
Zn2 -0.00161 -0.00232 -0.00044
Zn3 0.00019 0.00067 -0.00002
Zn4 -0.00304 -0.00054 0.00068
Zn5 0.00094 0.00104 0.00002
Zn6 -0.00194 -0.00116 0.00187
Zn7 -0.06972 -0.01760 -0.02702
Zn8 0.00176 0.00036 0.00046
Zn9 -0.00022 -0.00014 -0.00069
Zn10 0.03276 -0.00612 0.00247
Zn11 -0.00133 0.00037 -0.00097
Zn12 0.00242 0.00044 0.00025
Ga1 -0.00120 -0.00109 -0.00044
Ga2 0.00209 0.00021 -0.00020
Ga3 0.00107 0.00032 0.00200
Ga4 0.00062 -0.00127 -0.00124
Ga5 0.00136 0.01903 0.00038
Ga6 -0.00096 -0.00108 0.00012
Ga7 0.00098 -0.00075 -0.00063
Ga8 0.00022 -0.00155 -0.00046
Ga9 -0.00162 0.00012 -0.00029
Ga10 -0.00127 0.00028 0.00135
Ga11 -0.00016 -0.00008 -0.00078
Ga12 -0.00019 0.00032 -0.00073
Ga13 0.00097 -0.00063 0.00020
Ga14 0.00019 -0.00029 0.00033
Ga15 0.00108 0.00146 0.00068
Ga16 -0.00108 0.00078 0.00072
Ga17 0.00084 0.00090 0.00106
Ga18 -0.00019 -0.00406 0.00928
Ga19 0.00710 0.00260 -0.01369
Ga20 -0.00070 0.00053 0.00053
Ga21 0.00182 0.00336 -0.00108
Ga22 -0.00031 -0.00204 -0.00075
Ga23 0.00102 -0.00074 0.00000
Ga24 0.02770 -0.00799 0.02169
Ga25 -0.00247 0.01623 0.01001
Ga26 0.00022 0.00008 0.00043
Ga27 -0.00152 -0.00009 -0.00164
Ga28 -0.00035 -0.00031 -0.00107
Ga29 0.00005 0.00001 0.00050
Ga30 0.00066 0.00074 0.00011
Ga31 -0.00068 0.00000 -0.00079
Ga32 0.00258 0.00074 -0.00071

Zn7 moved by -0.01500 0.00002 -0.00004; energy -181670.409164
Co1 -0.00054 -0.00029 0.00012
Co2 0.00195 -0.00046 0.00011
Co3 0.00024 0.00168 0.00010
Co4 -0.00001 -0.00074 -0.00064
Zn1 -0.00210 0.00083 0.00084
Zn2 -0.00165 -0.00148 -0.00002
Zn3 0.00033 0.00135 -0.00101
Zn4 -0.00015 0.00189 0.00333
Zn5 0.00064 0.00022 0.00016
Zn6 0.00149 0.00004 0.00174
Zn7 0.06915 0.01639 0.02587
Zn8 -0.00021 0.00312 0.00036
Zn9 -0.00024 0.00031 0.00134
Zn10 -0.03303 0.00629 -0.00368
Zn11 0.00059 0.00035 0.00027
Zn12 0.00130 0.00029 0.00118
Ga1 -0.00065 -0.00031 -0.00034
Ga2 0.00102 -0.00090 -0.00044
Ga3 0.00192 0.00291 0.00043
Ga4 0.00030 -0.00090 -0.00038
Ga5 -0.00221 -0.01662 -0.00241
Ga6 -0.00103 -0.00044 -0.00018
Ga7 0.00076 -0.00121 -0.00115
Ga8 0.00029 -0.00180 0.00029
Ga9 -0.00089 -0.00053 -0.00083
Ga10 0.00035 0.00172 0.00000
Ga11 0.00008 -0.00004 0.00004
Ga12 -0.00065 0.00097 -0.00052
Ga13 -0.00039 -0.00024 0.00003
Ga14 0.00001 -0.00013 0.00027
Ga15 0.00050 0.00112 0.00073
Ga16 -0.00104 0.00120 0.00006
Ga17 -0.00062 0.00005 0.00015
Ga18 0.00036 0.00251 -0.01026
Ga19 -0.00600 -0.00319 0.01298
Ga20 -0.00045 -0.00041 0.00078
Ga21 -0.00174 -0.00060 0.00131
Ga22 -0.00061 -0.00087 -0.00035
Ga23 0.00130 -0.00107 -0.00123
Ga24 -0.02659 0.00739 -0.02032
Ga25 0.00015 -0.01663 -0.00912
Ga26 0.00033 -0.00043 0.00012
Ga27 -0.00025 -0.00078 0.00099
Ga28 -0.00086 -0.00089 -0.00026
Ga29 0.00080 0.00014 0.00007
Ga30 0.00048 0.00028 -0.00044
Ga31 -0.00050 -0.00006 -0.00071
Ga32 -0.00190 -0.00003 0.00061

Zn7 moved by 0.00064 0.01499 -0.00012; energy -181670.409135
Co1 -0.00070 -0.00113 -0.00070
Co2 0.00264 0.00000 -0.00004
Co3 -0.00099 0.00200 0.00098
Co4 0.00004 0.00006 -0.00095
Zn1 -0.00206 0.00048 0.00072
Zn2 -0.00209 -0.00162 -0.00032
Zn3 0.00032 0.00158 -0.00105
Zn4 -0.00327 0.00296 0.01045
Zn5 0.00086 0.00127 -0.00002
Zn6 -0.00001 0.00116 0.00026
Zn7 -0.02036 -0.07467 -0.01017
Zn8 -0.00150 0.00239 0.00143
Zn9 -0.00029 0.00007 0.00153
Zn10 -0.00308 -0.00363 -0.00043
Zn11 -0.00027 0.00084 -0.00034
Zn12 0.00223 0.00087 -0.00012
Ga1 -0.00115 -0.00108 -0.00065
Ga2 0.00073 -0.00076 -0.00134
Ga3 0.00020 0.00444 -0.00008
Ga4 0.00105 -0.00170 -0.00069
Ga5 0.01516 0.04024 0.00177
Ga6 -0.00087 -0.00129 0.00063
Ga7 0.00113 -0.00144 -0.00081
Ga8 0.00049 -0.00144 -0.00017
Ga9 -0.00132 0.00008 -0.00071
Ga10 -0.00083 0.00057 0.00161
Ga11 0.00013 -0.00040 -0.00035
Ga12 -0.00069 0.00031 -0.00139
Ga13 0.00092 -0.00018 0.00047
Ga14 0.00012 -0.00021 0.00006
Ga15 0.00098 0.00163 0.00044
Ga16 -0.00123 0.00124 0.00085
Ga17 0.00173 0.00131 0.00106
Ga18 -0.00323 0.00143 -0.01356
Ga19 0.00634 -0.00193 -0.00773
Ga20 -0.00038 0.00001 0.00047
Ga21 0.00137 0.00402 -0.00066
Ga22 -0.00132 -0.00181 -0.00121
Ga23 0.00042 -0.00092 -0.00126
Ga24 -0.00504 -0.00477 -0.00286
Ga25 0.01407 0.03009 0.02534
Ga26 0.00041 -0.00025 0.00029
Ga27 -0.00072 -0.00006 0.00024
Ga28 -0.00078 -0.00023 -0.00091
Ga29 0.00038 -0.00004 0.00055
Ga30 0.00091 0.00038 -0.00034
Ga31 -0.00100 -0.00028 -0.00088
Ga32 0.00053 0.00041 0.00060

Zn7 moved by -0.00064 -0.01499 0.00012; energy -181670.409164
Co1 -0.00085 -0.00002 0.00024
Co2 0.00266 -0.00085 -0.00080
Co3 -0.00008 0.00138 -0.00013
Co4 0.00040 -0.00176 0.00048
Zn1 0.00042 0.00022 -0.00086
Zn2 -0.00116 -0.00220 -0.00013
Zn3 0.00018 0.00045 0.00003
Zn4 0.00020 -0.00170 -0.00682
Zn5 0.00073 -0.00003 0.00020
Zn6 -0.00046 -0.00223 0.00332
Zn7 0.01929 0.07446 0.00989
Zn8 0.00300 0.00112 -0.00059
Zn9 -0.00018 0.00011 -0.00089
Zn10 0.00486 0.00324 -0.00053
Zn11 -0.00048 -0.00011 -0.00033
Zn12 0.00149 -0.00015 0.00152
Ga1 -0.00072 -0.00032 -0.00013
Ga2 0.00237 0.00006 0.00069
Ga3 0.00278 -0.00123 0.00250
Ga4 -0.00013 -0.00049 -0.00089
Ga5 -0.01725 -0.04002 -0.00390
Ga6 -0.00113 -0.00025 -0.00069
Ga7 0.00062 -0.00053 -0.00100
Ga8 0.00001 -0.00189 0.00001
Ga9 -0.00120 -0.00047 -0.00041
Ga10 -0.00007 0.00139 -0.00027
Ga11 -0.00022 0.00027 -0.00040
Ga12 -0.00015 0.00098 0.00014
Ga13 -0.00035 -0.00069 -0.00022
Ga14 0.00007 -0.00022 0.00055
Ga15 0.00060 0.00096 0.00096
Ga16 -0.00089 0.00076 -0.00006
Ga17 -0.00154 -0.00036 0.00014
Ga18 0.00319 -0.00309 0.01246
Ga19 -0.00506 0.00161 0.00660
Ga20 -0.00076 0.00012 0.00083
Ga21 -0.00122 -0.00129 0.00087
Ga22 0.00040 -0.00110 0.00011
Ga23 0.00192 -0.00090 0.00004
Ga24 0.00480 0.00463 0.00293
Ga25 -0.01550 -0.02934 -0.02323
Ga26 0.00015 -0.00010 0.00027
Ga27 -0.00103 -0.00081 -0.00088
Ga28 -0.00044 -0.00097 -0.00042
Ga29 0.00047 0.00018 0.00002
Ga30 0.00022 0.00065 0.00002
Ga31 -0.00018 0.00022 -0.00061
Ga32 0.00020 0.00033 -0.00063

Zn7 moved by 0.00145 0.00513 0.01402; energy -181670.409084
Co1 -0.00066 -0.00119 -0.00085
Co2 0.00262 -0.00016 0.00055
Co3 -0.00173 0.00156 0.00135
Co4 -0.00008 -0.00032 0.00031
Zn1 -0.00104 0.00050 0.00034
Zn2 -0.00203 -0.00191 -0.00041
Zn3 0.00068 0.00121 -0.00068
Zn4 -0.00542 0.01179 0.01684
Zn5 0.00071 0.00117 0.00022
Zn6 -0.00048 -0.00039 0.00104
Zn7 -0.03828 -0.03698 -0.07488
Zn8 -0.00031 0.00303 0.00006
Zn9 -0.00071 0.00021 0.00279
Zn10 0.00559 -0.00191 -0.00357
Zn11 -0.00024 -0.00013 -0.00167
Zn12 0.00134 -0.00053 0.00087
Ga1 -0.00092 -0.00122 -0.00043
Ga2 0.00130 -0.00005 -0.00062
Ga3 0.00151 0.00137 0.00046
Ga4 0.00070 -0.00202 -0.00088
Ga5 0.00580 0.01665 -0.00460
Ga6 -0.00081 -0.00022 0.00004
Ga7 0.00119 -0.00122 -0.00132
Ga8 0.00039 -0.00157 -0.00021
Ga9 -0.00149 -0.00022 -0.00091
Ga10 -0.00073 0.00128 0.00074
Ga11 0.00038 0.00012 -0.00024
Ga12 -0.00068 0.00004 -0.00095
Ga13 -0.00010 -0.00013 0.00108
Ga14 0.00003 -0.00012 0.00027
Ga15 0.00068 0.00157 0.00114
Ga16 -0.00126 0.00111 0.00040
Ga17 0.00170 0.00122 0.00069
Ga18 0.00999 -0.01400 0.02236
Ga19 -0.00849 -0.00505 0.01133
Ga20 -0.00079 0.00016 0.00056
Ga21 0.00051 0.00257 -0.00050
Ga22 -0.00152 -0.00165 -0.00127
Ga23 0.00151 -0.00110 0.00062
Ga24 0.02026 -0.00798 0.01100
Ga25 0.01334 0.03519 0.02062
Ga26 0.00006 -0.00014 0.00088
Ga27 -0.00168 -0.00036 -0.00067
Ga28 -0.00048 -0.00081 -0.00109
Ga29 0.00035 -0.00012 -0.00013
Ga30 0.00076 0.00021 -0.00047
Ga31 -0.00102 -0.00045 -0.00075
Ga32 -0.00042 0.00100 0.00052

Zn7 moved by -0.00145 -0.00513 -0.01402; energy -181670.409049
Co1 -0.00088 0.00005 0.00040
Co2 0.00270 -0.00069 -0.00138
Co3 0.00066 0.00180 -0.00045
Co4 0.00055 -0.00141 -0.00074
Zn1 -0.00061 0.00020 -0.00045
Zn2 -0.00123 -0.00189 -0.00005
Zn3 -0.00017 0.00081 -0.00035
Zn4 0.00256 -0.01123 -0.01400
Zn5 0.00088 0.00008 -0.00003
Zn6 0.00002 -0.00074 0.00256
Zn7 0.03580 0.03464 0.07580
Zn8 0.00185 0.00047 0.00073
Zn9 0.00024 -0.00004 -0.00213
Zn10 -0.00375 0.00163 0.00264
Zn11 -0.00049 0.00085 0.00100
Zn12 0.00238 0.00127 0.00056
Ga1 -0.00094 -0.00017 -0.00035
Ga2 0.00179 -0.00066 -0.00001
Ga3 0.00149 0.00187 0.00196
Ga4 0.00022 -0.00016 -0.00073
Ga5 -0.00683 -0.01423 0.00278
Ga6 -0.00119 -0.00131 -0.00009
Ga7 0.00055 -0.00073 -0.00048
Ga8 0.00014 -0.00178 0.00005
Ga9 -0.00102 -0.00019 -0.00021
Ga10 -0.00016 0.00073 0.00060
Ga11 -0.00045 -0.00025 -0.00051
Ga12 -0.00016 0.00127 -0.00030
Ga13 0.00063 -0.00078 -0.00090
Ga14 0.00015 -0.00031 0.00034
Ga15 0.00090 0.00100 0.00027
Ga16 -0.00086 0.00087 0.00039
Ga17 -0.00152 -0.00027 0.00049
Ga18 -0.01040 0.01318 -0.02425
Ga19 0.00943 0.00442 -0.01221
Ga20 -0.00036 -0.00004 0.00075
Ga21 -0.00040 0.00014 0.00072
Ga22 0.00062 -0.00123 0.00017
Ga23 0.00084 -0.00073 -0.00186
Ga24 -0.01979 0.00751 -0.01069
Ga25 -0.01475 -0.03404 -0.01903
Ga26 0.00051 -0.00021 -0.00032
Ga27 -0.00006 -0.00053 0.00003
Ga28 -0.00074 -0.00039 -0.00024
Ga29 0.00049 0.00026 0.00068
Ga30 0.00037 0.00082 0.00015
Ga31 -0.00017 0.00038 -0.00075
Ga32 0.00115 -0.00028 -0.00056

Zn8 moved by 0.01500 -0.00002 0.00004; energy -181670.409083
Co1 -0.00004 -0.00096 -0.00095
Co2 0.00255 -0.00034 -0.00055
Co3 -0.00012 0.00154 0.00065
Co4 0.00030 -0.00100 0.00007
Zn1 -0.00063 0.00054 0.00015
Zn2 -0.00205 -0.00240 0.00013
Zn3 0.00005 0.00079 -0.00048
Zn4 -0.00147 0.00060 0.00209
Zn5 0.00071 0.00049 0.00016
Zn6 0.00257 0.00268 -0.00690
Zn7 0.00022 -0.00295 -0.00023
Zn8 -0.08330 -0.00754 -0.02802
Zn9 -0.00042 -0.00247 0.00763
Zn10 0.00138 0.01285 0.00813
Zn11 0.00016 0.00020 -0.00033
Zn12 0.00116 0.00023 -0.00054
Ga1 -0.00096 -0.00072 -0.00055
Ga2 0.00330 -0.00046 -0.00119
Ga3 0.00131 0.00106 0.00064
Ga4 -0.00031 -0.00152 -0.00011
Ga5 -0.00056 0.00144 -0.00113
Ga6 -0.00080 -0.00037 -0.00015
Ga7 0.00015 -0.00270 -0.00354
Ga8 0.00146 0.01243 0.00087
Ga9 -0.00037 0.00017 -0.00030
Ga10 0.00001 0.00090 0.00028
Ga11 0.00047 -0.00001 0.00007
Ga12 -0.00023 0.00056 -0.00075
Ga13 0.00032 -0.00061 -0.00013
Ga14 0.00011 -0.00023 0.00040
Ga15 0.00099 0.00106 0.00064
Ga16 -0.00120 0.00119 0.00026
Ga17 -0.00017 0.00057 0.00084
Ga18 0.00010 -0.00061 -0.00121
Ga19 -0.00158 -0.00048 -0.00035
Ga20 -0.00051 0.00047 0.00094
Ga21 0.02930 -0.00668 0.02307
Ga22 0.00230 -0.00161 -0.00073
Ga23 0.00122 -0.00051 -0.00079
Ga24 0.00079 0.00249 -0.00070
Ga25 0.04462 -0.00819 0.00380
Ga26 0.00035 0.00017 0.00000
Ga27 -0.00093 -0.00007 -0.00004
Ga28 -0.00042 -0.00032 -0.00070
Ga29 0.00010 -0.00016 0.00066
Ga30 0.00029 0.00057 -0.00071
Ga31 -0.00055 -0.00026 -0.00060
Ga32 0.00033 0.00012 0.00018

Zn8 moved by -0.01500 0.00002 -0.00004; energy -181670.409094
Co1 -0.00156 -0.00022 0.00046
Co2 0.00273 -0.00053 -0.00031
Co3 -0.00095 0.00184 0.00018
Co4 0.00015 -0.00073 -0.00053
Zn1 -0.00103 0.00015 -0.00029
Zn2 -0.00120 -0.00139 -0.00061
Zn3 0.00047 0.00124 -0.00054
Zn4 -0.00164 0.00071 0.00184
Zn5 0.00087 0.00077 0.00002
Zn6 -0.00292 -0.00365 0.01021
Zn7 -0.00176 0.00163 0.00061
Zn8 0.08337 0.01098 0.03038
Zn9 -0.00015 0.00264 -0.00693
Zn10 0.00042 -0.01326 -0.00921
Zn11 -0.00092 0.00052 -0.00035
Zn12 0.00255 0.00050 0.00195
Ga1 -0.00088 -0.00067 -0.00021
Ga2 -0.00016 -0.00014 0.00057
Ga3 0.00169 0.00218 0.00178
Ga4 0.00124 -0.00066 -0.00150
Ga5 -0.00042 0.00113 -0.00091
Ga6 -0.00120 -0.00117 0.00009
Ga7 0.00168 0.00069 0.00167
Ga8 -0.00105 -0.01563 -0.00105
Ga9 -0.00216 -0.00056 -0.00080
Ga10 -0.00093 0.00109 0.00108
Ga11 -0.00057 -0.00012 -0.00080
Ga12 -0.00062 0.00074 -0.00049
Ga13 0.00026 -0.00026 0.00038
Ga14 0.00008 -0.00020 0.00020
Ga15 0.00058 0.00153 0.00077
Ga16 -0.00091 0.00080 0.00054
Ga17 0.00038 0.00039 0.00037
Ga18 -0.00007 -0.00093 0.00028
Ga19 0.00288 0.00007 -0.00081
Ga20 -0.00062 -0.00036 0.00038
Ga21 -0.03052 0.00976 -0.02424
Ga22 -0.00317 -0.00131 -0.00035
Ga23 0.00114 -0.00131 -0.00044
Ga24 -0.00090 -0.00280 0.00084
Ga25 -0.04416 0.00718 -0.00279
Ga26 0.00020 -0.00053 0.00056
Ga27 -0.00084 -0.00080 -0.00060
Ga28 -0.00079 -0.00088 -0.00062
Ga29 0.00076 0.00031 -0.00007
Ga30 0.00085 0.00045 0.00040
Ga31 -0.00063 0.00020 -0.00088
Ga32 0.00039 0.00061 -0.00022

Zn8 moved by 0.00064 0.01499 -0.00012; energy -181670.409243
Co1 -0.00096 0.00005 0.00015
Co2 0.00314 -0.00013 -0.00028
Co3 -0.00086 0.00331 -0.00013
Co4 -0.00024 -0.00053 0.00007
Zn1 -0.00145 -0.00075 -0.00035
Zn2 -0.00272 0.00038 -0.00084
Zn3 -0.00001 0.00079 -0.00068
Zn4 -0.00143 0.00049 0.00176
Zn5 0.00097 0.00042 0.00090
Zn6 0.00408 -0.00041 -0.00322
Zn7 -0.00208 -0.00007 0.00141
Zn8 -0.01206 -0.06342 -0.01362
Zn9 -0.00215 0.00157 -0.00766
Zn10 0.01299 0.02289 0.01940
Zn11 -0.00029 0.00079 -0.00089
Zn12 0.00204 0.00097 0.00117
Ga1 -0.00099 -0.00080 -0.00030
Ga2 0.00029 -0.00007 0.00083
Ga3 0.00082 0.00211 0.00115
Ga4 0.00031 -0.00141 -0.00080
Ga5 -0.00022 0.00113 -0.00127
Ga6 -0.00086 0.00013 -0.00021
Ga7 -0.00210 0.00177 0.01124
Ga8 0.01530 0.03404 0.00126
Ga9 -0.00075 0.00067 -0.00114
Ga10 0.00027 0.00048 0.00072
Ga11 0.00007 -0.00002 -0.00073
Ga12 -0.00028 0.00074 -0.00067
Ga13 0.00055 -0.00040 0.00005
Ga14 0.00020 -0.00030 0.00003
Ga15 0.00069 0.00102 -0.00033
Ga16 -0.00143 0.00092 0.00031
Ga17 0.00000 0.00087 0.00061
Ga18 -0.00016 -0.00079 0.00077
Ga19 0.00134 0.00074 -0.00169
Ga20 -0.00144 0.00017 -0.00050
Ga21 -0.00609 -0.00248 -0.00260
Ga22 -0.00034 -0.00148 -0.00017
Ga23 0.00144 -0.00088 -0.00063
Ga24 0.00134 0.00189 -0.00041
Ga25 -0.00596 -0.00471 -0.00020
Ga26 0.00003 0.00028 0.00012
Ga27 -0.00055 -0.00067 -0.00038
Ga28 -0.00049 -0.00061 -0.00094
Ga29 0.00032 0.00000 0.00024
Ga30 0.00087 0.00055 -0.00017
Ga31 -0.00082 -0.00005 -0.00034
Ga32 -0.00033 0.00083 -0.00102

Zn8 moved by -0.00064 -0.01499 0.00012; energy -181670.409208
Co1 -0.00062 -0.00121 -0.00061
Co2 0.00215 -0.00074 -0.00058
Co3 -0.00020 0.00004 0.00101
Co4 0.00068 -0.00120 -0.00050
Zn1 -0.00020 0.00144 0.00021
Zn2 -0.00055 -0.00416 0.00037
Zn3 0.00054 0.00124 -0.00034
Zn4 -0.00168 0.00083 0.00218
Zn5 0.00062 0.00084 -0.00071
Zn6 -0.00446 -0.00075 0.00676
Zn7 0.00059 -0.00127 -0.00107
Zn8 0.01322 0.06597 0.01493
Zn9 0.00174 -0.00130 0.00842
Zn10 -0.01195 -0.02416 -0.02148
Zn11 -0.00047 -0.00005 0.00022
Zn12 0.00166 -0.00024 0.00025
Ga1 -0.00085 -0.00059 -0.00046
Ga2 0.00282 -0.00060 -0.00148
Ga3 0.00217 0.00113 0.00127
Ga4 0.00061 -0.00075 -0.00081
Ga5 -0.00074 0.00144 -0.00077
Ga6 -0.00115 -0.00164 0.00016
Ga7 0.00377 -0.00370 -0.01271
Ga8 -0.01386 -0.03540 -0.00132
Ga9 -0.00174 -0.00106 0.00003
Ga10 -0.00118 0.00154 0.00060
Ga11 -0.00015 -0.00010 -0.00001
Ga12 -0.00057 0.00055 -0.00056
Ga13 0.00002 -0.00046 0.00019
Ga14 0.00000 -0.00012 0.00057
Ga15 0.00088 0.00156 0.00174
Ga16 -0.00069 0.00107 0.00047
Ga17 0.00021 0.00009 0.00060
Ga18 0.00020 -0.00075 -0.00169
Ga19 -0.00001 -0.00133 0.00060
Ga20 0.00030 -0.00006 0.00181
Ga21 0.00633 0.00508 0.00293
Ga22 -0.00059 -0.00146 -0.00094
Ga23 0.00090 -0.00094 -0.00060
Ga24 -0.00148 -0.00220 0.00055
Ga25 0.00365 0.00434 0.00097
Ga26 0.00053 -0.00063 0.00043
Ga27 -0.00120 -0.00021 -0.00025
Ga28 -0.00074 -0.00059 -0.00039
Ga29 0.00054 0.00015 0.00035
Ga30 0.00026 0.00047 -0.00015
Ga31 -0.00036 -0.00001 -0.00115
Ga32 0.00105 -0.00011 0.00096

Zn8 moved by 0.00145 0.00513 0.01402; energy -181670.409073
Co1 -0.00037 -0.00068 0.00037
Co2 0.00296 -0.00041 -0.00025
Co3 -0.00057 0.00130 0.00148
Co4 -0.00049 -0.00077 0.00042
Zn1 -0.00135 -0.00030 -0.00021
Zn2 -0.00126 -0.00202 -0.00098
Zn3 0.00039 0.00080 -0.00053
Zn4 -0.00140 0.00048 0.00148
Zn5 0.00073 0.00066 0.00018
Zn6 -0.00528 -0.00420 0.00828
Zn7 -0.00109 0.00030 -0.00010
Zn8 -0.03682 -0.03363 -0.07325
Zn9 0.00712 -0.00985 0.01667
Zn10 0.01266 0.02754 0.01782
Zn11 -0.00080 -0.00059 0.00034
Zn12 0.00130 -0.00007 -0.00041
Ga1 -0.00083 -0.00078 -0.00071
Ga2 0.00118 -0.00024 0.00076
Ga3 0.00092 0.00185 0.00122
Ga4 0.00022 -0.00140 -0.00054
Ga5 -0.00036 0.00124 -0.00103
Ga6 -0.00127 -0.00012 -0.00007
Ga7 -0.00460 0.01275 0.02075
Ga8 0.00707 0.01380 -0.00331
Ga9 -0.00049 0.00019 -0.00133
Ga10 -0.00019 0.00030 0.00098
Ga11 -0.00074 -0.00013 0.00003
Ga12 -0.00008 0.00099 -0.00038
Ga13 0.00069 0.00027 0.00038
Ga14 -0.00011 -0.00018 0.00016
Ga15 0.00025 0.00100 0.00025
Ga16 -0.00157 0.00060 0.00025
Ga17 -0.00011 0.00055 0.00056
Ga18 -0.00088 -0.00102 0.00174
Ga19 0.00040 0.00035 -0.00058
Ga20 -0.00040 -0.00011 0.00186
Ga21 0.02169 -0.00547 0.01384
Ga22 -0.00092 -0.00110 0.00016
Ga23 0.00102 -0.00071 -0.00069
Ga24 0.00071 0.00153 -0.00014
Ga25 0.00416 -0.00235 -0.00223
Ga26 0.00042 -0.00002 0.00007
Ga27 -0.00058 -0.00075 -0.00042
Ga28 -0.00050 -0.00064 -0.00030
Ga29 0.00029 -0.00013 -0.00026
Ga30 -0.00010 0.00043 -0.00053
Ga31 -0.00076 0.00001 -0.00110
Ga32 -0.00029 0.00074 -0.00070

Zn8 moved by -0.00145 -0.00513 -0.01402; energy -181670.409088
Co1 -0.00123 -0.00050 -0.00085
Co2 0.00231 -0.00047 -0.00061
Co3 -0.00051 0.00208 -0.00065
Co4 0.00093 -0.00095 -0.00089
Zn1 -0.00030 0.00100 0.00007
Zn2 -0.00201 -0.00178 0.00052
Zn3 0.00014 0.00123 -0.00048
Zn4 -0.00171 0.00083 0.00247
Zn5 0.00085 0.00060 0.00000
Zn6 0.00505 0.00323 -0.00483
Zn7 -0.00044 -0.00162 0.00049
Zn8 0.03979 0.03766 0.07338
Zn9 -0.00725 0.00953 -0.01526
Zn10 -0.01169 -0.02933 -0.01962
Zn11 0.00003 0.00132 -0.00103
Zn12 0.00239 0.00081 0.00182
Ga1 -0.00101 -0.00059 -0.00005
Ga2 0.00195 -0.00041 -0.00144
Ga3 0.00207 0.00137 0.00120
Ga4 0.00069 -0.00079 -0.00107
Ga5 -0.00062 0.00134 -0.00102
Ga6 -0.00074 -0.00142 0.00001
Ga7 0.00600 -0.01380 -0.02115
Ga8 -0.00649 -0.01700 0.00296
Ga9 -0.00199 -0.00058 0.00025
Ga10 -0.00072 0.00170 0.00037
Ga11 0.00069 0.00003 -0.00071
Ga12 -0.00076 0.00032 -0.00087
Ga13 -0.00013 -0.00115 -0.00012
Ga14 0.00031 -0.00024 0.00044
Ga15 0.00133 0.00156 0.00115
Ga16 -0.00054 0.00140 0.00055
Ga17 0.00032 0.00042 0.00064
Ga18 0.00094 -0.00050 -0.00267
Ga19 0.00090 -0.00076 -0.00057
Ga20 -0.00074 0.00022 -0.00055
Ga21 -0.02234 0.00843 -0.01387
Ga22 0.00000 -0.00183 -0.00125
Ga23 0.00133 -0.00113 -0.00055
Ga24 -0.00083 -0.00180 0.00028
Ga25 -0.00656 0.00186 0.00293
Ga26 0.00013 -0.00034 0.00049
Ga27 -0.00118 -0.00012 -0.00022
Ga28 -0.00073 -0.00057 -0.00103
Ga29 0.00057 0.00027 0.00085
Ga30 0.00123 0.00060 0.00022
Ga31 -0.00042 -0.00007 -0.00038
Ga32 0.00099 -0.00004 0.00064

Zn9 moved by 0.01500 -0.00002 0.00004; energy -181670.409332
Co1 -0.00013 -0.00139 0.00047
Co2 0.00290 -0.00020 0.00000
Co3 -0.00055 0.00439 -0.00215
Co4 0.00015 -0.00103 0.00011
Zn1 -0.00066 0.00052 -0.00003
Zn2 -0.00180 -0.00147 0.00037
Zn3 0.00014 0.00049 -0.00063
Zn4 -0.00152 0.00047 0.00196
Zn5 0.00110 0.00074 -0.00008
Zn6 -0.00036 -0.00031 0.00196
Zn7 -0.00077 -0.00069 -0.00029
Zn8 0.00069 -0.00016 0.00883
Zn9 -0.04795 0.01126 -0.02079
Zn10 0.00137 -0.00015 -0.00010
Zn11 0.01140 0.00633 -0.00100
Zn12 0.00186 0.00048 0.00052
Ga1 -0.00138 -0.00055 -0.00022
Ga2 0.00157 -0.00023 -0.00115
Ga3 0.00144 0.00170 0.00165
Ga4 0.00067 -0.00107 -0.00113
Ga5 -0.00039 0.00113 -0.00115
Ga6 -0.00032 -0.00017 -0.00007
Ga7 0.00850 -0.02079 -0.00211
Ga8 0.00036 -0.00124 -0.00059
Ga9 -0.00123 0.00031 -0.00010
Ga10 -0.00024 0.00098 0.00075
Ga11 0.00117 0.00789 0.00310
Ga12 -0.00086 0.00075 -0.00160
Ga13 0.00029 -0.00075 0.00004
Ga14 0.00004 0.00017 0.00005
Ga15 0.00109 0.00119 0.00086
Ga16 -0.00062 0.00118 0.00024
Ga17 0.00030 0.00038 0.00076
Ga18 0.00026 -0.00070 -0.00050
Ga19 -0.00046 0.00459 0.00428
Ga20 -0.00012 0.00023 -0.00004
Ga21 -0.00067 0.00079 0.00177
Ga22 0.00890 -0.00112 -0.00035
Ga23 0.00138 -0.00293 -0.00076
Ga24 0.00092 0.00065 0.00032
Ga25 0.00132 0.00051 -0.00548
Ga26 0.00061 -0.00026 0.00016
Ga27 -0.00118 -0.00041 -0.00038
Ga28 -0.00052 -0.00063 -0.00064
Ga29 -0.00004 -0.00046 -0.00005
Ga30 0.01413 -0.01072 0.01748
Ga31 -0.00114 -0.00013 -0.00419
Ga32 0.00033 0.00039 -0.00009

Zn9 moved by -0.01500 0.00002 -0.00004; energy -181670.409384
Co1 -0.00143 0.00025 -0.00094
Co2 0.00239 -0.00065 -0.00082
Co3 -0.00047 -0.00089 0.00294
Co4 0.00030 -0.00070 -0.00052
Zn1 -0.00099 0.00016 -0.00010
Zn2 -0.00145 -0.00233 -0.00082
Zn3 0.00038 0.00153 -0.00040
Zn4 -0.00159 0.00084 0.00198
Zn5 0.00048 0.00051 0.00027
Zn6 -0.00008 -0.00080 0.00164
Zn7 -0.00078 -0.00058 0.00067
Zn8 0.00096 0.00365 -0.00809
Zn9 0.04676 -0.01136 0.02094
Zn10 0.00028 -0.00013 -0.00089
Zn11 -0.01272 -0.00604 0.00041
Zn12 0.00186 0.00025 0.00091
Ga1 -0.00046 -0.00084 -0.00056
Ga2 0.00155 -0.00040 0.00050
Ga3 0.00154 0.00152 0.00077
Ga4 0.00026 -0.00109 -0.00049
Ga5 -0.00058 0.00144 -0.00090
Ga6 -0.00169 -0.00134 0.00001
Ga7 -0.00671 0.01931 0.00032
Ga8 0.00016 -0.00212 0.00043
Ga9 -0.00127 -0.00071 -0.00102
Ga10 -0.00067 0.00101 0.00060
Ga11 -0.00132 -0.00785 -0.00374
Ga12 0.00004 0.00054 0.00034
Ga13 0.00029 -0.00013 0.00021
Ga14 0.00015 -0.00059 0.00053
Ga15 0.00047 0.00140 0.00055
Ga16 -0.00150 0.00080 0.00054
Ga17 -0.00009 0.00059 0.00046
Ga18 -0.00022 -0.00084 -0.00044
Ga19 0.00188 -0.00498 -0.00537
Ga20 -0.00104 -0.00012 0.00135
Ga21 0.00075 0.00194 -0.00155
Ga22 -0.00925 -0.00164 -0.00069
Ga23 0.00097 0.00113 -0.00048
Ga24 -0.00108 -0.00097 -0.00020
Ga25 -0.00335 -0.00094 0.00593
Ga26 -0.00005 -0.00009 0.00040
Ga27 -0.00057 -0.00047 -0.00026
Ga28 -0.00070 -0.00057 -0.00069
Ga29 0.00089 0.00060 0.00064
Ga30 -0.01266 0.01127 -0.01711
Ga31 0.00001 0.00008 0.00269
Ga32 0.00039 0.00033 0.00005

Zn9 moved by 0.00064 0.01499 -0.00012; energy -181670.408911
Co1 0.00166 0.00027 -0.00043
Co2 0.00297 0.00064 0.00051
Co3 0.00078 0.02792 -0.00998
Co4 0.00013 -0.00145 -0.00022
Zn1 -0.00089 0.00035 -0.00016
Zn2 -0.00171 -0.00199 0.00023
Zn3 -0.00037 0.00112 -0.00055
Zn4 -0.00151 0.00075 0.00212
Zn5 0.00089 0.00042 -0.00005
Zn6 -0.00054 -0.00027 0.00197
Zn7 -0.00099 -0.00066 0.00032
Zn8 -0.00182 0.00313 -0.01008
Zn9 0.00986 -0.10797 0.01586
Zn10 0.00157 -0.00012 -0.00012
Zn11 0.00859 0.00318 -0.00114
Zn12 0.00181 0.00060 0.00072
Ga1 -0.00118 -0.00025 -0.00047
Ga2 0.00244 0.00020 -0.00077
Ga3 0.00144 0.00180 0.00115
Ga4 0.00060 -0.00085 -0.00087
Ga5 -0.00029 0.00094 -0.00149
Ga6 0.00013 0.00059 0.00065
Ga7 -0.02213 0.03694 -0.00075
Ga8 0.00062 0.00053 -0.00146
Ga9 -0.00174 0.00081 -0.00036
Ga10 -0.00022 0.00089 -0.00011
Ga11 0.00783 0.01043 0.01053
Ga12 0.00060 0.00091 -0.00014
Ga13 0.00060 -0.00027 -0.00016
Ga14 -0.00091 0.00118 -0.00130
Ga15 0.00157 0.00076 0.00002
Ga16 -0.00056 0.00112 0.00030
Ga17 -0.00007 0.00041 0.00070
Ga18 0.00013 -0.00095 -0.00042
Ga19 0.00671 0.01450 0.01407
Ga20 -0.00044 0.00013 0.00035
Ga21 -0.00014 0.00152 0.00084
Ga22 -0.00031 -0.00069 0.00016
Ga23 -0.00200 0.00202 -0.00047
Ga24 -0.00132 0.00073 0.00005
Ga25 -0.00067 -0.00106 -0.00109
Ga26 0.00138 0.00067 -0.00004
Ga27 -0.00111 0.00008 -0.00035
Ga28 -0.00075 -0.00042 -0.00086
Ga29 -0.00017 -0.00025 0.00046
Ga30 -0.01247 0.00201 -0.01166
Ga31 0.00170 -0.00048 -0.00591
Ga32 0.00034 0.00012 0.00041

Zn9 moved by -0.00064 -0.01499 0.00012; energy -181670.408899
Co1 -0.00318 -0.00138 -0.00004
Co2 0.00233 -0.00151 -0.00137
Co3 -0.00210 -0.02664 0.01190
Co4 0.00033 -0.00029 -0.00020
Zn1 -0.00076 0.00033 0.00002
Zn2 -0.00155 -0.00182 -0.00069
Zn3 0.00088 0.00089 -0.00047
Zn4 -0.00161 0.00056 0.00180
Zn5 0.00069 0.00084 0.00023
Zn6 0.00008 -0.00084 0.00162
Zn7 -0.00056 -0.00061 0.00008
Zn8 0.00334 0.00024 0.01076
Zn9 -0.00871 0.10850 -0.01630
Zn10 0.00008 -0.00016 -0.00087
Zn11 -0.00961 -0.00249 0.00049
Zn12 0.00190 0.00012 0.00070
Ga1 -0.00066 -0.00114 -0.00030
Ga2 0.00068 -0.00084 0.00012
Ga3 0.00155 0.00143 0.00127
Ga4 0.00033 -0.00131 -0.00075
Ga5 -0.00071 0.00164 -0.00055
Ga6 -0.00213 -0.00214 -0.00070
Ga7 0.02249 -0.03694 -0.00104
Ga8 -0.00007 -0.00384 0.00127
Ga9 -0.00076 -0.00117 -0.00077
Ga10 -0.00069 0.00114 0.00146
Ga11 -0.00755 -0.01010 -0.01072
Ga12 -0.00144 0.00038 -0.00111
Ga13 -0.00001 -0.00059 0.00041
Ga14 0.00111 -0.00165 0.00193
Ga15 -0.00001 0.00184 0.00139
Ga16 -0.00156 0.00085 0.00048
Ga17 0.00029 0.00055 0.00051
Ga18 -0.00009 -0.00060 -0.00051
Ga19 -0.00569 -0.01565 -0.01591
Ga20 -0.00071 -0.00001 0.00097
Ga21 0.00026 0.00122 -0.00062
Ga22 -0.00060 -0.00226 -0.00126
Ga23 0.00439 -0.00388 -0.00077
Ga24 0.00119 -0.00103 0.00011
Ga25 -0.00150 0.00055 0.00191
Ga26 -0.00084 -0.00106 0.00062
Ga27 -0.00064 -0.00096 -0.00030
Ga28 -0.00046 -0.00078 -0.00048
Ga29 0.00101 0.00040 0.00012
Ga30 0.01378 -0.00089 0.01151
Ga31 -0.00290 0.00046 0.00445
Ga32 0.00038 0.00061 -0.00045

Zn9 moved by 0.00145 0.00513 0.01402; energy -181670.409301
Co1 -0.00193 -0.00137 0.00048
Co2 0.00324 -0.00038 0.00058
Co3 -0.00241 0.00170 -0.00009
Co4 -0.00001 -0.00155 -0.00085
Zn1 -0.00064 0.00032 0.00005
Zn2 -0.00142 -0.00210 -0.00031
Zn3 0.00005 0.00107 -0.00042
Zn4 -0.00170 0.00103 0.00234
Zn5 0.00081 0.00047 0.00009
Zn6 0.00042 0.00003 0.00092
Zn7 -0.00179 0.00054 0.00231
Zn8 0.00649 -0.00537 0.01526
Zn9 -0.02049 -0.02077 -0.05322
Zn10 0.00175 0.00041 0.00115
Zn11 0.00249 0.00151 -0.00222
Zn12 0.00156 0.00047 0.00075
Ga1 -0.00096 -0.00061 -0.00040
Ga2 0.00158 -0.00029 -0.00068
Ga3 0.00148 0.00162 0.00137
Ga4 0.00052 -0.00113 -0.00126
Ga5 -0.00038 0.00064 -0.00145
Ga6 -0.00068 -0.00137 0.00024
Ga7 -0.00567 0.00737 -0.00582
Ga8 0.00015 -0.00254 0.00083
Ga9 -0.00189 0.00027 -0.00042
Ga10 -0.00052 0.00139 0.00073
Ga11 0.00708 0.01365 0.01150
Ga12 -0.00078 0.00053 -0.00161
Ga13 0.00084 0.00068 0.00106
Ga14 0.00043 0.00013 0.00082
Ga15 0.00133 0.00061 0.00037
Ga16 -0.00043 0.00155 0.00076
Ga17 0.00027 0.00036 0.00061
Ga18 0.00013 -0.00085 -0.00037
Ga19 0.00612 0.01408 0.00977
Ga20 -0.00048 -0.00047 0.00115
Ga21 -0.00024 0.00187 -0.00003
Ga22 0.00127 -0.00065 -0.00274
Ga23 0.00029 -0.00027 -0.00094
Ga24 -0.00072 0.00070 0.00046
Ga25 -0.00605 -0.00110 0.00479
Ga26 0.00025 -0.00017 0.00076
Ga27 -0.00081 -0.00011 -0.00048
Ga28 -0.00081 -0.00085 -0.00066
Ga29 0.00006 -0.00010 0.00024
Ga30 0.01605 -0.00983 0.01032
Ga31 -0.00436 -0.00138 0.00449
Ga32 0.00052 0.00026 -0.00028

Zn9 moved by -0.00145 -0.00513 -0.01402; energy -181670.409236
Co1 0.00036 0.00023 -0.00094
Co2 0.00205 -0.00047 -0.00138
Co3 0.00135 0.00186 0.00089
Co4 0.00047 -0.00019 0.00042
Zn1 -0.00101 0.00035 -0.00019
Zn2 -0.00184 -0.00171 -0.00014
Zn3 0.00047 0.00096 -0.00060
Zn4 -0.00140 0.00027 0.00158
Zn5 0.00077 0.00078 0.00010
Zn6 -0.00087 -0.00115 0.00267
Zn7 0.00026 -0.00183 -0.00194
Zn8 -0.00525 0.00934 -0.01523
Zn9 0.01963 0.02057 0.05460
Zn10 -0.00011 -0.00069 -0.00216
Zn11 -0.00320 -0.00075 0.00157
Zn12 0.00216 0.00026 0.00067
Ga1 -0.00089 -0.00077 -0.00039
Ga2 0.00153 -0.00037 0.00004
Ga3 0.00151 0.00161 0.00105
Ga4 0.00040 -0.00103 -0.00036
Ga5 -0.00062 0.00195 -0.00059
Ga6 -0.00131 -0.00015 -0.00029
Ga7 0.00740 -0.00944 0.00389
Ga8 0.00038 -0.00082 -0.00099
Ga9 -0.00062 -0.00067 -0.00071
Ga10 -0.00038 0.00062 0.00061
Ga11 -0.00672 -0.01297 -0.01176
Ga12 -0.00004 0.00075 0.00037
Ga13 -0.00027 -0.00153 -0.00077
Ga14 -0.00023 -0.00054 -0.00023
Ga15 0.00024 0.00199 0.00104
Ga16 -0.00170 0.00043 0.00003
Ga17 -0.00006 0.00061 0.00061
Ga18 -0.00008 -0.00068 -0.00054
Ga19 -0.00505 -0.01537 -0.01131
Ga20 -0.00067 0.00058 0.00016
Ga21 0.00034 0.00086 0.00022
Ga22 -0.00220 -0.00228 0.00160
Ga23 0.00204 -0.00154 -0.00029
Ga24 0.00057 -0.00102 -0.00032
Ga25 0.00416 0.00074 -0.00418
Ga26 0.00031 -0.00018 -0.00019
Ga27 -0.00094 -0.00076 -0.00016
Ga28 -0.00041 -0.00035 -0.00068
Ga29 0.00079 0.00024 0.00034
Ga30 -0.01455 0.01054 -0.01049
Ga31 0.00307 0.00126 -0.00585
Ga32 0.00020 0.00046 0.00023

Zn10 moved by 0.01500 -0.00002 0.00004; energy -181670.409152
Co1 -0.00059 -0.00048 -0.00009
Co2 0.00378 -0.00019 -0.00060
Co3 -0.00036 0.00219 -0.00053
Co4 0.00006 -0.00131 -0.00005
Zn1 0.00153 0.00710 0.00177
Zn2 -0.00118 -0.00123 -0.00017
Zn3 0.00061 0.00085 -0.00034
Zn4 0.00044 -0.00033 0.00074
Zn5 0.00096 0.00088 0.00008
Zn6 -0.00020 0.00125 0.00138
Zn7 0.03312 -0.00622 0.00388
Zn8 0.00118 0.01436 0.00884
Zn9 0.00031 0.00082 0.00101
Zn10 -0.07624 -0.01189 -0.01087
Zn11 -0.00023 0.00022 -0.00102
Zn12 0.00183 -0.00083 0.00242
Ga1 -0.00111 -0.00045 -0.00066
Ga2 0.00167 0.00007 -0.00021
Ga3 0.00058 0.00177 0.00067
Ga4 0.00070 -0.00156 -0.00046
Ga5 -0.00079 -0.00198 -0.00260
Ga6 -0.00129 -0.00058 0.00029
Ga7 0.00114 -0.00093 -0.00073
Ga8 0.00065 -0.00183 0.00008
Ga9 -0.00140 -0.00017 -0.00102
Ga10 0.00018 0.00171 0.00051
Ga11 0.00009 -0.00022 0.00014
Ga12 -0.00025 0.00071 -0.00083
Ga13 0.00082 -0.00018 -0.00089
Ga14 0.00010 -0.00010 0.00013
Ga15 0.00103 0.00096 0.00071
Ga16 -0.00105 0.00136 -0.00019
Ga17 -0.00003 0.00006 0.00041
Ga18 0.00569 0.00094 -0.01080
Ga19 -0.00124 -0.00293 0.00738
Ga20 -0.00069 0.00025 0.00068
Ga21 0.00554 -0.01286 0.00117
Ga22 -0.00080 -0.00115 -0.00060
Ga23 0.00015 -0.00168 0.00038
Ga24 0.01585 0.00996 -0.02019
Ga25 0.00279 0.00056 0.00130
Ga26 0.00021 -0.00024 0.00019
Ga27 -0.00107 -0.00057 -0.00026
Ga28 -0.00049 -0.00080 -0.00046
Ga29 0.00045 -0.00029 -0.00027
Ga30 0.00081 0.00069 -0.00008
Ga31 -0.00060 -0.00024 -0.00076
Ga32 0.00735 0.00452 0.02050

Zn10 moved by -0.01500 0.00002 -0.00004; energy -181670.409131
Co1 -0.00097 -0.00070 -0.00041
Co2 0.00152 -0.00068 -0.00025
Co3 -0.00071 0.00116 0.00140
Co4 0.00041 -0.00043 -0.00036
Zn1 -0.00317 -0.00657 -0.00194
Zn2 -0.00209 -0.00257 -0.00030
Zn3 -0.00011 0.00117 -0.00068
Zn4 -0.00357 0.00159 0.00313
Zn5 0.00062 0.00038 0.00011
Zn6 -0.00026 -0.00235 0.00221
Zn7 -0.03267 0.00451 -0.00324
Zn8 0.00021 -0.01077 -0.00796
Zn9 -0.00078 -0.00064 -0.00034
Zn10 0.07642 0.01228 0.00964
Zn11 -0.00053 0.00051 0.00032
Zn12 0.00190 0.00155 -0.00100
Ga1 -0.00074 -0.00094 -0.00011
Ga2 0.00144 -0.00070 -0.00043
Ga3 0.00240 0.00145 0.00177
Ga4 0.00021 -0.00061 -0.00116
Ga5 -0.00018 0.00451 0.00055
Ga6 -0.00069 -0.00095 -0.00035
Ga7 0.00063 -0.00102 -0.00105
Ga8 -0.00013 -0.00150 -0.00024
Ga9 -0.00112 -0.00024 -0.00010
Ga10 -0.00110 0.00030 0.00084
Ga11 -0.00018 0.00009 -0.00088
Ga12 -0.00058 0.00058 -0.00042
Ga13 -0.00024 -0.00069 0.00115
Ga14 0.00009 -0.00032 0.00047
Ga15 0.00054 0.00163 0.00071
Ga16 -0.00107 0.00061 0.00100
Ga17 0.00024 0.00092 0.00080
Ga18 -0.00539 -0.00234 0.00934
Ga19 0.00247 0.00246 -0.00842
Ga20 -0.00047 -0.00014 0.00063
Ga21 -0.00539 0.01595 -0.00098
Ga22 -0.00012 -0.00180 -0.00048
Ga23 0.00219 -0.00013 -0.00164
Ga24 -0.01650 -0.01076 0.02127
Ga25 -0.00493 -0.00104 -0.00047
Ga26 0.00035 -0.00011 0.00037
Ga27 -0.00071 -0.00030 -0.00036
Ga28 -0.00072 -0.00040 -0.00088
Ga29 0.00041 0.00044 0.00087
Ga30 0.00032 0.00034 -0.00024
Ga31 -0.00059 0.00018 -0.00074
Ga32 -0.00666 -0.00390 -0.02112

Zn10 moved by 0.00064 0.01499 -0.00012; energy -181670.409203
Co1 0.00002 -0.00062 -0.00017
Co2 0.00392 0.00166 0.00236
Co3 -0.00071 0.00203 0.00190
Co4 0.00147 0.00071 -0.00102
Zn1 0.00324 0.01079 0.00329
Zn2 -0.00213 -0.00226 -0.00085
Zn3 0.00042 0.00113 -0.00059
Zn4 -0.00268 0.00150 0.00249
Zn5 0.00072 0.00058 0.00012
Zn6 -0.00001 0.00022 0.00123
Zn7 -0.00565 -0.00399 0.00026
Zn8 0.01404 0.02577 0.02180
Zn9 -0.00022 0.00014 0.00092
Zn10 -0.01405 -0.06722 -0.01373
Zn11 -0.00007 0.00014 -0.00117
Zn12 0.00123 0.00042 -0.00056
Ga1 -0.00090 -0.00147 -0.00043
Ga2 0.00157 -0.00069 -0.00029
Ga3 0.00201 0.00250 0.00135
Ga4 0.00002 0.00107 -0.00128
Ga5 0.00006 0.00297 0.00054
Ga6 -0.00078 -0.00077 0.00000
Ga7 0.00104 -0.00113 -0.00103
Ga8 0.00014 -0.00239 -0.00024
Ga9 -0.00161 -0.00032 -0.00042
Ga10 0.00010 0.00179 0.00060
Ga11 0.00007 0.00022 -0.00028
Ga12 -0.00053 0.00108 -0.00046
Ga13 0.00069 -0.00004 0.00026
Ga14 -0.00018 -0.00030 0.00028
Ga15 0.00113 0.00164 0.00056
Ga16 -0.00132 0.00098 0.00064
Ga17 0.00004 0.00116 0.00143
Ga18 0.00197 -0.00175 -0.00264
Ga19 -0.00184 0.00033 -0.01012
Ga20 -0.00111 0.00060 0.00066
Ga21 -0.01395 0.02434 -0.00220
Ga22 -0.00061 -0.00132 -0.00049
Ga23 0.00036 -0.00076 -0.00021
Ga24 0.01127 0.00179 -0.01025
Ga25 -0.00106 0.00002 0.00140
Ga26 0.00042 -0.00015 0.00043
Ga27 -0.00123 -0.00044 -0.00083
Ga28 -0.00042 -0.00021 -0.00053
Ga29 0.00031 0.00027 0.00028
Ga30 0.00078 0.00023 -0.00001
Ga31 -0.00056 -0.00021 -0.00108
Ga32 0.00457 -0.00008 0.00809

Zn10 moved by -0.00064 -0.01499 0.00012; energy -181670.409224
Co1 -0.00158 -0.00056 -0.00031
Co2 0.00136 -0.00251 -0.00321
Co3 -0.00036 0.00134 -0.00104
Co4 -0.00100 -0.00243 0.00057
Zn1 -0.00531 -0.01090 -0.00364
Zn2 -0.00113 -0.00151 0.00039
Zn3 0.00009 0.00088 -0.00042
Zn4 -0.00044 -0.00018 0.00144
Zn5 0.00085 0.00066 0.00006
Zn6 -0.00045 -0.00135 0.00238
Zn7 0.00397 0.00281 0.00009
Zn8 -0.01188 -0.02125 -0.01991
Zn9 -0.00025 0.00004 -0.00027
Zn10 0.01654 0.06522 0.01147
Zn11 -0.00069 0.00060 0.00049
Zn12 0.00250 0.00030 0.00197
Ga1 -0.00095 0.00010 -0.00034
Ga2 0.00154 0.00006 -0.00035
Ga3 0.00096 0.00070 0.00110
Ga4 0.00088 -0.00324 -0.00033
Ga5 -0.00103 -0.00045 -0.00260
Ga6 -0.00122 -0.00075 -0.00007
Ga7 0.00071 -0.00082 -0.00075
Ga8 0.00038 -0.00095 0.00009
Ga9 -0.00091 -0.00008 -0.00071
Ga10 -0.00098 0.00016 0.00076
Ga11 -0.00016 -0.00035 -0.00045
Ga12 -0.00031 0.00022 -0.00079
Ga13 -0.00010 -0.00083 -0.00002
Ga14 0.00037 -0.00012 0.00032
Ga15 0.00044 0.00095 0.00085
Ga16 -0.00079 0.00100 0.00016
Ga17 0.00018 -0.00022 -0.00024
Ga18 -0.00193 0.00015 0.00173
Ga19 0.00318 -0.00072 0.00917
Ga20 -0.00005 -0.00046 0.00064
Ga21 0.01324 -0.02042 0.00241
Ga22 -0.00031 -0.00162 -0.00060
Ga23 0.00199 -0.00107 -0.00103
Ga24 -0.01158 -0.00201 0.01059
Ga25 -0.00107 -0.00054 -0.00060
Ga26 0.00013 -0.00021 0.00012
Ga27 -0.00053 -0.00043 0.00019
Ga28 -0.00079 -0.00100 -0.00079
Ga29 0.00054 -0.00012 0.00030
Ga30 0.00035 0.00080 -0.00031
Ga31 -0.00062 0.00015 -0.00041
Ga32 -0.00378 0.00096 -0.00805

Zn10 moved by 0.00145 0.00513 0.01402; energy -181670.409014
Co1 -0.00085 -0.00020 -0.00071
Co2 0.00435 0.00170 0.00271
Co3 -0.00160 0.00253 -0.00193
Co4 -0.00004 -0.00075 0.00046
Zn1 0.00218 0.00745 0.00121
Zn2 -0.00182 -0.00203 -0.00022
Zn3 -0.00003 0.00089 -0.00080
Zn4 -0.00258 0.00127 0.00330
Zn5 0.00100 0.00078 0.00047
Zn6 -0.00050 -0.00039 0.00161
Zn7 0.00308 -0.00234 -0.00289
Zn8 0.01368 0.03048 0.01963
Zn9 0.00018 0.00052 0.00209
Zn10 -0.01971 -0.03609 -0.08420
Zn11 -0.00117 0.00039 0.00201
Zn12 0.00292 -0.00042 0.00086
Ga1 -0.00131 -0.00175 -0.00004
Ga2 0.00177 0.00004 -0.00006
Ga3 0.00160 0.00147 0.00130
Ga4 0.00061 -0.00076 -0.00099
Ga5 0.00034 0.00005 -0.00191
Ga6 -0.00107 -0.00081 -0.00003
Ga7 0.00091 -0.00096 -0.00097
Ga8 0.00011 -0.00258 0.00025
Ga9 -0.00145 -0.00042 -0.00070
Ga10 -0.00026 0.00110 0.00058
Ga11 0.00047 0.00030 -0.00020
Ga12 -0.00052 0.00059 -0.00059
Ga13 -0.00013 0.00027 0.00179
Ga14 0.00009 -0.00045 0.00047
Ga15 0.00037 0.00098 0.00106
Ga16 -0.00085 0.00041 0.00037
Ga17 0.00052 0.00104 0.00098
Ga18 -0.00675 -0.00284 0.00660
Ga19 0.00618 -0.00622 0.01088
Ga20 -0.00102 -0.00040 0.00058
Ga21 -0.00449 0.00653 -0.00344
Ga22 -0.00033 -0.00133 0.00024
Ga23 0.00236 -0.00004 -0.00115
Ga24 -0.01482 -0.00700 0.00668
Ga25 -0.00016 0.00089 0.00074
Ga26 -0.00005 -0.00046 0.00090
Ga27 -0.00093 -0.00071 0.00146
Ga28 -0.00001 -0.00107 -0.00043
Ga29 -0.00009 0.00087 -0.00056
Ga30 0.00098 0.00074 0.00019
Ga31 -0.00047 -0.00001 -0.00049
Ga32 0.01928 0.00874 0.03288

Zn10 moved by -0.00145 -0.00513 -0.01402; energy -181670.409018
Co1 -0.00073 -0.00098 0.00023
Co2 0.00092 -0.00257 -0.00357
Co3 0.00052 0.00084 0.00281
Co4 0.00050 -0.00099 -0.00090
Zn1 -0.00396 -0.00703 -0.00128
Zn2 -0.00144 -0.00176 -0.00024
Zn3 0.00054 0.00113 -0.00023
Zn4 -0.00055 0.00004 0.00062
Zn5 0.00058 0.00047 -0.00028
Zn6 0.00004 -0.00075 0.00199
Zn7 -0.00478 0.00107 0.00321
Zn8 -0.01150 -0.02550 -0.01805
Zn9 -0.00065 -0.00034 -0.00142
Zn10 0.02206 0.03530 0.08436
Zn11 0.00042 0.00034 -0.00265
Zn12 0.00080 0.00117 0.00058
Ga1 -0.00053 0.00036 -0.00074
Ga2 0.00134 -0.00068 -0.00058
Ga3 0.00140 0.00177 0.00113
Ga4 0.00030 -0.00141 -0.00063
Ga5 -0.00132 0.00254 -0.00011
Ga6 -0.00091 -0.00070 -0.00003
Ga7 0.00084 -0.00097 -0.00080
Ga8 0.00040 -0.00077 -0.00041
Ga9 -0.00106 0.00002 -0.00042
Ga10 -0.00064 0.00089 0.00076
Ga11 -0.00054 -0.00041 -0.00056
Ga12 -0.00031 0.00070 -0.00065
Ga13 0.00073 -0.00118 -0.00158
Ga14 0.00011 0.00002 0.00013
Ga15 0.00119 0.00160 0.00033
Ga16 -0.00128 0.00157 0.00043
Ga17 -0.00030 -0.00009 0.00023
Ga18 0.00716 0.00147 -0.00776
Ga19 -0.00465 0.00545 -0.01163
Ga20 -0.00013 0.00051 0.00073
Ga21 0.00462 -0.00385 0.00359
Ga22 -0.00060 -0.00159 -0.00133
Ga23 -0.00003 -0.00179 -0.00010
Ga24 0.01442 0.00651 -0.00654
Ga25 -0.00196 -0.00140 0.00003
Ga26 0.00060 0.00011 -0.00035
Ga27 -0.00081 -0.00011 -0.00212
Ga28 -0.00121 -0.00014 -0.00089
Ga29 0.00094 -0.00071 0.00117
Ga30 0.00013 0.00029 -0.00051
Ga31 -0.00070 -0.00006 -0.00100
Ga32 -0.01999 -0.00837 -0.03500

Zn11 moved by 0.01500 -0.00002 0.00004; energy -181670.408999
Co1 -0.00076 -0.00045 0.00000
Co2 0.00290 -0.00069 -0.00083
Co3 0.03247 -0.01056 0.01048
Co4 0.00056 -0.00077 -0.00100
Zn1 -0.00076 0.00019 0.00001
Zn2 -0.00191 -0.00174 -0.00033
Zn3 0.00062 0.00084 -0.00093
Zn4 -0.00157 0.00081 0.00209
Zn5 0.00081 0.00095 0.00007
Zn6 -0.00016 -0.00057 0.00187
Zn7 -0.00174 -0.00050 0.00036
Zn8 0.00133 0.00179 -0.00012
Zn9 0.01212 0.00889 -0.00107
Zn10 0.00097 0.00015 -0.00145
Zn11 -0.10021 0.03981 -0.00967
Zn12 0.00230 0.00026 0.00068
Ga1 -0.00081 -0.00087 -0.00034
Ga2 0.00156 -0.00044 -0.00066
Ga3 0.00252 0.00241 0.00167
Ga4 0.00007 -0.00178 -0.00097
Ga5 -0.00027 0.00151 -0.00009
Ga6 -0.00028 -0.00297 -0.00086
Ga7 0.00124 -0.00049 -0.00093
Ga8 0.00020 -0.00140 0.00023
Ga9 -0.00060 -0.00002 -0.00069
Ga10 -0.00063 0.00147 0.00071
Ga11 -0.00036 0.00033 0.00036
Ga12 0.00031 0.00021 -0.00128
Ga13 0.00033 -0.00044 0.00029
Ga14 -0.00004 -0.00178 0.00243
Ga15 0.00132 0.00201 0.00126
Ga16 -0.00103 0.00113 0.00047
Ga17 -0.00013 0.00004 0.00028
Ga18 0.00010 -0.00082 -0.00046
Ga19 0.01297 -0.01034 -0.02107
Ga20 -0.00086 0.00020 0.00063
Ga21 0.00039 0.00152 0.00024
Ga22 0.01002 -0.03200 0.00130
Ga23 0.01031 0.00483 -0.00090
Ga24 0.00314 0.00189 0.01376
Ga25 -0.00046 -0.00124 0.00198
Ga26 -0.00494 -0.00317 0.00146
Ga27 -0.00097 -0.00033 -0.00027
Ga28 0.00040 -0.00035 -0.00046
Ga29 0.00023 -0.00050 -0.00003
Ga30 0.01726 0.00023 -0.00874
Ga31 0.00189 0.00297 0.01059
Ga32 0.00016 -0.00022 -0.00009

Zn11 moved by -0.01500 0.00002 -0.00004; energy -181670.408944
Co1 -0.00080 -0.00075 -0.00049
Co2 0.00239 -0.00017 -0.00002
Co3 -0.03173 0.01285 -0.00887
Co4 -0.00012 -0.00097 0.00057
Zn1 -0.00090 0.00049 -0.00015
Zn2 -0.00135 -0.00205 -0.00012
Zn3 -0.00010 0.00120 -0.00009
Zn4 -0.00155 0.00049 0.00184
Zn5 0.00077 0.00031 0.00011
Zn6 -0.00030 -0.00053 0.00172
Zn7 0.00018 -0.00078 0.00001
Zn8 0.00025 0.00166 0.00092
Zn9 -0.01200 -0.00825 0.00163
Zn10 0.00067 -0.00044 0.00048
Zn11 0.09764 -0.03862 0.00854
Zn12 0.00141 0.00046 0.00075
Ga1 -0.00104 -0.00051 -0.00043
Ga2 0.00155 -0.00021 0.00001
Ga3 0.00047 0.00078 0.00075
Ga4 0.00084 -0.00039 -0.00065
Ga5 -0.00071 0.00109 -0.00194
Ga6 -0.00171 0.00145 0.00080
Ga7 0.00050 -0.00146 -0.00085
Ga8 0.00033 -0.00196 -0.00040
Ga9 -0.00191 -0.00040 -0.00043
Ga10 -0.00028 0.00052 0.00064
Ga11 0.00026 -0.00044 -0.00109
Ga12 -0.00115 0.00108 0.00005
Ga13 0.00025 -0.00043 -0.00005
Ga14 0.00026 0.00133 -0.00181
Ga15 0.00026 0.00058 0.00016
Ga16 -0.00109 0.00085 0.00032
Ga17 0.00035 0.00092 0.00092
Ga18 -0.00005 -0.00073 -0.00047
Ga19 -0.01126 0.00957 0.01918
Ga20 -0.00029 -0.00008 0.00068
Ga21 -0.00029 0.00120 -0.00002
Ga22 -0.01096 0.02980 -0.00244
Ga23 -0.00829 -0.00712 -0.00040
Ga24 -0.00318 -0.00222 -0.01377
Ga25 -0.00168 0.00074 -0.00119
Ga26 0.00549 0.00299 -0.00103
Ga27 -0.00079 -0.00054 -0.00037
Ga28 -0.00161 -0.00085 -0.00086
Ga29 0.00062 0.00064 0.00061
Ga30 -0.01688 0.00090 0.00905
Ga31 -0.00305 -0.00299 -0.01185
Ga32 0.00057 0.00095 0.00005

Zn11 moved by 0.00064 0.01499 -0.00012; energy -181670.409054
Co1 -0.00084 -0.00010 -0.00086
Co2 0.00300 0.00031 0.00062
Co3 -0.01553 0.00798 -0.00364
Co4 -0.00020 -0.00105 -0.00061
Zn1 -0.00104 0.00032 -0.00036
Zn2 -0.00141 -0.00201 -0.00044
Zn3 0.00061 0.00213 -0.00059
Zn4 -0.00110 0.00074 0.00195
Zn5 0.00085 0.00039 0.00000
Zn6 -0.00009 -0.00044 0.00151
Zn7 -0.00080 -0.00017 -0.00048
Zn8 0.00065 0.00215 -0.00079
Zn9 0.00658 0.00304 -0.00010
Zn10 0.00069 -0.00035 -0.00043
Zn11 0.03528 -0.09013 0.01015
Zn12 0.00186 0.00043 0.00088
Ga1 -0.00092 -0.00070 -0.00053
Ga2 0.00172 -0.00097 0.00050
Ga3 0.00209 0.00242 0.00144
Ga4 0.00035 -0.00133 -0.00107
Ga5 -0.00015 0.00132 -0.00082
Ga6 -0.00188 0.00261 -0.00022
Ga7 0.00126 0.00099 -0.00058
Ga8 0.00049 -0.00157 -0.00056
Ga9 -0.00095 0.00092 -0.00062
Ga10 -0.00093 0.00109 0.00074
Ga11 0.00061 -0.00077 -0.00162
Ga12 -0.00007 0.00045 -0.00076
Ga13 0.00000 -0.00079 0.00011
Ga14 -0.00011 0.00064 -0.00040
Ga15 0.00093 0.00120 0.00086
Ga16 -0.00078 0.00135 0.00072
Ga17 -0.00027 0.00040 0.00039
Ga18 0.00024 -0.00045 -0.00053
Ga19 -0.00639 -0.00076 0.00701
Ga20 -0.00047 0.00001 0.00068
Ga21 -0.00023 0.00096 0.00008
Ga22 -0.02631 0.04361 -0.00316
Ga23 0.00830 0.00513 0.00148
Ga24 0.00200 -0.00135 0.00680
Ga25 -0.00280 0.00026 -0.00067
Ga26 0.00009 0.02738 -0.02009
Ga27 -0.00118 -0.00009 -0.00032
Ga28 -0.00100 -0.00060 0.00009
Ga29 0.00067 0.00048 0.00067
Ga30 -0.00251 -0.00382 0.00251
Ga31 -0.00058 -0.00168 0.00092
Ga32 0.00026 0.00038 0.00014

Zn11 moved by -0.00064 -0.01499 0.00012; energy -181670.409047
Co1 -0.00075 -0.00101 0.00039
Co2 0.00228 -0.00117 -0.00144
Co3 0.01467 -0.00452 0.00454
Co4 0.00065 -0.00069 0.00017
Zn1 -0.00061 0.00036 0.00022
Zn2 -0.00186 -0.00180 -0.00003
Zn3 -0.00010 -0.00017 -0.00046
Zn4 -0.00201 0.00057 0.00198
Zn5 0.00073 0.00086 0.00019
Zn6 -0.00036 -0.00066 0.00208
Zn7 -0.00076 -0.00111 0.00087
Zn8 0.00091 0.00130 0.00158
Zn9 -0.00682 -0.00283 0.00073
Zn10 0.00096 0.00007 -0.00055
Zn11 -0.03450 0.08976 -0.01171
Zn12 0.00186 0.00030 0.00055
Ga1 -0.00093 -0.00068 -0.00024
Ga2 0.00138 0.00031 -0.00114
Ga3 0.00089 0.00078 0.00097
Ga4 0.00057 -0.00084 -0.00055
Ga5 -0.00082 0.00126 -0.00122
Ga6 -0.00010 -0.00418 0.00015
Ga7 0.00047 -0.00295 -0.00120
Ga8 0.00002 -0.00179 0.00039
Ga9 -0.00155 -0.00134 -0.00050
Ga10 0.00003 0.00088 0.00061
Ga11 -0.00069 0.00067 0.00087
Ga12 -0.00077 0.00084 -0.00049
Ga13 0.00058 -0.00008 0.00013
Ga14 0.00031 -0.00107 0.00101
Ga15 0.00062 0.00141 0.00057
Ga16 -0.00134 0.00063 0.00007
Ga17 0.00047 0.00057 0.00082
Ga18 -0.00020 -0.00110 -0.00041
Ga19 0.00770 0.00048 -0.00817
Ga20 -0.00069 0.00011 0.00064
Ga21 0.00035 0.00178 0.00013
Ga22 0.02365 -0.04420 0.00188
Ga23 -0.00636 -0.00713 -0.00278
Ga24 -0.00209 0.00116 -0.00660
Ga25 0.00068 -0.00078 0.00148
Ga26 0.00053 -0.02905 0.02182
Ga27 -0.00058 -0.00079 -0.00032
Ga28 -0.00021 -0.00062 -0.00143
Ga29 0.00018 -0.00034 -0.00009
Ga30 0.00371 0.00485 -0.00288
Ga31 -0.00061 0.00161 -0.00245
Ga32 0.00047 0.00034 -0.00017

Zn11 moved by 0.00145 0.00513 0.01402; energy -181670.409244
Co1 -0.00087 0.00105 -0.00013
Co2 0.00402 -0.00071 0.00010
Co3 0.00516 -0.00049 0.00104
Co4 0.00018 -0.00128 -0.00024
Zn1 -0.00130 -0.00065 -0.00128
Zn2 -0.00123 -0.00207 -0.00037
Zn3 0.00068 0.00158 -0.00065
Zn4 -0.00105 0.00064 0.00186
Zn5 0.00067 0.00016 -0.00003
Zn6 -0.00011 -0.00057 0.00205
Zn7 -0.00144 -0.00046 -0.00131
Zn8 0.00079 0.00136 0.00083
Zn9 0.00237 0.00103 -0.00150
Zn10 0.00016 -0.00091 0.00209
Zn11 -0.00480 -0.01676 -0.05926
Zn12 0.00186 0.00047 0.00066
Ga1 -0.00075 -0.00054 -0.00059
Ga2 0.00169 -0.00029 0.00016
Ga3 0.00222 0.00129 0.00066
Ga4 -0.00004 -0.00096 -0.00101
Ga5 0.00052 0.00172 -0.00061
Ga6 -0.00198 -0.00001 -0.00058
Ga7 0.00094 -0.00113 -0.00103
Ga8 0.00044 -0.00161 -0.00039
Ga9 -0.00118 0.00006 -0.00061
Ga10 -0.00105 0.00140 0.00111
Ga11 0.00036 -0.00053 -0.00038
Ga12 -0.00097 0.00125 0.00080
Ga13 -0.00011 -0.00036 -0.00010
Ga14 0.00015 -0.00062 0.00143
Ga15 0.00088 0.00086 0.00085
Ga16 -0.00110 0.00114 0.00041
Ga17 -0.00016 0.00027 0.00048
Ga18 -0.00007 -0.00061 -0.00053
Ga19 -0.01632 0.00613 0.01070
Ga20 -0.00081 0.00012 0.00077
Ga21 0.00017 0.00143 0.00001
Ga22 -0.00579 0.00753 -0.00514
Ga23 0.00626 0.00355 -0.00164
Ga24 0.01332 0.00618 0.02924
Ga25 0.00012 -0.00185 0.00122
Ga26 -0.00136 -0.01049 0.00248
Ga27 -0.00085 -0.00022 -0.00001
Ga28 -0.00029 -0.00124 -0.00074
Ga29 0.00067 0.00002 0.00041
Ga30 -0.00662 0.00018 0.00439
Ga31 0.00650 0.00476 0.01364
Ga32 0.00012 0.00019 0.00075

Zn11 moved by -0.00145 -0.00513 -0.01402; energy -181670.409248
Co1 -0.00069 -0.00220 -0.00034
Co2 0.00128 -0.00012 -0.00087
Co3 -0.00633 0.00386 -0.00027
Co4 0.00028 -0.00045 -0.00020
Zn1 -0.00036 0.00135 0.00115
Zn2 -0.00203 -0.00173 -0.00009
Zn3 -0.00016 0.00044 -0.00038
Zn4 -0.00206 0.00067 0.00207
Zn5 0.00091 0.00109 0.00021
Zn6 -0.00034 -0.00053 0.00154
Zn7 -0.00012 -0.00083 0.00169
Zn8 0.00077 0.00209 -0.00002
Zn9 -0.00288 -0.00089 0.00212
Zn10 0.00150 0.00065 -0.00313
Zn11 0.00417 0.01822 0.06052
Zn12 0.00185 0.00026 0.00076
Ga1 -0.00109 -0.00083 -0.00019
Ga2 0.00143 -0.00037 -0.00082
Ga3 0.00077 0.00190 0.00175
Ga4 0.00094 -0.00121 -0.00061
Ga5 -0.00151 0.00088 -0.00143
Ga6 -0.00002 -0.00150 0.00052
Ga7 0.00081 -0.00084 -0.00076
Ga8 0.00008 -0.00174 0.00022
Ga9 -0.00134 -0.00048 -0.00052
Ga10 0.00015 0.00057 0.00023
Ga11 -0.00045 0.00041 -0.00036
Ga12 0.00013 0.00004 -0.00201
Ga13 0.00069 -0.00051 0.00034
Ga14 0.00005 0.00020 -0.00082
Ga15 0.00068 0.00172 0.00056
Ga16 -0.00102 0.00084 0.00038
Ga17 0.00036 0.00069 0.00071
Ga18 0.00012 -0.00094 -0.00040
Ga19 0.01831 -0.00677 -0.01222
Ga20 -0.00034 0.00000 0.00055
Ga21 -0.00006 0.00131 0.00020
Ga22 0.00493 -0.01065 0.00392
Ga23 -0.00400 -0.00543 0.00046
Ga24 -0.01438 -0.00687 -0.03106
Ga25 -0.00224 0.00133 -0.00041
Ga26 0.00190 0.01018 -0.00209
Ga27 -0.00091 -0.00065 -0.00063
Ga28 -0.00093 0.00001 -0.00058
Ga29 0.00020 0.00014 0.00017
Ga30 0.00755 0.00083 -0.00475
Ga31 -0.00720 -0.00467 -0.01438
Ga32 0.00060 0.00053 -0.00078

Zn12 moved by 0.01500 -0.00002 0.00004; energy -181670.409018
Co1 -0.00040 -0.00087 -0.00088
Co2 0.00227 -0.00048 -0.00042
Co3 -0.00008 0.00175 -0.00017
Co4 0.03387 -0.01272 0.01072
Zn1 -0.00073 0.00015 -0.00026
Zn2 -0.00097 -0.00138 0.00061
Zn3 0.00028 0.00084 -0.00042
Zn4 -0.00130 0.00155 0.00181
Zn5 0.00086 -0.00166 -0.00032
Zn6 0.00771 -0.00922 -0.01194
Zn7 -0.00022 -0.00031 -0.00054
Zn8 0.00009 0.00194 -0.00018
Zn9 -0.00023 0.00005 0.00002
Zn10 0.00078 -0.00076 0.00087
Zn11 0.00007 0.00034 -0.00037
Zn12 -0.09613 0.03145 -0.01243
Ga1 -0.00041 -0.00080 -0.00097
Ga2 0.00129 -0.00057 -0.00019
Ga3 0.00118 0.00190 0.00124
Ga4 0.00017 -0.00097 -0.00063
Ga5 -0.00075 0.00115 -0.00091
Ga6 -0.00106 -0.00037 -0.00006
Ga7 0.00108 -0.00069 -0.00092
Ga8 0.00073 -0.00159 0.00075
Ga9 -0.00131 -0.00068 -0.00094
Ga10 -0.00067 0.00095 0.00062
Ga11 0.00004 -0.00001 -0.00033
Ga12 -0.00010 0.00155 -0.00002
Ga13 0.00003 -0.00013 0.00103
Ga14 0.00016 -0.00212 0.00222
Ga15 0.00152 0.00072 0.00012
Ga16 0.00036 0.00308 0.00934
Ga17 0.00070 0.00061 0.00054
Ga18 0.01764 0.01213 -0.00364
Ga19 0.00072 -0.00028 -0.00019
Ga20 0.00940 0.00514 -0.00024
Ga21 0.00445 0.00371 0.01756
Ga22 -0.00062 -0.00183 -0.00106
Ga23 0.00108 -0.00076 -0.00076
Ga24 0.00011 -0.00017 0.00062
Ga25 -0.00079 -0.00005 0.00007
Ga26 0.00127 0.00015 0.00036
Ga27 0.01695 -0.00122 -0.01107
Ga28 -0.00634 -0.00447 0.00098
Ga29 0.00026 -0.00006 0.00018
Ga30 0.00028 0.00033 -0.00038
Ga31 -0.00051 0.00003 -0.00080
Ga32 0.00727 -0.02536 0.00135

Zn12 moved by -0.01500 0.00002 -0.00004; energy -181670.408924
Co1 -0.00117 -0.00029 0.00041
Co2 0.00303 -0.00036 -0.00042
Co3 -0.00098 0.00164 0.00102
Co4 -0.03541 0.01205 -0.01211
Zn1 -0.00091 0.00053 0.00013
Zn2 -0.00229 -0.00240 -0.00107
Zn3 0.00024 0.00119 -0.00060
Zn4 -0.00181 -0.00025 0.00212
Zn5 0.00071 0.00290 0.00051
Zn6 -0.00848 0.00843 0.01605
Zn7 -0.00134 -0.00097 0.00093
Zn8 0.00148 0.00151 0.00100
Zn9 -0.00023 0.00014 0.00063
Zn10 0.00086 0.00049 -0.00186
Zn11 -0.00083 0.00038 -0.00031
Zn12 0.10195 -0.03115 0.01453
Ga1 -0.00144 -0.00058 0.00020
Ga2 0.00183 -0.00008 -0.00045
Ga3 0.00182 0.00133 0.00118
Ga4 0.00075 -0.00120 -0.00099
Ga5 -0.00023 0.00144 -0.00113
Ga6 -0.00094 -0.00116 0.00000
Ga7 0.00066 -0.00127 -0.00087
Ga8 -0.00023 -0.00177 -0.00093
Ga9 -0.00121 0.00027 -0.00018
Ga10 -0.00024 0.00104 0.00073
Ga11 -0.00013 -0.00012 -0.00041
Ga12 -0.00075 -0.00025 -0.00123
Ga13 0.00056 -0.00075 -0.00079
Ga14 0.00000 0.00172 -0.00165
Ga15 0.00006 0.00187 0.00128
Ga16 -0.00246 -0.00111 -0.00870
Ga17 -0.00049 0.00036 0.00067
Ga18 -0.01842 -0.01434 0.00285
Ga19 0.00058 -0.00015 -0.00096
Ga20 -0.01021 -0.00459 0.00160
Ga21 -0.00440 -0.00094 -0.01709
Ga22 -0.00030 -0.00110 -0.00005
Ga23 0.00127 -0.00107 -0.00048
Ga24 -0.00024 -0.00013 -0.00048
Ga25 -0.00135 -0.00044 0.00071
Ga26 -0.00071 -0.00051 0.00019
Ga27 -0.01792 0.00018 0.00976
Ga28 0.00515 0.00308 -0.00218
Ga29 0.00059 0.00020 0.00040
Ga30 0.00085 0.00070 0.00006
Ga31 -0.00067 -0.00009 -0.00069
Ga32 -0.00662 0.02561 -0.00135

Zn12 moved by 0.00064 0.01499 -0.00012; energy -181670.409071
Co1 -0.00055 0.00002 0.00020
Co2 0.00258 -0.00113 -0.00119
Co3 -0.00103 0.00164 0.00002
Co4 -0.01462 0.00339 -0.00435
Zn1 -0.00068 -0.00039 0.00051
Zn2 -0.00098 -0.00115 0.00026
Zn3 0.00029 0.00090 -0.00052
Zn4 -0.00109 0.00286 0.00201
Zn5 -0.00023 0.00276 -0.00012
Zn6 -0.00584 0.00009 0.00860
Zn7 -0.00067 -0.00011 -0.00099
Zn8 0.00064 0.00234 -0.00030
Zn9 -0.00011 0.00033 0.00033
Zn10 -0.00039 -0.00004 -0.00121
Zn11 -0.00046 0.00043 -0.00025
Zn12 0.02823 -0.09004 0.01656
Ga1 -0.00048 0.00064 -0.00094
Ga2 0.00142 -0.00026 -0.00074
Ga3 0.00138 0.00160 0.00094
Ga4 0.00017 -0.00054 -0.00051
Ga5 -0.00050 0.00147 -0.00122
Ga6 -0.00088 -0.00096 -0.00005
Ga7 0.00138 -0.00081 -0.00081
Ga8 0.00028 -0.00167 0.00034
Ga9 -0.00167 -0.00032 -0.00090
Ga10 -0.00005 0.00084 0.00054
Ga11 -0.00031 -0.00034 -0.00022
Ga12 -0.00029 0.00030 -0.00043
Ga13 0.00047 -0.00112 -0.00092
Ga14 -0.00003 0.00045 -0.00034
Ga15 0.00092 0.00113 0.00074
Ga16 -0.00140 -0.00051 0.00186
Ga17 0.00039 0.00196 0.00058
Ga18 0.01092 0.00341 -0.00205
Ga19 0.00063 0.00012 -0.00120
Ga20 0.00559 0.00561 0.00163
Ga21 0.00190 -0.00073 0.00712
Ga22 -0.00062 -0.00146 -0.00052
Ga23 0.00118 -0.00104 -0.00042
Ga24 -0.00044 -0.00048 -0.00018
Ga25 -0.00134 -0.00056 0.00067
Ga26 -0.00026 -0.00003 0.00105
Ga27 -0.00434 -0.00438 0.00269
Ga28 -0.00019 0.03080 -0.02425
Ga29 0.00062 0.00056 0.00070
Ga30 0.00035 0.00073 -0.00024
Ga31 -0.00032 0.00037 -0.00034
Ga32 -0.01956 0.04330 -0.00214

Zn12 moved by -0.00064 -0.01499 0.00012; energy -181670.409010
Co1 -0.00102 -0.00121 -0.00070
Co2 0.00276 0.00021 0.00035
Co3 -0.00004 0.00173 0.00083
Co4 0.01497 -0.00524 0.00388
Zn1 -0.00096 0.00106 -0.00065
Zn2 -0.00227 -0.00263 -0.00071
Zn3 0.00023 0.00112 -0.00050
Zn4 -0.00201 -0.00157 0.00192
Zn5 0.00180 -0.00149 0.00032
Zn6 0.00531 -0.00128 -0.00493
Zn7 -0.00088 -0.00116 0.00139
Zn8 0.00094 0.00111 0.00109
Zn9 -0.00035 -0.00014 0.00032
Zn10 0.00201 -0.00022 0.00021
Zn11 -0.00030 0.00030 -0.00043
Zn12 -0.02576 0.09192 -0.01420
Ga1 -0.00136 -0.00195 0.00019
Ga2 0.00170 -0.00039 0.00010
Ga3 0.00163 0.00163 0.00149
Ga4 0.00075 -0.00162 -0.00110
Ga5 -0.00048 0.00112 -0.00083
Ga6 -0.00111 -0.00058 -0.00001
Ga7 0.00036 -0.00114 -0.00097
Ga8 0.00023 -0.00168 -0.00051
Ga9 -0.00084 -0.00009 -0.00022
Ga10 -0.00086 0.00116 0.00081
Ga11 0.00022 0.00022 -0.00051
Ga12 -0.00054 0.00098 -0.00082
Ga13 0.00010 0.00022 0.00118
Ga14 0.00022 -0.00088 0.00093
Ga15 0.00064 0.00146 0.00068
Ga16 -0.00071 0.00251 -0.00103
Ga17 -0.00020 -0.00098 0.00063
Ga18 -0.01119 -0.00498 0.00113
Ga19 0.00067 -0.00054 0.00005
Ga20 -0.00639 -0.00535 -0.00027
Ga21 -0.00183 0.00335 -0.00699
Ga22 -0.00030 -0.00147 -0.00059
Ga23 0.00117 -0.00080 -0.00082
Ga24 0.00030 0.00017 0.00034
Ga25 -0.00081 0.00006 0.00013
Ga26 0.00081 -0.00032 -0.00048
Ga27 0.00254 0.00353 -0.00327
Ga28 -0.00109 -0.03057 0.02165
Ga29 0.00024 -0.00041 -0.00011
Ga30 0.00078 0.00030 -0.00008
Ga31 -0.00087 -0.00042 -0.00115
Ga32 0.02181 -0.04505 0.00227

Zn12 moved by 0.00145 0.00513 0.01402; energy -181670.409306
Co1 0.00023 -0.00105 -0.00063
Co2 0.00265 0.00060 -0.00012
Co3 -0.00066 0.00115 0.00039
Co4 0.00885 -0.00414 0.00255
Zn1 -0.00047 0.00017 0.00055
Zn2 -0.00083 -0.00171 0.00006
Zn3 0.00039 0.00110 -0.00080
Zn4 -0.00135 0.00095 0.00189
Zn5 0.00014 0.00101 -0.00017
Zn6 -0.01139 0.00557 0.01011
Zn7 -0.00114 -0.00118 0.00019
Zn8 -0.00049 0.00242 -0.00105
Zn9 -0.00038 0.00018 0.00036
Zn10 0.00199 -0.00140 -0.00020
Zn11 -0.00041 0.00054 -0.00042
Zn12 -0.00976 -0.01413 -0.05565
Ga1 -0.00063 -0.00020 -0.00059
Ga2 0.00097 -0.00065 -0.00175
Ga3 0.00173 0.00135 0.00106
Ga4 -0.00008 -0.00018 -0.00035
Ga5 -0.00045 0.00133 -0.00122
Ga6 -0.00101 -0.00125 -0.00003
Ga7 0.00148 -0.00113 -0.00127
Ga8 0.00095 -0.00137 0.00052
Ga9 -0.00172 -0.00034 -0.00093
Ga10 -0.00043 0.00101 0.00047
Ga11 -0.00041 0.00011 -0.00036
Ga12 -0.00039 0.00013 -0.00036
Ga13 0.00062 -0.00099 0.00002
Ga14 0.00028 -0.00071 0.00141
Ga15 0.00008 0.00194 0.00206
Ga16 0.00309 0.00437 0.01099
Ga17 0.00032 0.00090 0.00066
Ga18 0.00368 0.00030 -0.00332
Ga19 0.00072 -0.00022 0.00002
Ga20 0.00416 0.00403 -0.00129
Ga21 0.01569 0.00752 0.03173
Ga22 -0.00068 -0.00186 0.00001
Ga23 0.00084 -0.00093 -0.00059
Ga24 0.00027 0.00001 -0.00040
Ga25 -0.00253 -0.00170 0.00422
Ga26 0.00067 -0.00060 0.00028
Ga27 -0.00847 -0.00027 0.00451
Ga28 -0.00200 -0.01169 0.00156
Ga29 0.00045 0.00002 0.00035
Ga30 0.00045 0.00058 0.00017
Ga31 -0.00056 0.00013 -0.00081
Ga32 -0.00450 0.01028 -0.00383

Zn12 moved by -0.00145 -0.00513 -0.01402; energy -181670.409259
Co1 -0.00181 -0.00016 0.00008
Co2 0.00264 -0.00150 -0.00073
Co3 -0.00042 0.00223 0.00046
Co4 -0.00836 0.00245 -0.00288
Zn1 -0.00118 0.00051 -0.00068
Zn2 -0.00241 -0.00206 -0.00051
Zn3 0.00012 0.00092 -0.00021
Zn4 -0.00176 0.00037 0.00204
Zn5 0.00144 0.00022 0.00036
Zn6 0.01041 -0.00646 -0.00625
Zn7 -0.00042 -0.00010 0.00018
Zn8 0.00205 0.00103 0.00186
Zn9 -0.00009 0.00000 0.00029
Zn10 -0.00038 0.00114 -0.00080
Zn11 -0.00036 0.00018 -0.00026
Zn12 0.01285 0.01408 0.05497
Ga1 -0.00122 -0.00118 -0.00018
Ga2 0.00215 -0.00002 0.00111
Ga3 0.00127 0.00189 0.00138
Ga4 0.00100 -0.00197 -0.00126
Ga5 -0.00053 0.00124 -0.00082
Ga6 -0.00098 -0.00028 -0.00002
Ga7 0.00026 -0.00082 -0.00051
Ga8 -0.00044 -0.00198 -0.00069
Ga9 -0.00078 -0.00005 -0.00017
Ga10 -0.00047 0.00098 0.00089
Ga11 0.00033 -0.00023 -0.00037
Ga12 -0.00044 0.00118 -0.00088
Ga13 -0.00005 0.00011 0.00022
Ga14 -0.00009 0.00028 -0.00082
Ga15 0.00148 0.00065 -0.00068
Ga16 -0.00551 -0.00250 -0.01074
Ga17 -0.00012 0.00008 0.00055
Ga18 -0.00356 -0.00177 0.00243
Ga19 0.00058 -0.00020 -0.00117
Ga20 -0.00523 -0.00386 0.00255
Ga21 -0.01450 -0.00439 -0.02955
Ga22 -0.00023 -0.00107 -0.00111
Ga23 0.00152 -0.00090 -0.00065
Ga24 -0.00040 -0.00032 0.00056
Ga25 0.00035 0.00118 -0.00337
Ga26 -0.00011 0.00026 0.00027
Ga27 0.00693 -0.00058 -0.00513
Ga28 0.00080 0.01044 -0.00271
Ga29 0.00040 0.00012 0.00023
Ga30 0.00067 0.00044 -0.00049
Ga31 -0.00061 -0.00019 -0.00067
Ga32 0.00520 -0.00940 0.00390

Ga1 moved by 0.01500 -0.00002 0.00004; energy -181670.409261
Co1 -0.00121 -0.00090 -0.00013
Co2 0.00282 0.00307 -0.00461
Co3 -0.00022 0.00196 0.00147
Co4 0.00149 -0.00173 0.00078
Zn1 -0.00213 0.00306 0.00255
Zn2 -0.00350 -0.00379 0.00894
Zn3 0.00035 0.00095 -0.00065
Zn4 -0.00115 -0.00075 0.00194
Zn5 0.00566 0.00010 0.00056
Zn6 -0.00046 -0.00047 0.00110
Zn7 -0.00104 -0.00084 0.00031
Zn8 0.00074 0.00165 0.00052
Zn9 -0.00069 -0.00015 0.00043
Zn10 0.00064 -0.00011 -0.00090
Zn11 -0.00027 0.00036 -0.00017
Zn12 0.00237 0.00077 0.00082
Ga1 -0.05754 0.00924 -0.01201
Ga2 0.00174 -0.00020 -0.00001
Ga3 0.00184 0.00213 0.00090
Ga4 0.01029 -0.00002 -0.01506
Ga5 -0.00033 0.00185 -0.00087
Ga6 -0.00104 -0.00086 -0.00025
Ga7 0.00150 -0.00061 -0.00149
Ga8 -0.00184 -0.00311 0.00228
Ga9 -0.00124 0.00002 -0.00046
Ga10 0.00017 0.00125 0.00129
Ga11 0.00006 -0.00051 -0.00042
Ga12 0.01550 -0.01099 0.02024
Ga13 0.00046 -0.00073 0.00041
Ga14 -0.00027 -0.00077 0.00000
Ga15 0.00056 0.00138 0.00081
Ga16 -0.00054 0.00134 0.00054
Ga17 0.02065 0.01114 0.00033
Ga18 -0.00020 -0.00189 -0.00045
Ga19 0.00043 -0.00026 -0.00050
Ga20 0.00533 -0.01815 -0.00223
Ga21 -0.00001 0.00201 -0.00056
Ga22 -0.00003 -0.00120 -0.00095
Ga23 0.00135 -0.00099 -0.00026
Ga24 0.00006 -0.00029 0.00021
Ga25 -0.00065 -0.00019 -0.00053
Ga26 0.00028 -0.00046 0.00014
Ga27 -0.00034 -0.00057 -0.00060
Ga28 0.00001 0.00544 0.00218
Ga29 0.00021 0.00070 0.00023
Ga30 0.00018 0.00039 -0.00150
Ga31 -0.00114 0.00005 -0.00445
Ga32 0.00113 0.00162 0.00011

Ga1 moved by -0.01500 0.00002 -0.00004; energy -181670.409313
Co1 -0.00035 -0.00027 -0.00035
Co2 0.00229 -0.00399 0.00379
Co3 -0.00086 0.00140 -0.00064
Co4 -0.00101 -0.00003 -0.00122
Zn1 0.00043 -0.00241 -0.00271
Zn2 0.00015 -0.00004 -0.00934
Zn3 0.00017 0.00107 -0.00036
Zn4 -0.00197 0.00203 0.00200
Zn5 -0.00437 0.00106 -0.00040
Zn6 0.00001 -0.00068 0.00251
Zn7 -0.00050 -0.00043 0.00008
Zn8 0.00082 0.00178 0.00027
Zn9 0.00023 0.00033 0.00022
Zn10 0.00101 -0.00017 -0.00009
Zn11 -0.00050 0.00036 -0.00051
Zn12 0.00134 -0.00006 0.00061
Ga1 0.05640 -0.01067 0.01142
Ga2 0.00136 -0.00045 -0.00064
Ga3 0.00117 0.00107 0.00152
Ga4 -0.00969 -0.00229 0.01414
Ga5 -0.00064 0.00076 -0.00115
Ga6 -0.00096 -0.00068 0.00019
Ga7 0.00026 -0.00133 -0.00029
Ga8 0.00238 -0.00024 -0.00243
Ga9 -0.00128 -0.00043 -0.00066
Ga10 -0.00108 0.00074 0.00005
Ga11 -0.00014 0.00038 -0.00032
Ga12 -0.01674 0.01282 -0.02228
Ga13 0.00011 -0.00017 -0.00017
Ga14 0.00045 0.00034 0.00058
Ga15 0.00101 0.00121 0.00061
Ga16 -0.00157 0.00064 0.00025
Ga17 -0.01973 -0.00959 0.00081
Ga18 0.00024 0.00033 -0.00049
Ga19 0.00088 -0.00016 -0.00064
Ga20 -0.00661 0.01793 0.00352
Ga21 0.00012 0.00071 0.00077
Ga22 -0.00089 -0.00173 -0.00016
Ga23 0.00100 -0.00083 -0.00098
Ga24 -0.00020 -0.00001 -0.00006
Ga25 -0.00152 -0.00032 0.00134
Ga26 0.00027 0.00011 0.00041
Ga27 -0.00142 -0.00031 -0.00003
Ga28 -0.00117 -0.00681 -0.00360
Ga29 0.00064 -0.00057 0.00038
Ga30 0.00095 0.00065 0.00120
Ga31 -0.00008 -0.00013 0.00300
Ga32 -0.00039 -0.00094 -0.00015

Ga1 moved by 0.00064 0.01499 -0.00012; energy -181670.408879
Co1 -0.00109 -0.00116 -0.00024
Co2 0.00553 0.03310 -0.01490
Co3 -0.00025 0.00312 0.00180
Co4 0.00243 0.00013 -0.00020
Zn1 0.00138 0.00828 0.00693
Zn2 -0.00512 0.00130 -0.01504
Zn3 0.00029 0.00102 -0.00051
Zn4 -0.00473 0.00394 0.00255
Zn5 -0.00014 0.00182 0.00054
Zn6 0.00068 0.00033 0.00141
Zn7 -0.00117 -0.00101 -0.00019
Zn8 0.00075 0.00162 0.00034
Zn9 -0.00011 0.00052 0.00024
Zn10 0.00106 -0.00096 -0.00137
Zn11 -0.00056 0.00036 -0.00016
Zn12 0.00176 0.00167 0.00078
Ga1 0.00566 -0.10826 0.03403
Ga2 0.00122 -0.00032 -0.00074
Ga3 0.00097 0.00185 0.00113
Ga4 0.00345 -0.00189 -0.00433
Ga5 -0.00131 0.00242 -0.00082
Ga6 -0.00086 -0.00103 0.00027
Ga7 0.00093 -0.00083 -0.00119
Ga8 -0.00060 -0.00191 0.00113
Ga9 -0.00123 0.00044 -0.00040
Ga10 0.00057 0.00058 0.00110
Ga11 -0.00017 -0.00023 -0.00046
Ga12 -0.01704 0.00058 -0.01520
Ga13 0.00198 0.00079 -0.00039
Ga14 -0.00036 -0.00044 0.00053
Ga15 0.00046 0.00211 0.00084
Ga16 -0.00009 0.00143 0.00023
Ga17 0.01482 0.00439 -0.00002
Ga18 -0.00055 -0.00059 0.00003
Ga19 0.00056 -0.00036 -0.00094
Ga20 -0.02014 0.03301 0.00213
Ga21 0.00004 0.00400 0.00000
Ga22 -0.00066 -0.00175 -0.00053
Ga23 0.00128 -0.00052 -0.00034
Ga24 -0.00016 -0.00046 0.00029
Ga25 -0.00086 0.00013 0.00027
Ga26 0.00035 -0.00028 -0.00006
Ga27 -0.00028 -0.00131 -0.00072
Ga28 0.00753 0.00828 0.00908
Ga29 -0.00134 0.00230 -0.00195
Ga30 0.00221 0.00121 0.00034
Ga31 0.00099 -0.00093 -0.00536
Ga32 0.00191 0.00350 0.00004

Ga1 moved by -0.00064 -0.01499 0.00012; energy -181670.408940
Co1 -0.00048 -0.00001 -0.00026
Co2 0.00017 -0.03160 0.01260
Co3 -0.00082 0.00026 -0.00095
Co4 -0.00201 -0.00192 -0.00022
Zn1 -0.00293 -0.00723 -0.00678
Zn2 0.00195 -0.00506 0.01481
Zn3 0.00023 0.00100 -0.00051
Zn4 0.00156 -0.00260 0.00139
Zn5 0.00170 -0.00057 -0.00035
Zn6 -0.00112 -0.00146 0.00218
Zn7 -0.00038 -0.00026 0.00058
Zn8 0.00080 0.00184 0.00045
Zn9 -0.00036 -0.00033 0.00041
Zn10 0.00059 0.00065 0.00038
Zn11 -0.00021 0.00037 -0.00052
Zn12 0.00193 -0.00098 0.00065
Ga1 -0.00913 0.10659 -0.03294
Ga2 0.00190 -0.00035 0.00009
Ga3 0.00206 0.00136 0.00125
Ga4 -0.00245 -0.00023 0.00261
Ga5 0.00032 0.00017 -0.00123
Ga6 -0.00114 -0.00051 -0.00032
Ga7 0.00082 -0.00113 -0.00060
Ga8 0.00109 -0.00146 -0.00128
Ga9 -0.00129 -0.00084 -0.00073
Ga10 -0.00146 0.00140 0.00026
Ga11 0.00008 0.00009 -0.00028
Ga12 0.01604 0.00059 0.01378
Ga13 -0.00135 -0.00161 0.00061
Ga14 0.00056 0.00000 0.00007
Ga15 0.00110 0.00048 0.00058
Ga16 -0.00202 0.00058 0.00057
Ga17 -0.01427 -0.00342 0.00123
Ga18 0.00059 -0.00096 -0.00096
Ga19 0.00074 -0.00005 -0.00020
Ga20 0.02023 -0.03476 -0.00092
Ga21 0.00003 -0.00133 0.00025
Ga22 -0.00026 -0.00119 -0.00057
Ga23 0.00107 -0.00130 -0.00088
Ga24 0.00003 0.00017 -0.00015
Ga25 -0.00130 -0.00064 0.00053
Ga26 0.00021 -0.00009 0.00062
Ga27 -0.00147 0.00042 0.00008
Ga28 -0.00913 -0.00991 -0.01090
Ga29 0.00216 -0.00210 0.00247
Ga30 -0.00107 -0.00016 -0.00065
Ga31 -0.00218 0.00084 0.00387
Ga32 -0.00116 -0.00274 -0.00010

Ga1 moved by 0.00145 0.00513 0.01402; energy -181670.409229
Co1 -0.00091 -0.00124 -0.00085
Co2 -0.00111 -0.00105 0.00432
Co3 0.00016 0.00213 0.00048
Co4 -0.00173 -0.00157 0.00056
Zn1 0.00048 0.00676 0.00360
Zn2 0.00593 -0.01201 0.01541
Zn3 0.00017 0.00100 -0.00042
Zn4 -0.00212 0.00124 0.00155
Zn5 0.00137 0.00032 -0.00135
Zn6 0.00000 -0.00009 0.00133
Zn7 -0.00097 -0.00103 0.00013
Zn8 0.00061 0.00176 0.00004
Zn9 -0.00007 0.00013 0.00032
Zn10 0.00063 -0.00045 -0.00044
Zn11 -0.00039 0.00022 -0.00042
Zn12 0.00132 0.00035 0.00078
Ga1 -0.01333 -0.00478 -0.06073
Ga2 0.00188 0.00002 -0.00123
Ga3 0.00112 0.00322 0.00368
Ga4 -0.01240 -0.00323 0.01029
Ga5 -0.00067 0.00209 -0.00038
Ga6 -0.00048 -0.00057 -0.00033
Ga7 0.00066 -0.00152 -0.00031
Ga8 0.00082 -0.00116 -0.00068
Ga9 -0.00121 0.00009 -0.00074
Ga10 0.00030 0.00162 0.00244
Ga11 0.00011 -0.00036 -0.00047
Ga12 0.01819 -0.01121 0.01141
Ga13 -0.00039 -0.00042 0.00070
Ga14 0.00002 -0.00020 0.00056
Ga15 0.00034 0.00177 0.00036
Ga16 -0.00002 0.00196 0.00078
Ga17 0.00426 0.00155 -0.00231
Ga18 -0.00021 -0.00058 -0.00043
Ga19 0.00076 -0.00095 -0.00053
Ga20 -0.00800 0.00898 -0.00343
Ga21 -0.00013 0.00063 0.00120
Ga22 -0.00061 -0.00155 -0.00021
Ga23 0.00102 -0.00053 -0.00034
Ga24 -0.00007 -0.00029 0.00019
Ga25 -0.00047 0.00007 0.00006
Ga26 0.00056 0.00108 0.00130
Ga27 -0.00032 -0.00098 -0.00033
Ga28 0.00678 0.01007 0.01082
Ga29 0.00073 0.00042 0.00101
Ga30 0.00035 -0.00021 -0.00114
Ga31 -0.00381 -0.00185 0.00441
Ga32 0.00082 0.00036 -0.00070

Ga1 moved by -0.00145 -0.00513 -0.01402; energy -181670.409314
Co1 -0.00065 0.00008 0.00039
Co2 0.00638 0.00000 -0.00507
Co3 -0.00124 0.00123 0.00032
Co4 0.00219 -0.00016 -0.00100
Zn1 -0.00207 -0.00578 -0.00363
Zn2 -0.00888 0.00764 -0.01528
Zn3 0.00034 0.00101 -0.00063
Zn4 -0.00099 0.00006 0.00237
Zn5 0.00022 0.00095 0.00159
Zn6 -0.00044 -0.00102 0.00227
Zn7 -0.00057 -0.00025 0.00027
Zn8 0.00095 0.00169 0.00074
Zn9 -0.00040 0.00005 0.00034
Zn10 0.00101 0.00015 -0.00055
Zn11 -0.00037 0.00050 -0.00025
Zn12 0.00239 0.00038 0.00065
Ga1 0.01241 0.00452 0.05934
Ga2 0.00123 -0.00068 0.00059
Ga3 0.00185 0.00002 -0.00125
Ga4 0.01279 0.00084 -0.01161
Ga5 -0.00030 0.00050 -0.00164
Ga6 -0.00150 -0.00096 0.00029
Ga7 0.00110 -0.00042 -0.00148
Ga8 -0.00028 -0.00220 0.00055
Ga9 -0.00131 -0.00049 -0.00039
Ga10 -0.00119 0.00035 -0.00110
Ga11 -0.00020 0.00023 -0.00026
Ga12 -0.01945 0.01288 -0.01280
Ga13 0.00097 -0.00045 -0.00045
Ga14 0.00018 -0.00021 0.00003
Ga15 0.00122 0.00082 0.00104
Ga16 -0.00209 0.00003 0.00001
Ga17 -0.00410 -0.00066 0.00348
Ga18 0.00025 -0.00097 -0.00051
Ga19 0.00055 0.00055 -0.00061
Ga20 0.00690 -0.00886 0.00493
Ga21 0.00021 0.00209 -0.00099
Ga22 -0.00031 -0.00137 -0.00090
Ga23 0.00131 -0.00127 -0.00088
Ga24 -0.00008 -0.00001 -0.00005
Ga25 -0.00168 -0.00057 0.00076
Ga26 0.00000 -0.00146 -0.00082
Ga27 -0.00143 0.00010 -0.00029
Ga28 -0.00843 -0.01199 -0.01260
Ga29 0.00013 -0.00028 -0.00042
Ga30 0.00077 0.00124 0.00082
Ga31 0.00270 0.00181 -0.00597
Ga32 -0.00009 0.00035 0.00066

Ga2 moved by 0.01500 -0.00002 0.00004; energy -181670.409461
Co1 -0.00028 0.00089 -0.00084
Co2 0.00318 -0.00036 -0.00065
Co3 -0.00068 0.00155 0.00041
Co4 0.00089 -0.00097 0.00056
Zn1 -0.00087 0.00043 -0.00027
Zn2 0.00753 0.00525 -0.01678
Zn3 -0.00100 0.00439 0.00094
Zn4 -0.00138 0.00057 0.00178
Zn5 0.00089 0.00074 -0.00016
Zn6 -0.00021 0.00068 0.00387
Zn7 -0.00023 -0.00149 0.00018
Zn8 0.00248 0.00037 0.00030
Zn9 -0.00022 0.00096 0.00003
Zn10 0.00094 -0.00013 -0.00028
Zn11 -0.00038 0.00054 -0.00026
Zn12 0.00159 0.00023 0.00015
Ga1 -0.00073 -0.00103 0.00005
Ga2 -0.04038 -0.00112 0.01459
Ga3 0.00031 0.00247 0.00121
Ga4 -0.00182 -0.00281 0.00427
Ga5 -0.00027 0.00131 -0.00104
Ga6 -0.00107 -0.00082 0.00050
Ga7 0.01264 -0.00568 0.00498
Ga8 0.01359 0.00278 0.00263
Ga9 0.00907 -0.00881 -0.01707
Ga10 -0.00075 0.00100 -0.00010
Ga11 0.00017 -0.00027 -0.00144
Ga12 -0.00051 0.00071 -0.00042
Ga13 0.00023 -0.00047 -0.00005
Ga14 -0.00007 -0.00017 0.00027
Ga15 0.00231 0.00267 0.00371
Ga16 -0.00091 0.00114 0.00009
Ga17 0.00027 0.00042 0.00087
Ga18 0.00004 -0.00106 -0.00046
Ga19 0.00074 0.00001 -0.00050
Ga20 -0.00077 0.00025 0.00121
Ga21 -0.00066 -0.00177 -0.00136
Ga22 -0.00590 -0.00341 -0.00162
Ga23 0.00101 -0.00130 -0.00096
Ga24 -0.00050 -0.00021 -0.00019
Ga25 0.00197 0.00318 0.00275
Ga26 0.00012 -0.00024 0.00043
Ga27 -0.00124 -0.00033 -0.00048
Ga28 -0.00019 -0.00035 -0.00066
Ga29 0.00096 -0.00052 0.00061
Ga30 0.00037 0.00079 -0.00002
Ga31 -0.00070 0.00008 -0.00080
Ga32 0.00043 -0.00008 0.00001

Ga2 moved by -0.01500 0.00002 -0.00004; energy -181670.409330
Co1 -0.00147 -0.00208 0.00027
Co2 0.00211 -0.00049 -0.00020
Co3 -0.00040 0.00182 0.00044
Co4 -0.00045 -0.00077 -0.00099
Zn1 -0.00079 0.00025 0.00013
Zn2 -0.01069 -0.00882 0.01575
Zn3 0.00144 -0.00244 -0.00199
Zn4 -0.00174 0.00074 0.00214
Zn5 0.00070 0.00054 0.00037
Zn6 -0.00025 -0.00180 -0.00030
Zn7 -0.00130 0.00020 0.00020
Zn8 -0.00097 0.00305 0.00050
Zn9 -0.00024 -0.00079 0.00062
Zn10 0.00071 -0.00015 -0.00072
Zn11 -0.00039 0.00019 -0.00041
Zn12 0.00214 0.00049 0.00127
Ga1 -0.00112 -0.00035 -0.00085
Ga2 0.04459 -0.00003 -0.01488
Ga3 0.00268 0.00072 0.00120
Ga4 0.00283 0.00069 -0.00600
Ga5 -0.00071 0.00125 -0.00101
Ga6 -0.00094 -0.00071 -0.00054
Ga7 -0.01062 0.00356 -0.00646
Ga8 -0.01387 -0.00601 -0.00300
Ga9 -0.01195 0.00879 0.01656
Ga10 -0.00016 0.00103 0.00146
Ga11 -0.00026 0.00014 0.00067
Ga12 -0.00033 0.00058 -0.00082
Ga13 0.00034 -0.00039 0.00030
Ga14 0.00027 -0.00025 0.00032
Ga15 -0.00074 -0.00009 -0.00232
Ga16 -0.00120 0.00083 0.00068
Ga17 -0.00006 0.00055 0.00034
Ga18 -0.00001 -0.00051 -0.00048
Ga19 0.00056 -0.00043 -0.00062
Ga20 -0.00040 -0.00014 0.00011
Ga21 0.00067 0.00452 0.00155
Ga22 0.00501 0.00063 0.00043
Ga23 0.00134 -0.00052 -0.00028
Ga24 0.00036 -0.00008 0.00034
Ga25 -0.00408 -0.00379 -0.00197
Ga26 0.00043 -0.00012 0.00012
Ga27 -0.00052 -0.00055 -0.00016
Ga28 -0.00102 -0.00086 -0.00067
Ga29 -0.00010 0.00069 -0.00005
Ga30 0.00077 0.00024 -0.00031
Ga31 -0.00048 -0.00014 -0.00068
Ga32 0.00030 0.00082 -0.00005

Ga2 moved by 0.00064 0.01499 -0.00012; energy -181670.409392
Co1 0.00146 0.00159 -0.00131
Co2 0.00237 -0.00011 -0.00063
Co3 -0.00105 0.00135 0.00060
Co4 0.00033 -0.00067 0.00025
Zn1 -0.00081 -0.00100 -0.00017
Zn2 0.00479 -0.00234 -0.00952
Zn3 0.00350 0.01050 0.00400
Zn4 -0.00178 0.00083 0.00229
Zn5 0.00099 0.00070 0.00057
Zn6 0.00135 -0.00063 0.00305
Zn7 -0.00020 -0.00109 0.00062
Zn8 0.00070 0.00193 0.00040
Zn9 -0.00014 0.00064 0.00017
Zn10 0.00121 -0.00053 0.00000
Zn11 -0.00050 -0.00027 -0.00004
Zn12 0.00162 0.00043 0.00037
Ga1 -0.00080 -0.00069 0.00000
Ga2 -0.00078 -0.04057 0.00502
Ga3 0.00045 0.00299 0.00164
Ga4 -0.00277 0.00119 -0.00711
Ga5 -0.00009 0.00184 -0.00099
Ga6 -0.00034 -0.00064 -0.00014
Ga7 -0.00209 -0.00297 -0.00270
Ga8 -0.00197 -0.00413 0.00047
Ga9 -0.01308 0.00094 0.00806
Ga10 0.00239 0.00243 0.00082
Ga11 -0.00003 0.00018 -0.00173
Ga12 -0.00066 0.00023 -0.00019
Ga13 0.00054 -0.00051 0.00021
Ga14 0.00044 -0.00011 0.00010
Ga15 0.00153 0.00142 0.00254
Ga16 -0.00158 0.00153 0.00082
Ga17 0.00010 0.00042 0.00041
Ga18 -0.00005 -0.00073 -0.00061
Ga19 0.00122 -0.00011 -0.00080
Ga20 -0.00072 0.00009 0.00155
Ga21 -0.00355 0.00220 0.00722
Ga22 0.00026 0.01350 -0.01643
Ga23 0.00109 -0.00099 -0.00046
Ga24 -0.00147 0.00093 -0.00040
Ga25 0.00850 0.01048 0.00403
Ga26 -0.00018 -0.00057 0.00020
Ga27 -0.00043 -0.00046 -0.00044
Ga28 -0.00076 -0.00050 -0.00082
Ga29 -0.00016 -0.00002 -0.00026
Ga30 0.00112 0.00022 0.00007
Ga31 -0.00042 0.00005 -0.00059
Ga32 0.00046 0.00101 -0.00014

Ga2 moved by -0.00064 -0.01499 0.00012; energy -181670.409419
Co1 -0.00306 -0.00284 0.00073
Co2 0.00292 -0.00075 -0.00022
Co3 -0.00003 0.00201 0.00027
Co4 0.00012 -0.00106 -0.00069
Zn1 -0.00083 0.00168 0.00003
Zn2 -0.00803 -0.00163 0.00899
Zn3 -0.00287 -0.00811 -0.00473
Zn4 -0.00133 0.00049 0.00163
Zn5 0.00059 0.00056 -0.00037
Zn6 -0.00182 -0.00046 0.00055
Zn7 -0.00135 -0.00017 -0.00022
Zn8 0.00086 0.00152 0.00040
Zn9 -0.00033 -0.00047 0.00050
Zn10 0.00044 0.00025 -0.00099
Zn11 -0.00027 0.00099 -0.00061
Zn12 0.00212 0.00029 0.00107
Ga1 -0.00106 -0.00069 -0.00078
Ga2 0.00432 0.04129 -0.00581
Ga3 0.00249 0.00023 0.00080
Ga4 0.00360 -0.00339 0.00535
Ga5 -0.00089 0.00075 -0.00106
Ga6 -0.00165 -0.00087 0.00009
Ga7 0.00376 0.00106 0.00088
Ga8 0.00257 0.00079 -0.00063
Ga9 0.01051 -0.00144 -0.00914
Ga10 -0.00324 -0.00046 0.00053
Ga11 -0.00003 -0.00030 0.00096
Ga12 -0.00017 0.00107 -0.00106
Ga13 0.00003 -0.00036 0.00003
Ga14 -0.00024 -0.00032 0.00049
Ga15 0.00002 0.00115 -0.00116
Ga16 -0.00052 0.00044 -0.00006
Ga17 0.00009 0.00055 0.00082
Ga18 0.00009 -0.00082 -0.00032
Ga19 0.00008 -0.00030 -0.00033
Ga20 -0.00044 0.00001 -0.00024
Ga21 0.00375 0.00054 -0.00724
Ga22 -0.00118 -0.01705 0.01601
Ga23 0.00126 -0.00083 -0.00076
Ga24 0.00133 -0.00123 0.00056
Ga25 -0.01109 -0.01179 -0.00348
Ga26 0.00072 0.00022 0.00034
Ga27 -0.00133 -0.00041 -0.00020
Ga28 -0.00045 -0.00071 -0.00052
Ga29 0.00100 0.00017 0.00082
Ga30 0.00003 0.00082 -0.00043
Ga31 -0.00077 -0.00010 -0.00090
Ga32 0.00026 -0.00029 0.00009

Ga2 moved by 0.00145 0.00513 0.01402; energy -181670.408997
Co1 0.00346 0.00238 0.03553
Co2 0.00314 0.00029 0.00032
Co3 -0.00115 0.00138 0.00098
Co4 0.00051 -0.00089 0.00069
Zn1 -0.00121 -0.00014 -0.00004
Zn2 -0.01572 -0.00908 0.01649
Zn3 0.00408 0.01299 0.00312
Zn4 -0.00178 0.00069 0.00191
Zn5 0.00020 0.00053 -0.00118
Zn6 0.00202 0.00024 0.00435
Zn7 -0.00041 -0.00182 0.00037
Zn8 0.00007 0.00281 0.00116
Zn9 -0.00097 -0.00003 0.00011
Zn10 0.00106 -0.00023 -0.00007
Zn11 -0.00074 0.00095 0.00000
Zn12 0.00189 -0.00004 -0.00074
Ga1 -0.00057 -0.00111 -0.00101
Ga2 0.01113 -0.01092 -0.10477
Ga3 0.00139 0.00088 0.00169
Ga4 0.00449 -0.00860 0.00700
Ga5 -0.00029 0.00202 -0.00057
Ga6 0.00004 -0.00137 0.00008
Ga7 0.00970 -0.00541 0.00052
Ga8 0.00326 -0.00108 0.00096
Ga9 -0.02205 0.00875 0.00831
Ga10 -0.00038 0.00008 0.00094
Ga11 -0.00254 -0.00137 0.00230
Ga12 -0.00089 0.00037 -0.00065
Ga13 0.00073 -0.00025 0.00089
Ga14 0.00013 -0.00038 0.00001
Ga15 0.00450 0.00296 0.00418
Ga16 -0.00284 0.00320 0.00300
Ga17 0.00073 -0.00033 0.00105
Ga18 0.00023 -0.00106 -0.00047
Ga19 0.00095 0.00033 -0.00040
Ga20 -0.00056 0.00058 0.00052
Ga21 -0.00516 0.00902 0.01097
Ga22 -0.00219 -0.01190 0.00025
Ga23 0.00124 -0.00112 -0.00046
Ga24 -0.00091 -0.00030 0.00000
Ga25 0.00516 0.00762 0.00147
Ga26 0.00003 -0.00042 0.00050
Ga27 -0.00105 -0.00051 -0.00033
Ga28 -0.00090 -0.00042 -0.00048
Ga29 0.00137 -0.00224 0.00195
Ga30 0.00116 0.00081 0.00021
Ga31 -0.00057 0.00007 -0.00078
Ga32 0.00021 0.00210 0.00013

Ga2 moved by -0.00145 -0.00513 -0.01402; energy -181670.408942
Co1 -0.00476 -0.00358 -0.03300
Co2 0.00215 -0.00116 -0.00117
Co3 0.00007 0.00200 -0.00013
Co4 -0.00004 -0.00082 -0.00109
Zn1 -0.00044 0.00083 -0.00009
Zn2 0.01287 0.00558 -0.01728
Zn3 -0.00344 -0.01051 -0.00398
Zn4 -0.00133 0.00062 0.00203
Zn5 0.00139 0.00074 0.00138
Zn6 -0.00249 -0.00135 -0.00077
Zn7 -0.00112 0.00055 0.00001
Zn8 0.00149 0.00063 -0.00037
Zn9 0.00051 0.00022 0.00054
Zn10 0.00057 -0.00002 -0.00092
Zn11 -0.00003 -0.00022 -0.00067
Zn12 0.00185 0.00076 0.00218
Ga1 -0.00129 -0.00025 0.00023
Ga2 -0.00845 0.00991 0.10153
Ga3 0.00162 0.00235 0.00074
Ga4 -0.00365 0.00663 -0.00879
Ga5 -0.00069 0.00054 -0.00148
Ga6 -0.00203 -0.00016 -0.00013
Ga7 -0.00782 0.00337 -0.00232
Ga8 -0.00275 -0.00224 -0.00105
Ga9 0.01891 -0.00891 -0.00917
Ga10 -0.00055 0.00190 0.00039
Ga11 0.00243 0.00123 -0.00303
Ga12 0.00005 0.00093 -0.00059
Ga13 -0.00016 -0.00062 -0.00064
Ga14 0.00006 -0.00004 0.00060
Ga15 -0.00287 -0.00034 -0.00273
Ga16 0.00071 -0.00119 -0.00213
Ga17 -0.00053 0.00130 0.00016
Ga18 -0.00018 -0.00049 -0.00046
Ga19 0.00034 -0.00076 -0.00076
Ga20 -0.00058 -0.00049 0.00077
Ga21 0.00555 -0.00670 -0.01131
Ga22 0.00126 0.00893 -0.00144
Ga23 0.00111 -0.00069 -0.00078
Ga24 0.00078 -0.00001 0.00014
Ga25 -0.00742 -0.00841 -0.00060
Ga26 0.00051 0.00005 0.00005
Ga27 -0.00072 -0.00037 -0.00030
Ga28 -0.00032 -0.00079 -0.00086
Ga29 -0.00049 0.00234 -0.00130
Ga30 -0.00003 0.00021 -0.00052
Ga31 -0.00061 -0.00013 -0.00070
Ga32 0.00052 -0.00138 -0.00020

Ga3 moved by 0.01500 -0.00002 0.00004; energy -181670.409043
Co1 0.00002 -0.00040 -0.00022
Co2 0.00209 -0.00057 -0.00031
Co3 0.00100 0.00143 -0.00040
Co4 0.00059 -0.00094 -0.00012
Zn1 0.00628 0.00776 -0.01621
Zn2 -0.00155 -0.00342 -0.00141
Zn3 -0.00034 -0.00196 0.00814
Zn4 -0.00161 0.00079 0.00265
Zn5 0.00073 0.00049 0.00018
Zn6 0.00021 -0.00023 0.00168
Zn7 -0.00120 -0.00191 0.00070
Zn8 0.00059 0.00106 0.00005
Zn9 -0.00027 0.00005 0.00034
Zn10 -0.00008 0.00042 -0.00050
Zn11 0.00063 0.00094 0.00014
Zn12 0.00153 0.00025 0.00103
Ga1 -0.00059 -0.00124 -0.00060
Ga2 0.00036 -0.00129 0.00002
Ga3 -0.09150 -0.00744 -0.01564
Ga4 0.00131 0.01667 0.00849
Ga5 0.03057 -0.00883 0.01762
Ga6 0.00279 -0.00044 -0.00060
Ga7 0.00110 -0.00100 -0.00097
Ga8 -0.00025 0.00122 -0.00049
Ga9 -0.00036 0.00010 -0.00061
Ga10 0.04523 -0.01239 0.00239
Ga11 0.00027 0.00019 -0.00085
Ga12 -0.00051 0.00112 -0.00045
Ga13 0.00048 -0.00017 0.00016
Ga14 -0.00035 -0.00050 0.00081
Ga15 0.00059 0.00154 0.00000
Ga16 -0.00116 0.00077 0.00064
Ga17 -0.00049 0.00026 -0.00031
Ga18 -0.00032 -0.00106 0.00007
Ga19 0.00252 -0.00083 -0.00159
Ga20 -0.00011 0.00022 0.00099
Ga21 0.00035 0.00147 -0.00023
Ga22 -0.00041 -0.00086 -0.00058
Ga23 0.00064 -0.00292 -0.00402
Ga24 0.00079 0.01311 0.00129
Ga25 -0.00025 -0.00092 0.00010
Ga26 0.00073 0.00017 0.00067
Ga27 -0.00071 -0.00021 -0.00018
Ga28 -0.00033 -0.00062 -0.00114
Ga29 0.00027 -0.00008 0.00049
Ga30 0.00120 -0.00004 -0.00055
Ga31 -0.00093 0.00019 -0.00069
Ga32 0.00046 0.00005 0.00001

Ga3 moved by -0.01500 0.00002 -0.00004; energy -181670.408997
Co1 -0.00155 -0.00075 -0.00027
Co2 0.00318 -0.00028 -0.00057
Co3 -0.00212 0.00193 0.00124
Co4 -0.00012 -0.00081 -0.00033
Zn1 -0.00778 -0.00684 0.01561
Zn2 -0.00168 -0.00040 0.00095
Zn3 0.00072 0.00397 -0.00908
Zn4 -0.00148 0.00051 0.00128
Zn5 0.00085 0.00075 0.00001
Zn6 -0.00065 -0.00086 0.00191
Zn7 -0.00035 0.00065 -0.00034
Zn8 0.00096 0.00240 0.00075
Zn9 -0.00018 0.00015 0.00032
Zn10 0.00175 -0.00071 -0.00049
Zn11 -0.00142 -0.00018 -0.00079
Zn12 0.00218 0.00047 0.00038
Ga1 -0.00126 -0.00012 -0.00017
Ga2 0.00274 0.00064 -0.00068
Ga3 0.09318 0.01088 0.01975
Ga4 -0.00020 -0.01892 -0.01019
Ga5 -0.03294 0.01183 -0.02089
Ga6 -0.00473 -0.00108 0.00058
Ga7 0.00066 -0.00096 -0.00081
Ga8 0.00078 -0.00456 0.00033
Ga9 -0.00215 -0.00054 -0.00052
Ga10 -0.04371 0.01353 -0.00094
Ga11 -0.00037 -0.00033 0.00011
Ga12 -0.00034 0.00019 -0.00078
Ga13 0.00010 -0.00071 0.00008
Ga14 0.00056 0.00007 -0.00019
Ga15 0.00101 0.00104 0.00143
Ga16 -0.00096 0.00121 0.00016
Ga17 0.00068 0.00073 0.00153
Ga18 0.00036 -0.00048 -0.00099
Ga19 -0.00119 0.00048 0.00046
Ga20 -0.00103 -0.00012 0.00030
Ga21 -0.00024 0.00125 0.00044
Ga22 -0.00051 -0.00208 -0.00051
Ga23 0.00182 0.00101 0.00264
Ga24 -0.00107 -0.01337 -0.00117
Ga25 -0.00192 0.00042 0.00070
Ga26 -0.00018 -0.00053 -0.00011
Ga27 -0.00105 -0.00067 -0.00046
Ga28 -0.00090 -0.00059 -0.00020
Ga29 0.00058 0.00022 0.00010
Ga30 -0.00007 0.00108 0.00024
Ga31 -0.00024 -0.00024 -0.00078
Ga32 0.00027 0.00068 -0.00006

Ga3 moved by 0.00064 0.01499 -0.00012; energy -181670.409253
Co1 -0.00112 0.00083 -0.00056
Co2 0.00228 -0.00056 0.00021
Co3 -0.00030 0.00238 0.00079
Co4 0.00070 -0.00033 -0.00023
Zn1 0.00784 0.00245 -0.01037
Zn2 -0.00307 -0.00023 0.00078
Zn3 -0.00164 0.00382 -0.01082
Zn4 -0.00229 0.00059 0.00103
Zn5 -0.00100 0.00024 -0.00205
Zn6 -0.00107 -0.00147 0.00125
Zn7 -0.00210 0.00221 -0.00097
Zn8 0.00023 0.00221 0.00051
Zn9 -0.00014 0.00028 0.00025
Zn10 0.00096 0.00079 -0.00100
Zn11 0.00048 0.00117 -0.00100
Zn12 0.00214 0.00033 0.00041
Ga1 -0.00038 -0.00047 0.00114
Ga2 0.00239 0.00093 -0.00167
Ga3 -0.01177 -0.07387 -0.01038
Ga4 0.01268 0.02412 0.01878
Ga5 -0.00587 -0.00546 -0.00365
Ga6 -0.00114 -0.00078 0.00028
Ga7 0.00080 -0.00107 -0.00088
Ga8 0.00175 0.00055 -0.00095
Ga9 -0.00089 0.00060 -0.00105
Ga10 -0.01067 -0.00149 0.00092
Ga11 -0.00016 0.00036 -0.00037
Ga12 0.00011 0.00053 -0.00053
Ga13 0.00030 -0.00061 0.00002
Ga14 -0.00022 -0.00022 0.00056
Ga15 0.00130 0.00169 0.00075
Ga16 -0.00097 0.00071 0.00115
Ga17 0.00041 0.00130 0.00110
Ga18 0.00068 -0.00090 -0.00082
Ga19 -0.00263 0.00061 0.00071
Ga20 -0.00080 0.00019 0.00079
Ga21 0.00108 0.00118 -0.00029
Ga22 -0.00076 -0.00061 -0.00050
Ga23 -0.00236 0.00136 0.01599
Ga24 0.01544 0.03788 0.00199
Ga25 0.00006 -0.00084 0.00072
Ga26 0.00066 0.00000 -0.00030
Ga27 -0.00117 -0.00053 -0.00007
Ga28 -0.00026 -0.00049 -0.00049
Ga29 0.00054 0.00000 0.00018
Ga30 0.00030 0.00032 -0.00144
Ga31 -0.00087 0.00021 -0.00102
Ga32 0.00054 0.00010 0.00110

Ga3 moved by -0.00064 -0.01499 0.00012; energy -181670.409040
Co1 -0.00042 -0.00204 0.00013
Co2 0.00300 -0.00030 -0.00106
Co3 -0.00081 0.00097 0.00006
Co4 -0.00025 -0.00140 -0.00020
Zn1 -0.00934 -0.00189 0.01007
Zn2 -0.00015 -0.00355 -0.00123
Zn3 0.00224 -0.00172 0.00998
Zn4 -0.00081 0.00072 0.00289
Zn5 0.00259 0.00101 0.00226
Zn6 0.00064 0.00039 0.00236
Zn7 0.00053 -0.00347 0.00136
Zn8 0.00135 0.00123 0.00029
Zn9 -0.00030 -0.00008 0.00040
Zn10 0.00071 -0.00104 0.00001
Zn11 -0.00123 -0.00043 0.00034
Zn12 0.00159 0.00039 0.00100
Ga1 -0.00146 -0.00089 -0.00194
Ga2 0.00073 -0.00164 0.00104
Ga3 0.01432 0.07602 0.01313
Ga4 -0.01246 -0.02735 -0.02151
Ga5 0.00501 0.00789 0.00172
Ga6 -0.00086 -0.00076 -0.00036
Ga7 0.00093 -0.00088 -0.00092
Ga8 -0.00124 -0.00395 0.00078
Ga9 -0.00163 -0.00102 -0.00006
Ga10 0.00975 0.00369 0.00040
Ga11 0.00008 -0.00050 -0.00037
Ga12 -0.00096 0.00076 -0.00072
Ga13 0.00026 -0.00026 0.00022
Ga14 0.00042 -0.00020 0.00005
Ga15 0.00025 0.00089 0.00067
Ga16 -0.00114 0.00127 -0.00037
Ga17 -0.00021 -0.00032 0.00011
Ga18 -0.00062 -0.00066 -0.00010
Ga19 0.00391 -0.00104 -0.00187
Ga20 -0.00035 -0.00007 0.00053
Ga21 -0.00097 0.00156 0.00052
Ga22 -0.00019 -0.00234 -0.00060
Ga23 0.00463 -0.00320 -0.01682
Ga24 -0.01471 -0.03603 -0.00164
Ga25 -0.00221 0.00039 0.00006
Ga26 -0.00010 -0.00036 0.00087
Ga27 -0.00060 -0.00036 -0.00055
Ga28 -0.00096 -0.00071 -0.00083
Ga29 0.00031 0.00016 0.00041
Ga30 0.00084 0.00071 0.00113
Ga31 -0.00030 -0.00025 -0.00046
Ga32 0.00019 0.00063 -0.00115

Ga3 moved by 0.00145 0.00513 0.01402; energy -181670.408979
Co1 -0.00102 -0.00047 0.00065
Co2 0.00191 -0.00064 0.00100
Co3 0.00019 0.00154 0.00162
Co4 0.00040 -0.00074 -0.00024
Zn1 -0.00898 -0.00657 0.01163
Zn2 -0.00285 -0.00028 -0.00108
Zn3 0.00930 -0.01228 0.01747
Zn4 -0.00180 0.00031 0.00317
Zn5 -0.00083 0.00022 -0.00158
Zn6 -0.00053 -0.00097 0.00144
Zn7 -0.00053 -0.00101 -0.00053
Zn8 0.00005 0.00180 0.00048
Zn9 0.00021 0.00008 0.00045
Zn10 0.00027 0.00034 -0.00057
Zn11 0.00045 0.00090 -0.00117
Zn12 0.00196 0.00009 0.00057
Ga1 -0.00100 -0.00066 0.00261
Ga2 0.00175 0.00043 -0.00042
Ga3 -0.02627 -0.03569 -0.08743
Ga4 0.01287 0.03041 0.01763
Ga5 0.02081 -0.00783 0.00949
Ga6 -0.00140 -0.00077 0.00070
Ga7 0.00088 -0.00105 -0.00095
Ga8 -0.00005 -0.00011 0.00016
Ga9 -0.00174 -0.00125 0.00037
Ga10 -0.00099 0.00072 -0.00246
Ga11 0.00006 -0.00013 -0.00070
Ga12 -0.00008 0.00051 -0.00056
Ga13 0.00072 -0.00073 0.00067
Ga14 -0.00018 -0.00043 0.00001
Ga15 -0.00001 0.00158 0.00011
Ga16 -0.00112 0.00065 0.00036
Ga17 -0.00009 -0.00009 -0.00019
Ga18 0.00044 -0.00076 -0.00092
Ga19 -0.00091 0.00048 0.00051
Ga20 -0.00082 0.00029 0.00103
Ga21 0.00083 0.00143 -0.00034
Ga22 -0.00105 -0.00106 -0.00053
Ga23 -0.00615 0.01718 0.03112
Ga24 0.00736 0.01531 -0.00321
Ga25 -0.00019 -0.00167 0.00076
Ga26 0.00032 -0.00020 0.00076
Ga27 -0.00068 0.00022 0.00012
Ga28 -0.00039 -0.00011 -0.00020
Ga29 -0.00002 0.00019 0.00023
Ga30 -0.00017 0.00038 -0.00093
Ga31 -0.00102 -0.00018 -0.00114
Ga32 0.00008 0.00065 0.00000

Ga3 moved by -0.00145 -0.00513 -0.01402; energy -181670.408982
Co1 -0.00054 -0.00070 -0.00114
Co2 0.00337 -0.00020 -0.00193
Co3 -0.00131 0.00183 -0.00077
Co4 0.00005 -0.00101 -0.00020
Zn1 0.00769 0.00750 -0.01202
Zn2 -0.00038 -0.00354 0.00064
Zn3 -0.00845 0.01373 -0.01782
Zn4 -0.00131 0.00099 0.00074
Zn5 0.00242 0.00100 0.00179
Zn6 0.00010 -0.00011 0.00214
Zn7 -0.00103 -0.00026 0.00093
Zn8 0.00153 0.00165 0.00031
Zn9 -0.00066 0.00011 0.00021
Zn10 0.00136 -0.00066 -0.00040
Zn11 -0.00118 -0.00014 0.00055
Zn12 0.00176 0.00064 0.00085
Ga1 -0.00083 -0.00067 -0.00343
Ga2 0.00137 -0.00109 -0.00022
Ga3 0.03042 0.03907 0.08844
Ga4 -0.01271 -0.03404 -0.01999
Ga5 -0.02229 0.01058 -0.01156
Ga6 -0.00059 -0.00077 -0.00075
Ga7 0.00086 -0.00092 -0.00084
Ga8 0.00061 -0.00327 -0.00033
Ga9 -0.00078 0.00084 -0.00150
Ga10 -0.00021 0.00137 0.00381
Ga11 -0.00015 0.00000 -0.00004
Ga12 -0.00077 0.00079 -0.00068
Ga13 -0.00016 -0.00015 -0.00042
Ga14 0.00038 0.00000 0.00060
Ga15 0.00156 0.00102 0.00129
Ga16 -0.00100 0.00135 0.00042
Ga17 0.00026 0.00109 0.00139
Ga18 -0.00040 -0.00078 0.00001
Ga19 0.00223 -0.00089 -0.00169
Ga20 -0.00033 -0.00018 0.00031
Ga21 -0.00073 0.00133 0.00054
Ga22 0.00011 -0.00189 -0.00058
Ga23 0.00804 -0.01789 -0.03047
Ga24 -0.00741 -0.01538 0.00320
Ga25 -0.00197 0.00120 0.00004
Ga26 0.00030 -0.00012 -0.00013
Ga27 -0.00107 -0.00110 -0.00075
Ga28 -0.00085 -0.00111 -0.00112
Ga29 0.00088 -0.00004 0.00035
Ga30 0.00132 0.00060 0.00060
Ga31 -0.00015 0.00014 -0.00033
Ga32 0.00064 0.00007 -0.00007

Ga4 moved by 0.01500 -0.00002 0.00004; energy -181670.409140
Co1 -0.00072 0.00001 -0.00109
Co2 0.00223 -0.00064 -0.00042
Co3 0.00016 0.00180 0.00026
Co4 0.00060 -0.00084 -0.00069
Zn1 -0.00074 0.00230 -0.00058
Zn2 0.03146 -0.01091 0.00270
Zn3 0.00102 0.00193 0.00040
Zn4 -0.00142 0.00094 0.00204
Zn5 0.00497 0.00349 0.01581
Zn6 0.00149 0.00553 0.00408
Zn7 -0.00062 -0.00005 0.00021
Zn8 0.00000 0.00160 0.00028
Zn9 -0.00004 0.00022 0.00032
Zn10 0.00107 -0.00059 -0.00019
Zn11 -0.00077 0.00027 -0.00079
Zn12 0.00156 0.00008 0.00027
Ga1 0.00924 0.00178 -0.01608
Ga2 -0.00080 -0.00342 0.00546
Ga3 0.00214 0.01434 0.01024
Ga4 -0.07313 -0.02013 0.00316
Ga5 0.00194 -0.00502 -0.00102
Ga6 -0.00104 -0.00043 0.00033
Ga7 -0.00049 -0.00144 -0.00019
Ga8 0.01725 0.01149 -0.02134
Ga9 -0.00107 -0.00034 -0.00201
Ga10 0.00343 0.00171 0.00118
Ga11 -0.00007 0.00010 -0.00049
Ga12 -0.00033 0.00075 0.00000
Ga13 0.00015 -0.00102 0.00065
Ga14 0.00018 -0.00077 -0.00012
Ga15 0.00085 0.00151 0.00068
Ga16 -0.00096 0.00078 0.00025
Ga17 -0.00078 -0.00080 0.00161
Ga18 -0.00008 -0.00040 -0.00066
Ga19 0.00076 0.00037 -0.00050
Ga20 0.00201 -0.00066 -0.00072
Ga21 0.00027 -0.00147 -0.00104
Ga22 -0.00073 -0.00126 0.00020
Ga23 0.00162 -0.00138 -0.00110
Ga24 0.00022 -0.00073 0.00038
Ga25 -0.00066 0.00071 0.00045
Ga26 0.00045 -0.00016 0.00075
Ga27 -0.00106 0.00029 -0.00031
Ga28 -0.00046 -0.00072 -0.00072
Ga29 0.00068 0.00046 -0.00003
Ga30 0.00052 -0.00003 -0.00029
Ga31 -0.00066 0.00028 -0.00134
Ga32 0.00034 0.00044 0.00001

Ga4 moved by -0.01500 0.00002 -0.00004; energy -181670.409196
Co1 -0.00084 -0.00120 0.00063
Co2 0.00310 -0.00020 -0.00042
Co3 -0.00123 0.00155 0.00056
Co4 -0.00013 -0.00093 0.00024
Zn1 -0.00092 -0.00159 0.00044
Zn2 -0.03303 0.00649 -0.00297
Zn3 -0.00050 0.00008 -0.00140
Zn4 -0.00171 0.00036 0.00189
Zn5 -0.00336 -0.00231 -0.01601
Zn6 -0.00191 -0.00669 -0.00051
Zn7 -0.00093 -0.00122 0.00017
Zn8 0.00155 0.00184 0.00054
Zn9 -0.00044 -0.00004 0.00033
Zn10 0.00058 0.00031 -0.00080
Zn11 0.00000 0.00046 0.00011
Zn12 0.00214 0.00065 0.00115
Ga1 -0.01075 -0.00301 0.01460
Ga2 0.00386 0.00271 -0.00603
Ga3 0.00064 -0.01095 -0.00776
Ga4 0.07255 0.01898 -0.00485
Ga5 -0.00290 0.00773 -0.00102
Ga6 -0.00095 -0.00112 -0.00035
Ga7 0.00225 -0.00050 -0.00163
Ga8 -0.01722 -0.01549 0.02208
Ga9 -0.00144 -0.00007 0.00086
Ga10 -0.00429 0.00031 0.00019
Ga11 -0.00002 -0.00023 -0.00026
Ga12 -0.00055 0.00054 -0.00124
Ga13 0.00044 0.00016 -0.00041
Ga14 0.00001 0.00035 0.00074
Ga15 0.00071 0.00107 0.00073
Ga16 -0.00115 0.00121 0.00054
Ga17 0.00102 0.00175 -0.00043
Ga18 0.00012 -0.00116 -0.00027
Ga19 0.00054 -0.00075 -0.00064
Ga20 -0.00315 0.00072 0.00196
Ga21 -0.00015 0.00418 0.00123
Ga22 -0.00018 -0.00167 -0.00129
Ga23 0.00075 -0.00043 -0.00014
Ga24 -0.00035 0.00044 -0.00023
Ga25 -0.00148 -0.00120 0.00035
Ga26 0.00011 -0.00019 -0.00019
Ga27 -0.00069 -0.00116 -0.00034
Ga28 -0.00078 -0.00049 -0.00058
Ga29 0.00017 -0.00032 0.00061
Ga30 0.00063 0.00107 -0.00002
Ga31 -0.00053 -0.00035 -0.00013
Ga32 0.00039 0.00029 -0.00005

Ga4 moved by 0.00064 0.01499 -0.00012; energy -181670.409259
Co1 -0.00122 -0.00035 0.00156
Co2 0.00411 0.00140 -0.00155
Co3 -0.00001 0.00142 0.00004
Co4 0.00125 0.00198 0.00255
Zn1 -0.00045 0.00189 -0.00079
Zn2 -0.00769 -0.00428 0.00047
Zn3 0.00003 0.00083 0.00068
Zn4 -0.00173 0.00122 0.00175
Zn5 0.00466 0.00040 0.00874
Zn6 0.00080 0.00541 0.00507
Zn7 -0.00095 -0.00120 -0.00056
Zn8 0.00031 0.00139 0.00024
Zn9 -0.00022 0.00033 0.00020
Zn10 0.00035 0.00201 -0.00089
Zn11 -0.00109 0.00016 -0.00008
Zn12 0.00196 0.00088 0.00142
Ga1 0.00072 -0.00147 -0.00308
Ga2 -0.00028 0.00187 -0.00885
Ga3 0.01952 0.02774 0.02549
Ga4 -0.02209 -0.06293 -0.01106
Ga5 -0.01189 0.01638 -0.00384
Ga6 -0.00091 -0.00052 0.00062
Ga7 0.00004 -0.00046 -0.00070
Ga8 0.01654 0.00481 -0.01484
Ga9 -0.00098 -0.00071 -0.00252
Ga10 0.00043 0.00027 0.00147
Ga11 -0.00002 0.00004 -0.00024
Ga12 -0.00041 0.00054 -0.00149
Ga13 0.00042 0.00002 0.00044
Ga14 -0.00005 -0.00050 0.00004
Ga15 0.00111 0.00083 0.00075
Ga16 -0.00091 0.00062 0.00028
Ga17 -0.00069 0.00077 -0.00139
Ga18 -0.00030 -0.00170 -0.00067
Ga19 0.00090 -0.00073 -0.00027
Ga20 -0.00261 0.00072 0.00176
Ga21 0.00082 0.00310 0.00169
Ga22 0.00009 -0.00147 -0.00047
Ga23 0.00136 -0.00178 -0.00095
Ga24 -0.00043 -0.00136 -0.00058
Ga25 -0.00003 0.00048 0.00026
Ga26 0.00021 0.00004 0.00037
Ga27 -0.00106 0.00019 -0.00027
Ga28 -0.00006 -0.00020 -0.00014
Ga29 0.00037 0.00005 -0.00002
Ga30 0.00109 0.00127 0.00003
Ga31 -0.00097 0.00019 -0.00066
Ga32 -0.00004 0.00044 -0.00001

Ga4 moved by -0.00064 -0.01499 0.00012; energy -181670.409239
Co1 -0.00034 -0.00081 -0.00204
Co2 0.00119 -0.00222 0.00067
Co3 -0.00107 0.00193 0.00080
Co4 -0.00082 -0.00368 -0.00300
Zn1 -0.00117 -0.00121 0.00067
Zn2 0.00439 0.00059 -0.00097
Zn3 0.00048 0.00118 -0.00170
Zn4 -0.00139 0.00011 0.00216
Zn5 -0.00304 0.00101 -0.00853
Zn6 -0.00144 -0.00700 -0.00162
Zn7 -0.00060 -0.00004 0.00095
Zn8 0.00124 0.00203 0.00058
Zn9 -0.00025 -0.00014 0.00046
Zn10 0.00129 -0.00231 -0.00011
Zn11 0.00032 0.00058 -0.00060
Zn12 0.00177 -0.00018 -0.00002
Ga1 -0.00264 0.00006 0.00238
Ga2 0.00345 -0.00255 0.00842
Ga3 -0.01588 -0.02334 -0.02191
Ga4 0.02337 0.05925 0.00783
Ga5 0.01047 -0.01317 0.00185
Ga6 -0.00108 -0.00103 -0.00066
Ga7 0.00172 -0.00149 -0.00110
Ga8 -0.01638 -0.00814 0.01506
Ga9 -0.00154 0.00032 0.00141
Ga10 -0.00131 0.00169 -0.00014
Ga11 -0.00008 -0.00017 -0.00051
Ga12 -0.00044 0.00076 0.00025
Ga13 0.00017 -0.00090 -0.00019
Ga14 0.00024 0.00007 0.00055
Ga15 0.00046 0.00176 0.00065
Ga16 -0.00121 0.00136 0.00051
Ga17 0.00090 0.00018 0.00257
Ga18 0.00035 0.00016 -0.00026
Ga19 0.00040 0.00034 -0.00088
Ga20 0.00145 -0.00061 -0.00042
Ga21 -0.00074 -0.00034 -0.00150
Ga22 -0.00101 -0.00145 -0.00064
Ga23 0.00101 -0.00004 -0.00029
Ga24 0.00028 0.00103 0.00074
Ga25 -0.00209 -0.00105 0.00058
Ga26 0.00034 -0.00039 0.00018
Ga27 -0.00069 -0.00107 -0.00038
Ga28 -0.00116 -0.00099 -0.00119
Ga29 0.00048 0.00010 0.00060
Ga30 0.00005 -0.00025 -0.00035
Ga31 -0.00021 -0.00024 -0.00083
Ga32 0.00076 0.00029 -0.00004

Ga4 moved by 0.00145 0.00513 0.01402; energy -181670.409077
Co1 -0.00154 0.00053 -0.00280
Co2 0.00191 0.00019 -0.00009
Co3 -0.00067 0.00181 0.00028
Co4 0.00247 0.00227 0.00306
Zn1 -0.00162 0.00064 -0.00022
Zn2 0.00023 -0.00373 -0.00429
Zn3 0.00073 0.00145 0.00183
Zn4 -0.00187 0.00039 0.00234
Zn5 0.01685 0.00877 0.02710
Zn6 0.00098 0.00186 0.00293
Zn7 -0.00123 -0.00067 -0.00013
Zn8 0.00121 0.00159 0.00054
Zn9 -0.00052 0.00014 -0.00012
Zn10 0.00101 0.00010 -0.00064
Zn11 -0.00080 0.00005 -0.00039
Zn12 0.00204 0.00079 0.00127
Ga1 -0.01301 -0.00321 0.01063
Ga2 0.00559 -0.00592 0.00691
Ga3 0.01667 0.03076 0.02158
Ga4 -0.00921 -0.03365 -0.07768
Ga5 -0.00675 0.00869 -0.00444
Ga6 -0.00089 -0.00024 0.00102
Ga7 0.00203 -0.00011 -0.00131
Ga8 -0.01117 -0.00902 0.00346
Ga9 -0.00234 -0.00034 0.00248
Ga10 0.00119 0.00213 0.00066
Ga11 -0.00046 -0.00022 0.00063
Ga12 -0.00047 -0.00047 0.00154
Ga13 0.00085 -0.00084 0.00029
Ga14 -0.00053 -0.00001 -0.00078
Ga15 0.00157 0.00149 0.00122
Ga16 -0.00094 0.00091 0.00088
Ga17 0.00046 -0.00081 0.00018
Ga18 -0.00049 -0.00214 -0.00033
Ga19 0.00118 0.00013 -0.00066
Ga20 -0.00124 0.00044 0.00270
Ga21 0.00048 0.00026 -0.00047
Ga22 -0.00061 -0.00174 -0.00036
Ga23 0.00138 -0.00147 -0.00108
Ga24 -0.00057 -0.00144 0.00009
Ga25 -0.00092 0.00000 0.00040
Ga26 0.00041 0.00030 0.00048
Ga27 -0.00100 -0.00080 -0.00030
Ga28 -0.00106 0.00049 0.00116
Ga29 0.00044 -0.00025 0.00053
Ga30 0.00035 0.00052 0.00033
Ga31 -0.00069 -0.00043 -0.00070
Ga32 0.00053 0.00083 0.00025

Ga4 moved by -0.00145 -0.00513 -0.01402; energy -181670.409085
Co1 -0.00002 -0.00170 0.00240
Co2 0.00340 -0.00105 -0.00079
Co3 -0.00042 0.00153 0.00057
Co4 -0.00201 -0.00399 -0.00353
Zn1 -0.00003 0.00003 0.00010
Zn2 -0.00370 -0.00003 0.00375
Zn3 -0.00021 0.00055 -0.00282
Zn4 -0.00124 0.00091 0.00159
Zn5 -0.01648 -0.00790 -0.02871
Zn6 -0.00149 -0.00313 0.00072
Zn7 -0.00032 -0.00059 0.00053
Zn8 0.00036 0.00187 0.00027
Zn9 0.00004 0.00005 0.00077
Zn10 0.00063 -0.00039 -0.00034
Zn11 0.00005 0.00068 -0.00029
Zn12 0.00168 -0.00008 0.00016
Ga1 0.01165 0.00205 -0.01165
Ga2 -0.00231 0.00502 -0.00734
Ga3 -0.01307 -0.02601 -0.01841
Ga4 0.01038 0.03061 0.07729
Ga5 0.00575 -0.00613 0.00234
Ga6 -0.00113 -0.00129 -0.00109
Ga7 -0.00030 -0.00184 -0.00050
Ga8 0.01157 0.00555 -0.00374
Ga9 -0.00015 -0.00007 -0.00357
Ga10 -0.00205 -0.00013 0.00066
Ga11 0.00038 0.00009 -0.00138
Ga12 -0.00034 0.00182 -0.00280
Ga13 -0.00027 -0.00004 -0.00004
Ga14 0.00072 -0.00041 0.00138
Ga15 -0.00003 0.00109 0.00020
Ga16 -0.00118 0.00105 -0.00010
Ga17 -0.00027 0.00181 0.00106
Ga18 0.00054 0.00058 -0.00061
Ga19 0.00011 -0.00054 -0.00048
Ga20 0.00007 -0.00034 -0.00140
Ga21 -0.00039 0.00251 0.00070
Ga22 -0.00030 -0.00117 -0.00074
Ga23 0.00098 -0.00033 -0.00016
Ga24 0.00043 0.00112 0.00008
Ga25 -0.00122 -0.00048 0.00040
Ga26 0.00016 -0.00064 0.00007
Ga27 -0.00074 -0.00008 -0.00035
Ga28 -0.00012 -0.00174 -0.00252
Ga29 0.00042 0.00039 0.00004
Ga30 0.00078 0.00049 -0.00068
Ga31 -0.00050 0.00038 -0.00078
Ga32 0.00020 -0.00011 -0.00030

Ga5 moved by 0.01500 -0.00002 0.00004; energy -181670.409182
Co1 -0.00110 -0.00119 0.00018
Co2 0.00648 0.00012 0.00179
Co3 0.00070 0.00237 0.00031
Co4 0.00011 -0.00092 -0.00029
Zn1 0.00867 -0.00173 0.00250
Zn2 -0.00179 -0.00077 -0.00065
Zn3 -0.00128 0.00093 0.00009
Zn4 0.00036 0.00371 -0.00391
Zn5 0.00042 0.00068 -0.00112
Zn6 -0.00035 -0.00130 0.00167
Zn7 0.00092 0.01558 0.00083
Zn8 0.00071 0.00199 0.00046
Zn9 -0.00013 0.00031 0.00037
Zn10 0.00053 0.00041 0.00021
Zn11 -0.00017 0.00071 0.00062
Zn12 0.00160 0.00036 0.00078
Ga1 -0.00077 -0.00153 -0.00031
Ga2 0.00178 0.00006 -0.00027
Ga3 0.03396 -0.00532 0.02408
Ga4 0.00287 -0.01248 -0.00361
Ga5 -0.08075 -0.02089 -0.00853
Ga6 -0.00121 -0.00051 -0.00247
Ga7 0.00120 -0.00079 -0.00066
Ga8 0.00017 -0.00054 -0.00060
Ga9 -0.00101 -0.00020 -0.00017
Ga10 0.01935 0.01916 -0.02107
Ga11 -0.00013 0.00012 -0.00027
Ga12 -0.00035 0.00030 -0.00137
Ga13 0.00116 -0.00010 0.00033
Ga14 -0.00013 0.00000 0.00017
Ga15 0.00094 0.00162 0.00031
Ga16 -0.00106 0.00112 0.00028
Ga17 0.00405 0.00293 0.01564
Ga18 -0.00043 0.00024 -0.00131
Ga19 0.00111 -0.00416 -0.00664
Ga20 -0.00052 0.00006 0.00075
Ga21 0.00030 0.00164 0.00015
Ga22 -0.00052 -0.00166 -0.00041
Ga23 0.00205 -0.00039 0.00092
Ga24 0.00363 0.00145 0.00108
Ga25 -0.00096 -0.00040 0.00035
Ga26 0.00020 -0.00025 0.00027
Ga27 -0.00083 -0.00070 -0.00023
Ga28 -0.00066 -0.00077 -0.00073
Ga29 0.00031 -0.00025 0.00060
Ga30 0.00094 0.00081 0.00052
Ga31 -0.00070 -0.00008 -0.00113
Ga32 0.00031 0.00026 0.00049

Ga5 moved by -0.01500 0.00002 -0.00004; energy -181670.409044
Co1 -0.00044 0.00002 -0.00065
Co2 -0.00119 -0.00097 -0.00268
Co3 -0.00180 0.00101 0.00050
Co4 0.00036 -0.00082 -0.00014
Zn1 -0.01093 0.00255 -0.00287
Zn2 -0.00144 -0.00304 0.00019
Zn3 0.00181 0.00110 -0.00115
Zn4 -0.00343 -0.00232 0.00764
Zn5 0.00115 0.00057 0.00129
Zn6 -0.00011 0.00019 0.00192
Zn7 -0.00264 -0.01664 -0.00047
Zn8 0.00085 0.00145 0.00035
Zn9 -0.00032 -0.00010 0.00028
Zn10 0.00114 -0.00073 -0.00121
Zn11 -0.00060 0.00004 -0.00127
Zn12 0.00211 0.00037 0.00063
Ga1 -0.00108 0.00011 -0.00050
Ga2 0.00134 -0.00072 -0.00037
Ga3 -0.02955 0.00796 -0.02045
Ga4 -0.00198 0.01019 0.00199
Ga5 0.07956 0.02465 0.00500
Ga6 -0.00078 -0.00104 0.00239
Ga7 0.00054 -0.00116 -0.00111
Ga8 0.00036 -0.00280 0.00044
Ga9 -0.00149 -0.00021 -0.00094
Ga10 -0.02099 -0.01797 0.02340
Ga11 0.00005 -0.00026 -0.00047
Ga12 -0.00050 0.00099 0.00011
Ga13 -0.00057 -0.00078 -0.00007
Ga14 0.00033 -0.00043 0.00043
Ga15 0.00063 0.00098 0.00109
Ga16 -0.00106 0.00086 0.00051
Ga17 -0.00367 -0.00204 -0.01462
Ga18 0.00045 -0.00180 0.00041
Ga19 0.00034 0.00372 0.00547
Ga20 -0.00063 0.00004 0.00056
Ga21 -0.00021 0.00107 0.00005
Ga22 -0.00041 -0.00126 -0.00069
Ga23 0.00028 -0.00145 -0.00211
Ga24 -0.00382 -0.00166 -0.00093
Ga25 -0.00120 -0.00007 0.00047
Ga26 0.00036 -0.00013 0.00030
Ga27 -0.00093 -0.00018 -0.00039
Ga28 -0.00056 -0.00043 -0.00061
Ga29 0.00053 0.00040 -0.00001
Ga30 0.00019 0.00022 -0.00083
Ga31 -0.00048 0.00003 -0.00035
Ga32 0.00042 0.00050 -0.00057

Ga5 moved by 0.00064 0.01499 -0.00012; energy -181670.409205
Co1 -0.00078 -0.00147 0.00011
Co2 0.00080 -0.00008 -0.00164
Co3 0.00042 0.00266 -0.00045
Co4 -0.00011 0.00029 -0.00102
Zn1 0.00382 -0.00182 0.00090
Zn2 0.00101 -0.00044 -0.00031
Zn3 -0.00052 0.00128 -0.00003
Zn4 0.00266 0.00257 -0.00440
Zn5 0.00032 0.00174 0.00175
Zn6 -0.00015 -0.00060 0.00135
Zn7 0.01769 0.04060 0.00062
Zn8 0.00093 0.00158 0.00040
Zn9 -0.00038 -0.00024 -0.00023
Zn10 -0.00244 0.00173 -0.00212
Zn11 -0.00017 0.00040 0.00012
Zn12 0.00170 0.00054 0.00071
Ga1 -0.00038 0.00037 0.00001
Ga2 0.00159 0.00023 0.00026
Ga3 -0.00763 -0.00487 -0.00443
Ga4 -0.00558 0.01323 0.00216
Ga5 -0.02719 -0.07564 0.00410
Ga6 -0.00072 -0.00073 -0.00138
Ga7 0.00085 -0.00077 -0.00128
Ga8 0.00198 0.00056 -0.00042
Ga9 -0.00095 -0.00053 -0.00034
Ga10 0.01692 0.01114 -0.01426
Ga11 0.00015 0.00027 -0.00013
Ga12 0.00054 0.00103 -0.00007
Ga13 -0.00023 -0.00043 -0.00004
Ga14 -0.00008 -0.00013 0.00006
Ga15 0.00060 0.00179 0.00027
Ga16 -0.00108 0.00121 0.00022
Ga17 0.00233 0.00110 0.01365
Ga18 -0.00034 0.00248 -0.00318
Ga19 -0.00445 0.00276 0.01256
Ga20 -0.00041 -0.00039 -0.00003
Ga21 -0.00049 0.00233 -0.00038
Ga22 -0.00021 -0.00119 -0.00054
Ga23 0.00186 -0.00074 -0.00029
Ga24 0.00119 -0.00014 0.00114
Ga25 -0.00140 -0.00113 -0.00037
Ga26 0.00008 -0.00037 -0.00002
Ga27 -0.00066 -0.00031 -0.00054
Ga28 -0.00075 -0.00054 -0.00073
Ga29 0.00041 0.00019 0.00018
Ga30 -0.00013 0.00024 0.00008
Ga31 -0.00044 -0.00004 -0.00093
Ga32 -0.00019 0.00028 -0.00108

Ga5 moved by -0.00064 -0.01499 0.00012; energy -181670.409068
Co1 -0.00078 0.00031 -0.00057
Co2 0.00450 -0.00076 0.00082
Co3 -0.00151 0.00072 0.00132
Co4 0.00058 -0.00201 0.00058
Zn1 -0.00538 0.00250 -0.00100
Zn2 -0.00432 -0.00340 -0.00016
Zn3 0.00104 0.00074 -0.00099
Zn4 -0.00567 -0.00131 0.00814
Zn5 0.00127 -0.00050 -0.00157
Zn6 -0.00029 -0.00052 0.00226
Zn7 -0.01815 -0.03948 -0.00005
Zn8 0.00063 0.00187 0.00042
Zn9 -0.00008 0.00043 0.00087
Zn10 0.00404 -0.00196 0.00113
Zn11 -0.00059 0.00033 -0.00080
Zn12 0.00202 0.00018 0.00071
Ga1 -0.00148 -0.00177 -0.00077
Ga2 0.00151 -0.00090 -0.00092
Ga3 0.01055 0.00822 0.00678
Ga4 0.00695 -0.01598 -0.00377
Ga5 0.02529 0.07589 -0.00688
Ga6 -0.00126 -0.00079 0.00129
Ga7 0.00088 -0.00118 -0.00049
Ga8 -0.00144 -0.00394 0.00027
Ga9 -0.00157 0.00013 -0.00078
Ga10 -0.01835 -0.00915 0.01608
Ga11 -0.00023 -0.00041 -0.00062
Ga12 -0.00139 0.00026 -0.00117
Ga13 0.00080 -0.00044 0.00030
Ga14 0.00027 -0.00028 0.00054
Ga15 0.00096 0.00078 0.00114
Ga16 -0.00104 0.00078 0.00055
Ga17 -0.00212 0.00007 -0.01250
Ga18 0.00036 -0.00399 0.00219
Ga19 0.00566 -0.00304 -0.01332
Ga20 -0.00074 0.00052 0.00134
Ga21 0.00060 0.00036 0.00059
Ga22 -0.00072 -0.00172 -0.00055
Ga23 0.00048 -0.00109 -0.00093
Ga24 -0.00135 -0.00014 -0.00101
Ga25 -0.00074 0.00064 0.00118
Ga26 0.00047 0.00001 0.00058
Ga27 -0.00110 -0.00054 -0.00010
Ga28 -0.00046 -0.00067 -0.00060
Ga29 0.00043 -0.00005 0.00039
Ga30 0.00127 0.00079 -0.00041
Ga31 -0.00073 -0.00002 -0.00055
Ga32 0.00092 0.00045 0.00104

Ga5 moved by 0.00145 0.00513 0.01402; energy -181670.409010
Co1 -0.00048 -0.00080 -0.00003
Co2 0.00273 0.00021 0.00269
Co3 -0.00009 0.00109 -0.00074
Co4 0.00040 -0.00092 -0.00011
Zn1 0.00327 -0.00040 0.00009
Zn2 -0.00077 -0.00168 0.00001
Zn3 0.00116 0.00198 -0.00174
Zn4 -0.00872 -0.00503 0.01001
Zn5 0.00011 0.00201 0.00138
Zn6 -0.00034 -0.00061 0.00173
Zn7 0.00686 0.01704 -0.00454
Zn8 0.00073 0.00147 0.00049
Zn9 -0.00040 -0.00046 -0.00012
Zn10 -0.00178 0.00206 -0.00231
Zn11 0.00059 0.00056 0.00015
Zn12 0.00189 0.00023 0.00058
Ga1 -0.00060 -0.00021 0.00029
Ga2 0.00157 -0.00007 0.00033
Ga3 0.01918 -0.00450 0.01099
Ga4 -0.00147 0.00032 -0.00239
Ga5 -0.02180 -0.02187 -0.08156
Ga6 -0.00124 -0.00155 0.00357
Ga7 0.00048 -0.00121 -0.00116
Ga8 0.00065 -0.00105 0.00022
Ga9 -0.00098 -0.00049 -0.00068
Ga10 -0.01370 -0.00860 0.00464
Ga11 0.00052 -0.00009 -0.00023
Ga12 -0.00016 0.00102 0.00159
Ga13 0.00033 -0.00086 0.00192
Ga14 0.00013 0.00012 0.00053
Ga15 0.00017 0.00107 0.00074
Ga16 -0.00087 0.00083 0.00025
Ga17 0.01563 0.01128 0.03643
Ga18 -0.00050 -0.00105 0.00013
Ga19 -0.00411 0.01040 0.01648
Ga20 -0.00047 -0.00006 0.00041
Ga21 -0.00062 0.00188 0.00001
Ga22 -0.00012 -0.00119 -0.00056
Ga23 0.00208 -0.00110 0.00106
Ga24 0.00231 0.00051 0.00014
Ga25 -0.00109 -0.00069 0.00041
Ga26 -0.00021 -0.00037 0.00094
Ga27 -0.00066 -0.00045 -0.00014
Ga28 -0.00071 -0.00037 -0.00068
Ga29 0.00033 0.00055 -0.00042
Ga30 -0.00008 0.00065 0.00019
Ga31 0.00002 -0.00024 -0.00116
Ga32 0.00085 0.00065 0.00017

Ga5 moved by -0.00145 -0.00513 -0.01402; energy -181670.409123
Co1 -0.00109 -0.00035 -0.00042
Co2 0.00259 -0.00107 -0.00358
Co3 -0.00100 0.00229 0.00169
Co4 0.00006 -0.00080 -0.00033
Zn1 -0.00490 0.00110 -0.00016
Zn2 -0.00248 -0.00212 -0.00047
Zn3 -0.00063 0.00003 0.00074
Zn4 0.00589 0.00661 -0.00633
Zn5 0.00149 -0.00079 -0.00119
Zn6 -0.00010 -0.00050 0.00187
Zn7 -0.00834 -0.01814 0.00468
Zn8 0.00085 0.00199 0.00031
Zn9 -0.00008 0.00062 0.00076
Zn10 0.00343 -0.00235 0.00131
Zn11 -0.00132 0.00017 -0.00085
Zn12 0.00183 0.00049 0.00084
Ga1 -0.00126 -0.00119 -0.00109
Ga2 0.00154 -0.00059 -0.00097
Ga3 -0.01579 0.00749 -0.00855
Ga4 0.00241 -0.00245 0.00087
Ga5 0.02144 0.02421 0.08155
Ga6 -0.00072 0.00004 -0.00361
Ga7 0.00126 -0.00074 -0.00062
Ga8 -0.00012 -0.00230 -0.00039
Ga9 -0.00153 0.00007 -0.00044
Ga10 0.01276 0.01052 -0.00352
Ga11 -0.00060 -0.00004 -0.00053
Ga12 -0.00063 0.00027 -0.00287
Ga13 0.00023 0.00003 -0.00169
Ga14 0.00005 -0.00053 0.00008
Ga15 0.00138 0.00150 0.00067
Ga16 -0.00125 0.00115 0.00054
Ga17 -0.01661 -0.01106 -0.03760
Ga18 0.00055 -0.00051 -0.00107
Ga19 0.00507 -0.01009 -0.01679
Ga20 -0.00068 0.00018 0.00089
Ga21 0.00073 0.00085 0.00019
Ga22 -0.00079 -0.00173 -0.00052
Ga23 0.00025 -0.00072 -0.00227
Ga24 -0.00242 -0.00079 -0.00002
Ga25 -0.00107 0.00021 0.00040
Ga26 0.00079 0.00003 -0.00038
Ga27 -0.00109 -0.00040 -0.00049
Ga28 -0.00051 -0.00084 -0.00063
Ga29 0.00051 -0.00041 0.00101
Ga30 0.00120 0.00037 -0.00053
Ga31 -0.00119 0.00018 -0.00031
Ga32 -0.00013 0.00009 -0.00020

Ga6 moved by 0.01500 -0.00002 0.00004; energy -181670.409210
Co1 -0.00029 -0.00238 -0.00101
Co2 0.00305 -0.00042 -0.00107
Co3 0.00052 0.00664 0.00397
Co4 0.00039 -0.00071 -0.00070
Zn1 -0.00062 0.00021 -0.00033
Zn2 -0.00150 -0.00317 -0.00119
Zn3 0.01048 0.00195 -0.00012
Zn4 -0.00131 0.00091 0.00188
Zn5 0.00109 0.00087 0.00028
Zn6 -0.00018 -0.00048 0.00197
Zn7 -0.00074 -0.00051 0.00035
Zn8 0.00098 0.00187 0.00004
Zn9 0.00047 0.00119 0.00019
Zn10 0.00051 0.00009 -0.00063
Zn11 0.00032 -0.00058 -0.00112
Zn12 0.00180 0.00048 0.00066
Ga1 -0.00096 -0.00055 0.00012
Ga2 0.00150 0.00033 0.00055
Ga3 0.00523 0.00131 0.00046
Ga4 0.00042 -0.00098 -0.00070
Ga5 -0.00073 0.00156 -0.00136
Ga6 -0.06289 0.01482 -0.00497
Ga7 0.00131 0.00076 -0.00056
Ga8 -0.00033 -0.00242 -0.00091
Ga9 0.00987 -0.02793 0.00110
Ga10 0.00487 0.00579 0.02180
Ga11 0.00058 0.00010 -0.00074
Ga12 -0.00013 0.00041 -0.00084
Ga13 -0.00006 -0.00004 0.00060
Ga14 -0.00058 0.00025 0.00587
Ga15 0.00048 0.00815 -0.00335
Ga16 -0.00089 0.00046 0.00066
Ga17 -0.00025 0.00011 0.00065
Ga18 0.00051 -0.00074 -0.00054
Ga19 -0.00418 0.00089 -0.00151
Ga20 -0.00067 -0.00018 0.00049
Ga21 -0.00024 0.00133 0.00024
Ga22 -0.00108 -0.00227 -0.00006
Ga23 0.01735 0.00631 -0.00226
Ga24 -0.00012 -0.00079 0.00069
Ga25 -0.00114 -0.00030 0.00049
Ga26 0.01798 -0.01357 -0.01954
Ga27 -0.00082 -0.00016 0.00017
Ga28 -0.00089 -0.00042 0.00039
Ga29 0.00081 0.00043 -0.00002
Ga30 0.00097 0.00097 -0.00001
Ga31 -0.00103 0.00042 -0.00020
Ga32 0.00014 0.00000 0.00011

Ga6 moved by -0.01500 0.00002 -0.00004; energy -181670.409280
Co1 -0.00125 0.00118 0.00053
Co2 0.00223 -0.00044 0.00022
Co3 -0.00182 -0.00344 -0.00320
Co4 0.00007 -0.00103 0.00031
Zn1 -0.00102 0.00050 0.00018
Zn2 -0.00177 -0.00064 0.00072
Zn3 -0.01055 -0.00017 -0.00092
Zn4 -0.00179 0.00040 0.00205
Zn5 0.00048 0.00038 -0.00011
Zn6 -0.00027 -0.00065 0.00163
Zn7 -0.00082 -0.00078 0.00004
Zn8 0.00059 0.00160 0.00075
Zn9 -0.00091 -0.00101 0.00045
Zn10 0.00111 -0.00037 -0.00035
Zn11 -0.00111 0.00129 0.00044
Zn12 0.00192 0.00024 0.00076
Ga1 -0.00088 -0.00084 -0.00088
Ga2 0.00162 -0.00100 -0.00120
Ga3 -0.00230 0.00193 0.00187
Ga4 0.00052 -0.00116 -0.00091
Ga5 -0.00028 0.00101 -0.00067
Ga6 0.06178 -0.01569 0.00447
Ga7 0.00043 -0.00274 -0.00124
Ga8 0.00084 -0.00091 0.00077
Ga9 -0.01247 0.02677 -0.00218
Ga10 -0.00569 -0.00391 -0.02089
Ga11 -0.00067 -0.00025 0.00000
Ga12 -0.00072 0.00090 -0.00040
Ga13 0.00063 -0.00083 -0.00036
Ga14 0.00073 -0.00069 -0.00528
Ga15 0.00117 -0.00577 0.00485
Ga16 -0.00125 0.00152 0.00014
Ga17 0.00045 0.00087 0.00058
Ga18 -0.00047 -0.00081 -0.00038
Ga19 0.00548 -0.00144 0.00044
Ga20 -0.00048 0.00030 0.00082
Ga21 0.00036 0.00139 -0.00003
Ga22 0.00016 -0.00067 -0.00104
Ga23 -0.01450 -0.00766 0.00102
Ga24 0.00000 0.00049 -0.00054
Ga25 -0.00101 -0.00021 0.00031
Ga26 -0.01793 0.01381 0.02094
Ga27 -0.00094 -0.00070 -0.00080
Ga28 -0.00034 -0.00079 -0.00174
Ga29 0.00004 -0.00028 0.00061
Ga30 0.00015 0.00005 -0.00032
Ga31 -0.00014 -0.00049 -0.00130
Ga32 0.00058 0.00073 -0.00016

Ga6 moved by 0.00064 0.01499 -0.00012; energy -181670.408688
Co1 0.00342 0.00194 -0.00077
Co2 0.00256 -0.00058 -0.00067
Co3 0.00615 0.04717 0.01946
Co4 0.00047 0.00008 -0.00170
Zn1 -0.00056 0.00029 -0.00005
Zn2 -0.00212 -0.00246 -0.00059
Zn3 0.00074 0.00222 -0.00041
Zn4 -0.00121 0.00077 0.00176
Zn5 0.00118 0.00132 0.00063
Zn6 -0.00026 -0.00013 0.00262
Zn7 -0.00111 -0.00113 0.00100
Zn8 0.00119 0.00259 0.00072
Zn9 0.00039 0.00148 -0.00089
Zn10 0.00100 -0.00015 -0.00056
Zn11 -0.00257 0.00384 -0.00063
Zn12 0.00225 0.00016 0.00023
Ga1 -0.00101 -0.00094 -0.00005
Ga2 0.00150 -0.00020 -0.00097
Ga3 0.00199 0.00158 0.00116
Ga4 0.00080 -0.00085 -0.00037
Ga5 -0.00022 0.00132 -0.00194
Ga6 0.01048 -0.13983 -0.02742
Ga7 0.00095 0.00012 -0.00079
Ga8 0.00097 0.00021 0.00166
Ga9 -0.03267 0.04647 -0.00340
Ga10 0.00335 0.00193 0.01258
Ga11 0.00027 -0.00114 0.00038
Ga12 -0.00029 0.00087 -0.00028
Ga13 0.00033 -0.00019 -0.00005
Ga14 0.00259 -0.00072 0.00716
Ga15 0.01057 0.01063 -0.00943
Ga16 -0.00227 0.00064 0.00038
Ga17 -0.00096 0.00048 0.00040
Ga18 0.00020 -0.00112 -0.00023
Ga19 -0.00249 0.01424 -0.01453
Ga20 -0.00114 0.00026 0.00081
Ga21 -0.00004 0.00105 0.00027
Ga22 -0.00093 -0.00137 -0.00071
Ga23 0.01255 0.00264 -0.00127
Ga24 -0.00013 -0.00054 0.00058
Ga25 -0.00053 -0.00006 0.00055
Ga26 -0.01664 0.00149 0.01422
Ga27 -0.00079 0.00032 -0.00032
Ga28 0.00070 0.00029 -0.00099
Ga29 0.00081 -0.00019 0.00057
Ga30 0.00295 0.00255 0.00063
Ga31 -0.00249 0.00232 0.00154
Ga32 0.00005 0.00033 -0.00035

Ga6 moved by -0.00064 -0.01499 0.00012; energy -181670.408674
Co1 -0.00502 -0.00320 0.00030
Co2 0.00273 -0.00027 -0.00017
Co3 -0.00664 -0.04068 -0.01704
Co4 0.00000 -0.00179 0.00124
Zn1 -0.00110 0.00042 -0.00009
Zn2 -0.00115 -0.00138 0.00010
Zn3 -0.00025 -0.00020 -0.00061
Zn4 -0.00190 0.00055 0.00216
Zn5 0.00039 -0.00005 -0.00044
Zn6 -0.00018 -0.00101 0.00097
Zn7 -0.00046 -0.00014 -0.00061
Zn8 0.00037 0.00084 0.00008
Zn9 -0.00084 -0.00127 0.00152
Zn10 0.00066 -0.00013 -0.00041
Zn11 0.00176 -0.00306 -0.00006
Zn12 0.00147 0.00057 0.00119
Ga1 -0.00083 -0.00044 -0.00072
Ga2 0.00162 -0.00048 0.00032
Ga3 0.00102 0.00166 0.00129
Ga4 0.00012 -0.00132 -0.00123
Ga5 -0.00078 0.00126 -0.00007
Ga6 -0.01462 0.13737 0.02529
Ga7 0.00077 -0.00213 -0.00100
Ga8 -0.00046 -0.00354 -0.00182
Ga9 0.03196 -0.04934 0.00248
Ga10 -0.00414 0.00024 -0.01104
Ga11 -0.00034 0.00099 -0.00113
Ga12 -0.00055 0.00041 -0.00097
Ga13 0.00024 -0.00067 0.00030
Ga14 -0.00240 0.00023 -0.00655
Ga15 -0.00934 -0.00843 0.01128
Ga16 0.00016 0.00134 0.00038
Ga17 0.00117 0.00048 0.00081
Ga18 -0.00016 -0.00043 -0.00070
Ga19 0.00373 -0.01402 0.01277
Ga20 -0.00002 -0.00015 0.00052
Ga21 0.00016 0.00168 -0.00006
Ga22 0.00000 -0.00157 -0.00039
Ga23 -0.00991 -0.00448 0.00002
Ga24 0.00000 0.00024 -0.00042
Ga25 -0.00160 -0.00045 0.00025
Ga26 0.01700 -0.00194 -0.01348
Ga27 -0.00099 -0.00120 -0.00032
Ga28 -0.00191 -0.00150 -0.00033
Ga29 0.00004 0.00035 0.00000
Ga30 -0.00175 -0.00146 -0.00093
Ga31 0.00129 -0.00230 -0.00297
Ga32 0.00068 0.00040 0.00031

Ga6 moved by 0.00145 0.00513 0.01402; energy -181670.408886
Co1 0.00208 0.00079 0.00001
Co2 0.00201 0.00000 -0.00157
Co3 0.00659 0.03344 0.01516
Co4 0.00004 0.00025 -0.00059
Zn1 -0.00125 0.00052 -0.00099
Zn2 -0.00214 -0.00341 -0.00119
Zn3 0.00208 0.00249 -0.00317
Zn4 -0.00138 0.00035 0.00196
Zn5 0.00119 0.00123 -0.00046
Zn6 -0.00035 -0.00042 0.00214
Zn7 -0.00075 -0.00019 0.00031
Zn8 0.00083 0.00187 0.00052
Zn9 0.00000 0.00130 -0.00007
Zn10 0.00116 -0.00011 -0.00057
Zn11 -0.00184 0.00132 -0.00092
Zn12 0.00196 0.00028 0.00054
Ga1 -0.00117 -0.00049 -0.00062
Ga2 0.00202 -0.00036 -0.00038
Ga3 0.00142 0.00190 0.00180
Ga4 0.00090 -0.00040 0.00015
Ga5 -0.00271 0.00021 0.00287
Ga6 -0.00500 -0.07310 -0.08845
Ga7 0.00133 -0.00009 -0.00090
Ga8 -0.00022 0.00140 0.00177
Ga9 -0.01013 0.01268 -0.00520
Ga10 0.02097 0.01244 0.04392
Ga11 -0.00023 0.00008 0.00011
Ga12 -0.00022 0.00073 -0.00039
Ga13 0.00043 -0.00076 0.00031
Ga14 0.00623 0.00189 0.01279
Ga15 -0.00085 -0.00269 0.00364
Ga16 -0.00131 0.00091 0.00054
Ga17 -0.00086 0.00063 0.00130
Ga18 -0.00003 -0.00068 -0.00053
Ga19 -0.00096 -0.00647 -0.00188
Ga20 -0.00071 0.00035 0.00071
Ga21 0.00032 0.00091 -0.00006
Ga22 -0.00037 -0.00164 -0.00071
Ga23 0.00755 0.00136 -0.00370
Ga24 0.00078 -0.00065 0.00047
Ga25 -0.00077 -0.00004 0.00071
Ga26 -0.02675 0.01067 0.01739
Ga27 -0.00110 -0.00151 0.00113
Ga28 0.00043 0.00033 -0.00152
Ga29 0.00042 -0.00054 0.00084
Ga30 0.00206 0.00201 0.00086
Ga31 -0.00201 0.00123 0.00172
Ga32 0.00027 -0.00005 0.00017

Ga6 moved by -0.00145 -0.00513 -0.01402; energy -181670.408916
Co1 -0.00366 -0.00192 -0.00048
Co2 0.00327 -0.00086 0.00071
Co3 -0.00743 -0.02833 -0.01399
Co4 0.00043 -0.00197 0.00020
Zn1 -0.00039 0.00016 0.00085
Zn2 -0.00112 -0.00040 0.00070
Zn3 -0.00156 -0.00044 0.00214
Zn4 -0.00172 0.00097 0.00195
Zn5 0.00038 0.00003 0.00062
Zn6 -0.00009 -0.00071 0.00145
Zn7 -0.00081 -0.00109 0.00007
Zn8 0.00074 0.00158 0.00029
Zn9 -0.00046 -0.00109 0.00070
Zn10 0.00049 -0.00018 -0.00041
Zn11 0.00108 -0.00060 0.00024
Zn12 0.00176 0.00044 0.00087
Ga1 -0.00068 -0.00090 -0.00015
Ga2 0.00110 -0.00031 -0.00029
Ga3 0.00158 0.00132 0.00063
Ga4 0.00005 -0.00177 -0.00177
Ga5 0.00172 0.00239 -0.00492
Ga6 0.00506 0.06964 0.09000
Ga7 0.00042 -0.00186 -0.00090
Ga8 0.00072 -0.00474 -0.00193
Ga9 0.00753 -0.01285 0.00423
Ga10 -0.02346 -0.01104 -0.04536
Ga11 0.00013 -0.00021 -0.00085
Ga12 -0.00061 0.00056 -0.00085
Ga13 0.00015 -0.00010 -0.00006
Ga14 -0.00580 -0.00223 -0.01168
Ga15 0.00245 0.00529 -0.00234
Ga16 -0.00081 0.00108 0.00025
Ga17 0.00105 0.00033 -0.00008
Ga18 0.00008 -0.00088 -0.00039
Ga19 0.00229 0.00605 0.00080
Ga20 -0.00044 -0.00023 0.00060
Ga21 -0.00021 0.00183 0.00027
Ga22 -0.00055 -0.00129 -0.00040
Ga23 -0.00521 -0.00321 0.00240
Ga24 -0.00091 0.00035 -0.00033
Ga25 -0.00139 -0.00047 0.00008
Ga26 0.02640 -0.01067 -0.01646
Ga27 -0.00066 0.00063 -0.00175
Ga28 -0.00167 -0.00152 0.00018
Ga29 0.00043 0.00068 -0.00025
Ga30 -0.00091 -0.00097 -0.00116
Ga31 0.00082 -0.00125 -0.00318
Ga32 0.00045 0.00077 -0.00021

Ga7 moved by 0.01500 -0.00002 0.00004; energy -181670.409061
Co1 0.02552 -0.01122 -0.01062
Co2 0.00291 -0.00087 -0.00010
Co3 -0.00017 0.00147 -0.00040
Co4 0.00076 -0.00050 0.00064
Zn1 -0.00086 0.00009 -0.00023
Zn2 -0.00207 -0.00288 0.00012
Zn3 0.00098 -0.00176 -0.00058
Zn4 -0.00191 0.00079 0.00183
Zn5 0.00115 0.00097 0.00004
Zn6 -0.00015 -0.00103 0.00204
Zn7 -0.00067 -0.00039 0.00044
Zn8 -0.00002 -0.00114 -0.00400
Zn9 0.00737 -0.02285 0.00081
Zn10 0.00108 0.00001 -0.00054
Zn11 -0.00002 0.00074 -0.00044
Zn12 0.00207 0.00087 0.00115
Ga1 -0.00031 -0.00067 -0.00068
Ga2 0.01300 -0.00359 0.00889
Ga3 0.00172 0.00154 0.00122
Ga4 -0.00091 -0.00186 0.00087
Ga5 -0.00016 0.00125 -0.00147
Ga6 -0.00057 -0.00070 0.00038
Ga7 -0.09035 0.02857 0.00832
Ga8 0.00206 0.00185 -0.00873
Ga9 0.00794 0.00612 0.00172
Ga10 -0.00024 0.00088 0.00058
Ga11 0.01738 -0.00258 0.01254
Ga12 -0.00026 0.00016 -0.00083
Ga13 0.00052 -0.00028 -0.00029
Ga14 0.00024 0.00031 0.00082
Ga15 -0.00561 -0.00196 -0.00168
Ga16 -0.00079 -0.00092 -0.00157
Ga17 0.00028 0.00044 0.00047
Ga18 0.00020 -0.00059 -0.00096
Ga19 0.00045 -0.00056 -0.00042
Ga20 -0.00051 -0.00050 0.00082
Ga21 0.00069 0.00264 0.00026
Ga22 0.01545 0.00978 -0.00016
Ga23 0.00162 -0.00097 -0.00064
Ga24 -0.00005 0.00002 0.00030
Ga25 0.00140 -0.00249 -0.00119
Ga26 0.00034 0.00031 0.00012
Ga27 -0.00033 0.00030 -0.00040
Ga28 -0.00054 -0.00082 -0.00093
Ga29 0.00158 0.00187 -0.00637
Ga30 0.00039 0.00116 -0.00078
Ga31 -0.00111 -0.00085 -0.00045
Ga32 0.00051 -0.00020 0.00009

Ga7 moved by -0.01500 0.00002 -0.00004; energy -181670.408987
Co1 -0.02885 0.01106 0.01127
Co2 0.00238 0.00001 -0.00075
Co3 -0.00091 0.00194 0.00125
Co4 -0.00030 -0.00122 -0.00106
Zn1 -0.00079 0.00059 0.00010
Zn2 -0.00118 -0.00092 -0.00056
Zn3 -0.00047 0.00378 -0.00044
Zn4 -0.00120 0.00052 0.00210
Zn5 0.00043 0.00028 0.00016
Zn6 -0.00030 -0.00007 0.00156
Zn7 -0.00088 -0.00089 -0.00005
Zn8 0.00150 0.00467 0.00493
Zn9 -0.00783 0.02251 -0.00020
Zn10 0.00057 -0.00029 -0.00044
Zn11 -0.00075 -0.00002 -0.00023
Zn12 0.00165 -0.00015 0.00026
Ga1 -0.00154 -0.00072 -0.00008
Ga2 -0.01024 0.00313 -0.00993
Ga3 0.00128 0.00168 0.00119
Ga4 0.00184 -0.00032 -0.00248
Ga5 -0.00082 0.00132 -0.00058
Ga6 -0.00144 -0.00084 -0.00044
Ga7 0.09371 -0.03093 -0.01155
Ga8 -0.00146 -0.00511 0.00831
Ga9 -0.01011 -0.00617 -0.00277
Ga10 -0.00067 0.00109 0.00079
Ga11 -0.01668 0.00235 -0.01252
Ga12 -0.00058 0.00114 -0.00042
Ga13 0.00006 -0.00059 0.00053
Ga14 -0.00005 -0.00073 -0.00021
Ga15 0.00719 0.00438 0.00297
Ga16 -0.00135 0.00294 0.00239
Ga17 -0.00008 0.00052 0.00074
Ga18 -0.00016 -0.00096 0.00003
Ga19 0.00084 0.00014 -0.00073
Ga20 -0.00064 0.00062 0.00049
Ga21 -0.00058 0.00010 -0.00006
Ga22 -0.01699 -0.01325 -0.00088
Ga23 0.00073 -0.00085 -0.00059
Ga24 -0.00008 -0.00034 -0.00015
Ga25 -0.00355 0.00197 0.00197
Ga26 0.00021 -0.00067 0.00044
Ga27 -0.00143 -0.00117 -0.00025
Ga28 -0.00067 -0.00039 -0.00040
Ga29 -0.00073 -0.00173 0.00699
Ga30 0.00077 -0.00014 0.00047
Ga31 -0.00007 0.00079 -0.00103
Ga32 0.00021 0.00094 -0.00014

Ga7 moved by 0.00064 0.01499 -0.00012; energy -181670.409026
Co1 -0.01273 0.00561 0.00204
Co2 0.00283 0.00005 -0.00062
Co3 -0.00072 0.00192 0.00102
Co4 -0.00006 -0.00079 0.00040
Zn1 -0.00101 -0.00006 0.00017
Zn2 -0.00184 -0.00160 -0.00061
Zn3 -0.00057 0.00468 -0.00080
Zn4 -0.00148 0.00068 0.00226
Zn5 0.00108 0.00093 -0.00008
Zn6 0.00004 -0.00044 0.00175
Zn7 -0.00055 -0.00109 0.00009
Zn8 -0.00093 0.00438 0.01318
Zn9 -0.01923 0.03592 -0.00235
Zn10 0.00087 -0.00030 -0.00044
Zn11 0.00014 0.00232 -0.00126
Zn12 0.00216 0.00053 0.00048
Ga1 -0.00053 -0.00056 -0.00107
Ga2 -0.00258 -0.00234 -0.00347
Ga3 0.00149 0.00151 0.00118
Ga4 -0.00008 -0.00057 0.00004
Ga5 -0.00029 0.00148 -0.00139
Ga6 0.00077 0.00032 0.00036
Ga7 0.02584 -0.08784 -0.02282
Ga8 0.00248 0.00063 -0.00770
Ga9 0.00400 0.00852 0.00087
Ga10 -0.00012 0.00168 -0.00007
Ga11 -0.00180 -0.00364 -0.00240
Ga12 -0.00064 0.00044 -0.00074
Ga13 -0.00002 -0.00007 0.00035
Ga14 0.00028 0.00020 -0.00007
Ga15 0.00104 0.02460 0.02194
Ga16 -0.00119 0.00183 0.00127
Ga17 0.00023 0.00022 0.00047
Ga18 -0.00020 -0.00050 0.00031
Ga19 0.00016 0.00045 -0.00036
Ga20 -0.00090 -0.00005 0.00040
Ga21 -0.00001 0.00139 0.00008
Ga22 0.00878 0.00189 -0.00034
Ga23 0.00136 0.00006 -0.00064
Ga24 -0.00018 -0.00070 0.00033
Ga25 -0.00252 0.00023 0.00167
Ga26 0.00018 -0.00038 0.00018
Ga27 -0.00163 -0.00065 -0.00119
Ga28 -0.00088 -0.00015 -0.00079
Ga29 -0.00025 -0.00199 -0.00075
Ga30 -0.00040 0.00036 0.00015
Ga31 -0.00049 0.00019 -0.00102
Ga32 0.00008 0.00070 0.00000

Ga7 moved by -0.00064 -0.01499 0.00012; energy -181670.409111
Co1 0.01097 -0.00684 -0.00244
Co2 0.00245 -0.00091 -0.00022
Co3 -0.00032 0.00142 -0.00016
Co4 0.00052 -0.00094 -0.00082
Zn1 -0.00064 0.00076 -0.00030
Zn2 -0.00142 -0.00221 0.00014
Zn3 0.00107 -0.00263 -0.00024
Zn4 -0.00164 0.00063 0.00167
Zn5 0.00049 0.00032 0.00027
Zn6 -0.00049 -0.00068 0.00184
Zn7 -0.00101 -0.00018 0.00030
Zn8 0.00256 -0.00100 -0.01274
Zn9 0.02009 -0.03768 0.00306
Zn10 0.00077 0.00001 -0.00055
Zn11 -0.00088 -0.00159 0.00058
Zn12 0.00156 0.00019 0.00094
Ga1 -0.00132 -0.00082 0.00030
Ga2 0.00572 0.00160 0.00284
Ga3 0.00151 0.00171 0.00125
Ga4 0.00100 -0.00158 -0.00165
Ga5 -0.00069 0.00109 -0.00067
Ga6 -0.00276 -0.00178 -0.00044
Ga7 -0.02551 0.08694 0.02057
Ga8 -0.00189 -0.00403 0.00738
Ga9 -0.00615 -0.00871 -0.00196
Ga10 -0.00078 0.00034 0.00141
Ga11 0.00164 0.00351 0.00159
Ga12 -0.00020 0.00086 -0.00050
Ga13 0.00059 -0.00080 -0.00010
Ga14 -0.00009 -0.00062 0.00067
Ga15 0.00044 -0.02115 -0.01955
Ga16 -0.00092 0.00016 -0.00048
Ga17 -0.00002 0.00075 0.00075
Ga18 0.00024 -0.00105 -0.00125
Ga19 0.00114 -0.00089 -0.00079
Ga20 -0.00026 0.00016 0.00092
Ga21 0.00015 0.00136 0.00012
Ga22 -0.00989 -0.00482 -0.00077
Ga23 0.00097 -0.00188 -0.00060
Ga24 0.00005 0.00039 -0.00020
Ga25 0.00037 -0.00072 -0.00088
Ga26 0.00039 0.00000 0.00038
Ga27 -0.00014 -0.00021 0.00055
Ga28 -0.00034 -0.00105 -0.00054
Ga29 0.00114 0.00216 0.00129
Ga30 0.00153 0.00064 -0.00046
Ga31 -0.00067 -0.00025 -0.00046
Ga32 0.00066 0.00003 -0.00004

Ga7 moved by 0.00145 0.00513 0.01402; energy -181670.409124
Co1 -0.01431 0.00235 0.00687
Co2 0.00230 0.00029 -0.00066
Co3 -0.00109 0.00146 0.00121
Co4 0.00079 -0.00102 -0.00058
Zn1 -0.00111 0.00044 -0.00015
Zn2 -0.00093 -0.00317 0.00167
Zn3 -0.00017 0.00235 -0.00111
Zn4 -0.00175 0.00095 0.00253
Zn5 0.00080 0.00056 0.00005
Zn6 0.00045 -0.00043 0.00094
Zn7 -0.00045 -0.00070 -0.00029
Zn8 -0.00220 0.01344 0.02082
Zn9 -0.00746 0.01103 -0.00530
Zn10 0.00101 -0.00032 -0.00054
Zn11 -0.00022 0.00135 -0.00090
Zn12 0.00195 0.00053 0.00026
Ga1 -0.00132 -0.00088 0.00009
Ga2 0.00639 -0.00315 0.00093
Ga3 0.00144 0.00160 0.00115
Ga4 0.00084 -0.00082 -0.00090
Ga5 -0.00019 0.00097 -0.00134
Ga6 -0.00004 -0.00031 0.00007
Ga7 0.01140 -0.05006 -0.07002
Ga8 -0.00511 -0.00836 0.00855
Ga9 0.00000 0.00531 -0.00336
Ga10 -0.00023 0.00114 0.00091
Ga11 0.01193 -0.00470 0.01095
Ga12 -0.00063 0.00036 -0.00082
Ga13 0.00139 -0.00073 0.00156
Ga14 0.00037 -0.00004 0.00056
Ga15 0.00104 0.03004 0.01907
Ga16 -0.00111 0.00252 0.00213
Ga17 0.00014 0.00056 0.00038
Ga18 -0.00008 -0.00042 0.00037
Ga19 0.00031 0.00060 -0.00014
Ga20 -0.00061 -0.00023 0.00003
Ga21 0.00123 0.00210 0.00108
Ga22 0.00196 -0.00036 -0.00346
Ga23 0.00109 -0.00069 -0.00076
Ga24 -0.00006 -0.00095 0.00027
Ga25 -0.00302 0.00012 0.00268
Ga26 0.00006 -0.00020 0.00066
Ga27 -0.00181 -0.00003 -0.00095
Ga28 -0.00059 -0.00036 -0.00053
Ga29 -0.00230 -0.00349 0.00673
Ga30 0.00033 0.00110 -0.00007
Ga31 -0.00048 -0.00018 -0.00066
Ga32 0.00002 0.00043 0.00001

Ga7 moved by -0.00145 -0.00513 -0.01402; energy -181670.409097
Co1 0.01234 -0.00345 -0.00728
Co2 0.00297 -0.00116 -0.00018
Co3 0.00001 0.00193 -0.00036
Co4 -0.00033 -0.00072 0.00014
Zn1 -0.00053 0.00026 0.00001
Zn2 -0.00235 -0.00063 -0.00216
Zn3 0.00070 -0.00033 0.00009
Zn4 -0.00136 0.00036 0.00141
Zn5 0.00077 0.00069 0.00012
Zn6 -0.00090 -0.00069 0.00263
Zn7 -0.00111 -0.00058 0.00068
Zn8 0.00410 -0.01090 -0.02144
Zn9 0.00700 -0.01075 0.00607
Zn10 0.00064 0.00003 -0.00047
Zn11 -0.00055 -0.00062 0.00022
Zn12 0.00175 0.00019 0.00115
Ga1 -0.00055 -0.00049 -0.00086
Ga2 -0.00337 0.00255 -0.00157
Ga3 0.00155 0.00163 0.00128
Ga4 0.00008 -0.00136 -0.00069
Ga5 -0.00080 0.00160 -0.00071
Ga6 -0.00196 -0.00121 -0.00014
Ga7 -0.01011 0.04743 0.06879
Ga8 0.00594 0.00526 -0.00897
Ga9 -0.00247 -0.00569 0.00212
Ga10 -0.00067 0.00086 0.00044
Ga11 -0.01154 0.00440 -0.01152
Ga12 -0.00020 0.00094 -0.00043
Ga13 -0.00082 -0.00016 -0.00126
Ga14 -0.00018 -0.00040 0.00004
Ga15 0.00039 -0.02614 -0.01694
Ga16 -0.00101 -0.00052 -0.00134
Ga17 0.00007 0.00040 0.00084
Ga18 0.00012 -0.00111 -0.00130
Ga19 0.00099 -0.00104 -0.00101
Ga20 -0.00052 0.00035 0.00132
Ga21 -0.00111 0.00063 -0.00089
Ga22 -0.00281 -0.00251 0.00236
Ga23 0.00127 -0.00114 -0.00047
Ga24 -0.00007 0.00065 -0.00012
Ga25 0.00086 -0.00062 -0.00190
Ga26 0.00050 -0.00018 -0.00010
Ga27 0.00004 -0.00080 0.00033
Ga28 -0.00063 -0.00084 -0.00080
Ga29 0.00308 0.00354 -0.00601
Ga30 0.00080 -0.00007 -0.00025
Ga31 -0.00070 0.00012 -0.00082
Ga32 0.00070 0.00029 -0.00006

Ga8 moved by 0.01500 -0.00002 0.00004; energy -181670.409050
Co1 0.00319 0.00011 0.00204
Co2 0.00215 -0.00106 0.00032
Co3 -0.00061 0.00168 0.00084
Co4 0.00104 -0.00009 -0.00024
Zn1 -0.00065 0.00072 0.00005
Zn2 0.02725 -0.00811 0.02096
Zn3 0.00044 -0.00025 -0.00071
Zn4 -0.00110 0.00091 0.00215
Zn5 0.00060 0.00046 -0.00246
Zn6 -0.00064 -0.00500 -0.00435
Zn7 -0.00080 -0.00040 0.00024
Zn8 0.00211 0.01615 0.00220
Zn9 -0.00013 0.00043 0.00006
Zn10 0.00122 -0.00028 -0.00065
Zn11 -0.00045 0.00060 -0.00023
Zn12 0.00235 0.00037 0.00139
Ga1 -0.00304 -0.00143 0.00070
Ga2 0.01567 -0.00323 0.00265
Ga3 0.00095 0.00314 0.00035
Ga4 0.01795 0.01477 -0.02085
Ga5 -0.00059 0.00298 -0.00123
Ga6 -0.00158 -0.00003 -0.00074
Ga7 0.00260 0.00102 -0.00760
Ga8 -0.07964 -0.01709 -0.00854
Ga9 0.00293 0.00244 0.01414
Ga10 0.00384 -0.01031 -0.00116
Ga11 0.00102 -0.00009 -0.00079
Ga12 -0.00009 0.00076 -0.00130
Ga13 0.00015 -0.00017 0.00057
Ga14 -0.00008 -0.00003 -0.00015
Ga15 0.00080 0.00088 -0.00052
Ga16 -0.00111 0.00089 0.00013
Ga17 0.00027 0.00022 0.00133
Ga18 0.00015 -0.00057 -0.00039
Ga19 0.00058 -0.00159 -0.00077
Ga20 0.00005 0.00043 0.00213
Ga21 0.00294 0.00293 0.00161
Ga22 -0.00080 -0.00176 0.00032
Ga23 0.00110 -0.00063 -0.00045
Ga24 0.00070 -0.00093 -0.00027
Ga25 -0.00061 0.00167 0.00089
Ga26 0.00036 -0.00024 0.00008
Ga27 -0.00065 -0.00032 0.00049
Ga28 -0.00058 -0.00070 -0.00062
Ga29 0.00047 -0.00044 -0.00028
Ga30 0.00060 0.00037 -0.00016
Ga31 -0.00059 0.00012 -0.00116
Ga32 0.00028 0.00070 -0.00004

Ga8 moved by -0.01500 0.00002 -0.00004; energy -181670.409174
Co1 -0.00477 -0.00128 -0.00245
Co2 0.00312 0.00019 -0.00117
Co3 -0.00047 0.00171 0.00000
Co4 -0.00056 -0.00163 -0.00015
Zn1 -0.00100 -0.00003 -0.00018
Zn2 -0.03189 0.00474 -0.02263
Zn3 0.00009 0.00228 -0.00029
Zn4 -0.00201 0.00040 0.00178
Zn5 0.00098 0.00080 0.00265
Zn6 0.00009 0.00391 0.00795
Zn7 -0.00074 -0.00088 0.00014
Zn8 -0.00040 -0.01288 -0.00137
Zn9 -0.00033 -0.00023 0.00056
Zn10 0.00043 -0.00001 -0.00036
Zn11 -0.00032 0.00012 -0.00045
Zn12 0.00138 0.00035 0.00001
Ga1 0.00117 0.00005 -0.00145
Ga2 -0.01177 0.00244 -0.00303
Ga3 0.00199 0.00012 0.00206
Ga4 -0.01651 -0.01630 0.01837
Ga5 -0.00040 -0.00043 -0.00082
Ga6 -0.00041 -0.00151 0.00069
Ga7 -0.00090 -0.00304 0.00599
Ga8 0.08038 0.01269 0.00969
Ga9 -0.00560 -0.00275 -0.01502
Ga10 -0.00478 0.01255 0.00250
Ga11 -0.00110 -0.00002 0.00004
Ga12 -0.00076 0.00053 0.00006
Ga13 0.00042 -0.00069 -0.00032
Ga14 0.00028 -0.00039 0.00075
Ga15 0.00076 0.00171 0.00194
Ga16 -0.00101 0.00108 0.00064
Ga17 -0.00007 0.00075 -0.00012
Ga18 -0.00011 -0.00099 -0.00055
Ga19 0.00072 0.00118 -0.00037
Ga20 -0.00119 -0.00030 -0.00085
Ga21 -0.00276 -0.00025 -0.00140
Ga22 -0.00011 -0.00119 -0.00140
Ga23 0.00125 -0.00119 -0.00078
Ga24 -0.00081 0.00063 0.00043
Ga25 -0.00154 -0.00214 -0.00005
Ga26 0.00020 -0.00011 0.00048
Ga27 -0.00110 -0.00056 -0.00113
Ga28 -0.00064 -0.00050 -0.00071
Ga29 0.00039 0.00059 0.00084
Ga30 0.00053 0.00064 -0.00017
Ga31 -0.00059 -0.00018 -0.00033
Ga32 0.00046 0.00002 0.00000

Ga8 moved by 0.00064 0.01499 -0.00012; energy -181670.409143
Co1 -0.00347 0.00011 -0.00089
Co2 0.00243 -0.00090 0.00060
Co3 -0.00049 0.00222 -0.00010
Co4 0.00070 0.00034 -0.00100
Zn1 -0.00037 0.00039 0.00022
Zn2 -0.00834 -0.00814 -0.00468
Zn3 0.00076 0.00153 -0.00022
Zn4 -0.00145 0.00074 0.00164
Zn5 0.00103 0.00053 -0.00106
Zn6 -0.00396 0.00219 0.01383
Zn7 -0.00065 -0.00041 0.00021
Zn8 0.01442 0.03544 0.00295
Zn9 0.00023 0.00225 -0.00142
Zn10 0.00068 -0.00087 -0.00119
Zn11 -0.00011 0.00048 -0.00033
Zn12 0.00197 0.00036 0.00105
Ga1 -0.00247 -0.00089 0.00044
Ga2 0.00647 -0.00310 0.00090
Ga3 0.00438 0.00385 0.00179
Ga4 0.01505 0.00547 -0.01321
Ga5 0.00063 0.00358 -0.00130
Ga6 -0.00178 0.00118 0.00259
Ga7 0.00446 0.00130 -0.00960
Ga8 -0.01756 -0.07259 0.00155
Ga9 0.00166 0.00069 0.01075
Ga10 -0.00935 0.01886 0.00247
Ga11 -0.00030 -0.00034 -0.00039
Ga12 -0.00037 0.00093 -0.00114
Ga13 0.00033 -0.00033 0.00024
Ga14 -0.00007 -0.00013 0.00034
Ga15 0.00140 0.00142 0.00074
Ga16 -0.00100 0.00085 0.00033
Ga17 0.00026 0.00020 0.00074
Ga18 -0.00036 -0.00077 -0.00043
Ga19 0.00095 -0.00020 -0.00130
Ga20 0.00042 0.00023 0.00159
Ga21 0.00152 0.00185 0.00063
Ga22 -0.00150 -0.00141 -0.00111
Ga23 0.00132 -0.00152 -0.00127
Ga24 -0.00119 0.00165 -0.00053
Ga25 -0.00559 0.00185 -0.00146
Ga26 0.00031 0.00001 0.00050
Ga27 -0.00099 -0.00047 -0.00046
Ga28 -0.00108 -0.00067 -0.00089
Ga29 0.00069 0.00022 -0.00030
Ga30 0.00040 0.00096 -0.00039
Ga31 -0.00057 0.00047 -0.00122
Ga32 0.00055 0.00057 -0.00019

Ga8 moved by -0.00064 -0.01499 0.00012; energy -181670.409195
Co1 0.00189 -0.00130 0.00039
Co2 0.00285 0.00002 -0.00146
Co3 -0.00058 0.00113 0.00096
Co4 -0.00023 -0.00207 0.00055
Zn1 -0.00126 0.00030 -0.00035
Zn2 0.00520 0.00422 0.00430
Zn3 -0.00022 0.00050 -0.00080
Zn4 -0.00166 0.00057 0.00228
Zn5 0.00054 0.00072 0.00127
Zn6 0.00362 -0.00340 -0.01064
Zn7 -0.00091 -0.00087 0.00017
Zn8 -0.01379 -0.03406 -0.00231
Zn9 -0.00068 -0.00211 0.00213
Zn10 0.00097 0.00057 0.00021
Zn11 -0.00065 0.00025 -0.00035
Zn12 0.00176 0.00036 0.00036
Ga1 0.00062 -0.00050 -0.00120
Ga2 -0.00343 0.00243 -0.00160
Ga3 -0.00136 -0.00056 0.00065
Ga4 -0.01380 -0.00770 0.01127
Ga5 -0.00164 -0.00097 -0.00077
Ga6 -0.00023 -0.00271 -0.00263
Ga7 -0.00283 -0.00321 0.00801
Ga8 0.01908 0.07102 -0.00108
Ga9 -0.00417 -0.00128 -0.01180
Ga10 0.00783 -0.01606 -0.00118
Ga11 0.00022 0.00021 -0.00036
Ga12 -0.00046 0.00038 -0.00010
Ga13 0.00025 -0.00053 0.00002
Ga14 0.00027 -0.00029 0.00026
Ga15 0.00018 0.00117 0.00067
Ga16 -0.00111 0.00114 0.00045
Ga17 -0.00004 0.00077 0.00049
Ga18 0.00040 -0.00080 -0.00049
Ga19 0.00033 -0.00023 0.00012
Ga20 -0.00157 -0.00011 -0.00027
Ga21 -0.00139 0.00088 -0.00042
Ga22 0.00058 -0.00155 0.00001
Ga23 0.00103 -0.00032 0.00003
Ga24 0.00108 -0.00192 0.00069
Ga25 0.00351 -0.00240 0.00227
Ga26 0.00024 -0.00036 0.00006
Ga27 -0.00078 -0.00041 -0.00019
Ga28 -0.00013 -0.00054 -0.00045
Ga29 0.00017 -0.00008 0.00089
Ga30 0.00074 0.00006 0.00007
Ga31 -0.00061 -0.00052 -0.00026
Ga32 0.00017 0.00015 0.00014

Ga8 moved by 0.00145 0.00513 0.01402; energy -181670.408988
Co1 -0.00027 -0.00074 0.00194
Co2 0.00345 -0.00008 -0.00046
Co3 -0.00025 0.00191 0.00080
Co4 0.00000 -0.00124 -0.00099
Zn1 -0.00084 -0.00008 0.00004
Zn2 0.01768 -0.00775 0.00837
Zn3 0.00038 0.00109 -0.00002
Zn4 -0.00197 0.00047 0.00173
Zn5 0.00106 0.00040 0.00289
Zn6 -0.00422 0.01067 0.01868
Zn7 -0.00109 -0.00062 0.00014
Zn8 0.00660 0.01585 -0.00211
Zn9 -0.00055 -0.00038 0.00112
Zn10 0.00096 -0.00056 -0.00038
Zn11 0.00000 -0.00004 -0.00049
Zn12 0.00272 0.00073 0.00128
Ga1 0.00059 0.00022 -0.00124
Ga2 0.00702 -0.00111 0.00088
Ga3 0.00205 0.00169 0.00191
Ga4 -0.01353 -0.01058 0.00397
Ga5 -0.00060 0.00191 -0.00067
Ga6 -0.00211 0.00165 0.00214
Ga7 -0.00590 -0.00680 0.00767
Ga8 -0.02121 -0.02635 -0.08453
Ga9 0.01452 0.01087 0.03555
Ga10 -0.00279 0.00433 -0.00024
Ga11 -0.00042 -0.00017 0.00108
Ga12 -0.00104 0.00033 -0.00060
Ga13 0.00116 -0.00032 -0.00010
Ga14 0.00002 0.00024 0.00061
Ga15 0.00113 0.00163 0.00237
Ga16 -0.00070 0.00059 -0.00015
Ga17 0.00072 -0.00011 0.00054
Ga18 -0.00010 -0.00118 -0.00040
Ga19 0.00064 -0.00028 -0.00074
Ga20 0.00010 -0.00024 0.00255
Ga21 0.00222 0.00246 0.00010
Ga22 -0.00036 -0.00124 -0.00082
Ga23 0.00102 -0.00097 -0.00066
Ga24 -0.00053 0.00043 -0.00017
Ga25 -0.00424 0.00271 -0.00135
Ga26 0.00028 0.00020 0.00073
Ga27 -0.00096 -0.00047 -0.00026
Ga28 -0.00114 -0.00049 -0.00033
Ga29 -0.00021 0.00067 0.00019
Ga30 0.00072 0.00067 0.00024
Ga31 -0.00049 -0.00043 -0.00052
Ga32 0.00049 0.00052 -0.00028

Ga8 moved by -0.00145 -0.00513 -0.01402; energy -181670.409108
Co1 -0.00131 -0.00044 -0.00238
Co2 0.00185 -0.00079 -0.00040
Co3 -0.00082 0.00145 0.00005
Co4 0.00047 -0.00052 0.00050
Zn1 -0.00081 0.00077 -0.00018
Zn2 -0.02146 0.00417 -0.00889
Zn3 0.00014 0.00093 -0.00100
Zn4 -0.00115 0.00083 0.00220
Zn5 0.00049 0.00084 -0.00269
Zn6 0.00418 -0.01257 -0.01608
Zn7 -0.00046 -0.00067 0.00025
Zn8 -0.00509 -0.01259 0.00310
Zn9 0.00009 0.00058 -0.00047
Zn10 0.00069 0.00027 -0.00062
Zn11 -0.00076 0.00077 -0.00018
Zn12 0.00099 -0.00001 0.00015
Ga1 -0.00243 -0.00158 0.00046
Ga2 -0.00388 0.00043 -0.00162
Ga3 0.00094 0.00152 0.00051
Ga4 0.01455 0.00850 -0.00543
Ga5 -0.00038 0.00067 -0.00138
Ga6 0.00009 -0.00315 -0.00219
Ga7 0.00738 0.00459 -0.00927
Ga8 0.02099 0.02339 0.08276
Ga9 -0.01592 -0.01060 -0.03441
Ga10 0.00190 -0.00240 0.00151
Ga11 0.00034 0.00002 -0.00179
Ga12 0.00020 0.00099 -0.00063
Ga13 -0.00058 -0.00055 0.00036
Ga14 0.00019 -0.00068 0.00000
Ga15 0.00041 0.00097 -0.00092
Ga16 -0.00144 0.00139 0.00091
Ga17 -0.00051 0.00109 0.00066
Ga18 0.00016 -0.00037 -0.00053
Ga19 0.00066 -0.00014 -0.00041
Ga20 -0.00123 0.00036 -0.00124
Ga21 -0.00211 0.00028 0.00014
Ga22 -0.00056 -0.00169 -0.00029
Ga23 0.00134 -0.00086 -0.00057
Ga24 0.00040 -0.00072 0.00031
Ga25 0.00207 -0.00320 0.00215
Ga26 0.00026 -0.00054 -0.00018
Ga27 -0.00079 -0.00041 -0.00036
Ga28 -0.00010 -0.00073 -0.00099
Ga29 0.00107 -0.00051 0.00038
Ga30 0.00041 0.00034 -0.00056
Ga31 -0.00069 0.00037 -0.00096
Ga32 0.00022 0.00020 0.00022

Ga9 moved by 0.01500 -0.00002 0.00004; energy -181670.408919
Co1 0.03374 -0.01189 0.01300
Co2 0.00303 -0.00035 -0.00125
Co3 -0.00054 0.00152 0.00073
Co4 0.00023 -0.00119 -0.00096
Zn1 -0.00064 0.00036 0.00013
Zn2 -0.00293 -0.00158 0.00019
Zn3 0.01453 0.01115 -0.00162
Zn4 -0.00154 0.00068 0.00196
Zn5 0.00045 -0.00006 -0.00009
Zn6 -0.00019 -0.00061 0.00203
Zn7 -0.00114 -0.00069 0.00000
Zn8 0.00168 0.00217 0.00093
Zn9 -0.00020 -0.00040 -0.00018
Zn10 0.00068 -0.00048 -0.00056
Zn11 0.00028 0.00063 -0.00042
Zn12 0.00181 -0.00005 0.00036
Ga1 -0.00090 -0.00066 -0.00035
Ga2 0.01226 -0.01291 -0.01909
Ga3 0.00241 0.00193 0.00050
Ga4 0.00064 -0.00084 -0.00207
Ga5 -0.00026 0.00158 -0.00086
Ga6 0.01017 -0.03327 0.00134
Ga7 0.00975 0.00351 -0.00224
Ga8 0.00458 0.00120 0.01473
Ga9 -0.10422 0.04194 -0.01158
Ga10 0.00026 -0.00017 0.00238
Ga11 -0.00658 -0.00100 -0.00013
Ga12 -0.00037 0.00072 -0.00044
Ga13 0.00151 -0.00040 0.00038
Ga14 -0.00013 -0.00085 -0.00014
Ga15 0.01810 0.00067 -0.00806
Ga16 0.00039 0.00326 0.01004
Ga17 0.00043 0.00059 0.00072
Ga18 0.00011 -0.00110 -0.00009
Ga19 0.00069 -0.00023 -0.00094
Ga20 -0.00040 0.00060 0.00088
Ga21 0.00013 0.00128 0.00058
Ga22 0.00142 -0.00380 -0.00193
Ga23 0.00141 -0.00030 -0.00062
Ga24 -0.00009 -0.00008 -0.00005
Ga25 -0.00132 0.00012 0.00033
Ga26 0.00009 0.00021 0.00139
Ga27 -0.00012 -0.00095 -0.00100
Ga28 -0.00055 -0.00051 -0.00042
Ga29 0.00057 -0.00196 0.00300
Ga30 0.00098 0.00101 0.00048
Ga31 -0.00043 0.00030 -0.00072
Ga32 0.00021 0.00090 -0.00030

Ga9 moved by -0.01500 0.00002 -0.00004; energy -181670.408980
Co1 -0.03340 0.00954 -0.01247
Co2 0.00225 -0.00052 0.00040
Co3 -0.00053 0.00182 0.00010
Co4 0.00023 -0.00054 0.00052
Zn1 -0.00101 0.00034 -0.00028
Zn2 -0.00036 -0.00222 -0.00067
Zn3 -0.01340 -0.00865 0.00053
Zn4 -0.00157 0.00063 0.00197
Zn5 0.00112 0.00132 0.00029
Zn6 -0.00026 -0.00052 0.00155
Zn7 -0.00041 -0.00059 0.00040
Zn8 -0.00011 0.00125 -0.00014
Zn9 -0.00025 0.00060 0.00082
Zn10 0.00097 0.00021 -0.00043
Zn11 -0.00103 0.00009 -0.00026
Zn12 0.00191 0.00077 0.00105
Ga1 -0.00094 -0.00071 -0.00043
Ga2 -0.00876 0.01184 0.01780
Ga3 0.00060 0.00129 0.00193
Ga4 0.00027 -0.00134 0.00048
Ga5 -0.00074 0.00099 -0.00118
Ga6 -0.01215 0.03243 -0.00145
Ga7 -0.00832 -0.00585 0.00043
Ga8 -0.00395 -0.00457 -0.01502
Ga9 0.09966 -0.04169 0.00976
Ga10 -0.00116 0.00215 -0.00105
Ga11 0.00654 0.00103 -0.00074
Ga12 -0.00047 0.00058 -0.00080
Ga13 -0.00094 -0.00047 -0.00014
Ga14 0.00033 0.00043 0.00074
Ga15 -0.01722 0.00200 0.01007
Ga16 -0.00252 -0.00128 -0.00916
Ga17 -0.00023 0.00037 0.00050
Ga18 -0.00008 -0.00045 -0.00083
Ga19 0.00060 -0.00019 -0.00021
Ga20 -0.00075 -0.00048 0.00045
Ga21 0.00000 0.00147 -0.00035
Ga22 -0.00232 0.00088 0.00082
Ga23 0.00092 -0.00151 -0.00062
Ga24 -0.00005 -0.00024 0.00019
Ga25 -0.00083 -0.00062 0.00048
Ga26 0.00045 -0.00055 -0.00082
Ga27 -0.00165 0.00006 0.00036
Ga28 -0.00067 -0.00069 -0.00092
Ga29 0.00031 0.00208 -0.00238
Ga30 0.00017 0.00003 -0.00079
Ga31 -0.00076 -0.00036 -0.00075
Ga32 0.00052 -0.00018 0.00026

Ga9 moved by 0.00064 0.01499 -0.00012; energy -181670.408944
Co1 -0.01857 0.00806 -0.00513
Co2 0.00213 -0.00073 -0.00088
Co3 -0.00046 0.00223 -0.00047
Co4 0.00067 -0.00011 0.00046
Zn1 -0.00080 0.00044 -0.00043
Zn2 -0.00168 -0.00166 -0.00112
Zn3 0.00848 0.00380 -0.00096
Zn4 -0.00148 0.00063 0.00208
Zn5 0.00063 0.00066 0.00035
Zn6 -0.00045 -0.00047 0.00148
Zn7 -0.00047 -0.00038 0.00003
Zn8 0.00118 0.00260 0.00048
Zn9 0.00027 0.00101 0.00038
Zn10 0.00086 -0.00028 -0.00069
Zn11 -0.00015 0.00149 -0.00049
Zn12 0.00138 0.00025 0.00062
Ga1 -0.00070 -0.00005 -0.00033
Ga2 -0.00664 0.00079 0.00853
Ga3 0.00186 0.00241 -0.00028
Ga4 0.00034 -0.00157 -0.00083
Ga5 -0.00048 0.00097 -0.00120
Ga6 -0.02872 0.04816 -0.00149
Ga7 0.00720 0.00749 0.00123
Ga8 0.00290 -0.00060 0.01114
Ga9 0.03690 -0.10382 0.00852
Ga10 -0.00255 0.00113 -0.00071
Ga11 0.00130 0.02755 -0.02186
Ga12 -0.00071 0.00102 -0.00064
Ga13 -0.00013 -0.00074 0.00114
Ga14 0.00021 0.00028 0.00071
Ga15 -0.00212 -0.00488 0.00269
Ga16 -0.00110 -0.00167 0.00068
Ga17 0.00027 0.00078 0.00058
Ga18 0.00002 -0.00087 -0.00076
Ga19 0.00069 -0.00070 0.00033
Ga20 0.00000 0.00002 0.00045
Ga21 0.00029 0.00123 0.00022
Ga22 -0.00146 0.00325 -0.00081
Ga23 0.00224 0.00153 -0.00018
Ga24 0.00002 0.00017 -0.00027
Ga25 -0.00153 0.00006 0.00045
Ga26 0.00095 -0.00037 -0.00112
Ga27 -0.00073 -0.00068 -0.00054
Ga28 -0.00090 -0.00104 -0.00021
Ga29 0.00012 0.00161 -0.00088
Ga30 0.00050 0.00047 0.00000
Ga31 -0.00006 0.00043 -0.00035
Ga32 0.00051 0.00014 0.00010

Ga9 moved by -0.00064 -0.01499 0.00012; energy -181670.408963
Co1 0.01731 -0.00919 0.00474
Co2 0.00315 -0.00013 0.00002
Co3 -0.00066 0.00121 0.00133
Co4 -0.00021 -0.00162 -0.00086
Zn1 -0.00085 0.00027 0.00028
Zn2 -0.00160 -0.00214 0.00067
Zn3 -0.00780 -0.00177 -0.00007
Zn4 -0.00164 0.00068 0.00186
Zn5 0.00096 0.00059 -0.00014
Zn6 0.00001 -0.00066 0.00211
Zn7 -0.00108 -0.00091 0.00034
Zn8 0.00038 0.00084 0.00030
Zn9 -0.00073 -0.00089 0.00024
Zn10 0.00079 0.00000 -0.00030
Zn11 -0.00059 -0.00078 -0.00019
Zn12 0.00233 0.00047 0.00080
Ga1 -0.00115 -0.00133 -0.00045
Ga2 0.00982 -0.00130 -0.00925
Ga3 0.00113 0.00081 0.00268
Ga4 0.00058 -0.00060 -0.00077
Ga5 -0.00051 0.00161 -0.00086
Ga6 0.02492 -0.04720 0.00130
Ga7 -0.00582 -0.00962 -0.00308
Ga8 -0.00237 -0.00259 -0.01133
Ga9 -0.03783 0.10200 -0.01038
Ga10 0.00171 0.00085 0.00208
Ga11 -0.00137 -0.02888 0.02227
Ga12 -0.00013 0.00027 -0.00061
Ga13 0.00072 -0.00014 -0.00090
Ga14 -0.00002 -0.00071 -0.00010
Ga15 0.00382 0.00753 -0.00136
Ga16 -0.00106 0.00366 0.00003
Ga17 -0.00006 0.00019 0.00064
Ga18 0.00002 -0.00067 -0.00017
Ga19 0.00061 0.00026 -0.00147
Ga20 -0.00114 0.00010 0.00087
Ga21 -0.00018 0.00149 0.00000
Ga22 0.00055 -0.00624 -0.00031
Ga23 0.00010 -0.00333 -0.00105
Ga24 -0.00015 -0.00048 0.00041
Ga25 -0.00062 -0.00059 0.00034
Ga26 -0.00038 0.00005 0.00168
Ga27 -0.00102 -0.00020 -0.00011
Ga28 -0.00033 -0.00017 -0.00113
Ga29 0.00073 -0.00146 0.00147
Ga30 0.00061 0.00058 -0.00030
Ga31 -0.00111 -0.00049 -0.00115
Ga32 0.00023 0.00059 -0.00015

Ga9 moved by 0.00145 0.00513 0.01402; energy -181670.409161
Co1 0.00721 -0.00186 0.00373
Co2 0.00233 -0.00098 -0.00056
Co3 -0.00038 0.00418 0.00066
Co4 0.00118 -0.00148 -0.00102
Zn1 -0.00064 0.00054 0.00024
Zn2 -0.00206 -0.00203 -0.00138
Zn3 0.00444 0.00248 -0.00253
Zn4 -0.00161 0.00061 0.00208
Zn5 0.00064 0.00039 0.00105
Zn6 -0.00097 -0.00132 0.00042
Zn7 -0.00044 -0.00071 -0.00020
Zn8 0.00123 0.00149 -0.00014
Zn9 0.00037 0.00055 0.00034
Zn10 0.00039 -0.00006 -0.00073
Zn11 -0.00037 0.00072 -0.00041
Zn12 0.00132 -0.00003 0.00041
Ga1 -0.00074 -0.00032 -0.00061
Ga2 -0.01586 0.00770 0.00825
Ga3 0.00164 0.00146 0.00176
Ga4 -0.00092 -0.00298 0.00287
Ga5 -0.00011 0.00139 -0.00130
Ga6 -0.00768 0.00991 -0.00431
Ga7 0.00592 0.00353 -0.00366
Ga8 0.01458 0.00878 0.03377
Ga9 -0.00635 -0.02262 -0.06458
Ga10 0.00113 -0.00102 0.00219
Ga11 -0.00220 -0.01248 0.00368
Ga12 -0.00054 0.00085 -0.00039
Ga13 0.00062 -0.00096 0.00007
Ga14 0.00013 -0.00009 0.00037
Ga15 -0.00569 0.00117 0.00634
Ga16 0.00412 0.00429 0.01200
Ga17 0.00028 0.00073 0.00026
Ga18 0.00002 -0.00067 -0.00049
Ga19 0.00073 0.00025 -0.00027
Ga20 0.00000 -0.00014 0.00028
Ga21 0.00116 0.00207 0.00090
Ga22 -0.00119 -0.00112 -0.00132
Ga23 0.00138 -0.00116 -0.00086
Ga24 -0.00011 -0.00010 -0.00022
Ga25 -0.00182 0.00070 0.00092
Ga26 0.00090 -0.00081 0.00004
Ga27 -0.00179 0.00010 0.00135
Ga28 -0.00106 -0.00031 -0.00071
Ga29 0.00043 -0.00035 0.00193
Ga30 0.00059 -0.00021 0.00022
Ga31 -0.00050 0.00004 -0.00060
Ga32 0.00027 -0.00014 0.00016

Ga9 moved by -0.00145 -0.00513 -0.01402; energy -181670.409226
Co1 -0.00880 0.00059 -0.00435
Co2 0.00295 0.00012 -0.00030
Co3 -0.00069 -0.00080 0.00018
Co4 -0.00072 -0.00022 0.00066
Zn1 -0.00101 0.00016 -0.00037
Zn2 -0.00122 -0.00179 0.00091
Zn3 -0.00398 -0.00051 0.00145
Zn4 -0.00151 0.00069 0.00186
Zn5 0.00093 0.00086 -0.00085
Zn6 0.00050 0.00021 0.00317
Zn7 -0.00111 -0.00057 0.00058
Zn8 0.00034 0.00194 0.00093
Zn9 -0.00084 -0.00037 0.00030
Zn10 0.00125 -0.00022 -0.00027
Zn11 -0.00039 0.00000 -0.00027
Zn12 0.00237 0.00073 0.00099
Ga1 -0.00109 -0.00105 -0.00017
Ga2 0.01960 -0.00859 -0.00917
Ga3 0.00134 0.00176 0.00068
Ga4 0.00185 0.00082 -0.00453
Ga5 -0.00089 0.00119 -0.00076
Ga6 0.00576 -0.01167 0.00409
Ga7 -0.00424 -0.00553 0.00190
Ga8 -0.01512 -0.01284 -0.03621
Ga9 0.00433 0.02354 0.06611
Ga10 -0.00199 0.00300 -0.00083
Ga11 0.00209 0.01234 -0.00461
Ga12 -0.00030 0.00046 -0.00085
Ga13 -0.00005 0.00008 0.00019
Ga14 0.00008 -0.00033 0.00024
Ga15 0.00704 0.00138 -0.00497
Ga16 -0.00599 -0.00220 -0.01071
Ga17 -0.00008 0.00024 0.00095
Ga18 0.00003 -0.00087 -0.00045
Ga19 0.00057 -0.00068 -0.00089
Ga20 -0.00113 0.00025 0.00103
Ga21 -0.00104 0.00069 -0.00067
Ga22 0.00027 -0.00180 0.00022
Ga23 0.00097 -0.00066 -0.00038
Ga24 -0.00003 -0.00020 0.00035
Ga25 -0.00034 -0.00124 -0.00013
Ga26 -0.00034 0.00046 0.00052
Ga27 0.00004 -0.00098 -0.00195
Ga28 -0.00017 -0.00091 -0.00062
Ga29 0.00043 0.00051 -0.00134
Ga30 0.00054 0.00123 -0.00055
Ga31 -0.00068 -0.00010 -0.00089
Ga32 0.00045 0.00086 -0.00022

Ga10 moved by 0.01500 -0.00002 0.00004; energy -181670.409051
Co1 -0.00048 -0.00121 -0.00013
Co2 0.00279 0.00020 -0.00024
Co3 0.00018 0.00190 -0.00015
Co4 0.00051 -0.00091 -0.00056
Zn1 -0.00237 -0.00271 0.00511
Zn2 -0.00150 0.01224 0.00886
Zn3 0.00330 0.00119 -0.00852
Zn4 -0.00317 -0.00023 0.00300
Zn5 0.00089 0.00091 0.00023
Zn6 -0.00003 0.00003 0.00221
Zn7 -0.00157 -0.00099 0.00009
Zn8 0.00125 0.00243 0.00038
Zn9 -0.00002 0.00032 0.00015
Zn10 0.00146 0.00037 -0.00055
Zn11 -0.00056 -0.00011 -0.00078
Zn12 0.00164 0.00077 0.00060
Ga1 -0.00029 0.00031 -0.00003
Ga2 0.00127 0.00247 -0.00123
Ga3 0.04472 -0.01009 0.00056
Ga4 0.00431 -0.00037 0.00026
Ga5 0.02002 0.01824 -0.02377
Ga6 0.00423 0.00301 0.02214
Ga7 0.00109 -0.00065 -0.00079
Ga8 0.00458 -0.01057 0.00019
Ga9 -0.00056 -0.00236 0.00184
Ga10 -0.08610 -0.01458 -0.00497
Ga11 0.00000 -0.00049 0.00042
Ga12 -0.00029 0.00058 -0.00046
Ga13 0.00033 -0.00061 -0.00047
Ga14 0.00005 -0.00041 -0.00004
Ga15 0.00175 0.00173 0.00038
Ga16 -0.00134 0.00089 0.00009
Ga17 0.00047 0.00090 -0.00098
Ga18 0.00047 -0.00022 -0.00051
Ga19 0.00192 0.00470 0.00124
Ga20 -0.00020 -0.00022 0.00021
Ga21 -0.00012 0.00100 0.00041
Ga22 -0.00081 -0.00109 -0.00035
Ga23 0.00269 -0.00135 -0.00118
Ga24 0.00030 -0.00394 -0.00134
Ga25 -0.00085 -0.00103 0.00033
Ga26 0.00075 -0.00010 -0.00077
Ga27 -0.00103 -0.00098 -0.00091
Ga28 -0.00057 -0.00070 0.00001
Ga29 0.00052 0.00018 0.00003
Ga30 0.00042 0.00112 0.00003
Ga31 -0.00020 -0.00031 -0.00052
Ga32 0.00017 0.00073 0.00049

Ga10 moved by -0.01500 0.00002 -0.00004; energy -181670.409077
Co1 -0.00110 0.00004 -0.00035
Co2 0.00250 -0.00105 -0.00063
Co3 -0.00128 0.00150 0.00102
Co4 -0.00005 -0.00081 0.00014
Zn1 0.00075 0.00346 -0.00532
Zn2 -0.00158 -0.01616 -0.00939
Zn3 -0.00295 0.00076 0.00788
Zn4 0.00006 0.00153 0.00094
Zn5 0.00069 0.00035 -0.00007
Zn6 -0.00042 -0.00117 0.00138
Zn7 0.00005 -0.00030 0.00028
Zn8 0.00032 0.00102 0.00042
Zn9 -0.00045 -0.00013 0.00050
Zn10 0.00018 -0.00066 -0.00044
Zn11 -0.00021 0.00084 0.00011
Zn12 0.00207 -0.00005 0.00082
Ga1 -0.00154 -0.00168 -0.00077
Ga2 0.00186 -0.00317 0.00058
Ga3 -0.04423 0.01419 0.00170
Ga4 -0.00341 -0.00180 -0.00189
Ga5 -0.02032 -0.01487 0.02078
Ga6 -0.00633 -0.00444 -0.02180
Ga7 0.00067 -0.00129 -0.00099
Ga8 -0.00404 0.00700 -0.00033
Ga9 -0.00198 0.00193 -0.00294
Ga10 0.08716 0.01507 0.00671
Ga11 -0.00010 0.00034 -0.00115
Ga12 -0.00055 0.00072 -0.00079
Ga13 0.00026 -0.00028 0.00072
Ga14 0.00015 -0.00001 0.00063
Ga15 -0.00016 0.00086 0.00101
Ga16 -0.00078 0.00110 0.00069
Ga17 -0.00027 0.00009 0.00222
Ga18 -0.00043 -0.00132 -0.00043
Ga19 -0.00064 -0.00511 -0.00235
Ga20 -0.00097 0.00034 0.00111
Ga21 0.00023 0.00172 -0.00020
Ga22 -0.00011 -0.00185 -0.00075
Ga23 -0.00035 -0.00040 0.00000
Ga24 -0.00046 0.00367 0.00150
Ga25 -0.00130 0.00054 0.00047
Ga26 -0.00020 -0.00025 0.00131
Ga27 -0.00073 0.00010 0.00026
Ga28 -0.00065 -0.00051 -0.00135
Ga29 0.00033 -0.00004 0.00056
Ga30 0.00071 -0.00009 -0.00034
Ga31 -0.00098 0.00025 -0.00096
Ga32 0.00055 -0.00001 -0.00054

Ga10 moved by 0.00064 0.01499 -0.00012; energy -181670.409123
Co1 0.00018 0.00109 -0.00113
Co2 0.00228 -0.00002 0.00058
Co3 0.00117 0.00463 0.00406
Co4 0.00066 -0.00109 -0.00020
Zn1 -0.00280 0.00414 -0.00811
Zn2 0.01428 0.02751 0.02255
Zn3 0.00068 0.00029 -0.00105
Zn4 -0.00239 0.00062 0.00216
Zn5 0.00082 0.00083 0.00065
Zn6 0.00014 -0.00128 0.00138
Zn7 -0.00153 -0.00103 0.00069
Zn8 0.00072 0.00121 -0.00015
Zn9 -0.00024 -0.00003 0.00077
Zn10 0.00156 0.00069 -0.00075
Zn11 0.00008 0.00044 0.00001
Zn12 0.00181 0.00022 0.00078
Ga1 -0.00064 -0.00106 0.00042
Ga2 0.00152 0.00124 -0.00187
Ga3 -0.00953 -0.00102 0.00295
Ga4 0.00131 -0.00177 0.00065
Ga5 0.01941 0.01136 -0.01784
Ga6 0.00384 -0.00007 0.01233
Ga7 0.00079 -0.00029 -0.00097
Ga8 -0.01063 0.01543 -0.00184
Ga9 -0.00240 -0.00010 -0.00256
Ga10 -0.01919 -0.07183 -0.01121
Ga11 -0.00007 0.00027 -0.00049
Ga12 -0.00011 0.00062 -0.00065
Ga13 0.00045 -0.00040 0.00028
Ga14 0.00001 -0.00017 0.00005
Ga15 0.00073 0.00130 0.00012
Ga16 -0.00142 0.00092 0.00058
Ga17 0.00057 0.00018 -0.00193
Ga18 0.00028 -0.00042 -0.00061
Ga19 0.00010 0.00281 0.00127
Ga20 -0.00033 -0.00024 0.00045
Ga21 0.00005 0.00067 -0.00029
Ga22 -0.00071 -0.00142 -0.00073
Ga23 -0.00071 -0.00039 -0.00060
Ga24 0.00115 0.00249 0.00200
Ga25 -0.00222 0.00352 -0.00025
Ga26 0.00113 0.00001 0.00021
Ga27 -0.00061 -0.00006 -0.00033
Ga28 -0.00058 -0.00062 -0.00052
Ga29 0.00025 0.00002 0.00012
Ga30 0.00040 0.00076 -0.00031
Ga31 -0.00044 -0.00022 -0.00075
Ga32 0.00020 0.00028 0.00009

Ga10 moved by -0.00064 -0.01499 0.00012; energy -181670.409184
Co1 -0.00175 -0.00229 0.00068
Co2 0.00301 -0.00085 -0.00142
Co3 -0.00221 -0.00127 -0.00318
Co4 -0.00020 -0.00062 -0.00022
Zn1 0.00107 -0.00338 0.00774
Zn2 -0.01832 -0.03271 -0.02427
Zn3 -0.00012 0.00173 -0.00003
Zn4 -0.00072 0.00070 0.00178
Zn5 0.00075 0.00043 -0.00048
Zn6 -0.00059 0.00013 0.00222
Zn7 0.00000 -0.00024 -0.00031
Zn8 0.00085 0.00220 0.00094
Zn9 -0.00023 0.00018 -0.00012
Zn10 0.00009 -0.00092 -0.00025
Zn11 -0.00085 0.00031 -0.00067
Zn12 0.00191 0.00050 0.00063
Ga1 -0.00119 -0.00031 -0.00120
Ga2 0.00156 -0.00187 0.00121
Ga3 0.01258 0.00406 -0.00051
Ga4 -0.00041 -0.00036 -0.00225
Ga5 -0.01987 -0.00874 0.01530
Ga6 -0.00590 -0.00167 -0.01247
Ga7 0.00097 -0.00168 -0.00080
Ga8 0.01177 -0.01966 0.00169
Ga9 -0.00013 -0.00029 0.00145
Ga10 0.01787 0.07613 0.01450
Ga11 -0.00001 -0.00040 -0.00026
Ga12 -0.00073 0.00068 -0.00060
Ga13 0.00013 -0.00046 -0.00002
Ga14 0.00018 -0.00024 0.00057
Ga15 0.00084 0.00129 0.00130
Ga16 -0.00070 0.00107 0.00021
Ga17 -0.00036 0.00077 0.00315
Ga18 -0.00024 -0.00113 -0.00033
Ga19 0.00123 -0.00302 -0.00235
Ga20 -0.00083 0.00036 0.00087
Ga21 0.00006 0.00204 0.00049
Ga22 -0.00021 -0.00152 -0.00036
Ga23 0.00309 -0.00143 -0.00063
Ga24 -0.00123 -0.00282 -0.00182
Ga25 0.00008 -0.00394 0.00105
Ga26 -0.00057 -0.00037 0.00033
Ga27 -0.00116 -0.00081 -0.00030
Ga28 -0.00064 -0.00059 -0.00081
Ga29 0.00060 0.00013 0.00046
Ga30 0.00073 0.00027 0.00000
Ga31 -0.00075 0.00016 -0.00074
Ga32 0.00052 0.00046 -0.00013

Ga10 moved by 0.00145 0.00513 0.01402; energy -181670.408946
Co1 -0.00109 -0.00090 0.00028
Co2 0.00195 0.00013 -0.00129
Co3 0.00061 0.00397 0.00361
Co4 0.00009 -0.00085 -0.00080
Zn1 0.00242 -0.00410 0.00495
Zn2 0.01150 0.02872 0.01795
Zn3 -0.00724 -0.00048 0.00652
Zn4 -0.00072 0.00148 0.00114
Zn5 0.00104 0.00110 0.00121
Zn6 0.00014 -0.00049 0.00156
Zn7 -0.00047 0.00005 0.00004
Zn8 0.00042 0.00168 0.00053
Zn9 -0.00015 -0.00067 0.00079
Zn10 0.00097 0.00011 -0.00063
Zn11 -0.00021 0.00042 0.00015
Zn12 0.00177 0.00022 0.00057
Ga1 -0.00019 -0.00035 0.00150
Ga2 0.00080 0.00062 -0.00064
Ga3 0.00307 -0.00013 -0.00157
Ga4 0.00152 -0.00053 -0.00053
Ga5 -0.01299 -0.00713 0.00268
Ga6 0.02180 0.01063 0.04623
Ga7 0.00076 -0.00140 -0.00042
Ga8 -0.00493 0.00540 -0.00199
Ga9 0.00002 -0.00173 0.00078
Ga10 -0.01953 -0.03763 -0.08964
Ga11 0.00046 -0.00049 -0.00027
Ga12 -0.00100 0.00094 -0.00006
Ga13 0.00015 -0.00079 0.00100
Ga14 -0.00007 0.00037 -0.00019
Ga15 0.00108 0.00120 0.00212
Ga16 -0.00085 0.00069 0.00009
Ga17 0.00002 0.00073 0.00378
Ga18 -0.00053 -0.00079 -0.00056
Ga19 0.00143 0.00147 0.00004
Ga20 -0.00022 0.00005 0.00076
Ga21 -0.00012 0.00054 0.00006
Ga22 -0.00030 -0.00096 -0.00036
Ga23 -0.00054 -0.00039 0.00035
Ga24 0.00028 -0.00130 -0.00053
Ga25 -0.00134 0.00045 0.00032
Ga26 0.00018 0.00041 0.00198
Ga27 -0.00093 -0.00088 -0.00009
Ga28 -0.00036 -0.00017 -0.00069
Ga29 0.00017 0.00008 0.00017
Ga30 0.00072 -0.00005 -0.00011
Ga31 -0.00034 -0.00013 -0.00056
Ga32 0.00075 0.00085 -0.00023

Ga10 moved by -0.00145 -0.00513 -0.01402; energy -181670.409005
Co1 -0.00049 -0.00028 -0.00074
Co2 0.00333 -0.00097 0.00038
Co3 -0.00167 -0.00058 -0.00270
Co4 0.00039 -0.00086 0.00039
Zn1 -0.00419 0.00498 -0.00520
Zn2 -0.01539 -0.03407 -0.01904
Zn3 0.00744 0.00239 -0.00733
Zn4 -0.00237 -0.00016 0.00280
Zn5 0.00055 0.00015 -0.00104
Zn6 -0.00058 -0.00065 0.00203
Zn7 -0.00109 -0.00133 0.00033
Zn8 0.00115 0.00176 0.00026
Zn9 -0.00031 0.00085 -0.00014
Zn10 0.00067 -0.00039 -0.00035
Zn11 -0.00056 0.00032 -0.00083
Zn12 0.00194 0.00050 0.00085
Ga1 -0.00164 -0.00102 -0.00227
Ga2 0.00233 -0.00124 -0.00001
Ga3 0.00024 0.00329 0.00406
Ga4 -0.00062 -0.00163 -0.00105
Ga5 0.01202 0.00977 -0.00451
Ga6 -0.02222 -0.01159 -0.04355
Ga7 0.00099 -0.00055 -0.00137
Ga8 0.00545 -0.00872 0.00189
Ga9 -0.00253 0.00128 -0.00192
Ga10 0.01784 0.04045 0.08843
Ga11 -0.00054 0.00035 -0.00048
Ga12 0.00018 0.00037 -0.00119
Ga13 0.00041 -0.00007 -0.00074
Ga14 0.00026 -0.00080 0.00077
Ga15 0.00047 0.00135 -0.00070
Ga16 -0.00127 0.00130 0.00069
Ga17 0.00016 0.00022 -0.00259
Ga18 0.00057 -0.00076 -0.00037
Ga19 -0.00013 -0.00182 -0.00123
Ga20 -0.00093 0.00003 0.00054
Ga21 0.00023 0.00218 0.00015
Ga22 -0.00063 -0.00198 -0.00073
Ga23 0.00288 -0.00142 -0.00156
Ga24 -0.00040 0.00096 0.00067
Ga25 -0.00081 -0.00093 0.00047
Ga26 0.00036 -0.00072 -0.00139
Ga27 -0.00082 0.00002 -0.00052
Ga28 -0.00088 -0.00106 -0.00063
Ga29 0.00068 0.00006 0.00041
Ga30 0.00040 0.00109 -0.00020
Ga31 -0.00084 0.00008 -0.00092
Ga32 -0.00004 -0.00014 0.00019

Ga11 moved by 0.01500 -0.00002 0.00004; energy -181670.409049
Co1 0.02134 0.00982 -0.00383
Co2 0.00494 0.00194 -0.00425
Co3 0.00079 0.00398 0.00125
Co4 0.00072 -0.00086 -0.00119
Zn1 -0.00081 0.00047 0.00013
Zn2 -0.00167 -0.00169 -0.00012
Zn3 0.00044 0.00215 -0.00103
Zn4 -0.00130 0.00031 0.00304
Zn5 0.00052 0.00075 0.00037
Zn6 0.00021 -0.00061 0.00145
Zn7 -0.00089 -0.00046 0.00058
Zn8 0.00131 0.00180 -0.00046
Zn9 0.00102 0.00772 0.00473
Zn10 0.00095 -0.00002 -0.00001
Zn11 -0.00069 0.00102 -0.00013
Zn12 0.00195 0.00009 0.00040
Ga1 -0.00082 -0.00082 -0.00019
Ga2 0.00179 -0.00037 -0.00298
Ga3 0.00182 0.00147 0.00134
Ga4 0.00044 -0.00105 -0.00126
Ga5 -0.00059 0.00149 -0.00049
Ga6 -0.00037 -0.00049 -0.00040
Ga7 0.01752 -0.00328 0.01045
Ga8 0.00132 -0.00198 -0.00048
Ga9 -0.00780 0.00122 -0.00264
Ga10 -0.00040 0.00096 0.00122
Ga11 -0.08297 -0.00907 0.03778
Ga12 -0.00070 0.00058 -0.00040
Ga13 0.00514 0.00245 -0.02644
Ga14 -0.00002 -0.00060 0.00046
Ga15 0.00489 0.00089 0.00036
Ga16 -0.00049 0.00640 0.00313
Ga17 0.00139 -0.00002 0.00101
Ga18 -0.00001 -0.00047 0.00025
Ga19 0.00068 -0.00083 -0.00110
Ga20 -0.00063 -0.00029 0.00072
Ga21 -0.00018 0.00123 0.00005
Ga22 0.01957 -0.02067 -0.02406
Ga23 0.00131 -0.00100 -0.00088
Ga24 0.00005 -0.00044 -0.00018
Ga25 -0.00077 0.00055 -0.00009
Ga26 0.00013 -0.00054 0.00052
Ga27 -0.00053 -0.00162 -0.00090
Ga28 -0.00035 -0.00053 -0.00055
Ga29 0.01089 -0.00160 0.00578
Ga30 0.00129 -0.00048 0.00084
Ga31 -0.00042 0.00076 -0.00153
Ga32 0.00001 0.00170 -0.00029

Ga11 moved by -0.01500 0.00002 -0.00004; energy -181670.409153
Co1 -0.02148 -0.00996 0.00273
Co2 0.00035 -0.00282 0.00342
Co3 -0.00185 -0.00063 -0.00039
Co4 -0.00026 -0.00089 0.00075
Zn1 -0.00084 0.00022 -0.00027
Zn2 -0.00159 -0.00211 -0.00034
Zn3 0.00008 -0.00012 0.00001
Zn4 -0.00181 0.00099 0.00090
Zn5 0.00106 0.00050 -0.00018
Zn6 -0.00066 -0.00050 0.00214
Zn7 -0.00065 -0.00083 -0.00020
Zn8 0.00026 0.00164 0.00124
Zn9 -0.00146 -0.00767 -0.00418
Zn10 0.00069 -0.00025 -0.00098
Zn11 -0.00007 -0.00030 -0.00058
Zn12 0.00178 0.00064 0.00101
Ga1 -0.00102 -0.00056 -0.00059
Ga2 0.00135 -0.00030 0.00234
Ga3 0.00118 0.00175 0.00108
Ga4 0.00049 -0.00111 -0.00035
Ga5 -0.00040 0.00109 -0.00156
Ga6 -0.00162 -0.00105 0.00033
Ga7 -0.01655 0.00145 -0.01298
Ga8 -0.00079 -0.00137 0.00033
Ga9 0.00529 -0.00180 0.00165
Ga10 -0.00051 0.00103 0.00012
Ga11 0.08085 0.00874 -0.03640
Ga12 -0.00014 0.00072 -0.00085
Ga13 -0.00418 -0.00329 0.02662
Ga14 0.00021 0.00018 0.00015
Ga15 -0.00329 0.00175 0.00106
Ga16 -0.00164 -0.00434 -0.00234
Ga17 -0.00117 0.00097 0.00020
Ga18 0.00005 -0.00107 -0.00119
Ga19 0.00061 0.00041 -0.00005
Ga20 -0.00052 0.00041 0.00060
Ga21 0.00030 0.00150 0.00015
Ga22 -0.01986 0.01706 0.02202
Ga23 0.00105 -0.00084 -0.00036
Ga24 -0.00018 0.00015 0.00033
Ga25 -0.00138 -0.00105 0.00091
Ga26 0.00041 0.00020 0.00004
Ga27 -0.00124 0.00074 0.00026
Ga28 -0.00086 -0.00067 -0.00077
Ga29 -0.00975 0.00167 -0.00496
Ga30 -0.00016 0.00154 -0.00116
Ga31 -0.00076 -0.00082 0.00003
Ga32 0.00070 -0.00096 0.00026

Ga11 moved by 0.00064 0.01499 -0.00012; energy -181670.409203
Co1 0.01171 0.00682 -0.00220
Co2 0.00483 0.00086 -0.00265
Co3 0.00042 0.00381 0.00098
Co4 0.00051 -0.00154 -0.00125
Zn1 -0.00078 0.00016 0.00030
Zn2 -0.00157 -0.00197 -0.00040
Zn3 0.00002 0.00197 -0.00049
Zn4 -0.00144 0.00091 0.00165
Zn5 0.00105 0.00078 -0.00038
Zn6 -0.00005 -0.00047 0.00165
Zn7 -0.00080 -0.00096 0.00053
Zn8 0.00086 0.00177 0.00024
Zn9 0.00745 0.01012 0.00993
Zn10 0.00067 0.00016 -0.00019
Zn11 -0.00001 -0.00034 -0.00061
Zn12 0.00192 0.00007 0.00097
Ga1 -0.00136 -0.00084 -0.00059
Ga2 0.00137 -0.00008 -0.00192
Ga3 0.00178 0.00203 0.00096
Ga4 0.00062 -0.00099 -0.00105
Ga5 -0.00030 0.00163 -0.00117
Ga6 -0.00078 -0.00182 0.00047
Ga7 -0.00090 -0.00460 -0.00378
Ga8 0.00027 -0.00196 -0.00011
Ga9 -0.00247 0.02872 -0.02478
Ga10 -0.00087 0.00134 0.00017
Ga11 -0.01329 -0.06418 0.01965
Ga12 -0.00098 0.00122 -0.00188
Ga13 0.00326 -0.00130 -0.01271
Ga14 0.00011 -0.00011 0.00019
Ga15 0.00023 0.00449 0.00248
Ga16 0.00231 0.00770 0.00571
Ga17 0.00025 0.00013 0.00034
Ga18 -0.00032 -0.00067 0.00098
Ga19 0.00071 -0.00064 -0.00108
Ga20 -0.00067 0.00069 0.00086
Ga21 0.00012 0.00086 -0.00056
Ga22 -0.01509 0.00160 0.01107
Ga23 0.00211 -0.00101 -0.00075
Ga24 -0.00013 0.00007 0.00075
Ga25 -0.00092 0.00027 0.00125
Ga26 -0.00009 0.00054 0.00031
Ga27 -0.00108 0.00005 0.00091
Ga28 -0.00064 0.00023 -0.00076
Ga29 0.00105 -0.00278 0.00006
Ga30 -0.00004 0.00503 -0.00237
Ga31 0.00039 0.00074 -0.00124
Ga32 0.00054 0.00151 0.00050

Ga11 moved by -0.00064 -0.01499 0.00012; energy -181670.409260
Co1 -0.01263 -0.00783 0.00154
Co2 0.00043 -0.00172 0.00180
Co3 -0.00152 -0.00051 -0.00015
Co4 -0.00004 -0.00016 0.00083
Zn1 -0.00087 0.00053 -0.00044
Zn2 -0.00169 -0.00182 -0.00006
Zn3 0.00051 0.00006 -0.00054
Zn4 -0.00167 0.00039 0.00227
Zn5 0.00052 0.00047 0.00056
Zn6 -0.00040 -0.00065 0.00194
Zn7 -0.00075 -0.00032 -0.00014
Zn8 0.00070 0.00168 0.00053
Zn9 -0.00831 -0.01039 -0.00983
Zn10 0.00098 -0.00044 -0.00081
Zn11 -0.00074 0.00105 -0.00008
Zn12 0.00180 0.00066 0.00044
Ga1 -0.00048 -0.00055 -0.00018
Ga2 0.00173 -0.00058 0.00128
Ga3 0.00122 0.00120 0.00145
Ga4 0.00029 -0.00117 -0.00056
Ga5 -0.00068 0.00095 -0.00088
Ga6 -0.00119 0.00030 -0.00054
Ga7 0.00275 0.00255 0.00205
Ga8 0.00025 -0.00139 -0.00005
Ga9 -0.00006 -0.02790 0.02250
Ga10 -0.00004 0.00065 0.00119
Ga11 0.01235 0.06306 -0.01807
Ga12 0.00015 0.00006 0.00065
Ga13 -0.00254 0.00066 0.01250
Ga14 0.00008 -0.00031 0.00040
Ga15 0.00131 -0.00184 -0.00106
Ga16 -0.00433 -0.00554 -0.00476
Ga17 -0.00004 0.00081 0.00089
Ga18 0.00037 -0.00087 -0.00190
Ga19 0.00059 0.00022 -0.00006
Ga20 -0.00047 -0.00057 0.00046
Ga21 0.00000 0.00187 0.00077
Ga22 0.01442 -0.00440 -0.01234
Ga23 0.00022 -0.00080 -0.00046
Ga24 -0.00001 -0.00037 -0.00060
Ga25 -0.00124 -0.00077 -0.00044
Ga26 0.00067 -0.00090 0.00025
Ga27 -0.00066 -0.00093 -0.00154
Ga28 -0.00059 -0.00143 -0.00057
Ga29 -0.00025 0.00292 0.00047
Ga30 0.00127 -0.00437 0.00206
Ga31 -0.00158 -0.00080 -0.00025
Ga32 0.00018 -0.00077 -0.00054

Ga11 moved by 0.00145 0.00513 0.01402; energy -181670.408780
Co1 -0.00598 -0.00035 0.00567
Co2 0.00507 0.00087 -0.00099
Co3 0.00001 0.00078 0.00020
Co4 0.00076 -0.00042 0.00069
Zn1 -0.00090 0.00039 0.00052
Zn2 -0.00160 -0.00187 0.00014
Zn3 0.00048 0.00107 0.00011
Zn4 -0.00177 0.00084 0.00294
Zn5 0.00109 0.00067 0.00010
Zn6 -0.00020 -0.00061 0.00185
Zn7 -0.00117 -0.00070 0.00050
Zn8 0.00124 0.00139 0.00071
Zn9 0.00554 0.01370 0.01153
Zn10 0.00125 0.00003 -0.00024
Zn11 0.00039 -0.00101 -0.00006
Zn12 0.00192 0.00037 0.00073
Ga1 -0.00111 -0.00083 -0.00051
Ga2 0.00053 -0.00143 0.00211
Ga3 0.00117 0.00176 0.00085
Ga4 0.00040 -0.00091 0.00004
Ga5 -0.00034 0.00165 -0.00097
Ga6 -0.00123 -0.00038 0.00036
Ga7 0.01307 -0.00460 0.00985
Ga8 -0.00004 -0.00177 0.00133
Ga9 -0.00197 -0.01100 0.00292
Ga10 0.00015 0.00097 0.00062
Ga11 0.02494 -0.00651 -0.13338
Ga12 -0.00015 -0.00028 -0.00146
Ga13 -0.02383 -0.01180 0.07786
Ga14 0.00001 -0.00022 -0.00034
Ga15 0.00156 0.00055 0.00070
Ga16 0.00095 0.00651 0.00129
Ga17 0.00026 0.00136 0.00027
Ga18 -0.00028 -0.00115 0.00142
Ga19 0.00105 -0.00081 -0.00068
Ga20 -0.00063 0.00031 0.00075
Ga21 0.00006 0.00119 0.00104
Ga22 -0.02200 0.01185 0.01399
Ga23 0.00118 -0.00077 -0.00030
Ga24 -0.00028 -0.00014 0.00029
Ga25 -0.00225 -0.00022 0.00236
Ga26 0.00060 -0.00007 0.00032
Ga27 -0.00138 0.00127 -0.00029
Ga28 -0.00052 -0.00040 -0.00078
Ga29 0.00337 -0.00227 -0.00047
Ga30 0.00036 0.00324 -0.00127
Ga31 -0.00110 -0.00047 -0.00195
Ga32 0.00133 0.00024 -0.00036

Ga11 moved by -0.00145 -0.00513 -0.01402; energy -181670.408798
Co1 0.00420 -0.00096 -0.00602
Co2 0.00024 -0.00173 0.00017
Co3 -0.00109 0.00262 0.00065
Co4 -0.00029 -0.00127 -0.00111
Zn1 -0.00075 0.00029 -0.00066
Zn2 -0.00166 -0.00192 -0.00060
Zn3 0.00003 0.00096 -0.00114
Zn4 -0.00132 0.00044 0.00101
Zn5 0.00048 0.00059 0.00008
Zn6 -0.00025 -0.00049 0.00174
Zn7 -0.00037 -0.00059 -0.00011
Zn8 0.00029 0.00205 0.00003
Zn9 -0.00645 -0.01437 -0.01139
Zn10 0.00038 -0.00031 -0.00075
Zn11 -0.00117 0.00174 -0.00063
Zn12 0.00179 0.00035 0.00069
Ga1 -0.00073 -0.00055 -0.00026
Ga2 0.00261 0.00079 -0.00277
Ga3 0.00182 0.00146 0.00157
Ga4 0.00051 -0.00126 -0.00165
Ga5 -0.00065 0.00093 -0.00107
Ga6 -0.00078 -0.00115 -0.00042
Ga7 -0.01187 0.00282 -0.01185
Ga8 0.00056 -0.00156 -0.00153
Ga9 -0.00055 0.01059 -0.00389
Ga10 -0.00105 0.00101 0.00073
Ga11 -0.02330 0.00835 0.12989
Ga12 -0.00069 0.00159 0.00022
Ga13 0.02298 0.01000 -0.07413
Ga14 0.00019 -0.00022 0.00095
Ga15 0.00001 0.00203 0.00071
Ga16 -0.00304 -0.00439 -0.00047
Ga17 -0.00004 -0.00041 0.00096
Ga18 0.00032 -0.00035 -0.00231
Ga19 0.00025 0.00039 -0.00047
Ga20 -0.00051 -0.00018 0.00057
Ga21 0.00005 0.00153 -0.00084
Ga22 0.02188 -0.01516 -0.01538
Ga23 0.00118 -0.00106 -0.00093
Ga24 0.00014 -0.00014 -0.00013
Ga25 0.00013 -0.00030 -0.00163
Ga26 -0.00005 -0.00029 0.00024
Ga27 -0.00037 -0.00215 -0.00036
Ga28 -0.00070 -0.00080 -0.00055
Ga29 -0.00248 0.00237 0.00104
Ga30 0.00077 -0.00223 0.00098
Ga31 -0.00005 0.00045 0.00047
Ga32 -0.00062 0.00048 0.00035

Ga12 moved by 0.01500 -0.00002 0.00004; energy -181670.408930
Co1 -0.00009 -0.00103 0.00064
Co2 0.03925 0.01846 0.00749
Co3 0.00238 0.00379 0.00482
Co4 0.00178 0.00141 -0.00059
Zn1 0.00028 0.00121 0.00231
Zn2 -0.00204 -0.00196 -0.00096
Zn3 -0.00006 0.00076 -0.00036
Zn4 -0.00691 0.00149 0.00267
Zn5 0.00168 0.00998 -0.00381
Zn6 -0.00021 -0.00047 0.00223
Zn7 -0.00054 -0.00092 0.00000
Zn8 0.00097 0.00186 0.00069
Zn9 -0.00069 0.00112 -0.00041
Zn10 0.00099 -0.00026 -0.00057
Zn11 0.00035 0.00068 -0.00111
Zn12 0.00219 0.00047 0.00067
Ga1 0.01539 -0.01804 0.02483
Ga2 0.00147 -0.00057 -0.00073
Ga3 0.00142 0.00215 0.00139
Ga4 0.00058 -0.00107 -0.00090
Ga5 -0.00042 0.00226 -0.00113
Ga6 -0.00070 -0.00064 0.00010
Ga7 0.00103 -0.00120 -0.00106
Ga8 0.00059 -0.00165 -0.00079
Ga9 -0.00121 -0.00049 -0.00059
Ga10 -0.00032 0.00130 -0.00008
Ga11 -0.00033 -0.00062 0.00014
Ga12 -0.10542 -0.02185 -0.05060
Ga13 0.00405 -0.00030 0.00097
Ga14 0.00028 -0.00013 0.00108
Ga15 0.00130 0.00142 0.00077
Ga16 -0.00146 0.00048 0.00012
Ga17 0.01937 -0.00465 -0.00852
Ga18 0.00029 -0.00029 0.00005
Ga19 0.00054 0.00007 -0.00093
Ga20 -0.00108 -0.00085 0.00053
Ga21 0.00021 0.00164 0.00009
Ga22 -0.00037 -0.00136 -0.00061
Ga23 0.00185 -0.00180 -0.00174
Ga24 0.00005 -0.00041 0.00029
Ga25 -0.00101 -0.00015 0.00008
Ga26 0.00044 -0.00052 -0.00011
Ga27 -0.00119 -0.00122 -0.00098
Ga28 0.00021 -0.00164 -0.00067
Ga29 0.00088 0.00732 -0.00237
Ga30 0.01122 0.00530 0.03544
Ga31 0.01220 -0.00174 -0.00824
Ga32 0.00083 0.00269 0.00041

Ga12 moved by -0.01500 0.00002 -0.00004; energy -181670.408938
Co1 -0.00147 -0.00016 -0.00111
Co2 -0.03166 -0.01768 -0.00749
Co3 -0.00347 -0.00045 -0.00400
Co4 -0.00132 -0.00313 0.00016
Zn1 -0.00191 -0.00052 -0.00244
Zn2 -0.00122 -0.00182 0.00048
Zn3 0.00058 0.00126 -0.00067
Zn4 0.00384 -0.00033 0.00115
Zn5 -0.00015 -0.00890 0.00413
Zn6 -0.00025 -0.00066 0.00137
Zn7 -0.00101 -0.00035 0.00040
Zn8 0.00059 0.00159 0.00010
Zn9 0.00021 -0.00094 0.00105
Zn10 0.00066 -0.00002 -0.00041
Zn11 -0.00112 0.00006 0.00044
Zn12 0.00154 0.00025 0.00076
Ga1 -0.01682 0.01616 -0.02474
Ga2 0.00165 -0.00008 0.00008
Ga3 0.00159 0.00107 0.00103
Ga4 0.00035 -0.00108 -0.00075
Ga5 -0.00056 0.00032 -0.00092
Ga6 -0.00129 -0.00089 -0.00016
Ga7 0.00071 -0.00076 -0.00073
Ga8 -0.00007 -0.00170 0.00062
Ga9 -0.00132 0.00009 -0.00054
Ga10 -0.00058 0.00070 0.00143
Ga11 0.00024 0.00048 -0.00089
Ga12 0.10205 0.02219 0.04770
Ga13 -0.00345 -0.00050 -0.00073
Ga14 -0.00008 -0.00030 -0.00049
Ga15 0.00027 0.00118 0.00064
Ga16 -0.00066 0.00150 0.00066
Ga17 -0.02002 0.00576 0.01048
Ga18 -0.00024 -0.00127 -0.00098
Ga19 0.00076 -0.00048 -0.00020
Ga20 -0.00008 0.00095 0.00080
Ga21 -0.00011 0.00109 0.00013
Ga22 -0.00056 -0.00159 -0.00046
Ga23 0.00049 -0.00002 0.00051
Ga24 -0.00019 0.00011 -0.00014
Ga25 -0.00113 -0.00036 0.00071
Ga26 0.00012 0.00016 0.00067
Ga27 -0.00059 0.00037 0.00034
Ga28 -0.00141 0.00044 -0.00067
Ga29 -0.00006 -0.00709 0.00294
Ga30 -0.00979 -0.00430 -0.03621
Ga31 -0.01299 0.00161 0.00643
Ga32 -0.00009 -0.00195 -0.00044

Ga12 moved by 0.00064 0.01499 -0.00012; energy -181670.409248
Co1 -0.00055 -0.00190 0.00093
Co2 0.02205 0.01363 0.00459
Co3 0.00160 0.00369 0.00224
Co4 0.00111 0.00131 -0.00005
Zn1 0.00031 0.00047 0.00129
Zn2 -0.00145 -0.00154 -0.00042
Zn3 0.00034 0.00160 -0.00034
Zn4 -0.00400 0.02191 0.02209
Zn5 0.00665 0.01018 -0.00621
Zn6 0.00006 -0.00162 0.00208
Zn7 -0.00108 -0.00097 -0.00032
Zn8 0.00070 0.00183 0.00073
Zn9 -0.00014 0.00039 0.00008
Zn10 0.00089 0.00028 -0.00072
Zn11 -0.00079 0.00021 0.00037
Zn12 0.00276 -0.00001 0.00018
Ga1 -0.01217 -0.00082 -0.01119
Ga2 0.00161 -0.00076 -0.00050
Ga3 0.00196 0.00150 0.00107
Ga4 0.00057 -0.00121 -0.00202
Ga5 -0.00082 0.00173 -0.00075
Ga6 -0.00122 -0.00052 -0.00001
Ga7 0.00039 -0.00118 -0.00109
Ga8 0.00040 -0.00140 -0.00058
Ga9 -0.00119 0.00016 -0.00050
Ga10 -0.00051 0.00098 0.00095
Ga11 -0.00012 0.00049 -0.00155
Ga12 -0.02703 -0.05716 -0.02054
Ga13 0.00004 0.00183 -0.00144
Ga14 0.00139 0.00064 0.00093
Ga15 0.00086 0.00206 0.00115
Ga16 -0.00044 0.00150 0.00072
Ga17 -0.00013 -0.00536 0.00320
Ga18 -0.00017 -0.00030 -0.00053
Ga19 0.00086 -0.00030 -0.00089
Ga20 0.00001 -0.00061 0.00109
Ga21 -0.00069 0.00155 0.00022
Ga22 -0.00041 -0.00095 -0.00201
Ga23 0.00182 -0.00125 -0.00015
Ga24 0.00029 -0.00014 0.00009
Ga25 -0.00115 0.00013 -0.00009
Ga26 -0.00089 0.00036 0.00153
Ga27 -0.00192 0.00112 -0.00077
Ga28 -0.00094 0.00275 0.00021
Ga29 0.00435 0.00940 -0.00578
Ga30 0.00553 -0.00234 0.01280
Ga31 0.00014 -0.00347 -0.00109
Ga32 0.00106 0.00213 0.00094

Ga12 moved by -0.00064 -0.01499 0.00012; energy -181670.409306
Co1 -0.00100 0.00075 -0.00141
Co2 -0.01585 -0.01426 -0.00517
Co3 -0.00271 -0.00034 -0.00141
Co4 -0.00069 -0.00310 -0.00037
Zn1 -0.00196 0.00023 -0.00141
Zn2 -0.00182 -0.00226 -0.00004
Zn3 0.00017 0.00043 -0.00069
Zn4 0.00081 -0.01974 -0.01719
Zn5 -0.00550 -0.00935 0.00684
Zn6 -0.00051 0.00051 0.00151
Zn7 -0.00046 -0.00030 0.00070
Zn8 0.00086 0.00162 0.00005
Zn9 -0.00033 -0.00020 0.00057
Zn10 0.00074 -0.00057 -0.00027
Zn11 0.00002 0.00052 -0.00104
Zn12 0.00095 0.00075 0.00122
Ga1 0.01049 -0.00042 0.01055
Ga2 0.00150 0.00011 -0.00016
Ga3 0.00104 0.00172 0.00135
Ga4 0.00036 -0.00097 0.00040
Ga5 -0.00016 0.00085 -0.00129
Ga6 -0.00077 -0.00101 -0.00007
Ga7 0.00135 -0.00079 -0.00070
Ga8 0.00013 -0.00195 0.00041
Ga9 -0.00132 -0.00056 -0.00063
Ga10 -0.00039 0.00101 0.00039
Ga11 0.00004 -0.00063 0.00080
Ga12 0.02509 0.05759 0.01733
Ga13 0.00052 -0.00263 0.00167
Ga14 -0.00122 -0.00108 -0.00034
Ga15 0.00070 0.00052 0.00026
Ga16 -0.00168 0.00049 0.00008
Ga17 0.00047 0.00623 -0.00204
Ga18 0.00020 -0.00119 -0.00040
Ga19 0.00044 -0.00011 -0.00025
Ga20 -0.00115 0.00073 0.00023
Ga21 0.00080 0.00118 0.00000
Ga22 -0.00052 -0.00200 0.00091
Ga23 0.00053 -0.00059 -0.00110
Ga24 -0.00043 -0.00016 0.00006
Ga25 -0.00099 -0.00064 0.00089
Ga26 0.00144 -0.00071 -0.00101
Ga27 0.00019 -0.00201 0.00012
Ga28 -0.00020 -0.00437 -0.00152
Ga29 -0.00337 -0.00897 0.00612
Ga30 -0.00418 0.00362 -0.01268
Ga31 -0.00139 0.00340 -0.00035
Ga32 -0.00029 -0.00137 -0.00095

Ga12 moved by 0.00145 0.00513 0.01402; energy -181670.408624
Co1 -0.00128 -0.00171 0.00071
Co2 0.02763 0.01301 0.01068
Co3 -0.00048 0.00220 0.00178
Co4 0.00069 0.00233 -0.00034
Zn1 0.00165 0.00160 0.00233
Zn2 -0.00282 -0.00125 -0.00097
Zn3 0.00006 0.00129 -0.00053
Zn4 -0.00433 0.02674 0.01949
Zn5 0.00000 -0.00394 0.00146
Zn6 0.00007 -0.00065 0.00201
Zn7 -0.00096 -0.00150 -0.00005
Zn8 0.00065 0.00173 0.00081
Zn9 -0.00115 0.00076 -0.00090
Zn10 0.00067 0.00015 -0.00058
Zn11 -0.00107 0.00025 0.00134
Zn12 0.00276 0.00040 0.00068
Ga1 0.01659 -0.01670 0.01333
Ga2 0.00176 -0.00010 -0.00062
Ga3 0.00181 0.00171 0.00119
Ga4 0.00108 -0.00196 0.00119
Ga5 -0.00131 0.00209 0.00118
Ga6 -0.00124 -0.00033 0.00012
Ga7 0.00053 -0.00118 -0.00110
Ga8 -0.00030 -0.00204 -0.00007
Ga9 -0.00106 -0.00012 -0.00033
Ga10 -0.00031 0.00099 0.00126
Ga11 0.00011 -0.00113 -0.00116
Ga12 -0.06278 -0.03797 -0.13365
Ga13 0.00012 0.00197 -0.00060
Ga14 0.00106 0.00030 -0.00034
Ga15 0.00081 0.00188 0.00098
Ga16 -0.00082 0.00085 0.00012
Ga17 -0.00993 0.00192 0.00742
Ga18 0.00016 -0.00117 -0.00040
Ga19 0.00055 -0.00056 -0.00067
Ga20 -0.00134 0.00009 0.00069
Ga21 0.00017 0.00129 0.00022
Ga22 -0.00023 -0.00169 0.00088
Ga23 0.00141 -0.00182 -0.00090
Ga24 0.00059 -0.00002 0.00046
Ga25 -0.00122 -0.00027 0.00050
Ga26 -0.00081 0.00109 0.00037
Ga27 -0.00202 -0.00019 -0.00065
Ga28 -0.00018 -0.00095 -0.00101
Ga29 0.00119 -0.00016 -0.00261
Ga30 0.03567 0.01005 0.07692
Ga31 -0.00343 0.00044 -0.00165
Ga32 0.00127 0.00226 0.00101

Ga12 moved by -0.00145 -0.00513 -0.01402; energy -181670.408624
Co1 -0.00029 0.00052 -0.00120
Co2 -0.02165 -0.01357 -0.01160
Co3 -0.00062 0.00115 -0.00098
Co4 -0.00023 -0.00405 -0.00006
Zn1 -0.00326 -0.00089 -0.00242
Zn2 -0.00046 -0.00255 0.00052
Zn3 0.00044 0.00073 -0.00049
Zn4 0.00111 -0.02414 -0.01484
Zn5 0.00159 0.00525 -0.00137
Zn6 -0.00052 -0.00048 0.00160
Zn7 -0.00059 0.00021 0.00045
Zn8 0.00092 0.00172 -0.00002
Zn9 0.00067 -0.00058 0.00154
Zn10 0.00097 -0.00044 -0.00040
Zn11 0.00033 0.00048 -0.00202
Zn12 0.00095 0.00032 0.00075
Ga1 -0.01800 0.01488 -0.01393
Ga2 0.00135 -0.00056 -0.00005
Ga3 0.00120 0.00153 0.00123
Ga4 -0.00016 -0.00023 -0.00281
Ga5 0.00032 0.00051 -0.00319
Ga6 -0.00072 -0.00119 -0.00019
Ga7 0.00122 -0.00079 -0.00067
Ga8 0.00083 -0.00131 -0.00011
Ga9 -0.00146 -0.00028 -0.00080
Ga10 -0.00060 0.00100 0.00007
Ga11 -0.00020 0.00098 0.00042
Ga12 0.06347 0.03847 0.13636
Ga13 0.00046 -0.00281 0.00083
Ga14 -0.00086 -0.00072 0.00094
Ga15 0.00076 0.00070 0.00043
Ga16 -0.00129 0.00114 0.00067
Ga17 0.00989 -0.00102 -0.00621
Ga18 -0.00011 -0.00038 -0.00054
Ga19 0.00075 0.00015 -0.00046
Ga20 0.00017 0.00005 0.00061
Ga21 -0.00007 0.00144 -0.00001
Ga22 -0.00069 -0.00122 -0.00200
Ga23 0.00092 -0.00004 -0.00038
Ga24 -0.00073 -0.00027 -0.00030
Ga25 -0.00094 -0.00024 0.00028
Ga26 0.00136 -0.00144 0.00018
Ga27 0.00025 -0.00068 0.00001
Ga28 -0.00104 -0.00026 -0.00032
Ga29 -0.00038 0.00024 0.00321
Ga30 -0.03682 -0.00936 -0.08186
Ga31 0.00223 -0.00049 0.00020
Ga32 -0.00053 -0.00151 -0.00105

Ga13 moved by 0.01500 -0.00002 0.00004; energy -181670.409157
Co1 0.00142 0.00164 -0.00431
Co2 0.02488 0.00990 -0.00313
Co3 -0.00016 0.00167 -0.00089
Co4 0.00205 0.00184 0.00026
Zn1 -0.00097 0.00054 -0.00236
Zn2 -0.00138 -0.00208 -0.00008
Zn3 0.00032 0.00076 -0.00062
Zn4 0.01291 -0.00118 0.01147
Zn5 0.00100 0.00091 -0.00020
Zn6 -0.00015 -0.00079 0.00173
Zn7 -0.00008 -0.00003 -0.00048
Zn8 0.00081 0.00199 0.00074
Zn9 -0.00023 0.00040 0.00081
Zn10 0.00136 0.00023 -0.00115
Zn11 -0.00034 0.00007 -0.00066
Zn12 0.00159 0.00056 0.00104
Ga1 -0.00075 0.00094 -0.00173
Ga2 0.00150 -0.00007 0.00007
Ga3 0.00169 0.00163 0.00166
Ga4 0.00031 -0.00095 -0.00024
Ga5 0.00037 0.00074 -0.00087
Ga6 -0.00134 -0.00071 0.00013
Ga7 0.00109 -0.00127 0.00038
Ga8 0.00013 -0.00163 0.00084
Ga9 -0.00003 -0.00067 -0.00015
Ga10 -0.00043 0.00115 0.00048
Ga11 0.00443 0.00239 -0.02649
Ga12 0.00331 0.00021 -0.00105
Ga13 -0.07910 -0.01266 0.03413
Ga14 -0.00006 -0.00054 0.00058
Ga15 0.00057 0.00095 0.00116
Ga16 -0.00092 0.00161 -0.00032
Ga17 -0.00639 0.00165 -0.00092
Ga18 0.00182 0.00623 0.00438
Ga19 0.00117 -0.00013 -0.00062
Ga20 -0.00040 0.00005 0.00019
Ga21 -0.00006 0.00103 -0.00002
Ga22 -0.00073 -0.00015 -0.00068
Ga23 0.00096 -0.00126 -0.00057
Ga24 0.00017 0.00001 -0.00065
Ga25 -0.00089 -0.00020 0.00087
Ga26 0.00059 -0.00016 0.00050
Ga27 -0.00035 -0.00144 0.00075
Ga28 -0.00064 -0.00100 -0.00058
Ga29 0.00985 -0.00024 0.00480
Ga30 0.00083 -0.00044 -0.00047
Ga31 -0.00033 0.00434 0.00206
Ga32 0.02061 -0.01584 -0.01978

Ga13 moved by -0.01500 0.00002 -0.00004; energy -181670.409067
Co1 -0.00296 -0.00280 0.00382
Co2 -0.02103 -0.01188 0.00280
Co3 -0.00092 0.00172 0.00176
Co4 -0.00161 -0.00356 -0.00071
Zn1 -0.00068 0.00015 0.00223
Zn2 -0.00188 -0.00171 -0.00037
Zn3 0.00020 0.00125 -0.00040
Zn4 -0.01533 0.00237 -0.00687
Zn5 0.00058 0.00035 0.00040
Zn6 -0.00029 -0.00033 0.00187
Zn7 -0.00145 -0.00124 0.00088
Zn8 0.00075 0.00146 0.00006
Zn9 -0.00023 -0.00022 -0.00015
Zn10 0.00030 -0.00051 0.00014
Zn11 -0.00042 0.00066 -0.00001
Zn12 0.00212 0.00017 0.00041
Ga1 -0.00111 -0.00235 0.00096
Ga2 0.00161 -0.00059 -0.00071
Ga3 0.00131 0.00159 0.00076
Ga4 0.00060 -0.00122 -0.00137
Ga5 -0.00136 0.00184 -0.00120
Ga6 -0.00065 -0.00083 -0.00020
Ga7 0.00064 -0.00067 -0.00217
Ga8 0.00040 -0.00173 -0.00101
Ga9 -0.00248 0.00027 -0.00097
Ga10 -0.00049 0.00083 0.00087
Ga11 -0.00489 -0.00254 0.02581
Ga12 -0.00419 0.00103 -0.00020
Ga13 0.08182 0.01213 -0.03577
Ga14 0.00026 0.00012 0.00001
Ga15 0.00100 0.00163 0.00026
Ga16 -0.00120 0.00038 0.00110
Ga17 0.00659 -0.00048 0.00198
Ga18 -0.00178 -0.00762 -0.00518
Ga19 0.00012 -0.00029 -0.00052
Ga20 -0.00076 0.00007 0.00113
Ga21 0.00017 0.00170 0.00022
Ga22 -0.00018 -0.00278 -0.00043
Ga23 0.00139 -0.00057 -0.00066
Ga24 -0.00031 -0.00030 0.00080
Ga25 -0.00126 -0.00030 -0.00006
Ga26 -0.00004 -0.00019 0.00005
Ga27 -0.00140 0.00053 -0.00139
Ga28 -0.00056 -0.00021 -0.00075
Ga29 -0.00927 0.00044 -0.00444
Ga30 0.00031 0.00146 0.00014
Ga31 -0.00084 -0.00446 -0.00355
Ga32 -0.02060 0.01721 0.02063

Ga13 moved by 0.00064 0.01499 -0.00012; energy -181670.409196
Co1 0.00120 0.00054 -0.00198
Co2 0.01574 0.00867 -0.00198
Co3 -0.00033 0.00070 -0.00068
Co4 0.00108 0.00179 0.00064
Zn1 -0.00073 0.00053 -0.00133
Zn2 -0.00148 -0.00141 -0.00046
Zn3 -0.00002 0.00102 -0.00074
Zn4 -0.00289 -0.00162 -0.00038
Zn5 0.00141 -0.00076 0.00045
Zn6 -0.00027 -0.00048 0.00155
Zn7 -0.00093 -0.00035 0.00044
Zn8 0.00061 0.00178 0.00117
Zn9 -0.00054 0.00029 0.00148
Zn10 0.00111 0.00027 0.00007
Zn11 -0.00039 0.00000 -0.00014
Zn12 0.00214 -0.00030 0.00036
Ga1 -0.00120 0.00058 -0.00084
Ga2 0.00152 -0.00038 -0.00008
Ga3 0.00178 0.00143 0.00096
Ga4 -0.00014 -0.00060 -0.00134
Ga5 -0.00012 0.00125 -0.00154
Ga6 -0.00062 -0.00054 -0.00050
Ga7 0.00103 -0.00064 -0.00129
Ga8 0.00052 -0.00158 0.00002
Ga9 -0.00117 -0.00052 -0.00100
Ga10 -0.00061 0.00103 0.00028
Ga11 0.00319 -0.00118 -0.01345
Ga12 -0.00017 0.00284 0.00108
Ga13 -0.01557 -0.07006 0.02251
Ga14 0.00012 -0.00019 0.00044
Ga15 -0.00018 0.00223 -0.00068
Ga16 -0.00010 0.00179 0.00009
Ga17 -0.00327 0.03157 -0.02469
Ga18 0.00932 0.01050 0.01068
Ga19 0.00080 -0.00005 -0.00038
Ga20 0.00028 -0.00013 0.00038
Ga21 0.00008 0.00136 0.00041
Ga22 -0.00020 -0.00053 0.00028
Ga23 0.00101 -0.00038 -0.00047
Ga24 0.00000 -0.00055 -0.00032
Ga25 -0.00125 0.00002 0.00083
Ga26 0.00034 0.00073 0.00018
Ga27 -0.00259 0.00634 -0.00266
Ga28 -0.00095 -0.00006 -0.00064
Ga29 0.00110 -0.00245 0.00016
Ga30 0.00049 0.00064 0.00095
Ga31 0.00213 0.00492 0.00384
Ga32 -0.01127 0.00196 0.00832

Ga13 moved by -0.00064 -0.01499 0.00012; energy -181670.409167
Co1 -0.00273 -0.00172 0.00151
Co2 -0.01121 -0.00978 0.00134
Co3 -0.00076 0.00265 0.00153
Co4 -0.00058 -0.00342 -0.00106
Zn1 -0.00090 0.00017 0.00120
Zn2 -0.00178 -0.00240 0.00001
Zn3 0.00053 0.00100 -0.00030
Zn4 -0.00030 0.00301 0.00429
Zn5 0.00016 0.00199 -0.00024
Zn6 -0.00018 -0.00066 0.00203
Zn7 -0.00060 -0.00093 -0.00003
Zn8 0.00096 0.00167 -0.00037
Zn9 0.00008 -0.00011 -0.00084
Zn10 0.00054 -0.00054 -0.00106
Zn11 -0.00037 0.00073 -0.00053
Zn12 0.00156 0.00104 0.00108
Ga1 -0.00065 -0.00199 0.00008
Ga2 0.00160 -0.00027 -0.00055
Ga3 0.00122 0.00180 0.00146
Ga4 0.00105 -0.00157 -0.00029
Ga5 -0.00087 0.00133 -0.00052
Ga6 -0.00138 -0.00099 0.00044
Ga7 0.00070 -0.00131 -0.00048
Ga8 0.00001 -0.00177 -0.00019
Ga9 -0.00134 0.00014 -0.00015
Ga10 -0.00029 0.00095 0.00107
Ga11 -0.00343 0.00082 0.01319
Ga12 -0.00066 -0.00162 -0.00234
Ga13 0.01692 0.07026 -0.02476
Ga14 0.00007 -0.00023 0.00017
Ga15 0.00174 0.00038 0.00206
Ga16 -0.00200 0.00021 0.00069
Ga17 0.00353 -0.03200 0.02722
Ga18 -0.00882 -0.01152 -0.01100
Ga19 0.00050 -0.00037 -0.00076
Ga20 -0.00142 0.00022 0.00092
Ga21 0.00003 0.00137 -0.00020
Ga22 -0.00071 -0.00241 -0.00139
Ga23 0.00134 -0.00145 -0.00077
Ga24 -0.00014 0.00025 0.00047
Ga25 -0.00090 -0.00052 -0.00003
Ga26 0.00022 -0.00108 0.00037
Ga27 0.00069 -0.00675 0.00199
Ga28 -0.00030 -0.00114 -0.00070
Ga29 -0.00021 0.00261 0.00045
Ga30 0.00063 0.00040 -0.00127
Ga31 -0.00337 -0.00511 -0.00549
Ga32 0.01185 -0.00135 -0.00828

Ga13 moved by 0.00145 0.00513 0.01402; energy -181670.408869
Co1 0.00191 0.00058 -0.00120
Co2 -0.00027 0.00059 0.00538
Co3 -0.00024 0.00164 0.00113
Co4 0.00062 -0.00242 0.00000
Zn1 -0.00252 -0.00028 0.00179
Zn2 -0.00195 -0.00198 -0.00056
Zn3 0.00004 0.00097 -0.00061
Zn4 0.00931 -0.00290 0.00940
Zn5 0.00047 0.00106 0.00031
Zn6 -0.00006 -0.00050 0.00187
Zn7 -0.00068 -0.00015 0.00111
Zn8 0.00049 0.00171 0.00097
Zn9 -0.00042 -0.00008 0.00176
Zn10 0.00000 0.00023 0.00139
Zn11 -0.00022 0.00020 -0.00053
Zn12 0.00280 -0.00087 0.00080
Ga1 -0.00073 -0.00060 0.00007
Ga2 0.00137 -0.00022 0.00054
Ga3 0.00164 0.00145 0.00175
Ga4 0.00074 -0.00063 -0.00092
Ga5 -0.00010 0.00107 0.00068
Ga6 -0.00044 -0.00087 0.00003
Ga7 0.00055 -0.00063 0.00043
Ga8 0.00076 -0.00156 -0.00028
Ga9 -0.00088 0.00059 -0.00112
Ga10 -0.00107 0.00119 0.00138
Ga11 -0.02295 -0.00986 0.07368
Ga12 0.00077 -0.00011 -0.00032
Ga13 0.02037 -0.00679 -0.12349
Ga14 -0.00015 -0.00036 -0.00025
Ga15 0.00082 0.00055 -0.00003
Ga16 -0.00190 0.00018 -0.00059
Ga17 0.00001 -0.01221 0.00370
Ga18 0.00847 0.01491 0.01335
Ga19 0.00080 -0.00034 0.00001
Ga20 -0.00095 0.00016 0.00089
Ga21 0.00003 0.00083 -0.00038
Ga22 0.00054 -0.00123 -0.00097
Ga23 0.00082 -0.00095 -0.00018
Ga24 0.00009 -0.00033 0.00051
Ga25 -0.00048 0.00004 0.00052
Ga26 0.00041 0.00016 0.00023
Ga27 -0.00158 0.00284 -0.00214
Ga28 -0.00034 -0.00027 -0.00053
Ga29 0.00278 -0.00188 -0.00052
Ga30 0.00013 0.00185 -0.00028
Ga31 0.00102 0.00457 0.00048
Ga32 -0.01981 0.01064 0.01075

Ga13 moved by -0.00145 -0.00513 -0.01402; energy -181670.408808
Co1 -0.00348 -0.00176 0.00070
Co2 0.00578 -0.00129 -0.00632
Co3 -0.00084 0.00170 -0.00028
Co4 -0.00015 0.00067 -0.00043
Zn1 0.00086 0.00095 -0.00191
Zn2 -0.00131 -0.00182 0.00009
Zn3 0.00048 0.00104 -0.00042
Zn4 -0.01198 0.00406 -0.00530
Zn5 0.00112 0.00019 -0.00012
Zn6 -0.00039 -0.00063 0.00172
Zn7 -0.00083 -0.00111 -0.00067
Zn8 0.00108 0.00174 -0.00020
Zn9 -0.00004 0.00024 -0.00115
Zn10 0.00163 -0.00049 -0.00233
Zn11 -0.00054 0.00054 -0.00014
Zn12 0.00094 0.00159 0.00063
Ga1 -0.00111 -0.00080 -0.00084
Ga2 0.00174 -0.00042 -0.00119
Ga3 0.00135 0.00177 0.00068
Ga4 0.00017 -0.00152 -0.00069
Ga5 -0.00087 0.00149 -0.00269
Ga6 -0.00154 -0.00067 -0.00009
Ga7 0.00117 -0.00129 -0.00223
Ga8 -0.00023 -0.00179 0.00011
Ga9 -0.00164 -0.00099 -0.00003
Ga10 0.00016 0.00079 -0.00004
Ga11 0.02428 0.01066 -0.07789
Ga12 -0.00161 0.00141 -0.00092
Ga13 -0.02172 0.00392 0.12669
Ga14 0.00034 -0.00007 0.00085
Ga15 0.00076 0.00202 0.00144
Ga16 -0.00025 0.00177 0.00139
Ga17 0.00021 0.01318 -0.00265
Ga18 -0.00789 -0.01548 -0.01371
Ga19 0.00050 -0.00010 -0.00115
Ga20 -0.00021 -0.00003 0.00043
Ga21 0.00008 0.00188 0.00057
Ga22 -0.00145 -0.00171 -0.00016
Ga23 0.00153 -0.00089 -0.00107
Ga24 -0.00024 0.00004 -0.00036
Ga25 -0.00165 -0.00053 0.00029
Ga26 0.00015 -0.00052 0.00032
Ga27 -0.00018 -0.00370 0.00145
Ga28 -0.00087 -0.00093 -0.00080
Ga29 -0.00198 0.00208 0.00110
Ga30 0.00098 -0.00081 -0.00004
Ga31 -0.00220 -0.00474 -0.00202
Ga32 0.01990 -0.00967 -0.01062

Ga14 moved by 0.01500 -0.00002 0.00004; energy -181670.409337
Co1 -0.00136 -0.00113 0.00017
Co2 0.00236 -0.00078 -0.00022
Co3 0.01004 -0.01196 0.01684
Co4 0.01107 -0.01598 0.01762
Zn1 -0.00091 0.00038 -0.00011
Zn2 -0.00198 -0.00186 -0.00035
Zn3 -0.00019 0.00059 -0.00072
Zn4 -0.00140 0.00087 0.00209
Zn5 0.00035 0.00262 0.00531
Zn6 0.00017 -0.00072 0.00245
Zn7 -0.00068 -0.00062 0.00012
Zn8 0.00080 0.00183 0.00013
Zn9 -0.00029 -0.00092 0.00105
Zn10 0.00083 -0.00041 -0.00040
Zn11 -0.00051 0.00015 -0.00019
Zn12 0.00192 0.00023 0.00095
Ga1 -0.00128 -0.00112 -0.00026
Ga2 0.00139 0.00002 -0.00040
Ga3 0.00105 0.00131 0.00106
Ga4 0.00054 -0.00124 -0.00142
Ga5 -0.00072 0.00112 -0.00089
Ga6 -0.00162 0.00183 0.00554
Ga7 0.00102 -0.00080 -0.00069
Ga8 0.00008 -0.00184 -0.00010
Ga9 -0.00150 -0.00008 -0.00056
Ga10 -0.00051 0.00091 0.00053
Ga11 -0.00016 -0.00004 -0.00046
Ga12 -0.00025 0.00196 -0.00008
Ga13 0.00014 -0.00041 -0.00013
Ga14 -0.04661 0.02941 -0.04149
Ga15 0.00089 0.00241 0.00131
Ga16 -0.00003 -0.00494 -0.00044
Ga17 -0.00014 0.00067 0.00056
Ga18 0.00001 -0.00222 0.00054
Ga19 0.00108 -0.00061 0.00066
Ga20 0.00070 -0.00042 -0.00320
Ga21 0.00002 0.00159 -0.00047
Ga22 0.00000 -0.00121 -0.00068
Ga23 0.00264 -0.00152 -0.00409
Ga24 0.00003 0.00024 -0.00059
Ga25 -0.00098 -0.00042 0.00005
Ga26 0.01112 0.00002 0.00286
Ga27 -0.00061 0.00341 -0.00144
Ga28 0.01112 -0.00046 0.00171
Ga29 0.00102 0.00061 0.00014
Ga30 0.00063 0.00448 -0.00116
Ga31 0.00010 -0.00565 -0.00088
Ga32 0.00063 0.00070 -0.00025

Ga14 moved by -0.01500 0.00002 -0.00004; energy -181670.409389
Co1 -0.00019 -0.00005 -0.00065
Co2 0.00291 -0.00009 -0.00063
Co3 -0.01099 0.01571 -0.01650
Co4 -0.01074 0.01383 -0.01753
Zn1 -0.00074 0.00030 -0.00001
Zn2 -0.00129 -0.00193 -0.00011
Zn3 0.00071 0.00141 -0.00032
Zn4 -0.00171 0.00044 0.00184
Zn5 0.00117 -0.00137 -0.00509
Zn6 -0.00062 -0.00040 0.00113
Zn7 -0.00086 -0.00066 0.00028
Zn8 0.00077 0.00163 0.00066
Zn9 -0.00018 0.00110 -0.00041
Zn10 0.00082 0.00013 -0.00059
Zn11 -0.00022 0.00057 -0.00048
Zn12 0.00176 0.00050 0.00047
Ga1 -0.00056 -0.00024 -0.00050
Ga2 0.00173 -0.00068 -0.00025
Ga3 0.00195 0.00191 0.00135
Ga4 0.00037 -0.00093 -0.00018
Ga5 -0.00026 0.00146 -0.00115
Ga6 -0.00031 -0.00335 -0.00564
Ga7 0.00073 -0.00116 -0.00110
Ga8 0.00043 -0.00152 -0.00007
Ga9 -0.00104 -0.00034 -0.00057
Ga10 -0.00041 0.00108 0.00082
Ga11 0.00007 -0.00009 -0.00028
Ga12 -0.00061 -0.00064 -0.00115
Ga13 0.00045 -0.00047 0.00038
Ga14 0.04679 -0.02980 0.04206
Ga15 0.00070 0.00015 0.00010
Ga16 -0.00213 0.00684 0.00122
Ga17 0.00037 0.00030 0.00066
Ga18 0.00005 0.00069 -0.00148
Ga19 0.00023 0.00020 -0.00177
Ga20 -0.00176 0.00054 0.00447
Ga21 0.00009 0.00114 0.00069
Ga22 -0.00093 -0.00172 -0.00043
Ga23 -0.00037 -0.00030 0.00290
Ga24 -0.00016 -0.00053 0.00073
Ga25 -0.00118 -0.00009 0.00075
Ga26 -0.01085 -0.00037 -0.00255
Ga27 -0.00108 -0.00425 0.00079
Ga28 -0.01206 -0.00074 -0.00278
Ga29 -0.00016 -0.00046 0.00044
Ga30 0.00043 -0.00349 0.00086
Ga31 -0.00123 0.00566 -0.00061
Ga32 0.00010 0.00002 0.00022

Ga14 moved by 0.00064 0.01499 -0.00012; energy -181670.408995
Co1 -0.00085 -0.00218 -0.00122
Co2 0.00243 -0.00170 -0.00113
Co3 -0.01267 0.03162 -0.02980
Co4 -0.01259 0.03076 -0.03050
Zn1 -0.00088 0.00053 -0.00019
Zn2 -0.00186 -0.00201 -0.00034
Zn3 -0.00015 0.00075 -0.00039
Zn4 -0.00122 0.00096 0.00185
Zn5 0.00111 0.00069 0.00238
Zn6 -0.00080 -0.00041 0.00027
Zn7 -0.00085 -0.00063 0.00029
Zn8 0.00077 0.00164 0.00045
Zn9 0.00014 0.00145 0.00016
Zn10 0.00093 -0.00024 -0.00072
Zn11 -0.00195 0.00129 -0.00096
Zn12 -0.00007 0.00110 0.00011
Ga1 -0.00150 -0.00091 -0.00026
Ga2 0.00159 -0.00020 -0.00055
Ga3 0.00119 0.00160 0.00101
Ga4 -0.00009 -0.00135 -0.00045
Ga5 -0.00028 0.00135 -0.00072
Ga6 -0.00057 -0.00114 0.00252
Ga7 0.00140 -0.00058 -0.00090
Ga8 0.00044 -0.00160 0.00036
Ga9 -0.00190 0.00032 -0.00056
Ga10 -0.00066 0.00104 0.00128
Ga11 -0.00044 0.00006 -0.00036
Ga12 -0.00033 0.00156 -0.00035
Ga13 -0.00005 -0.00040 -0.00002
Ga14 0.02761 -0.09240 0.07824
Ga15 0.00116 0.00206 0.00101
Ga16 -0.00818 0.00938 0.00151
Ga17 -0.00010 0.00080 0.00041
Ga18 0.00059 0.00167 -0.00130
Ga19 0.00004 0.00002 -0.00320
Ga20 0.00184 -0.00201 -0.00275
Ga21 -0.00035 0.00165 0.00069
Ga22 -0.00012 -0.00176 -0.00117
Ga23 0.00347 -0.00278 -0.00407
Ga24 -0.00048 0.00029 0.00069
Ga25 -0.00090 -0.00035 0.00020
Ga26 -0.00101 -0.00305 -0.00100
Ga27 0.00579 0.00747 -0.00377
Ga28 -0.00143 -0.00345 -0.00203
Ga29 0.00092 0.00090 0.00030
Ga30 0.00756 0.00956 -0.00388
Ga31 -0.00739 0.00842 -0.00045
Ga32 0.00068 0.00020 -0.00070

Ga14 moved by -0.00064 -0.01499 0.00012; energy -181670.409058
Co1 -0.00069 0.00095 0.00075
Co2 0.00284 0.00089 0.00028
Co3 0.01086 -0.02750 0.02882
Co4 0.01386 -0.03341 0.03206
Zn1 -0.00077 0.00015 0.00005
Zn2 -0.00141 -0.00179 -0.00012
Zn3 0.00067 0.00127 -0.00062
Zn4 -0.00189 0.00034 0.00208
Zn5 0.00042 0.00049 -0.00229
Zn6 0.00034 -0.00070 0.00332
Zn7 -0.00070 -0.00065 0.00009
Zn8 0.00079 0.00181 0.00034
Zn9 -0.00062 -0.00128 0.00050
Zn10 0.00071 -0.00003 -0.00027
Zn11 0.00120 -0.00055 0.00027
Zn12 0.00379 -0.00039 0.00132
Ga1 -0.00036 -0.00048 -0.00052
Ga2 0.00153 -0.00044 -0.00009
Ga3 0.00181 0.00163 0.00142
Ga4 0.00101 -0.00082 -0.00115
Ga5 -0.00070 0.00123 -0.00133
Ga6 -0.00135 -0.00030 -0.00246
Ga7 0.00035 -0.00138 -0.00090
Ga8 0.00008 -0.00174 -0.00053
Ga9 -0.00061 -0.00073 -0.00057
Ga10 -0.00025 0.00094 0.00003
Ga11 0.00035 -0.00019 -0.00036
Ga12 -0.00050 -0.00026 -0.00087
Ga13 0.00063 -0.00046 0.00025
Ga14 -0.02755 0.09215 -0.07779
Ga15 0.00039 0.00053 0.00038
Ga16 0.00629 -0.00764 -0.00075
Ga17 0.00029 0.00016 0.00081
Ga18 -0.00054 -0.00321 0.00037
Ga19 0.00127 -0.00043 0.00207
Ga20 -0.00293 0.00215 0.00403
Ga21 0.00047 0.00108 -0.00047
Ga22 -0.00081 -0.00119 0.00008
Ga23 -0.00117 0.00093 0.00286
Ga24 0.00034 -0.00059 -0.00054
Ga25 -0.00124 -0.00016 0.00061
Ga26 0.00166 0.00268 0.00160
Ga27 -0.00772 -0.00855 0.00330
Ga28 0.00012 0.00226 0.00066
Ga29 -0.00006 -0.00075 0.00027
Ga30 -0.00625 -0.00830 0.00338
Ga31 0.00601 -0.00825 -0.00103
Ga32 0.00005 0.00053 0.00065

Ga14 moved by 0.00145 0.00513 0.01402; energy -181670.409044
Co1 -0.00040 -0.00010 0.00013
Co2 0.00300 0.00050 0.00036
Co3 0.01007 -0.02065 0.03742
Co4 0.01246 -0.02583 0.03832
Zn1 -0.00084 0.00013 -0.00007
Zn2 -0.00146 -0.00136 -0.00053
Zn3 -0.00005 0.00093 -0.00062
Zn4 -0.00124 0.00063 0.00205
Zn5 0.00583 0.00681 0.01065
Zn6 0.00019 -0.00087 0.00296
Zn7 -0.00076 -0.00086 0.00027
Zn8 0.00087 0.00145 0.00033
Zn9 -0.00034 -0.00102 0.00143
Zn10 0.00070 -0.00021 -0.00037
Zn11 0.00106 -0.00008 0.00066
Zn12 0.00300 -0.00007 0.00170
Ga1 -0.00141 -0.00058 -0.00012
Ga2 0.00153 -0.00044 -0.00063
Ga3 0.00182 0.00179 0.00071
Ga4 -0.00014 -0.00142 -0.00171
Ga5 -0.00056 0.00108 -0.00059
Ga6 0.00418 0.00550 0.01050
Ga7 0.00155 -0.00119 -0.00053
Ga8 -0.00012 -0.00161 0.00040
Ga9 -0.00191 0.00038 -0.00059
Ga10 -0.00082 0.00078 0.00052
Ga11 -0.00004 -0.00012 -0.00100
Ga12 0.00037 0.00163 -0.00143
Ga13 0.00043 -0.00032 -0.00056
Ga14 -0.03295 0.04441 -0.10593
Ga15 0.00165 0.00234 0.00001
Ga16 -0.00296 0.00216 -0.00072
Ga17 -0.00018 0.00082 0.00040
Ga18 0.00020 -0.00279 0.00102
Ga19 0.00114 -0.00070 0.00119
Ga20 -0.00755 -0.00173 0.00760
Ga21 -0.00007 0.00097 0.00002
Ga22 -0.00064 -0.00127 -0.00065
Ga23 -0.00541 -0.00270 0.00516
Ga24 -0.00041 -0.00040 0.00020
Ga25 -0.00141 -0.00037 0.00059
Ga26 0.00667 -0.00144 -0.00069
Ga27 -0.00054 -0.00209 -0.00249
Ga28 0.00612 -0.00176 -0.00171
Ga29 0.00055 0.00019 0.00017
Ga30 0.00058 -0.00136 -0.00202
Ga31 -0.00191 0.00032 -0.00191
Ga32 0.00012 0.00051 0.00011

Ga14 moved by -0.00145 -0.00513 -0.01402; energy -181670.409074
Co1 -0.00115 -0.00109 -0.00064
Co2 0.00227 -0.00135 -0.00118
Co3 -0.01176 0.02558 -0.03790
Co4 -0.01142 0.02256 -0.03759
Zn1 -0.00082 0.00057 -0.00006
Zn2 -0.00179 -0.00244 0.00006
Zn3 0.00056 0.00109 -0.00040
Zn4 -0.00187 0.00068 0.00188
Zn5 -0.00403 -0.00535 -0.00998
Zn6 -0.00064 -0.00026 0.00061
Zn7 -0.00079 -0.00041 0.00012
Zn8 0.00069 0.00200 0.00046
Zn9 -0.00013 0.00120 -0.00078
Zn10 0.00095 -0.00007 -0.00061
Zn11 -0.00181 0.00081 -0.00133
Zn12 0.00069 0.00078 -0.00028
Ga1 -0.00043 -0.00081 -0.00065
Ga2 0.00159 -0.00021 -0.00002
Ga3 0.00117 0.00143 0.00172
Ga4 0.00103 -0.00076 0.00007
Ga5 -0.00042 0.00150 -0.00146
Ga6 -0.00638 -0.00720 -0.01098
Ga7 0.00020 -0.00076 -0.00126
Ga8 0.00063 -0.00174 -0.00056
Ga9 -0.00060 -0.00080 -0.00052
Ga10 -0.00005 0.00122 0.00085
Ga11 -0.00004 0.00001 0.00025
Ga12 -0.00120 -0.00032 0.00016
Ga13 0.00015 -0.00056 0.00082
Ga14 0.03319 -0.04488 0.10659
Ga15 -0.00011 0.00024 0.00142
Ga16 0.00075 -0.00003 0.00153
Ga17 0.00039 0.00015 0.00079
Ga18 -0.00015 0.00126 -0.00195
Ga19 0.00017 0.00029 -0.00230
Ga20 0.00627 0.00178 -0.00616
Ga21 0.00019 0.00175 0.00019
Ga22 -0.00029 -0.00165 -0.00046
Ga23 0.00788 0.00094 -0.00649
Ga24 0.00027 0.00011 -0.00006
Ga25 -0.00075 -0.00014 0.00021
Ga26 -0.00617 0.00113 0.00131
Ga27 -0.00114 0.00131 0.00182
Ga28 -0.00730 0.00052 0.00033
Ga29 0.00030 -0.00005 0.00041
Ga30 0.00048 0.00229 0.00174
Ga31 0.00082 -0.00053 0.00042
Ga32 0.00062 0.00020 -0.00014

Ga15 moved by 0.01500 -0.00002 0.00004; energy -181670.409043
Co1 0.03292 0.01796 0.00858
Co2 0.00315 -0.00104 0.00056
Co3 0.00101 0.00380 -0.00016
Co4 0.00354 0.00182 0.00380
Zn1 -0.00098 0.00042 -0.00025
Zn2 -0.00133 -0.00164 -0.00018
Zn3 0.01394 -0.01430 0.02172
Zn4 -0.00142 0.00043 0.00203
Zn5 0.00082 0.00051 0.00005
Zn6 -0.00033 -0.00075 0.00147
Zn7 -0.00049 -0.00046 -0.00001
Zn8 0.00099 0.00161 -0.00016
Zn9 0.00008 0.00087 0.00059
Zn10 0.00107 0.00020 -0.00108
Zn11 0.00014 0.00050 -0.00034
Zn12 0.00259 0.00047 -0.00015
Ga1 -0.00115 -0.00100 -0.00072
Ga2 0.00307 0.00040 0.00321
Ga3 0.00129 0.00214 0.00021
Ga4 0.00053 -0.00076 -0.00008
Ga5 -0.00034 0.00110 -0.00161
Ga6 -0.00135 0.00922 -0.00542
Ga7 -0.00557 -0.00027 -0.00002
Ga8 0.00027 -0.00107 0.00008
Ga9 0.01677 -0.00406 -0.00808
Ga10 0.00050 0.00089 0.00095
Ga11 0.00405 -0.00079 0.00030
Ga12 0.00009 0.00070 -0.00067
Ga13 0.00008 -0.00138 0.00053
Ga14 0.00019 0.00018 0.00109
Ga15 -0.09961 -0.02181 -0.05124
Ga16 0.01574 -0.00151 -0.00763
Ga17 0.00009 0.00033 0.00078
Ga18 -0.00042 0.00084 -0.00141
Ga19 0.00058 0.00026 -0.00011
Ga20 0.00031 -0.00089 -0.00018
Ga21 0.00032 0.00082 0.00022
Ga22 -0.00050 0.00068 0.00005
Ga23 0.00079 -0.00216 -0.00071
Ga24 -0.00028 -0.00041 0.00010
Ga25 -0.00113 -0.00051 0.00058
Ga26 0.00107 -0.00087 0.00027
Ga27 0.00902 0.00384 0.03818
Ga28 -0.00049 -0.00112 -0.00101
Ga29 0.00047 0.00660 -0.00212
Ga30 0.00050 0.00012 -0.00068
Ga31 -0.00105 -0.00048 -0.00098
Ga32 0.00046 0.00057 -0.00032

Ga15 moved by -0.01500 0.00002 -0.00004; energy -181670.408853
Co1 -0.03655 -0.02082 -0.01002
Co2 0.00214 0.00019 -0.00141
Co3 -0.00208 -0.00043 0.00102
Co4 -0.00308 -0.00352 -0.00421
Zn1 -0.00067 0.00027 0.00012
Zn2 -0.00194 -0.00217 -0.00027
Zn3 -0.01378 0.01679 -0.02353
Zn4 -0.00169 0.00088 0.00190
Zn5 0.00076 0.00075 0.00014
Zn6 -0.00012 -0.00036 0.00213
Zn7 -0.00107 -0.00081 0.00040
Zn8 0.00058 0.00184 0.00096
Zn9 -0.00054 -0.00068 0.00005
Zn10 0.00057 -0.00047 0.00009
Zn11 -0.00093 0.00023 -0.00035
Zn12 0.00113 0.00026 0.00156
Ga1 -0.00070 -0.00038 -0.00005
Ga2 0.00003 -0.00104 -0.00385
Ga3 0.00170 0.00108 0.00223
Ga4 0.00039 -0.00141 -0.00154
Ga5 -0.00065 0.00148 -0.00042
Ga6 -0.00067 -0.01058 0.00525
Ga7 0.00724 -0.00151 -0.00163
Ga8 0.00024 -0.00229 -0.00024
Ga9 -0.01853 0.00349 0.00639
Ga10 -0.00141 0.00108 0.00041
Ga11 -0.00413 0.00063 -0.00104
Ga12 -0.00094 0.00059 -0.00058
Ga13 0.00051 0.00052 -0.00027
Ga14 0.00000 -0.00059 -0.00048
Ga15 0.10388 0.02538 0.05404
Ga16 -0.01846 0.00358 0.00881
Ga17 0.00013 0.00063 0.00043
Ga18 0.00048 -0.00239 0.00049
Ga19 0.00072 -0.00067 -0.00105
Ga20 -0.00146 0.00101 0.00150
Ga21 -0.00020 0.00191 0.00000
Ga22 -0.00043 -0.00364 -0.00116
Ga23 0.00155 0.00035 -0.00055
Ga24 0.00015 0.00010 0.00005
Ga25 -0.00102 0.00001 0.00022
Ga26 -0.00052 0.00049 0.00029
Ga27 -0.01113 -0.00470 -0.03834
Ga28 -0.00073 -0.00007 -0.00032
Ga29 0.00041 -0.00651 0.00270
Ga30 0.00065 0.00089 0.00037
Ga31 -0.00013 0.00043 -0.00050
Ga32 0.00027 0.00018 0.00027

Ga15 moved by 0.00064 0.01499 -0.00012; energy -181670.409309
Co1 0.02147 0.01530 0.00472
Co2 0.00264 -0.00215 0.00056
Co3 -0.00064 0.00257 -0.00043
Co4 0.00276 0.00136 0.00232
Zn1 -0.00091 0.00024 -0.00036
Zn2 -0.00162 -0.00226 -0.00047
Zn3 -0.01226 0.00292 -0.01244
Zn4 -0.00194 0.00056 0.00207
Zn5 0.00051 0.00066 0.00018
Zn6 -0.00021 -0.00074 0.00170
Zn7 -0.00059 -0.00030 0.00035
Zn8 0.00055 0.00147 0.00020
Zn9 -0.00032 -0.00043 -0.00020
Zn10 0.00050 0.00024 -0.00095
Zn11 0.00035 0.00022 -0.00081
Zn12 0.00133 0.00023 0.00146
Ga1 -0.00085 0.00012 -0.00020
Ga2 0.00297 -0.00022 0.00138
Ga3 0.00175 0.00202 0.00130
Ga4 0.00068 -0.00154 -0.00041
Ga5 -0.00017 0.00177 -0.00149
Ga6 0.00621 0.00912 -0.00890
Ga7 -0.00254 0.02162 0.02041
Ga8 -0.00015 -0.00151 0.00026
Ga9 -0.00115 -0.00651 0.00131
Ga10 0.00002 0.00098 0.00055
Ga11 -0.00027 0.00303 -0.00224
Ga12 -0.00028 0.00142 -0.00029
Ga13 -0.00006 0.00047 -0.00094
Ga14 0.00123 0.00054 0.00108
Ga15 -0.02613 -0.05985 -0.01571
Ga16 0.00001 -0.00309 0.00028
Ga17 -0.00002 0.00099 0.00043
Ga18 0.00013 -0.00010 -0.00131
Ga19 0.00083 -0.00059 -0.00054
Ga20 0.00021 -0.00014 0.00107
Ga21 0.00047 0.00144 0.00028
Ga22 0.00003 0.00031 0.00028
Ga23 0.00137 -0.00130 -0.00048
Ga24 -0.00049 -0.00008 0.00011
Ga25 -0.00083 0.00010 -0.00015
Ga26 -0.00016 0.00423 0.00127
Ga27 0.00333 -0.00456 0.01071
Ga28 -0.00178 -0.00040 0.00105
Ga29 0.00359 0.00844 -0.00495
Ga30 -0.00026 0.00210 -0.00037
Ga31 -0.00009 0.00057 -0.00025
Ga32 0.00077 0.00072 -0.00145

Ga15 moved by -0.00064 -0.01499 0.00012; energy -181670.409179
Co1 -0.02412 -0.01683 -0.00555
Co2 0.00264 0.00126 -0.00140
Co3 -0.00039 0.00087 0.00126
Co4 -0.00228 -0.00308 -0.00274
Zn1 -0.00074 0.00044 0.00023
Zn2 -0.00165 -0.00155 0.00002
Zn3 0.01255 -0.00101 0.01122
Zn4 -0.00118 0.00076 0.00186
Zn5 0.00106 0.00060 0.00003
Zn6 -0.00023 -0.00037 0.00190
Zn7 -0.00096 -0.00097 0.00005
Zn8 0.00100 0.00199 0.00061
Zn9 -0.00014 0.00058 0.00083
Zn10 0.00114 -0.00050 -0.00004
Zn11 -0.00111 0.00049 0.00016
Zn12 0.00240 0.00049 -0.00004
Ga1 -0.00099 -0.00149 -0.00057
Ga2 0.00015 -0.00043 -0.00206
Ga3 0.00125 0.00120 0.00112
Ga4 0.00023 -0.00063 -0.00120
Ga5 -0.00083 0.00080 -0.00056
Ga6 -0.00781 -0.01022 0.00837
Ga7 0.00439 -0.02446 -0.02321
Ga8 0.00067 -0.00184 -0.00041
Ga9 -0.00145 0.00617 -0.00240
Ga10 -0.00094 0.00101 0.00079
Ga11 0.00021 -0.00323 0.00151
Ga12 -0.00056 -0.00011 -0.00096
Ga13 0.00064 -0.00134 0.00120
Ga14 -0.00102 -0.00094 -0.00048
Ga15 0.02892 0.06338 0.01946
Ga16 -0.00201 0.00508 0.00044
Ga17 0.00024 -0.00003 0.00079
Ga18 -0.00008 -0.00146 0.00038
Ga19 0.00047 0.00015 -0.00060
Ga20 -0.00137 0.00028 0.00027
Ga21 -0.00035 0.00129 -0.00007
Ga22 -0.00099 -0.00326 -0.00141
Ga23 0.00095 -0.00052 -0.00076
Ga24 0.00035 -0.00023 0.00003
Ga25 -0.00132 -0.00060 0.00094
Ga26 0.00063 -0.00418 -0.00073
Ga27 -0.00534 0.00346 -0.01186
Ga28 0.00055 -0.00082 -0.00234
Ga29 -0.00283 -0.00853 0.00574
Ga30 0.00136 -0.00106 0.00006
Ga31 -0.00109 -0.00063 -0.00125
Ga32 -0.00005 0.00003 0.00140

Ga15 moved by 0.00145 0.00513 0.01402; energy -181670.408621
Co1 0.02652 0.01347 0.01131
Co2 0.00194 -0.00192 0.00043
Co3 0.00025 0.00480 -0.00015
Co4 0.00018 0.00001 0.00185
Zn1 -0.00069 0.00081 -0.00048
Zn2 -0.00158 -0.00201 -0.00025
Zn3 0.01522 -0.01315 0.01270
Zn4 -0.00195 0.00053 0.00188
Zn5 0.00044 0.00067 0.00016
Zn6 -0.00038 -0.00085 0.00150
Zn7 -0.00072 -0.00074 0.00076
Zn8 0.00066 0.00067 0.00020
Zn9 -0.00010 -0.00066 0.00006
Zn10 0.00074 -0.00011 -0.00028
Zn11 0.00043 0.00045 -0.00046
Zn12 0.00118 0.00039 0.00231
Ga1 -0.00081 -0.00033 -0.00074
Ga2 0.00496 0.00139 0.00310
Ga3 0.00090 0.00187 0.00061
Ga4 0.00051 -0.00117 -0.00012
Ga5 -0.00074 0.00105 -0.00101
Ga6 -0.00248 -0.00615 0.00350
Ga7 -0.00296 0.02594 0.01736
Ga8 -0.00103 -0.00148 0.00175
Ga9 -0.00818 -0.00034 0.00520
Ga10 -0.00053 0.00046 0.00229
Ga11 -0.00012 0.00260 -0.00152
Ga12 -0.00028 0.00134 -0.00039
Ga13 0.00057 -0.00149 -0.00052
Ga14 0.00106 0.00034 -0.00023
Ga15 -0.06665 -0.03664 -0.14381
Ga16 -0.00440 0.00134 -0.00087
Ga17 0.00012 0.00060 0.00085
Ga18 -0.00096 0.00020 -0.00194
Ga19 0.00093 -0.00022 -0.00027
Ga20 -0.00026 -0.00096 0.00047
Ga21 0.00075 0.00178 0.00079
Ga22 -0.00004 0.00001 0.00058
Ga23 0.00040 -0.00098 -0.00037
Ga24 -0.00021 -0.00021 0.00044
Ga25 -0.00116 -0.00018 0.00051
Ga26 0.00100 -0.00093 -0.00006
Ga27 0.03812 0.00875 0.08594
Ga28 -0.00152 0.00023 -0.00054
Ga29 0.00092 0.00015 -0.00233
Ga30 -0.00026 0.00091 -0.00057
Ga31 -0.00051 -0.00019 -0.00097
Ga32 0.00072 -0.00005 0.00134

Ga15 moved by -0.00145 -0.00513 -0.01402; energy -181670.408515
Co1 -0.02897 -0.01507 -0.01174
Co2 0.00335 0.00108 -0.00127
Co3 -0.00132 -0.00145 0.00099
Co4 0.00028 -0.00171 -0.00223
Zn1 -0.00095 -0.00013 0.00036
Zn2 -0.00169 -0.00181 -0.00021
Zn3 -0.01511 0.01559 -0.01389
Zn4 -0.00117 0.00079 0.00203
Zn5 0.00112 0.00058 0.00005
Zn6 -0.00007 -0.00027 0.00209
Zn7 -0.00085 -0.00053 -0.00037
Zn8 0.00090 0.00280 0.00061
Zn9 -0.00038 0.00086 0.00059
Zn10 0.00092 -0.00016 -0.00070
Zn11 -0.00119 0.00029 -0.00022
Zn12 0.00252 0.00034 -0.00088
Ga1 -0.00101 -0.00106 -0.00003
Ga2 -0.00189 -0.00207 -0.00380
Ga3 0.00210 0.00136 0.00180
Ga4 0.00039 -0.00102 -0.00150
Ga5 -0.00026 0.00153 -0.00102
Ga6 0.00051 0.00459 -0.00345
Ga7 0.00486 -0.02923 -0.01988
Ga8 0.00156 -0.00189 -0.00197
Ga9 0.00584 0.00001 -0.00630
Ga10 -0.00040 0.00154 -0.00095
Ga11 0.00002 -0.00276 0.00081
Ga12 -0.00058 -0.00003 -0.00085
Ga13 0.00001 0.00065 0.00076
Ga14 -0.00087 -0.00076 0.00083
Ga15 0.06678 0.04026 0.14114
Ga16 0.00234 0.00064 0.00161
Ga17 0.00009 0.00036 0.00038
Ga18 0.00102 -0.00176 0.00102
Ga19 0.00037 -0.00019 -0.00089
Ga20 -0.00087 0.00111 0.00091
Ga21 -0.00063 0.00096 -0.00061
Ga22 -0.00089 -0.00295 -0.00170
Ga23 0.00197 -0.00087 -0.00085
Ga24 0.00009 -0.00009 -0.00030
Ga25 -0.00098 -0.00032 0.00029
Ga26 -0.00046 0.00057 0.00062
Ga27 -0.03751 -0.00941 -0.08174
Ga28 0.00030 -0.00144 -0.00079
Ga29 -0.00003 0.00006 0.00289
Ga30 0.00141 0.00013 0.00026
Ga31 -0.00068 0.00012 -0.00052
Ga32 0.00000 0.00074 -0.00136

Ga16 moved by 0.01500 -0.00002 0.00004; energy -181670.409259
Co1 0.00847 -0.01337 -0.01541
Co2 0.00159 -0.00143 -0.00094
Co3 -0.00144 0.00133 -0.00005
Co4 0.01276 -0.01463 -0.01708
Zn1 -0.00107 0.00038 -0.00019
Zn2 -0.00188 -0.00228 -0.00033
Zn3 -0.00001 0.00284 -0.00420
Zn4 -0.00178 0.00084 0.00230
Zn5 0.00050 -0.00071 -0.00061
Zn6 -0.00031 -0.00090 0.00069
Zn7 -0.00079 -0.00081 0.00005
Zn8 0.00064 0.00136 -0.00001
Zn9 0.00021 0.00057 0.00078
Zn10 0.00083 -0.00040 -0.00017
Zn11 -0.00034 0.00064 -0.00049
Zn12 0.00325 0.00000 0.00534
Ga1 -0.00041 0.00027 0.00032
Ga2 0.00172 -0.00088 -0.00202
Ga3 0.00140 0.00171 0.00112
Ga4 0.00055 -0.00095 -0.00073
Ga5 -0.00049 0.00127 -0.00081
Ga6 -0.00082 -0.00198 0.00013
Ga7 0.00112 -0.00111 -0.00091
Ga8 0.00020 -0.00162 0.00029
Ga9 0.00024 -0.00023 0.00474
Ga10 -0.00073 0.00065 0.00105
Ga11 0.00056 0.00326 0.00049
Ga12 -0.00082 0.00130 -0.00056
Ga13 0.00043 0.00050 -0.00111
Ga14 0.00116 -0.00745 0.00087
Ga15 0.01813 0.00153 -0.00493
Ga16 -0.05758 0.03388 0.04283
Ga17 0.00018 0.00089 0.00053
Ga18 -0.00064 0.00146 -0.00541
Ga19 0.00061 0.00007 -0.00061
Ga20 0.00061 -0.00050 0.00060
Ga21 -0.00024 0.00152 -0.00019
Ga22 -0.00074 -0.00317 -0.00126
Ga23 0.00098 -0.00064 -0.00041
Ga24 0.00000 -0.00011 0.00045
Ga25 -0.00091 -0.00026 0.00056
Ga26 0.00032 0.00082 -0.00081
Ga27 0.01343 -0.00033 -0.00399
Ga28 -0.00064 0.00252 -0.00012
Ga29 0.00102 -0.00650 0.00127
Ga30 0.00016 0.00073 -0.00029
Ga31 0.00023 0.00047 -0.00072
Ga32 0.00034 -0.00054 -0.00006

Ga16 moved by -0.01500 0.00002 -0.00004; energy -181670.409323
Co1 -0.01014 0.01175 0.01439
Co2 0.00370 0.00055 0.00009
Co3 0.00035 0.00206 0.00089
Co4 -0.01229 0.01345 0.01737
Zn1 -0.00058 0.00031 0.00006
Zn2 -0.00138 -0.00153 -0.00012
Zn3 0.00049 -0.00084 0.00315
Zn4 -0.00134 0.00047 0.00163
Zn5 0.00106 0.00195 0.00080
Zn6 -0.00015 -0.00022 0.00289
Zn7 -0.00075 -0.00047 0.00035
Zn8 0.00093 0.00209 0.00079
Zn9 -0.00067 -0.00039 -0.00014
Zn10 0.00082 0.00012 -0.00082
Zn11 -0.00041 0.00009 -0.00019
Zn12 0.00042 0.00072 -0.00389
Ga1 -0.00144 -0.00163 -0.00109
Ga2 0.00142 0.00022 0.00140
Ga3 0.00160 0.00153 0.00129
Ga4 0.00036 -0.00123 -0.00087
Ga5 -0.00049 0.00131 -0.00123
Ga6 -0.00117 0.00046 -0.00020
Ga7 0.00058 -0.00082 -0.00086
Ga8 0.00030 -0.00174 -0.00047
Ga9 -0.00269 -0.00016 -0.00586
Ga10 -0.00017 0.00134 0.00029
Ga11 -0.00059 -0.00338 -0.00122
Ga12 -0.00002 0.00002 -0.00068
Ga13 0.00015 -0.00137 0.00137
Ga14 -0.00093 0.00712 -0.00027
Ga15 -0.01606 0.00105 0.00601
Ga16 0.05542 -0.03202 -0.04213
Ga17 0.00002 0.00007 0.00070
Ga18 0.00074 -0.00299 0.00451
Ga19 0.00069 -0.00048 -0.00054
Ga20 -0.00170 0.00061 0.00071
Ga21 0.00036 0.00121 0.00041
Ga22 -0.00017 0.00026 0.00015
Ga23 0.00137 -0.00118 -0.00083
Ga24 -0.00014 -0.00019 -0.00030
Ga25 -0.00124 -0.00025 0.00023
Ga26 0.00022 -0.00117 0.00136
Ga27 -0.01557 -0.00056 0.00357
Ga28 -0.00065 -0.00376 -0.00124
Ga29 -0.00020 0.00659 -0.00068
Ga30 0.00097 0.00029 -0.00004
Ga31 -0.00141 -0.00053 -0.00076
Ga32 0.00039 0.00125 0.00003

Ga16 moved by 0.00064 0.01499 -0.00012; energy -181670.409143
Co1 -0.01231 0.02603 0.02394
Co2 0.00198 -0.00243 0.00061
Co3 -0.00111 -0.00001 0.00160
Co4 -0.01526 0.02766 0.02845
Zn1 -0.00073 0.00058 -0.00011
Zn2 -0.00150 -0.00203 -0.00054
Zn3 0.00020 0.00061 -0.00171
Zn4 -0.00184 0.00108 0.00175
Zn5 0.00119 0.00211 0.00038
Zn6 -0.00010 -0.00031 0.00322
Zn7 -0.00099 -0.00040 0.00026
Zn8 0.00098 0.00162 -0.00004
Zn9 -0.00002 0.00025 0.00088
Zn10 0.00121 -0.00019 -0.00111
Zn11 -0.00024 0.00073 -0.00033
Zn12 0.00390 -0.00124 0.00483
Ga1 -0.00056 -0.00023 0.00048
Ga2 0.00172 0.00021 0.00172
Ga3 0.00127 0.00133 0.00096
Ga4 0.00025 -0.00144 -0.00073
Ga5 -0.00036 0.00149 -0.00128
Ga6 -0.00153 -0.00115 0.00006
Ga7 -0.00103 -0.00006 0.00057
Ga8 0.00016 -0.00182 -0.00043
Ga9 0.00101 -0.00292 0.00385
Ga10 -0.00057 0.00091 0.00040
Ga11 0.00525 0.00637 0.00252
Ga12 -0.00094 0.00119 -0.00092
Ga13 0.00091 0.00036 -0.00109
Ga14 -0.00583 0.00834 -0.00111
Ga15 -0.00104 -0.00264 0.00258
Ga16 0.02932 -0.07926 -0.06928
Ga17 0.00048 0.00106 0.00048
Ga18 0.00019 -0.00158 -0.00260
Ga19 0.00070 0.00003 -0.00052
Ga20 -0.00293 0.00077 0.00206
Ga21 0.00012 0.00136 -0.00035
Ga22 0.00006 0.00038 -0.00034
Ga23 0.00039 -0.00055 -0.00062
Ga24 -0.00013 0.00046 -0.00033
Ga25 -0.00148 -0.00044 0.00044
Ga26 0.00073 0.00047 -0.00066
Ga27 -0.00152 -0.00407 0.00111
Ga28 0.00499 0.00646 0.00285
Ga29 -0.00503 0.00848 -0.00152
Ga30 0.00024 0.00131 -0.00044
Ga31 -0.00003 0.00102 -0.00047
Ga32 -0.00018 0.00007 0.00055

Ga16 moved by -0.00064 -0.01499 0.00012; energy -181670.409109
Co1 0.01145 -0.02803 -0.02608
Co2 0.00333 0.00154 -0.00147
Co3 0.00002 0.00342 -0.00074
Co4 0.01487 -0.02871 -0.02724
Zn1 -0.00091 0.00011 -0.00003
Zn2 -0.00176 -0.00176 0.00008
Zn3 0.00028 0.00135 0.00076
Zn4 -0.00127 0.00022 0.00219
Zn5 0.00038 -0.00086 -0.00019
Zn6 -0.00035 -0.00080 0.00038
Zn7 -0.00056 -0.00088 0.00014
Zn8 0.00060 0.00182 0.00083
Zn9 -0.00044 -0.00006 -0.00023
Zn10 0.00044 -0.00010 0.00014
Zn11 -0.00052 0.00000 -0.00035
Zn12 -0.00024 0.00194 -0.00346
Ga1 -0.00129 -0.00115 -0.00126
Ga2 0.00140 -0.00085 -0.00235
Ga3 0.00172 0.00189 0.00146
Ga4 0.00067 -0.00073 -0.00088
Ga5 -0.00062 0.00108 -0.00077
Ga6 -0.00048 -0.00039 -0.00012
Ga7 0.00277 -0.00190 -0.00237
Ga8 0.00035 -0.00154 0.00025
Ga9 -0.00346 0.00254 -0.00490
Ga10 -0.00034 0.00108 0.00094
Ga11 -0.00548 -0.00665 -0.00342
Ga12 0.00011 0.00010 -0.00034
Ga13 -0.00034 -0.00123 0.00138
Ga14 0.00582 -0.00852 0.00168
Ga15 0.00247 0.00526 -0.00113
Ga16 -0.03128 0.08132 0.07007
Ga17 -0.00027 -0.00009 0.00075
Ga18 -0.00011 0.00011 0.00155
Ga19 0.00060 -0.00045 -0.00062
Ga20 0.00178 -0.00065 -0.00074
Ga21 0.00000 0.00137 0.00057
Ga22 -0.00097 -0.00331 -0.00077
Ga23 0.00194 -0.00128 -0.00062
Ga24 0.00000 -0.00076 0.00047
Ga25 -0.00068 -0.00008 0.00036
Ga26 -0.00018 -0.00082 0.00119
Ga27 -0.00012 0.00319 -0.00176
Ga28 -0.00606 -0.00749 -0.00401
Ga29 0.00608 -0.00858 0.00215
Ga30 0.00090 -0.00028 0.00014
Ga31 -0.00115 -0.00107 -0.00101
Ga32 0.00091 0.00065 -0.00061

Ga16 moved by 0.00145 0.00513 0.01402; energy -181670.408554
Co1 -0.01817 0.03425 0.04471
Co2 0.00230 -0.00202 0.00076
Co3 -0.00076 -0.00017 0.00192
Co4 -0.02447 0.03953 0.05322
Zn1 -0.00091 0.00051 -0.00013
Zn2 -0.00138 -0.00211 -0.00035
Zn3 -0.00278 -0.00285 0.00400
Zn4 -0.00172 0.00046 0.00203
Zn5 0.00121 0.00264 0.00122
Zn6 -0.00029 -0.00030 0.00385
Zn7 -0.00054 -0.00015 0.00002
Zn8 0.00070 0.00159 0.00011
Zn9 -0.00026 0.00012 0.00096
Zn10 0.00040 0.00008 -0.00075
Zn11 -0.00026 0.00081 -0.00045
Zn12 0.01129 0.00090 0.01242
Ga1 -0.00062 -0.00063 0.00040
Ga2 0.00135 0.00024 0.00265
Ga3 0.00164 0.00223 0.00081
Ga4 0.00025 -0.00129 -0.00024
Ga5 -0.00056 0.00121 -0.00118
Ga6 -0.00092 -0.00100 0.00014
Ga7 -0.00159 0.00022 0.00118
Ga8 -0.00001 -0.00176 -0.00063
Ga9 0.00844 -0.00117 0.01158
Ga10 -0.00080 0.00112 0.00027
Ga11 0.00437 0.00715 -0.00042
Ga12 -0.00088 0.00119 -0.00108
Ga13 -0.00014 -0.00034 -0.00124
Ga14 -0.00257 0.00312 -0.00157
Ga15 -0.00615 0.00021 0.00040
Ga16 0.04499 -0.09185 -0.13836
Ga17 0.00035 0.00106 0.00046
Ga18 -0.00372 -0.00599 0.00665
Ga19 0.00064 -0.00002 -0.00055
Ga20 -0.00390 0.00128 0.00276
Ga21 -0.00062 0.00129 -0.00120
Ga22 0.00004 0.00123 0.00097
Ga23 0.00114 -0.00112 -0.00056
Ga24 -0.00026 -0.00033 0.00015
Ga25 -0.00125 -0.00053 0.00081
Ga26 -0.00049 -0.00026 -0.00099
Ga27 -0.00516 -0.00138 -0.00146
Ga28 0.00411 0.00720 -0.00005
Ga29 -0.00227 0.00390 -0.00180
Ga30 0.00021 0.00124 -0.00074
Ga31 -0.00032 0.00053 -0.00081
Ga32 0.00034 -0.00003 0.00014

Ga16 moved by -0.00145 -0.00513 -0.01402; energy -181670.408520
Co1 0.01831 -0.03819 -0.04832
Co2 0.00297 0.00119 -0.00161
Co3 -0.00030 0.00352 -0.00107
Co4 0.02286 -0.03850 -0.05043
Zn1 -0.00074 0.00018 0.00001
Zn2 -0.00188 -0.00169 -0.00010
Zn3 0.00338 0.00494 -0.00512
Zn4 -0.00140 0.00086 0.00191
Zn5 0.00036 -0.00136 -0.00102
Zn6 -0.00016 -0.00081 -0.00022
Zn7 -0.00101 -0.00112 0.00036
Zn8 0.00086 0.00186 0.00069
Zn9 -0.00019 0.00008 -0.00031
Zn10 0.00125 -0.00035 -0.00025
Zn11 -0.00050 -0.00009 -0.00023
Zn12 -0.00721 -0.00009 -0.01044
Ga1 -0.00123 -0.00078 -0.00117
Ga2 0.00178 -0.00092 -0.00333
Ga3 0.00136 0.00100 0.00162
Ga4 0.00066 -0.00087 -0.00139
Ga5 -0.00043 0.00137 -0.00087
Ga6 -0.00108 -0.00052 -0.00020
Ga7 0.00338 -0.00222 -0.00301
Ga8 0.00054 -0.00158 0.00050
Ga9 -0.01128 0.00071 -0.01321
Ga10 -0.00012 0.00087 0.00107
Ga11 -0.00454 -0.00744 -0.00033
Ga12 0.00004 0.00010 -0.00016
Ga13 0.00073 -0.00052 0.00147
Ga14 0.00279 -0.00363 0.00217
Ga15 0.00765 0.00238 0.00111
Ga16 -0.04676 0.09382 0.13897
Ga17 -0.00014 -0.00009 0.00075
Ga18 0.00366 0.00435 -0.00743
Ga19 0.00065 -0.00039 -0.00060
Ga20 0.00272 -0.00112 -0.00140
Ga21 0.00073 0.00145 0.00139
Ga22 -0.00096 -0.00420 -0.00210
Ga23 0.00122 -0.00072 -0.00068
Ga24 0.00012 0.00004 -0.00001
Ga25 -0.00090 0.00002 0.00000
Ga26 0.00103 -0.00011 0.00155
Ga27 0.00346 0.00051 0.00075
Ga28 -0.00524 -0.00824 -0.00126
Ga29 0.00309 -0.00368 0.00238
Ga30 0.00093 -0.00021 0.00042
Ga31 -0.00086 -0.00059 -0.00068
Ga32 0.00039 0.00077 -0.00017

Ga17 moved by 0.01500 -0.00002 0.00004; energy -181670.408945
Co1 -0.00023 -0.00075 -0.00100
Co2 0.03774 -0.01168 0.01141
Co3 -0.00053 0.00138 -0.00112
Co4 -0.00012 -0.00132 0.00008
Zn1 0.00591 -0.00896 -0.01268
Zn2 -0.00092 -0.00166 -0.00079
Zn3 0.00030 0.00107 -0.00097
Zn4 0.00865 0.00660 0.00124
Zn5 0.00820 -0.02581 0.00019
Zn6 -0.00039 -0.00103 0.00146
Zn7 -0.00005 0.00098 0.00126
Zn8 0.00051 0.00163 0.00023
Zn9 -0.00004 -0.00009 0.00055
Zn10 0.00069 -0.00020 -0.00002
Zn11 -0.00062 0.00000 -0.00045
Zn12 0.00245 0.00063 0.00079
Ga1 0.01889 0.01266 -0.00296
Ga2 0.00172 -0.00033 0.00034
Ga3 0.00092 0.00194 0.00099
Ga4 -0.00044 -0.00183 -0.00005
Ga5 0.00330 0.00351 0.01515
Ga6 -0.00134 -0.00182 -0.00063
Ga7 0.00105 -0.00086 -0.00092
Ga8 0.00044 -0.00153 0.00049
Ga9 -0.00092 -0.00005 -0.00046
Ga10 -0.00008 0.00144 0.00040
Ga11 0.00124 0.00002 -0.00038
Ga12 0.01969 -0.00065 -0.01317
Ga13 -0.00623 -0.00374 0.00196
Ga14 -0.00016 -0.00040 0.00009
Ga15 0.00077 0.00116 0.00078
Ga16 -0.00098 0.00136 0.00051
Ga17 -0.10264 0.03262 -0.00932
Ga18 0.00101 -0.00019 -0.00167
Ga19 0.00046 -0.00012 -0.00036
Ga20 -0.00029 0.00165 0.00062
Ga21 0.00007 0.00091 -0.00011
Ga22 -0.00059 -0.00121 -0.00066
Ga23 0.00158 -0.00041 -0.00029
Ga24 0.00006 0.00002 0.00030
Ga25 -0.00100 -0.00024 0.00037
Ga26 0.00023 -0.00034 0.00052
Ga27 -0.00064 0.00061 0.00046
Ga28 -0.00050 -0.00053 -0.00030
Ga29 0.00079 -0.00223 0.00265
Ga30 0.00125 -0.00007 -0.00075
Ga31 0.00043 0.00160 0.00680
Ga32 0.00034 -0.00377 -0.00055

Ga17 moved by -0.01500 0.00002 -0.00004; energy -181670.408924
Co1 -0.00132 -0.00041 0.00053
Co2 -0.03459 0.01194 -0.01341
Co3 -0.00055 0.00199 0.00198
Co4 0.00060 -0.00037 -0.00050
Zn1 -0.00782 0.00998 0.01300
Zn2 -0.00236 -0.00214 0.00033
Zn3 0.00021 0.00095 -0.00006
Zn4 -0.01138 -0.00484 0.00273
Zn5 -0.00673 0.02663 0.00002
Zn6 -0.00006 -0.00009 0.00214
Zn7 -0.00150 -0.00224 -0.00086
Zn8 0.00106 0.00183 0.00056
Zn9 -0.00042 0.00029 0.00009
Zn10 0.00097 -0.00008 -0.00097
Zn11 -0.00014 0.00072 -0.00022
Zn12 0.00126 0.00010 0.00064
Ga1 -0.02152 -0.01469 0.00228
Ga2 0.00139 -0.00034 -0.00098
Ga3 0.00210 0.00127 0.00148
Ga4 0.00135 -0.00032 -0.00157
Ga5 -0.00441 -0.00094 -0.01710
Ga6 -0.00065 0.00030 0.00056
Ga7 0.00069 -0.00110 -0.00086
Ga8 0.00009 -0.00182 -0.00068
Ga9 -0.00159 -0.00036 -0.00067
Ga10 -0.00082 0.00056 0.00092
Ga11 -0.00132 -0.00015 -0.00037
Ga12 -0.01972 0.00180 0.01117
Ga13 0.00678 0.00270 -0.00157
Ga14 0.00035 -0.00002 0.00051
Ga15 0.00080 0.00142 0.00064
Ga16 -0.00114 0.00062 0.00027
Ga17 0.10505 -0.03224 0.01169
Ga18 -0.00099 -0.00139 0.00074
Ga19 0.00084 -0.00027 -0.00077
Ga20 -0.00085 -0.00156 0.00069
Ga21 0.00004 0.00183 0.00034
Ga22 -0.00034 -0.00172 -0.00044
Ga23 0.00077 -0.00142 -0.00095
Ga24 -0.00022 -0.00033 -0.00016
Ga25 -0.00115 -0.00027 0.00044
Ga26 0.00032 -0.00002 0.00004
Ga27 -0.00114 -0.00149 -0.00110
Ga28 -0.00069 -0.00069 -0.00105
Ga29 0.00003 0.00242 -0.00213
Ga30 -0.00010 0.00110 0.00043
Ga31 -0.00159 -0.00166 -0.00836
Ga32 0.00040 0.00450 0.00052

Ga17 moved by 0.00064 0.01499 -0.00012; energy -181670.408972
Co1 -0.00140 -0.00045 -0.00062
Co2 -0.01291 0.00630 -0.00441
Co3 -0.00046 0.00222 0.00035
Co4 0.00012 -0.00017 -0.00081
Zn1 -0.00641 0.00143 0.00619
Zn2 -0.00139 -0.00119 -0.00162
Zn3 0.00048 0.00130 -0.00014
Zn4 0.00594 0.00685 0.00282
Zn5 -0.01926 0.04507 0.00088
Zn6 -0.00039 -0.00077 0.00220
Zn7 -0.00032 0.00026 0.00070
Zn8 0.00087 0.00211 0.00031
Zn9 -0.00033 0.00002 0.00024
Zn10 0.00039 0.00058 -0.00009
Zn11 -0.00083 0.00028 -0.00050
Zn12 0.00200 0.00185 0.00060
Ga1 0.01016 0.00336 -0.00162
Ga2 0.00150 -0.00040 -0.00114
Ga3 0.00126 0.00243 0.00030
Ga4 -0.00088 -0.00075 -0.00219
Ga5 0.00200 0.00169 0.01092
Ga6 -0.00140 -0.00079 0.00012
Ga7 0.00084 -0.00124 -0.00071
Ga8 0.00000 -0.00195 -0.00056
Ga9 -0.00113 0.00009 -0.00041
Ga10 -0.00002 0.00073 0.00096
Ga11 -0.00049 -0.00036 0.00075
Ga12 -0.00476 -0.00497 0.00297
Ga13 0.00117 0.03185 -0.02580
Ga14 0.00027 0.00010 0.00051
Ga15 0.00063 0.00181 0.00066
Ga16 -0.00065 0.00157 0.00076
Ga17 0.02731 -0.10343 0.01112
Ga18 0.00033 0.00233 0.00001
Ga19 0.00048 0.00005 -0.00115
Ga20 0.00003 0.00251 0.00110
Ga21 0.00034 0.00192 -0.00005
Ga22 -0.00040 -0.00170 -0.00038
Ga23 0.00155 -0.00078 -0.00066
Ga24 -0.00013 -0.00045 0.00051
Ga25 -0.00065 -0.00049 0.00041
Ga26 0.00013 -0.00050 0.00050
Ga27 -0.00069 -0.00093 -0.00020
Ga28 -0.00088 -0.00072 -0.00164
Ga29 0.00024 0.00070 -0.00093
Ga30 0.00062 0.00033 -0.00013
Ga31 -0.00087 -0.00194 -0.00020
Ga32 -0.00200 0.00423 0.00002

Ga17 moved by -0.00064 -0.01499 0.00012; energy -181670.408904
Co1 -0.00016 -0.00072 0.00016
Co2 0.01804 -0.00724 0.00350
Co3 -0.00062 0.00114 0.00049
Co4 0.00039 -0.00161 0.00037
Zn1 0.00469 -0.00082 -0.00624
Zn2 -0.00187 -0.00261 0.00118
Zn3 0.00004 0.00072 -0.00089
Zn4 -0.00866 -0.00538 0.00115
Zn5 0.02244 -0.04643 -0.00071
Zn6 -0.00006 -0.00035 0.00141
Zn7 -0.00122 -0.00152 -0.00030
Zn8 0.00070 0.00134 0.00049
Zn9 -0.00014 0.00017 0.00041
Zn10 0.00126 -0.00083 -0.00090
Zn11 0.00007 0.00045 -0.00018
Zn12 0.00169 -0.00111 0.00082
Ga1 -0.01230 -0.00472 0.00086
Ga2 0.00161 -0.00027 0.00049
Ga3 0.00176 0.00079 0.00211
Ga4 0.00175 -0.00139 0.00054
Ga5 -0.00299 0.00071 -0.01292
Ga6 -0.00060 -0.00074 -0.00020
Ga7 0.00091 -0.00072 -0.00108
Ga8 0.00052 -0.00141 0.00041
Ga9 -0.00138 -0.00050 -0.00072
Ga10 -0.00087 0.00127 0.00037
Ga11 0.00040 0.00024 -0.00147
Ga12 0.00383 0.00626 -0.00414
Ga13 -0.00064 -0.03136 0.02473
Ga14 -0.00007 -0.00052 0.00008
Ga15 0.00093 0.00079 0.00075
Ga16 -0.00147 0.00041 0.00002
Ga17 -0.02849 0.10576 -0.00886
Ga18 -0.00032 -0.00380 -0.00089
Ga19 0.00082 -0.00045 0.00001
Ga20 -0.00116 -0.00243 0.00022
Ga21 -0.00022 0.00082 0.00027
Ga22 -0.00052 -0.00123 -0.00073
Ga23 0.00079 -0.00105 -0.00058
Ga24 -0.00001 0.00016 -0.00036
Ga25 -0.00150 -0.00001 0.00040
Ga26 0.00043 0.00015 0.00006
Ga27 -0.00105 0.00002 -0.00046
Ga28 -0.00033 -0.00051 0.00030
Ga29 0.00062 -0.00057 0.00150
Ga30 0.00051 0.00070 -0.00018
Ga31 -0.00029 0.00188 -0.00123
Ga32 0.00272 -0.00347 -0.00006

Ga17 moved by 0.00145 0.00513 0.01402; energy -181670.409264
Co1 -0.00081 -0.00083 -0.00034
Co2 0.01226 -0.00189 0.00616
Co3 0.00013 0.00048 -0.00145
Co4 0.00027 0.00149 0.00016
Zn1 -0.01181 0.00643 0.00559
Zn2 -0.00162 -0.00247 -0.00041
Zn3 0.00002 0.00099 -0.00020
Zn4 0.00371 0.00445 -0.00116
Zn5 -0.00596 0.01472 -0.00217
Zn6 -0.00014 -0.00072 0.00238
Zn7 -0.00013 0.00021 0.00036
Zn8 0.00101 0.00184 0.00030
Zn9 -0.00011 0.00013 0.00027
Zn10 0.00049 0.00090 -0.00021
Zn11 -0.00084 0.00012 -0.00041
Zn12 0.00190 0.00087 0.00075
Ga1 0.00439 0.00124 -0.00364
Ga2 0.00180 -0.00055 -0.00005
Ga3 0.00051 0.00241 0.00000
Ga4 0.00085 -0.00290 -0.00108
Ga5 0.01536 0.01394 0.03688
Ga6 -0.00112 -0.00104 0.00073
Ga7 0.00075 -0.00118 -0.00101
Ga8 0.00087 -0.00167 -0.00036
Ga9 -0.00109 -0.00013 -0.00085
Ga10 -0.00180 -0.00135 0.00496
Ga11 0.00029 -0.00043 -0.00028
Ga12 -0.00905 0.00153 0.00630
Ga13 -0.00134 -0.01404 0.00390
Ga14 0.00008 -0.00030 0.00023
Ga15 0.00089 0.00128 0.00097
Ga16 -0.00099 0.00109 0.00044
Ga17 -0.00896 -0.02406 -0.06444
Ga18 0.00061 -0.00017 -0.00043
Ga19 -0.00054 -0.00048 -0.00207
Ga20 -0.00041 -0.00003 0.00065
Ga21 0.00010 0.00167 0.00003
Ga22 -0.00042 -0.00187 -0.00047
Ga23 0.00157 -0.00110 -0.00104
Ga24 0.00025 0.00014 0.00064
Ga25 -0.00107 -0.00035 0.00035
Ga26 -0.00010 0.00032 0.00027
Ga27 -0.00090 -0.00102 0.00011
Ga28 -0.00081 -0.00105 -0.00095
Ga29 0.00062 -0.00096 0.00190
Ga30 -0.00037 0.00134 0.00152
Ga31 0.00259 0.00232 0.00769
Ga32 -0.00092 0.00067 -0.00053

Ga17 moved by -0.00145 -0.00513 -0.01402; energy -181670.409138
Co1 -0.00075 -0.00034 -0.00011
Co2 -0.00700 0.00114 -0.00689
Co3 -0.00121 0.00285 0.00226
Co4 0.00019 -0.00324 -0.00059
Zn1 0.00973 -0.00556 -0.00555
Zn2 -0.00164 -0.00132 -0.00006
Zn3 0.00049 0.00103 -0.00082
Zn4 -0.00676 -0.00311 0.00504
Zn5 0.00757 -0.01338 0.00258
Zn6 -0.00032 -0.00039 0.00122
Zn7 -0.00142 -0.00148 0.00004
Zn8 0.00056 0.00161 0.00051
Zn9 -0.00036 0.00005 0.00039
Zn10 0.00117 -0.00116 -0.00077
Zn11 0.00010 0.00062 -0.00025
Zn12 0.00181 -0.00014 0.00067
Ga1 -0.00617 -0.00256 0.00295
Ga2 0.00132 -0.00011 -0.00059
Ga3 0.00250 0.00080 0.00244
Ga4 0.00000 0.00079 -0.00058
Ga5 -0.01520 -0.01058 -0.03652
Ga6 -0.00085 -0.00047 -0.00080
Ga7 0.00100 -0.00077 -0.00078
Ga8 -0.00034 -0.00168 0.00021
Ga9 -0.00143 -0.00028 -0.00028
Ga10 0.00088 0.00332 -0.00357
Ga11 -0.00038 0.00032 -0.00047
Ga12 0.00850 -0.00020 -0.00753
Ga13 0.00194 0.01320 -0.00345
Ga14 0.00010 -0.00011 0.00037
Ga15 0.00067 0.00130 0.00043
Ga16 -0.00113 0.00089 0.00035
Ga17 0.00820 0.02376 0.06279
Ga18 -0.00057 -0.00138 -0.00049
Ga19 0.00186 0.00006 0.00095
Ga20 -0.00075 0.00015 0.00067
Ga21 0.00002 0.00106 0.00019
Ga22 -0.00049 -0.00106 -0.00062
Ga23 0.00076 -0.00073 -0.00019
Ga24 -0.00039 -0.00044 -0.00049
Ga25 -0.00108 -0.00015 0.00046
Ga26 0.00067 -0.00067 0.00029
Ga27 -0.00085 0.00016 -0.00074
Ga28 -0.00041 -0.00016 -0.00037
Ga29 0.00023 0.00110 -0.00132
Ga30 0.00148 -0.00032 -0.00189
Ga31 -0.00390 -0.00246 -0.00952
Ga32 0.00166 0.00004 0.00048

Ga18 moved by 0.01500 -0.00002 0.00004; energy -181670.409300
Co1 -0.00040 -0.00030 0.00049
Co2 0.00285 -0.00205 -0.00014
Co3 -0.00080 0.00140 0.00056
Co4 0.00227 0.00159 -0.00286
Zn1 -0.00082 0.00074 -0.00102
Zn2 -0.00186 -0.00197 -0.00007
Zn3 -0.00007 0.00096 -0.00051
Zn4 0.00349 -0.01462 0.00042
Zn5 0.00136 0.00146 0.00024
Zn6 -0.00173 0.00256 0.00478
Zn7 -0.00110 -0.00380 0.01241
Zn8 0.00087 0.00154 -0.00050
Zn9 0.00000 0.00019 0.00038
Zn10 0.00624 0.00145 -0.00885
Zn11 -0.00031 0.00058 -0.00053
Zn12 0.02026 0.01094 -0.00111
Ga1 -0.00114 -0.00126 -0.00041
Ga2 0.00159 -0.00039 -0.00008
Ga3 0.00115 0.00228 0.00144
Ga4 0.00036 -0.00141 -0.00123
Ga5 -0.00093 0.00095 -0.00141
Ga6 -0.00051 -0.00061 -0.00020
Ga7 0.00105 -0.00120 -0.00094
Ga8 0.00039 -0.00206 -0.00009
Ga9 -0.00116 -0.00021 -0.00058
Ga10 -0.00001 0.00123 -0.00004
Ga11 -0.00007 -0.00040 -0.00056
Ga12 -0.00016 0.00045 -0.00044
Ga13 0.00212 0.00853 0.00534
Ga14 0.00009 0.00034 0.00031
Ga15 0.00033 0.00141 -0.00034
Ga16 -0.00178 0.00114 -0.00350
Ga17 0.00110 0.00076 0.00103
Ga18 -0.05437 0.00749 -0.02172
Ga19 0.00081 -0.00023 -0.00039
Ga20 -0.00018 -0.00293 0.00051
Ga21 0.00152 0.00147 0.00016
Ga22 -0.00053 -0.00159 -0.00066
Ga23 0.00129 -0.00106 -0.00093
Ga24 -0.00169 -0.00098 0.00211
Ga25 -0.00039 -0.00009 0.00113
Ga26 0.00026 -0.00023 0.00019
Ga27 0.01488 -0.01094 0.01971
Ga28 -0.00014 -0.00076 -0.00092
Ga29 -0.00002 -0.00038 0.00009
Ga30 0.00029 0.00074 -0.00038
Ga31 -0.00005 0.00018 -0.00054
Ga32 0.00566 -0.00091 -0.00040

Ga18 moved by -0.01500 0.00002 -0.00004; energy -181670.409307
Co1 -0.00117 -0.00089 -0.00099
Co2 0.00243 0.00117 -0.00071
Co3 -0.00027 0.00197 0.00028
Co4 -0.00188 -0.00344 0.00249
Zn1 -0.00083 -0.00009 0.00090
Zn2 -0.00139 -0.00183 -0.00039
Zn3 0.00059 0.00106 -0.00051
Zn4 -0.00670 0.01560 0.00351
Zn5 0.00023 -0.00023 -0.00006
Zn6 0.00120 -0.00374 -0.00123
Zn7 -0.00054 0.00249 -0.01194
Zn8 0.00071 0.00190 0.00131
Zn9 -0.00047 -0.00001 0.00027
Zn10 -0.00484 -0.00183 0.00833
Zn11 -0.00046 0.00014 -0.00015
Zn12 -0.01579 -0.00961 0.00240
Ga1 -0.00071 -0.00013 -0.00037
Ga2 0.00154 -0.00025 -0.00056
Ga3 0.00183 0.00095 0.00097
Ga4 0.00056 -0.00075 -0.00039
Ga5 -0.00005 0.00164 -0.00063
Ga6 -0.00149 -0.00093 0.00014
Ga7 0.00069 -0.00075 -0.00086
Ga8 0.00013 -0.00129 -0.00007
Ga9 -0.00135 -0.00020 -0.00055
Ga10 -0.00091 0.00076 0.00140
Ga11 -0.00001 0.00028 -0.00018
Ga12 -0.00068 0.00084 -0.00081
Ga13 -0.00147 -0.00959 -0.00521
Ga14 0.00011 -0.00079 0.00033
Ga15 0.00123 0.00119 0.00178
Ga16 -0.00039 0.00084 0.00432
Ga17 -0.00089 0.00019 0.00018
Ga18 0.05494 -0.00907 0.02119
Ga19 0.00048 -0.00018 -0.00076
Ga20 -0.00098 0.00302 0.00079
Ga21 -0.00138 0.00130 0.00006
Ga22 -0.00038 -0.00134 -0.00043
Ga23 0.00106 -0.00076 -0.00030
Ga24 0.00156 0.00067 -0.00194
Ga25 -0.00177 -0.00042 -0.00033
Ga26 0.00029 -0.00012 0.00037
Ga27 -0.01702 0.01054 -0.02112
Ga28 -0.00108 -0.00047 -0.00041
Ga29 0.00087 0.00053 0.00047
Ga30 0.00084 0.00029 0.00006
Ga31 -0.00113 -0.00023 -0.00095
Ga32 -0.00525 0.00158 0.00032

Ga18 moved by 0.00064 0.01499 -0.00012; energy -181670.408875
Co1 -0.00032 0.00095 0.00085
Co2 0.00312 0.00014 -0.00066
Co3 -0.00090 0.00086 0.00079
Co4 0.00154 0.03335 -0.01364
Zn1 -0.00019 0.00163 -0.00058
Zn2 -0.00173 -0.00190 -0.00046
Zn3 0.00012 0.00147 -0.00068
Zn4 -0.01839 0.02832 0.00326
Zn5 0.00236 0.00331 0.00069
Zn6 0.00349 0.01174 0.01221
Zn7 -0.00406 0.00168 -0.01447
Zn8 0.00096 0.00168 0.00005
Zn9 -0.00015 -0.00008 0.00030
Zn10 0.00281 -0.00107 -0.00307
Zn11 -0.00042 0.00070 -0.00029
Zn12 0.01606 0.00444 -0.00094
Ga1 -0.00204 -0.00048 -0.00015
Ga2 0.00128 -0.00027 -0.00061
Ga3 0.00118 0.00154 0.00130
Ga4 0.00084 -0.00207 -0.00197
Ga5 0.00051 0.00446 -0.00260
Ga6 -0.00094 -0.00111 0.00019
Ga7 0.00107 -0.00072 -0.00065
Ga8 0.00048 -0.00169 -0.00053
Ga9 -0.00159 -0.00028 -0.00039
Ga10 0.00011 0.00133 0.00045
Ga11 0.00025 0.00000 -0.00088
Ga12 0.00008 0.00104 -0.00124
Ga13 0.00698 0.01038 0.01153
Ga14 -0.00136 0.00233 -0.00266
Ga15 0.00239 0.00193 0.00133
Ga16 0.00119 0.00001 -0.00524
Ga17 0.00074 0.00351 0.00010
Ga18 0.00524 -0.11286 0.03015
Ga19 -0.00009 0.00026 -0.00063
Ga20 -0.00552 0.00425 0.00132
Ga21 -0.00083 0.00230 0.00009
Ga22 -0.00038 -0.00181 -0.00011
Ga23 0.00105 -0.00085 -0.00074
Ga24 -0.00071 -0.00026 0.00096
Ga25 0.00009 -0.00045 0.00086
Ga26 -0.00008 -0.00016 0.00011
Ga27 -0.01535 -0.00156 -0.01235
Ga28 0.00136 0.00051 -0.00132
Ga29 0.00018 -0.00007 0.00089
Ga30 0.00026 0.00148 -0.00045
Ga31 0.00034 0.00062 -0.00047
Ga32 -0.00105 0.00147 0.00034

Ga18 moved by -0.00064 -0.01499 0.00012; energy -181670.408881
Co1 -0.00124 -0.00211 -0.00132
Co2 0.00210 -0.00108 -0.00020
Co3 -0.00017 0.00253 0.00003
Co4 -0.00081 -0.03259 0.01176
Zn1 -0.00146 -0.00095 0.00044
Zn2 -0.00152 -0.00190 -0.00001
Zn3 0.00039 0.00055 -0.00035
Zn4 0.01640 -0.02871 0.00067
Zn5 -0.00076 -0.00204 -0.00051
Zn6 -0.00376 -0.01229 -0.00816
Zn7 0.00259 -0.00283 0.01498
Zn8 0.00062 0.00178 0.00072
Zn9 -0.00031 0.00027 0.00035
Zn10 -0.00111 0.00084 0.00199
Zn11 -0.00034 0.00002 -0.00039
Zn12 -0.01199 -0.00370 0.00234
Ga1 0.00020 -0.00090 -0.00062
Ga2 0.00182 -0.00038 -0.00004
Ga3 0.00180 0.00169 0.00112
Ga4 0.00008 -0.00013 0.00035
Ga5 -0.00152 -0.00191 0.00058
Ga6 -0.00105 -0.00043 -0.00026
Ga7 0.00068 -0.00123 -0.00113
Ga8 0.00005 -0.00166 0.00037
Ga9 -0.00094 -0.00012 -0.00074
Ga10 -0.00103 0.00065 0.00091
Ga11 -0.00033 -0.00013 0.00014
Ga12 -0.00091 0.00022 -0.00002
Ga13 -0.00690 -0.01182 -0.01192
Ga14 0.00153 -0.00269 0.00321
Ga15 -0.00081 0.00067 0.00009
Ga16 -0.00331 0.00194 0.00603
Ga17 -0.00057 -0.00258 0.00111
Ga18 -0.00656 0.11052 -0.02923
Ga19 0.00139 -0.00069 -0.00051
Ga20 0.00429 -0.00408 0.00000
Ga21 0.00095 0.00043 0.00010
Ga22 -0.00054 -0.00112 -0.00098
Ga23 0.00129 -0.00097 -0.00050
Ga24 0.00056 -0.00005 -0.00081
Ga25 -0.00225 -0.00005 -0.00005
Ga26 0.00064 -0.00019 0.00044
Ga27 0.01350 0.00053 0.01160
Ga28 -0.00254 -0.00166 -0.00004
Ga29 0.00069 0.00020 -0.00032
Ga30 0.00087 -0.00045 0.00013
Ga31 -0.00152 -0.00066 -0.00101
Ga32 0.00180 -0.00074 -0.00038

Ga18 moved by 0.00145 0.00513 0.01402; energy -181670.409140
Co1 -0.00001 -0.00037 0.00004
Co2 0.00002 -0.00251 0.00001
Co3 -0.00055 0.00113 -0.00021
Co4 -0.00202 -0.00197 0.00453
Zn1 -0.00040 0.00049 -0.00035
Zn2 -0.00174 -0.00195 -0.00015
Zn3 0.00035 0.00114 -0.00082
Zn4 -0.00595 0.00722 -0.00172
Zn5 0.00136 0.00092 0.00014
Zn6 0.00265 0.01055 0.00789
Zn7 0.00736 -0.01289 0.02360
Zn8 0.00015 0.00290 0.00205
Zn9 -0.00022 0.00008 0.00038
Zn10 -0.00769 -0.00199 0.00680
Zn11 -0.00038 0.00044 -0.00039
Zn12 0.00506 0.00118 -0.00207
Ga1 -0.00131 -0.00021 -0.00044
Ga2 0.00148 -0.00044 -0.00036
Ga3 0.00186 0.00128 0.00087
Ga4 0.00040 -0.00164 -0.00101
Ga5 -0.00100 -0.00012 -0.00001
Ga6 -0.00101 -0.00064 -0.00011
Ga7 0.00048 -0.00015 -0.00020
Ga8 0.00042 -0.00169 -0.00019
Ga9 -0.00102 -0.00052 -0.00045
Ga10 -0.00026 0.00100 0.00050
Ga11 0.00074 0.00125 0.00072
Ga12 0.00026 0.00069 -0.00077
Ga13 0.00700 0.01371 0.01371
Ga14 0.00055 -0.00012 0.00099
Ga15 0.00040 0.00076 -0.00027
Ga16 -0.00497 -0.00099 0.00624
Ga17 -0.00072 0.00202 0.00045
Ga18 -0.02194 -0.00963 -0.07078
Ga19 0.00115 0.00013 -0.00124
Ga20 -0.00163 0.00063 0.00029
Ga21 -0.00014 0.00235 0.00111
Ga22 -0.00026 -0.00131 -0.00092
Ga23 0.00139 -0.00136 -0.00042
Ga24 0.00017 0.00023 -0.00074
Ga25 0.00039 0.00047 0.00273
Ga26 0.00024 -0.00064 0.00024
Ga27 0.01722 -0.01148 0.01156
Ga28 -0.00087 -0.00064 0.00006
Ga29 0.00045 -0.00014 0.00083
Ga30 0.00016 0.00118 -0.00039
Ga31 0.00033 0.00113 -0.00007
Ga32 0.00206 0.00051 -0.00165

Ga18 moved by -0.00145 -0.00513 -0.01402; energy -181670.409226
Co1 -0.00156 -0.00082 -0.00058
Co2 0.00525 0.00165 -0.00087
Co3 -0.00052 0.00225 0.00107
Co4 0.00246 0.00003 -0.00484
Zn1 -0.00124 0.00020 0.00022
Zn2 -0.00152 -0.00184 -0.00031
Zn3 0.00016 0.00088 -0.00020
Zn4 0.00288 -0.00588 0.00582
Zn5 0.00022 0.00033 0.00005
Zn6 -0.00298 -0.01112 -0.00409
Zn7 -0.00845 0.01086 -0.02222
Zn8 0.00142 0.00057 -0.00125
Zn9 -0.00025 0.00009 0.00025
Zn10 0.00898 0.00154 -0.00756
Zn11 -0.00038 0.00029 -0.00029
Zn12 -0.00142 -0.00053 0.00347
Ga1 -0.00054 -0.00119 -0.00034
Ga2 0.00164 -0.00019 -0.00029
Ga3 0.00113 0.00194 0.00154
Ga4 0.00052 -0.00056 -0.00061
Ga5 0.00000 0.00270 -0.00204
Ga6 -0.00098 -0.00088 0.00004
Ga7 0.00125 -0.00179 -0.00158
Ga8 0.00010 -0.00166 0.00002
Ga9 -0.00150 0.00012 -0.00067
Ga10 -0.00065 0.00099 0.00086
Ga11 -0.00081 -0.00140 -0.00153
Ga12 -0.00110 0.00060 -0.00047
Ga13 -0.00698 -0.01549 -0.01403
Ga14 -0.00034 -0.00031 -0.00038
Ga15 0.00115 0.00184 0.00170
Ga16 0.00296 0.00302 -0.00558
Ga17 0.00093 -0.00105 0.00077
Ga18 0.02265 0.00931 0.06905
Ga19 0.00015 -0.00056 0.00011
Ga20 0.00049 -0.00052 0.00101
Ga21 0.00026 0.00040 -0.00090
Ga22 -0.00064 -0.00163 -0.00015
Ga23 0.00096 -0.00045 -0.00082
Ga24 -0.00028 -0.00054 0.00093
Ga25 -0.00253 -0.00099 -0.00192
Ga26 0.00031 0.00028 0.00032
Ga27 -0.01941 0.01093 -0.01236
Ga28 -0.00035 -0.00058 -0.00139
Ga29 0.00041 0.00030 -0.00025
Ga30 0.00096 -0.00016 0.00007
Ga31 -0.00150 -0.00118 -0.00142
Ga32 -0.00130 0.00022 0.00165

Ga19 moved by 0.01500 -0.00002 0.00004; energy -181670.409410
Co1 -0.00093 -0.00087 -0.00033
Co2 0.00336 -0.00053 0.00026
Co3 0.00363 0.00203 0.00157
Co4 0.00043 -0.00091 -0.00051
Zn1 -0.00060 0.00195 0.00181
Zn2 -0.00118 -0.00181 0.00000
Zn3 -0.00006 0.00171 -0.00084
Zn4 -0.00164 0.00088 0.00269
Zn5 0.00095 0.00069 0.00010
Zn6 -0.00053 -0.00048 0.00166
Zn7 0.00583 0.00475 -0.01218
Zn8 -0.00145 0.00247 0.00007
Zn9 -0.00146 0.00637 0.00411
Zn10 -0.00098 -0.00252 0.00635
Zn11 0.01153 -0.00714 -0.01692
Zn12 0.00193 0.00033 0.00079
Ga1 -0.00115 -0.00078 -0.00022
Ga2 0.00165 0.00024 -0.00022
Ga3 0.00333 -0.00177 0.00056
Ga4 0.00056 -0.00084 -0.00035
Ga5 -0.00017 -0.00378 -0.00410
Ga6 -0.00583 -0.00367 -0.00021
Ga7 0.00068 -0.00146 -0.00106
Ga8 0.00019 -0.00137 -0.00020
Ga9 -0.00123 -0.00016 -0.00050
Ga10 0.00085 0.00038 0.00160
Ga11 -0.00002 0.00000 0.00003
Ga12 -0.00053 0.00086 -0.00080
Ga13 0.00082 -0.00031 0.00019
Ga14 0.00052 -0.00083 0.00100
Ga15 0.00071 0.00148 0.00094
Ga16 -0.00110 0.00104 0.00037
Ga17 -0.00007 0.00031 -0.00059
Ga18 0.00018 -0.00151 0.00031
Ga19 -0.04448 0.00469 0.00959
Ga20 -0.00042 0.00020 0.00061
Ga21 0.00044 0.00138 0.00031
Ga22 -0.00022 -0.00168 -0.00056
Ga23 0.01008 -0.00331 0.00166
Ga24 0.01727 0.00253 0.00280
Ga25 -0.00140 -0.00012 0.00009
Ga26 0.00092 -0.00006 -0.00071
Ga27 -0.00098 -0.00055 -0.00023
Ga28 -0.00073 -0.00038 -0.00070
Ga29 0.00031 0.00001 0.00052
Ga30 0.00139 0.00174 0.00326
Ga31 -0.00070 0.00034 -0.00144
Ga32 0.00032 0.00046 -0.00061

Ga19 moved by -0.01500 0.00002 -0.00004; energy -181670.409329
Co1 -0.00063 -0.00031 -0.00014
Co2 0.00192 -0.00033 -0.00110
Co3 -0.00489 0.00134 -0.00078
Co4 0.00003 -0.00082 0.00009
Zn1 -0.00106 -0.00126 -0.00196
Zn2 -0.00207 -0.00200 -0.00046
Zn3 0.00058 0.00031 -0.00018
Zn4 -0.00148 0.00042 0.00123
Zn5 0.00063 0.00057 0.00008
Zn6 0.00006 -0.00064 0.00193
Zn7 -0.00727 -0.00587 0.01215
Zn8 0.00300 0.00094 0.00071
Zn9 0.00086 -0.00625 -0.00350
Zn10 0.00272 0.00230 -0.00747
Zn11 -0.01269 0.00822 0.01695
Zn12 0.00178 0.00039 0.00063
Ga1 -0.00071 -0.00062 -0.00056
Ga2 0.00146 -0.00089 -0.00043
Ga3 -0.00038 0.00494 0.00185
Ga4 0.00034 -0.00135 -0.00128
Ga5 -0.00093 0.00635 0.00200
Ga6 0.00384 0.00225 0.00009
Ga7 0.00107 -0.00049 -0.00073
Ga8 0.00033 -0.00199 0.00003
Ga9 -0.00131 -0.00025 -0.00063
Ga10 -0.00171 0.00161 -0.00026
Ga11 -0.00007 -0.00012 -0.00077
Ga12 -0.00030 0.00043 -0.00045
Ga13 -0.00023 -0.00056 0.00006
Ga14 -0.00032 0.00043 -0.00042
Ga15 0.00086 0.00111 0.00046
Ga16 -0.00102 0.00094 0.00041
Ga17 0.00030 0.00065 0.00181
Ga18 -0.00014 -0.00003 -0.00126
Ga19 0.04756 -0.00572 -0.01042
Ga20 -0.00073 -0.00008 0.00070
Ga21 -0.00032 0.00134 -0.00010
Ga22 -0.00072 -0.00124 -0.00053
Ga23 -0.00764 0.00138 -0.00275
Ga24 -0.01855 -0.00265 -0.00296
Ga25 -0.00077 -0.00034 0.00072
Ga26 -0.00036 -0.00029 0.00126
Ga27 -0.00078 -0.00034 -0.00041
Ga28 -0.00050 -0.00081 -0.00063
Ga29 0.00054 0.00013 0.00007
Ga30 -0.00026 -0.00071 -0.00357
Ga31 -0.00047 -0.00040 -0.00004
Ga32 0.00042 0.00029 0.00058

Ga19 moved by 0.00064 0.01499 -0.00012; energy -181670.409432
Co1 -0.00125 -0.00152 -0.00013
Co2 0.00290 -0.00034 0.00010
Co3 -0.00084 0.00338 -0.00212
Co4 0.00043 -0.00049 -0.00073
Zn1 0.00001 0.00042 0.00090
Zn2 -0.00099 -0.00153 -0.00005
Zn3 0.00039 0.00138 -0.00049
Zn4 -0.00176 0.00053 0.00234
Zn5 0.00070 0.00044 -0.00022
Zn6 -0.00050 -0.00217 0.00195
Zn7 0.00252 -0.00235 -0.00515
Zn8 0.00040 0.00288 0.00062
Zn9 0.00456 0.01552 0.01052
Zn10 -0.00201 0.00039 -0.00655
Zn11 -0.00966 -0.00023 0.00680
Zn12 0.00179 0.00070 0.00059
Ga1 -0.00098 -0.00086 -0.00112
Ga2 0.00178 -0.00022 0.00021
Ga3 0.00092 0.00231 0.00166
Ga4 0.00102 -0.00163 -0.00028
Ga5 -0.00432 0.00408 0.00874
Ga6 0.00003 0.01291 -0.01172
Ga7 0.00051 -0.00029 -0.00023
Ga8 -0.00112 -0.00159 -0.00004
Ga9 -0.00127 -0.00067 0.00011
Ga10 0.00444 0.00355 0.00095
Ga11 -0.00066 -0.00046 -0.00079
Ga12 -0.00015 0.00056 -0.00100
Ga13 0.00039 -0.00027 -0.00008
Ga14 -0.00030 0.00004 -0.00028
Ga15 0.00124 0.00092 0.00078
Ga16 -0.00079 0.00123 0.00047
Ga17 0.00019 0.00072 0.00018
Ga18 -0.00001 -0.00033 -0.00023
Ga19 0.00363 -0.03667 -0.00328
Ga20 -0.00076 0.00012 0.00069
Ga21 0.00068 0.00240 -0.00091
Ga22 -0.00038 -0.00100 -0.00020
Ga23 -0.00180 -0.00223 -0.00200
Ga24 -0.00216 -0.00104 0.00081
Ga25 0.00248 0.00095 -0.00006
Ga26 0.00041 0.00041 -0.00146
Ga27 -0.00123 -0.00052 -0.00002
Ga28 -0.00034 -0.00056 -0.00101
Ga29 0.00067 0.00003 0.00009
Ga30 0.00133 0.00014 0.00077
Ga31 -0.00100 0.00027 0.00016
Ga32 0.00087 0.00070 0.00069

Ga19 moved by -0.00064 -0.01499 0.00012; energy -181670.409448
Co1 -0.00030 0.00033 -0.00033
Co2 0.00239 -0.00051 -0.00095
Co3 -0.00025 0.00000 0.00291
Co4 0.00003 -0.00125 0.00029
Zn1 -0.00167 0.00028 -0.00102
Zn2 -0.00228 -0.00227 -0.00041
Zn3 0.00011 0.00062 -0.00052
Zn4 -0.00135 0.00077 0.00157
Zn5 0.00088 0.00081 0.00040
Zn6 0.00005 0.00106 0.00165
Zn7 -0.00406 0.00095 0.00547
Zn8 0.00115 0.00070 0.00016
Zn9 -0.00480 -0.01468 -0.00927
Zn10 0.00362 -0.00074 0.00543
Zn11 0.00892 0.00082 -0.00750
Zn12 0.00192 0.00003 0.00084
Ga1 -0.00086 -0.00053 0.00034
Ga2 0.00133 -0.00045 -0.00084
Ga3 0.00205 0.00092 0.00076
Ga4 -0.00011 -0.00053 -0.00133
Ga5 0.00348 -0.00157 -0.01119
Ga6 -0.00199 -0.01502 0.01223
Ga7 0.00123 -0.00162 -0.00153
Ga8 0.00165 -0.00178 -0.00010
Ga9 -0.00124 0.00028 -0.00123
Ga10 -0.00545 -0.00178 0.00033
Ga11 0.00056 0.00034 0.00003
Ga12 -0.00070 0.00075 -0.00025
Ga13 0.00019 -0.00060 0.00032
Ga14 0.00049 -0.00043 0.00086
Ga15 0.00033 0.00168 0.00061
Ga16 -0.00133 0.00076 0.00031
Ga17 0.00005 0.00024 0.00104
Ga18 0.00003 -0.00121 -0.00071
Ga19 -0.00259 0.03651 0.00181
Ga20 -0.00039 0.00000 0.00063
Ga21 -0.00059 0.00036 0.00109
Ga22 -0.00055 -0.00192 -0.00088
Ga23 0.00410 0.00046 0.00074
Ga24 0.00213 0.00073 -0.00065
Ga25 -0.00459 -0.00145 0.00085
Ga26 0.00017 -0.00075 0.00199
Ga27 -0.00052 -0.00035 -0.00062
Ga28 -0.00088 -0.00064 -0.00032
Ga29 0.00018 0.00011 0.00050
Ga30 -0.00022 0.00087 -0.00112
Ga31 -0.00017 -0.00034 -0.00167
Ga32 -0.00014 0.00003 -0.00072

Ga19 moved by 0.00145 0.00513 0.01402; energy -181670.408903
Co1 -0.00138 -0.00071 0.00009
Co2 0.00321 -0.00064 0.00049
Co3 0.00487 0.00147 0.03601
Co4 0.00046 -0.00055 -0.00007
Zn1 0.00095 0.00183 0.00210
Zn2 -0.00120 -0.00229 -0.00008
Zn3 -0.00022 0.00094 -0.00058
Zn4 -0.00143 0.00076 0.00136
Zn5 0.00079 0.00139 -0.00009
Zn6 -0.00073 -0.00120 0.00212
Zn7 -0.01152 -0.00672 0.01256
Zn8 0.00069 0.00107 0.00082
Zn9 0.00594 0.02012 0.00924
Zn10 0.00697 -0.00922 0.01174
Zn11 -0.02181 0.00767 0.01142
Zn12 0.00219 -0.00012 0.00145
Ga1 -0.00090 -0.00111 -0.00046
Ga2 0.00169 -0.00047 0.00011
Ga3 0.00049 0.00283 0.00206
Ga4 0.00072 -0.00095 -0.00079
Ga5 -0.00731 0.01399 0.01442
Ga6 -0.00199 -0.00895 -0.00077
Ga7 0.00088 -0.00058 -0.00034
Ga8 -0.00040 -0.00227 0.00001
Ga9 -0.00160 0.00049 -0.00029
Ga10 0.00301 0.00344 0.00074
Ga11 -0.00074 -0.00066 -0.00037
Ga12 -0.00069 0.00034 -0.00073
Ga13 0.00032 -0.00019 0.00058
Ga14 0.00114 -0.00271 0.00275
Ga15 0.00137 0.00119 0.00102
Ga16 -0.00100 0.00112 0.00043
Ga17 0.00034 -0.00001 -0.00094
Ga18 0.00020 -0.00075 -0.00099
Ga19 0.00734 -0.01627 -0.11472
Ga20 -0.00063 0.00025 0.00060
Ga21 0.00045 0.00142 0.00030
Ga22 0.00013 -0.00157 -0.00021
Ga23 0.00622 -0.00356 -0.00048
Ga24 0.00523 0.00061 0.00155
Ga25 -0.00093 -0.00084 0.00074
Ga26 -0.00186 -0.00131 0.00285
Ga27 -0.00140 -0.00052 -0.00024
Ga28 -0.00036 -0.00039 -0.00001
Ga29 0.00050 -0.00015 0.00004
Ga30 0.00451 0.00186 0.00294
Ga31 -0.00226 0.00190 0.00250
Ga32 -0.00028 0.00001 -0.00087

Ga19 moved by -0.00145 -0.00513 -0.01402; energy -181670.408868
Co1 -0.00017 -0.00047 -0.00056
Co2 0.00209 -0.00020 -0.00132
Co3 -0.00549 0.00159 -0.03232
Co4 0.00001 -0.00119 -0.00037
Zn1 -0.00260 -0.00114 -0.00223
Zn2 -0.00205 -0.00149 -0.00038
Zn3 0.00075 0.00110 -0.00045
Zn4 -0.00167 0.00053 0.00254
Zn5 0.00078 -0.00015 0.00024
Zn6 0.00028 0.00009 0.00149
Zn7 0.01025 0.00567 -0.01244
Zn8 0.00087 0.00236 -0.00002
Zn9 -0.00613 -0.01907 -0.00818
Zn10 -0.00551 0.00930 -0.01311
Zn11 0.02034 -0.00673 -0.01172
Zn12 0.00151 0.00085 -0.00003
Ga1 -0.00095 -0.00029 -0.00031
Ga2 0.00141 -0.00019 -0.00077
Ga3 0.00249 0.00039 0.00036
Ga4 0.00018 -0.00118 -0.00083
Ga5 0.00671 -0.01209 -0.01730
Ga6 -0.00002 0.00744 0.00063
Ga7 0.00087 -0.00136 -0.00145
Ga8 0.00093 -0.00107 -0.00019
Ga9 -0.00092 -0.00091 -0.00083
Ga10 -0.00395 -0.00153 0.00064
Ga11 0.00066 0.00051 -0.00038
Ga12 -0.00017 0.00094 -0.00051
Ga13 0.00025 -0.00068 -0.00034
Ga14 -0.00092 0.00224 -0.00207
Ga15 0.00020 0.00140 0.00040
Ga16 -0.00112 0.00086 0.00036
Ga17 -0.00007 0.00097 0.00220
Ga18 -0.00016 -0.00079 0.00005
Ga19 -0.00668 0.01531 0.11125
Ga20 -0.00051 -0.00013 0.00073
Ga21 -0.00032 0.00128 -0.00008
Ga22 -0.00107 -0.00136 -0.00089
Ga23 -0.00381 0.00170 -0.00079
Ga24 -0.00536 -0.00088 -0.00132
Ga25 -0.00122 0.00034 0.00005
Ga26 0.00240 0.00092 -0.00228
Ga27 -0.00035 -0.00035 -0.00041
Ga28 -0.00086 -0.00081 -0.00131
Ga29 0.00036 0.00030 0.00055
Ga30 -0.00333 -0.00081 -0.00321
Ga31 0.00107 -0.00194 -0.00389
Ga32 0.00099 0.00074 0.00082

Ga20 moved by 0.01500 -0.00002 0.00004; energy -181670.408967
Co1 -0.00040 -0.00020 0.00088
Co2 0.00303 -0.00038 -0.00094
Co3 -0.00009 0.00088 0.00154
Co4 0.03354 -0.01236 -0.01186
Zn1 -0.00102 0.00045 -0.00011
Zn2 -0.00357 -0.00424 -0.00542
Zn3 0.00043 0.00116 -0.00060
Zn4 -0.00099 0.00043 0.00188
Zn5 0.01844 0.01388 0.00011
Zn6 0.00807 -0.00245 0.00749
Zn7 -0.00090 -0.00044 -0.00009
Zn8 0.00082 0.00086 0.00089
Zn9 0.00023 0.00021 0.00034
Zn10 0.00072 -0.00067 -0.00078
Zn11 -0.00066 0.00048 -0.00061
Zn12 0.01145 0.00573 0.00265
Ga1 0.00504 -0.02097 -0.00147
Ga2 0.00137 -0.00047 -0.00024
Ga3 0.00196 0.00137 0.00099
Ga4 0.00303 -0.00321 -0.00097
Ga5 -0.00043 0.00146 -0.00097
Ga6 -0.00109 -0.00132 0.00004
Ga7 0.00094 -0.00131 -0.00083
Ga8 0.00088 -0.00070 0.00022
Ga9 -0.00109 0.00036 -0.00018
Ga10 -0.00007 0.00123 0.00092
Ga11 -0.00010 -0.00016 -0.00039
Ga12 -0.00093 0.00125 -0.00161
Ga13 0.00047 0.00041 -0.00061
Ga14 0.00134 0.00205 -0.00805
Ga15 0.00167 0.00204 0.00067
Ga16 0.00011 -0.00145 -0.00240
Ga17 0.00039 0.00106 0.00055
Ga18 0.00041 -0.00571 0.00016
Ga19 0.00081 -0.00040 -0.00058
Ga20 -0.09480 0.02178 0.02195
Ga21 0.00208 0.00670 -0.01064
Ga22 -0.00020 -0.00143 -0.00003
Ga23 0.00110 -0.00107 -0.00089
Ga24 0.00078 0.00042 -0.00051
Ga25 -0.00255 -0.00110 0.00228
Ga26 0.00034 -0.00030 0.00014
Ga27 -0.00843 -0.00361 -0.00204
Ga28 0.01636 -0.00175 0.00914
Ga29 0.00052 0.00060 0.00051
Ga30 0.00092 0.00039 -0.00020
Ga31 -0.00099 -0.00043 -0.00055
Ga32 0.00108 0.00093 0.00022

Ga20 moved by -0.01500 0.00002 -0.00004; energy -181670.409061
Co1 -0.00117 -0.00099 -0.00137
Co2 0.00225 -0.00051 0.00010
Co3 -0.00098 0.00250 -0.00070
Co4 -0.03110 0.00953 0.01023
Zn1 -0.00063 0.00025 -0.00002
Zn2 0.00039 0.00035 0.00479
Zn3 0.00008 0.00086 -0.00043
Zn4 -0.00212 0.00088 0.00205
Zn5 -0.01610 -0.01198 0.00002
Zn6 -0.00828 0.00123 -0.00366
Zn7 -0.00065 -0.00082 0.00048
Zn8 0.00072 0.00261 -0.00011
Zn9 -0.00068 -0.00002 0.00030
Zn10 0.00093 0.00039 -0.00023
Zn11 -0.00010 0.00025 -0.00007
Zn12 -0.00814 -0.00544 -0.00127
Ga1 -0.00688 0.02001 0.00076
Ga2 0.00174 -0.00020 -0.00040
Ga3 0.00104 0.00186 0.00143
Ga4 -0.00212 0.00107 -0.00062
Ga5 -0.00055 0.00113 -0.00107
Ga6 -0.00089 -0.00022 -0.00009
Ga7 0.00081 -0.00066 -0.00095
Ga8 -0.00037 -0.00265 -0.00037
Ga9 -0.00143 -0.00076 -0.00094
Ga10 -0.00083 0.00076 0.00042
Ga11 0.00001 0.00003 -0.00035
Ga12 0.00007 0.00006 0.00035
Ga13 0.00011 -0.00126 0.00084
Ga14 -0.00116 -0.00247 0.00860
Ga15 -0.00010 0.00054 0.00075
Ga16 -0.00221 0.00340 0.00314
Ga17 -0.00018 -0.00010 0.00067
Ga18 -0.00038 0.00414 -0.00109
Ga19 0.00050 -0.00001 -0.00057
Ga20 0.09185 -0.02121 -0.01898
Ga21 -0.00201 -0.00407 0.01106
Ga22 -0.00073 -0.00150 -0.00107
Ga23 0.00125 -0.00076 -0.00035
Ga24 -0.00092 -0.00072 0.00066
Ga25 0.00038 0.00059 -0.00146
Ga26 0.00020 -0.00005 0.00042
Ga27 0.00667 0.00292 0.00154
Ga28 -0.01834 0.00069 -0.01117
Ga29 0.00033 -0.00046 0.00007
Ga30 0.00022 0.00063 -0.00011
Ga31 -0.00019 0.00037 -0.00094
Ga32 -0.00033 -0.00019 -0.00026

Ga20 moved by 0.00064 0.01499 -0.00012; energy -181670.409078
Co1 -0.00101 -0.00064 0.00029
Co2 0.00295 -0.00057 0.00075
Co3 -0.00040 0.00211 0.00040
Co4 -0.01207 0.00631 0.00262
Zn1 -0.00086 -0.00003 -0.00003
Zn2 -0.00332 -0.00102 0.01487
Zn3 0.00020 0.00114 -0.00024
Zn4 -0.00178 0.00183 0.00184
Zn5 0.01180 0.00550 -0.00054
Zn6 -0.00230 -0.00175 0.00070
Zn7 -0.00031 -0.00070 0.00027
Zn8 0.00120 0.00179 0.00016
Zn9 -0.00003 0.00015 -0.00028
Zn10 0.00102 0.00034 -0.00120
Zn11 -0.00026 0.00031 -0.00028
Zn12 0.00697 0.00580 0.00258
Ga1 -0.01919 0.03397 -0.00167
Ga2 0.00173 -0.00030 0.00022
Ga3 0.00169 0.00172 0.00138
Ga4 -0.00013 -0.00049 -0.00059
Ga5 -0.00048 0.00085 -0.00098
Ga6 -0.00125 -0.00057 0.00023
Ga7 0.00032 -0.00107 -0.00111
Ga8 0.00063 -0.00149 -0.00050
Ga9 -0.00071 -0.00024 -0.00078
Ga10 -0.00070 0.00073 0.00084
Ga11 -0.00039 0.00057 -0.00031
Ga12 -0.00134 0.00005 -0.00032
Ga13 0.00029 -0.00055 0.00025
Ga14 -0.00031 -0.00216 -0.00117
Ga15 -0.00011 0.00114 -0.00023
Ga16 -0.00157 0.00162 0.00133
Ga17 0.00171 0.00290 -0.00054
Ga18 -0.00291 0.00327 -0.00107
Ga19 0.00080 -0.00016 -0.00041
Ga20 0.01731 -0.08871 -0.02148
Ga21 0.00494 0.00737 -0.01234
Ga22 0.00003 -0.00125 -0.00065
Ga23 0.00109 -0.00067 -0.00021
Ga24 0.00024 0.00017 -0.00025
Ga25 -0.00252 -0.00027 0.00176
Ga26 0.00020 0.00019 0.00050
Ga27 0.00068 0.02274 0.02098
Ga28 -0.00385 -0.00350 -0.00418
Ga29 0.00068 0.00026 0.00004
Ga30 0.00022 0.00036 -0.00009
Ga31 -0.00046 0.00020 -0.00091
Ga32 0.00158 0.00273 0.00036

Ga20 moved by -0.00064 -0.01499 0.00012; energy -181670.409038
Co1 -0.00055 -0.00054 -0.00077
Co2 0.00230 -0.00024 -0.00161
Co3 -0.00068 0.00127 0.00044
Co4 0.01272 -0.00798 -0.00312
Zn1 -0.00080 0.00071 -0.00011
Zn2 0.00002 -0.00278 -0.01502
Zn3 0.00033 0.00088 -0.00078
Zn4 -0.00132 -0.00052 0.00209
Zn5 -0.00992 -0.00419 0.00071
Zn6 0.00182 0.00068 0.00289
Zn7 -0.00124 -0.00057 0.00013
Zn8 0.00037 0.00166 0.00064
Zn9 -0.00043 0.00003 0.00093
Zn10 0.00063 -0.00065 0.00022
Zn11 -0.00051 0.00041 -0.00040
Zn12 -0.00360 -0.00524 -0.00119
Ga1 0.01624 -0.03354 0.00092
Ga2 0.00137 -0.00034 -0.00087
Ga3 0.00131 0.00150 0.00102
Ga4 0.00101 -0.00168 -0.00101
Ga5 -0.00050 0.00173 -0.00105
Ga6 -0.00076 -0.00096 -0.00029
Ga7 0.00143 -0.00088 -0.00068
Ga8 -0.00013 -0.00187 0.00034
Ga9 -0.00181 -0.00016 -0.00035
Ga10 -0.00018 0.00127 0.00053
Ga11 0.00031 -0.00070 -0.00043
Ga12 0.00050 0.00126 -0.00092
Ga13 0.00028 -0.00028 -0.00002
Ga14 0.00048 0.00173 0.00182
Ga15 0.00170 0.00143 0.00165
Ga16 -0.00056 0.00037 -0.00054
Ga17 -0.00153 -0.00192 0.00175
Ga18 0.00298 -0.00487 0.00016
Ga19 0.00050 -0.00026 -0.00074
Ga20 -0.01727 0.08804 0.02320
Ga21 -0.00499 -0.00464 0.01285
Ga22 -0.00094 -0.00168 -0.00045
Ga23 0.00126 -0.00115 -0.00102
Ga24 -0.00036 -0.00047 0.00039
Ga25 0.00036 -0.00023 -0.00096
Ga26 0.00036 -0.00055 0.00006
Ga27 -0.00238 -0.02455 -0.02267
Ga28 0.00266 0.00228 0.00288
Ga29 0.00017 -0.00011 0.00054
Ga30 0.00091 0.00065 -0.00023
Ga31 -0.00073 -0.00026 -0.00057
Ga32 -0.00083 -0.00208 -0.00039

Ga20 moved by 0.00145 0.00513 0.01402; energy -181670.409061
Co1 0.00000 -0.00066 -0.00012
Co2 0.00224 -0.00189 0.00075
Co3 -0.00149 0.00214 -0.00018
Co4 -0.01445 0.00339 0.00887
Zn1 -0.00089 -0.00004 -0.00002
Zn2 -0.00528 0.01135 0.02685
Zn3 0.00034 0.00128 -0.00033
Zn4 -0.00140 0.00094 0.00185
Zn5 0.00383 0.00221 -0.00265
Zn6 0.00253 -0.00185 0.00276
Zn7 -0.00074 -0.00080 0.00017
Zn8 0.00119 0.00059 0.00194
Zn9 -0.00077 -0.00013 0.00077
Zn10 0.00090 0.00000 -0.00084
Zn11 -0.00038 0.00038 -0.00024
Zn12 0.00360 0.00360 -0.00060
Ga1 -0.00919 0.01070 -0.00545
Ga2 0.00213 0.00048 -0.00059
Ga3 0.00192 0.00174 0.00154
Ga4 -0.00080 0.00004 0.00105
Ga5 -0.00040 0.00050 -0.00101
Ga6 -0.00125 -0.00061 0.00009
Ga7 0.00084 -0.00129 -0.00154
Ga8 0.00183 -0.00070 0.00126
Ga9 -0.00084 -0.00037 -0.00092
Ga10 -0.00092 0.00075 0.00098
Ga11 -0.00011 0.00033 -0.00033
Ga12 -0.00090 0.00090 -0.00070
Ga13 -0.00014 -0.00063 0.00047
Ga14 -0.00351 -0.00359 0.00738
Ga15 -0.00023 0.00168 0.00009
Ga16 -0.00119 0.00232 0.00209
Ga17 0.00065 0.00177 0.00006
Ga18 -0.00110 0.00084 -0.00120
Ga19 0.00068 -0.00018 -0.00059
Ga20 0.01730 -0.05041 -0.07598
Ga21 -0.00579 -0.00705 0.00931
Ga22 -0.00009 -0.00133 -0.00094
Ga23 0.00102 -0.00040 -0.00013
Ga24 -0.00028 -0.00074 -0.00008
Ga25 -0.00065 0.00013 -0.00036
Ga26 0.00112 -0.00023 0.00188
Ga27 0.00050 0.02814 0.01805
Ga28 0.00811 -0.00396 0.00719
Ga29 0.00079 0.00011 0.00049
Ga30 0.00037 0.00010 -0.00025
Ga31 -0.00022 -0.00032 -0.00087
Ga32 0.00116 0.00079 0.00003

Ga20 moved by -0.00145 -0.00513 -0.01402; energy -181670.409064
Co1 -0.00158 -0.00052 -0.00033
Co2 0.00304 0.00101 -0.00160
Co3 0.00043 0.00123 0.00101
Co4 0.01539 -0.00523 -0.00935
Zn1 -0.00077 0.00074 -0.00011
Zn2 0.00168 -0.01424 -0.02566
Zn3 0.00018 0.00074 -0.00068
Zn4 -0.00172 0.00037 0.00208
Zn5 -0.00232 -0.00101 0.00282
Zn6 -0.00293 0.00072 0.00083
Zn7 -0.00080 -0.00047 0.00022
Zn8 0.00038 0.00284 -0.00113
Zn9 0.00033 0.00032 -0.00013
Zn10 0.00074 -0.00028 -0.00015
Zn11 -0.00038 0.00036 -0.00045
Zn12 0.00008 -0.00292 0.00213
Ga1 0.00732 -0.01208 0.00455
Ga2 0.00100 -0.00113 -0.00003
Ga3 0.00107 0.00149 0.00087
Ga4 0.00168 -0.00221 -0.00263
Ga5 -0.00059 0.00207 -0.00102
Ga6 -0.00075 -0.00093 -0.00014
Ga7 0.00089 -0.00066 -0.00026
Ga8 -0.00132 -0.00264 -0.00141
Ga9 -0.00165 -0.00002 -0.00019
Ga10 0.00003 0.00125 0.00039
Ga11 0.00002 -0.00046 -0.00040
Ga12 0.00006 0.00040 -0.00054
Ga13 0.00071 -0.00021 -0.00023
Ga14 0.00380 0.00329 -0.00695
Ga15 0.00182 0.00085 0.00131
Ga16 -0.00093 -0.00036 -0.00131
Ga17 -0.00044 -0.00081 0.00116
Ga18 0.00111 -0.00239 0.00027
Ga19 0.00063 -0.00024 -0.00055
Ga20 -0.01803 0.05128 0.07641
Ga21 0.00560 0.00948 -0.00886
Ga22 -0.00084 -0.00161 -0.00016
Ga23 0.00132 -0.00142 -0.00111
Ga24 0.00015 0.00045 0.00022
Ga25 -0.00151 -0.00064 0.00118
Ga26 -0.00054 -0.00011 -0.00137
Ga27 -0.00215 -0.03040 -0.01943
Ga28 -0.00970 0.00293 -0.00860
Ga29 0.00007 0.00005 0.00009
Ga30 0.00076 0.00092 -0.00006
Ga31 -0.00095 0.00027 -0.00062
Ga32 -0.00043 -0.00007 -0.00007

Ga21 moved by 0.01500 -0.00002 0.00004; energy -181670.409090
Co1 0.00034 0.00011 -0.00009
Co2 0.00318 -0.00059 -0.00023
Co3 -0.00066 0.00100 0.00096
Co4 0.00440 -0.00054 0.00143
Zn1 -0.00079 0.00002 -0.00009
Zn2 -0.00114 0.01166 0.00121
Zn3 0.00048 0.00116 -0.00050
Zn4 -0.00152 0.00060 0.00202
Zn5 0.00076 0.00040 0.00045
Zn6 0.00762 -0.00291 0.00410
Zn7 0.00102 0.00056 0.00004
Zn8 0.03136 -0.00580 0.02427
Zn9 -0.00092 -0.00007 0.00013
Zn10 0.00629 -0.01419 -0.00089
Zn11 -0.00004 0.00006 -0.00014
Zn12 0.00634 0.00214 0.01566
Ga1 -0.00099 -0.00070 -0.00055
Ga2 0.00094 -0.00398 -0.00463
Ga3 0.00180 0.00262 0.00165
Ga4 0.00067 -0.00034 -0.00066
Ga5 -0.00024 0.00073 -0.00156
Ga6 -0.00130 -0.00085 0.00032
Ga7 0.00150 -0.00108 0.00035
Ga8 0.00307 -0.00029 0.00144
Ga9 -0.00120 0.00005 0.00054
Ga10 -0.00064 0.00100 0.00051
Ga11 -0.00028 0.00000 -0.00035
Ga12 -0.00026 -0.00010 -0.00023
Ga13 0.00017 -0.00040 0.00009
Ga14 0.00005 -0.00062 0.00032
Ga15 0.00104 0.00170 0.00127
Ga16 -0.00136 0.00106 -0.00032
Ga17 0.00012 0.00076 0.00054
Ga18 0.00146 -0.00175 -0.00049
Ga19 0.00104 0.00041 -0.00043
Ga20 0.00146 0.00488 -0.00745
Ga21 -0.08482 -0.00610 -0.00866
Ga22 -0.00030 -0.00110 -0.00264
Ga23 0.00189 -0.00058 -0.00091
Ga24 -0.00100 -0.00010 0.00035
Ga25 0.01984 0.01145 -0.02319
Ga26 0.00036 -0.00028 0.00057
Ga27 -0.00032 -0.00089 -0.00135
Ga28 0.00004 -0.00041 -0.00043
Ga29 0.00018 0.00015 -0.00007
Ga30 0.00091 0.00062 -0.00052
Ga31 -0.00058 -0.00013 -0.00104
Ga32 0.00005 0.00068 -0.00079

Ga21 moved by -0.01500 0.00002 -0.00004; energy -181670.409063
Co1 -0.00194 -0.00130 -0.00041
Co2 0.00210 -0.00028 -0.00062
Co3 -0.00040 0.00239 -0.00012
Co4 -0.00395 -0.00119 -0.00189
Zn1 -0.00086 0.00067 -0.00004
Zn2 -0.00229 -0.01536 -0.00168
Zn3 0.00005 0.00088 -0.00052
Zn4 -0.00160 0.00070 0.00191
Zn5 0.00083 0.00088 -0.00028
Zn6 -0.00867 0.00196 -0.00068
Zn7 -0.00254 -0.00187 0.00034
Zn8 -0.02846 0.00885 -0.02214
Zn9 0.00049 0.00027 0.00048
Zn10 -0.00466 0.01355 -0.00013
Zn11 -0.00072 0.00067 -0.00054
Zn12 -0.00252 -0.00150 -0.01456
Ga1 -0.00086 -0.00071 -0.00020
Ga2 0.00226 0.00330 0.00396
Ga3 0.00121 0.00060 0.00079
Ga4 0.00024 -0.00189 -0.00098
Ga5 -0.00075 0.00186 -0.00048
Ga6 -0.00070 -0.00069 -0.00038
Ga7 0.00023 -0.00088 -0.00210
Ga8 -0.00263 -0.00299 -0.00162
Ga9 -0.00133 -0.00043 -0.00162
Ga10 -0.00030 0.00101 0.00085
Ga11 0.00019 -0.00014 -0.00037
Ga12 -0.00058 0.00139 -0.00100
Ga13 0.00040 -0.00046 0.00014
Ga14 0.00013 0.00019 0.00028
Ga15 0.00052 0.00090 0.00014
Ga16 -0.00075 0.00093 0.00111
Ga17 0.00009 0.00021 0.00066
Ga18 -0.00144 0.00016 -0.00046
Ga19 0.00028 -0.00082 -0.00073
Ga20 -0.00262 -0.00467 0.00857
Ga21 0.08512 0.00998 0.00712
Ga22 -0.00063 -0.00183 0.00155
Ga23 0.00046 -0.00125 -0.00032
Ga24 0.00091 -0.00018 -0.00021
Ga25 -0.02280 -0.01254 0.02522
Ga26 0.00021 -0.00009 -0.00002
Ga27 -0.00145 0.00002 0.00069
Ga28 -0.00124 -0.00080 -0.00090
Ga29 0.00068 -0.00001 0.00066
Ga30 0.00022 0.00041 0.00020
Ga31 -0.00060 0.00008 -0.00045
Ga32 0.00067 0.00005 0.00075

Ga21 moved by 0.00064 0.01499 -0.00012; energy -181670.409202
Co1 -0.00009 0.00011 -0.00245
Co2 0.00227 -0.00047 -0.00160
Co3 -0.00068 0.00071 0.00063
Co4 -0.00204 -0.00052 -0.00073
Zn1 -0.00113 0.00114 -0.00073
Zn2 0.01178 0.03497 0.00271
Zn3 0.00058 0.00106 -0.00083
Zn4 -0.00139 0.00028 0.00182
Zn5 0.00007 0.00041 -0.00025
Zn6 0.00274 -0.00163 0.00248
Zn7 0.00126 0.00198 0.00033
Zn8 -0.00637 -0.00197 -0.00407
Zn9 -0.00085 0.00026 0.00085
Zn10 -0.01290 0.02170 -0.00184
Zn11 -0.00021 -0.00007 -0.00013
Zn12 0.00424 -0.00162 0.00807
Ga1 -0.00027 0.00196 -0.00224
Ga2 -0.00167 0.00053 0.00791
Ga3 0.00162 0.00146 0.00134
Ga4 -0.00235 0.00076 -0.00240
Ga5 -0.00021 0.00225 -0.00088
Ga6 -0.00104 -0.00109 -0.00038
Ga7 0.00217 -0.00102 -0.00018
Ga8 0.00196 -0.00120 0.00083
Ga9 -0.00136 -0.00031 0.00027
Ga10 -0.00081 0.00032 0.00008
Ga11 -0.00019 -0.00056 -0.00037
Ga12 -0.00015 0.00079 -0.00078
Ga13 -0.00004 -0.00043 -0.00040
Ga14 0.00032 0.00004 -0.00024
Ga15 0.00025 0.00142 0.00118
Ga16 -0.00092 0.00098 0.00027
Ga17 -0.00034 0.00106 0.00077
Ga18 0.00016 0.00013 0.00021
Ga19 0.00069 0.00084 -0.00087
Ga20 0.00512 0.00605 -0.01147
Ga21 -0.01249 -0.07172 0.01594
Ga22 -0.00071 -0.00174 -0.00149
Ga23 0.00154 -0.00062 -0.00116
Ga24 0.00065 0.00254 -0.00099
Ga25 0.01173 0.00116 -0.01068
Ga26 0.00021 0.00006 0.00056
Ga27 -0.00062 -0.00068 0.00058
Ga28 -0.00117 -0.00062 -0.00061
Ga29 0.00067 -0.00008 0.00062
Ga30 0.00042 0.00093 -0.00039
Ga31 -0.00051 0.00033 -0.00069
Ga32 0.00007 0.00007 0.00140

Ga21 moved by -0.00064 -0.01499 0.00012; energy -181670.409133
Co1 -0.00148 -0.00128 0.00199
Co2 0.00303 -0.00032 0.00076
Co3 -0.00038 0.00269 0.00023
Co4 0.00253 -0.00120 0.00031
Zn1 -0.00051 -0.00051 0.00059
Zn2 -0.01418 -0.03662 -0.00291
Zn3 -0.00005 0.00097 -0.00020
Zn4 -0.00173 0.00103 0.00211
Zn5 0.00150 0.00085 0.00042
Zn6 -0.00315 0.00052 0.00114
Zn7 -0.00287 -0.00327 0.00003
Zn8 0.00783 0.00554 0.00478
Zn9 0.00039 -0.00007 -0.00021
Zn10 0.01539 -0.02312 0.00091
Zn11 -0.00056 0.00079 -0.00054
Zn12 -0.00046 0.00249 -0.00655
Ga1 -0.00159 -0.00328 0.00141
Ga2 0.00470 -0.00111 -0.00827
Ga3 0.00137 0.00175 0.00108
Ga4 0.00324 -0.00295 0.00074
Ga5 -0.00081 0.00035 -0.00116
Ga6 -0.00096 -0.00045 0.00033
Ga7 -0.00042 -0.00094 -0.00161
Ga8 -0.00144 -0.00215 -0.00100
Ga9 -0.00117 -0.00008 -0.00139
Ga10 -0.00008 0.00167 0.00128
Ga11 0.00010 0.00043 -0.00038
Ga12 -0.00071 0.00051 -0.00046
Ga13 0.00063 -0.00044 0.00065
Ga14 -0.00014 -0.00046 0.00084
Ga15 0.00133 0.00117 0.00023
Ga16 -0.00121 0.00100 0.00051
Ga17 0.00056 -0.00011 0.00044
Ga18 -0.00012 -0.00167 -0.00114
Ga19 0.00061 -0.00127 -0.00027
Ga20 -0.00606 -0.00592 0.01241
Ga21 0.01098 0.07273 -0.01599
Ga22 -0.00020 -0.00119 0.00037
Ga23 0.00079 -0.00121 -0.00005
Ga24 -0.00073 -0.00285 0.00117
Ga25 -0.01399 -0.00144 0.01160
Ga26 0.00035 -0.00042 -0.00001
Ga27 -0.00115 -0.00019 -0.00122
Ga28 -0.00006 -0.00058 -0.00070
Ga29 0.00017 0.00023 -0.00005
Ga30 0.00072 0.00008 0.00007
Ga31 -0.00067 -0.00039 -0.00079
Ga32 0.00065 0.00067 -0.00147

Ga21 moved by 0.00145 0.00513 0.01402; energy -181670.409105
Co1 -0.00055 -0.00153 -0.00329
Co2 0.00295 -0.00010 -0.00045
Co3 0.00034 0.00138 0.00035
Co4 0.00136 -0.00084 0.00311
Zn1 -0.00116 0.00029 -0.00029
Zn2 0.00429 0.01390 -0.00385
Zn3 0.00047 0.00085 -0.00066
Zn4 -0.00120 0.00063 0.00207
Zn5 0.00113 0.00082 0.00028
Zn6 0.00115 -0.00037 0.00221
Zn7 -0.00104 -0.00030 -0.00002
Zn8 0.02325 -0.00374 0.01375
Zn9 0.00107 0.00075 -0.00002
Zn10 -0.00256 0.00420 -0.00376
Zn11 -0.00017 0.00016 -0.00034
Zn12 0.01864 0.00575 0.03025
Ga1 -0.00133 0.00012 0.00017
Ga2 -0.00108 0.00681 0.01118
Ga3 0.00126 0.00127 0.00102
Ga4 -0.00155 0.00115 -0.00237
Ga5 -0.00032 0.00110 -0.00094
Ga6 -0.00090 -0.00073 -0.00035
Ga7 0.00150 -0.00101 0.00044
Ga8 0.00250 -0.00096 0.00002
Ga9 -0.00083 -0.00014 0.00052
Ga10 -0.00031 0.00039 0.00052
Ga11 -0.00015 -0.00083 0.00081
Ga12 -0.00033 0.00075 -0.00057
Ga13 0.00005 -0.00014 -0.00062
Ga14 -0.00037 0.00040 -0.00011
Ga15 0.00071 0.00153 0.00154
Ga16 -0.00131 0.00057 -0.00082
Ga17 -0.00026 0.00057 0.00065
Ga18 0.00022 -0.00055 0.00076
Ga19 0.00089 -0.00074 -0.00015
Ga20 -0.00857 -0.00860 0.01010
Ga21 -0.01779 -0.00956 -0.07707
Ga22 -0.00168 -0.00270 0.00278
Ga23 0.00101 -0.00111 -0.00076
Ga24 -0.00027 -0.00042 0.00029
Ga25 -0.01767 -0.00888 0.00838
Ga26 0.00069 -0.00018 0.00041
Ga27 -0.00195 -0.00026 0.00255
Ga28 -0.00047 -0.00144 0.00146
Ga29 0.00066 -0.00026 0.00054
Ga30 0.00037 0.00066 0.00010
Ga31 -0.00051 -0.00002 -0.00066
Ga32 -0.00016 0.00136 0.00083

Ga21 moved by -0.00145 -0.00513 -0.01402; energy -181670.409148
Co1 -0.00103 0.00035 0.00285
Co2 0.00233 -0.00074 -0.00041
Co3 -0.00143 0.00201 0.00051
Co4 -0.00085 -0.00089 -0.00357
Zn1 -0.00049 0.00039 0.00016
Zn2 -0.00747 -0.01745 0.00316
Zn3 0.00004 0.00116 -0.00038
Zn4 -0.00193 0.00068 0.00185
Zn5 0.00045 0.00044 -0.00009
Zn6 -0.00160 -0.00073 0.00144
Zn7 -0.00051 -0.00096 0.00041
Zn8 -0.02101 0.00693 -0.01275
Zn9 -0.00150 -0.00056 0.00067
Zn10 0.00419 -0.00442 0.00287
Zn11 -0.00060 0.00056 -0.00033
Zn12 -0.01605 -0.00540 -0.03084
Ga1 -0.00052 -0.00151 -0.00094
Ga2 0.00399 -0.00698 -0.01122
Ga3 0.00175 0.00194 0.00141
Ga4 0.00245 -0.00331 0.00075
Ga5 -0.00066 0.00147 -0.00110
Ga6 -0.00108 -0.00080 0.00030
Ga7 0.00022 -0.00094 -0.00220
Ga8 -0.00196 -0.00237 -0.00022
Ga9 -0.00165 -0.00028 -0.00165
Ga10 -0.00060 0.00161 0.00083
Ga11 0.00008 0.00072 -0.00154
Ga12 -0.00051 0.00056 -0.00068
Ga13 0.00053 -0.00072 0.00089
Ga14 0.00056 -0.00083 0.00072
Ga15 0.00083 0.00106 -0.00014
Ga16 -0.00080 0.00142 0.00160
Ga17 0.00047 0.00040 0.00056
Ga18 -0.00021 -0.00101 -0.00171
Ga19 0.00041 0.00033 -0.00100
Ga20 0.00771 0.00906 -0.00898
Ga21 0.01841 0.01194 0.07880
Ga22 0.00078 -0.00022 -0.00382
Ga23 0.00134 -0.00071 -0.00048
Ga24 0.00014 0.00013 -0.00014
Ga25 0.01524 0.00817 -0.00764
Ga26 -0.00012 -0.00018 0.00014
Ga27 0.00025 -0.00063 -0.00322
Ga28 -0.00077 0.00028 -0.00282
Ga29 0.00018 0.00041 0.00005
Ga30 0.00075 0.00034 -0.00042
Ga31 -0.00067 -0.00003 -0.00082
Ga32 0.00092 -0.00068 -0.00086

Ga22 moved by 0.01500 -0.00002 0.00004; energy -181670.409213
Co1 -0.00044 0.00433 0.00308
Co2 0.00271 -0.00006 -0.00104
Co3 0.00074 -0.00022 -0.00017
Co4 0.00032 -0.00121 -0.00039
Zn1 -0.00078 0.00037 -0.00004
Zn2 -0.00154 -0.00191 -0.00043
Zn3 0.00069 0.00185 -0.00047
Zn4 -0.00144 0.00056 0.00191
Zn5 0.00063 0.00034 0.00015
Zn6 -0.00030 -0.00062 0.00131
Zn7 -0.00063 -0.00152 -0.00065
Zn8 0.00349 0.00173 -0.00040
Zn9 0.00856 -0.00024 0.00131
Zn10 0.00049 -0.00027 -0.00026
Zn11 0.01008 -0.02549 0.00217
Zn12 0.00170 0.00021 0.00056
Ga1 -0.00049 -0.00092 -0.00051
Ga2 -0.00390 0.00048 -0.00186
Ga3 0.00155 0.00133 0.00069
Ga4 0.00018 -0.00053 -0.00114
Ga5 -0.00054 0.00155 -0.00075
Ga6 -0.00163 -0.00121 0.00029
Ga7 0.01739 0.00793 -0.00321
Ga8 -0.00008 -0.00270 0.00043
Ga9 0.00060 -0.00132 -0.00114
Ga10 -0.00081 0.00076 0.00097
Ga11 0.01936 -0.01545 -0.01966
Ga12 -0.00032 0.00070 -0.00040
Ga13 0.00001 -0.00015 0.00111
Ga14 0.00056 0.00011 -0.00005
Ga15 0.00075 0.00180 0.00098
Ga16 -0.00134 0.00151 0.00076
Ga17 -0.00002 0.00055 0.00064
Ga18 -0.00006 -0.00069 -0.00028
Ga19 0.00090 -0.00014 0.00000
Ga20 -0.00031 0.00053 0.00086
Ga21 0.00020 0.00110 -0.00112
Ga22 -0.06259 0.01359 -0.00234
Ga23 0.00209 0.00043 -0.00019
Ga24 -0.00056 -0.00065 -0.00062
Ga25 0.00504 0.00378 0.02127
Ga26 0.00052 0.00049 -0.00055
Ga27 -0.00057 -0.00075 -0.00078
Ga28 -0.00091 -0.00031 -0.00022
Ga29 -0.00015 0.00074 0.00596
Ga30 0.00072 0.00956 -0.00561
Ga31 -0.00056 -0.00062 -0.00039
Ga32 0.00072 0.00064 0.00023

Ga22 moved by -0.01500 0.00002 -0.00004; energy -181670.409274
Co1 -0.00132 -0.00568 -0.00363
Co2 0.00258 -0.00081 0.00022
Co3 -0.00180 0.00357 0.00101
Co4 0.00014 -0.00052 -0.00005
Zn1 -0.00087 0.00032 -0.00008
Zn2 -0.00173 -0.00189 -0.00002
Zn3 -0.00015 0.00015 -0.00056
Zn4 -0.00168 0.00075 0.00201
Zn5 0.00095 0.00092 0.00003
Zn6 -0.00015 -0.00048 0.00227
Zn7 -0.00093 0.00023 0.00103
Zn8 -0.00197 0.00173 0.00114
Zn9 -0.00959 0.00023 -0.00069
Zn10 0.00117 0.00000 -0.00072
Zn11 -0.01090 0.02546 -0.00279
Zn12 0.00202 0.00052 0.00088
Ga1 -0.00135 -0.00047 -0.00026
Ga2 0.00700 -0.00128 0.00132
Ga3 0.00145 0.00191 0.00172
Ga4 0.00072 -0.00164 -0.00046
Ga5 -0.00043 0.00102 -0.00129
Ga6 -0.00039 -0.00033 -0.00035
Ga7 -0.01506 -0.00934 0.00137
Ga8 0.00061 -0.00065 -0.00059
Ga9 -0.00314 0.00088 0.00001
Ga10 -0.00010 0.00123 0.00038
Ga11 -0.02006 0.01603 0.01977
Ga12 -0.00051 0.00060 -0.00084
Ga13 0.00056 -0.00071 -0.00088
Ga14 -0.00036 -0.00053 0.00065
Ga15 0.00082 0.00077 0.00044
Ga16 -0.00077 0.00045 0.00002
Ga17 0.00023 0.00042 0.00058
Ga18 0.00010 -0.00086 -0.00064
Ga19 0.00041 -0.00030 -0.00117
Ga20 -0.00084 -0.00042 0.00046
Ga21 -0.00012 0.00164 0.00134
Ga22 0.06252 -0.01606 0.00068
Ga23 0.00027 -0.00225 -0.00105
Ga24 0.00041 0.00038 0.00079
Ga25 -0.00710 -0.00436 -0.02087
Ga26 0.00003 -0.00086 0.00112
Ga27 -0.00119 -0.00012 0.00014
Ga28 -0.00032 -0.00089 -0.00111
Ga29 0.00096 -0.00061 -0.00539
Ga30 0.00051 -0.00880 0.00543
Ga31 -0.00063 0.00057 -0.00108
Ga32 0.00001 0.00009 -0.00026

Ga22 moved by 0.00064 0.01499 -0.00012; energy -181670.408594
Co1 0.00418 0.04176 0.01487
Co2 0.00296 0.00072 -0.00136
Co3 0.00188 0.00523 -0.00030
Co4 -0.00010 -0.00119 -0.00068
Zn1 -0.00113 0.00120 0.00083
Zn2 -0.00209 -0.00224 0.00056
Zn3 0.00109 0.00259 -0.00157
Zn4 -0.00193 0.00074 0.00185
Zn5 0.00055 0.00070 0.00005
Zn6 -0.00016 -0.00037 0.00176
Zn7 -0.00135 -0.00102 0.00010
Zn8 0.00076 0.00173 0.00077
Zn9 0.00041 0.00086 0.00095
Zn10 0.00113 0.00000 -0.00043
Zn11 -0.02991 0.04333 -0.00374
Zn12 0.00149 0.00037 0.00031
Ga1 -0.00063 -0.00099 -0.00041
Ga2 -0.00062 0.01539 -0.01733
Ga3 0.00211 0.00245 0.00127
Ga4 0.00065 -0.00109 -0.00113
Ga5 -0.00070 0.00157 -0.00080
Ga6 -0.00183 -0.00064 -0.00016
Ga7 0.01323 0.00224 -0.00205
Ga8 -0.00005 -0.00162 0.00019
Ga9 -0.00352 0.00462 -0.00175
Ga10 -0.00009 0.00102 0.00117
Ga11 -0.01803 0.00304 0.01373
Ga12 -0.00030 0.00118 -0.00108
Ga13 0.00160 0.00045 -0.00003
Ga14 0.00037 -0.00047 0.00057
Ga15 0.00297 0.00304 0.00146
Ga16 -0.00280 0.00298 0.00279
Ga17 0.00035 0.00024 0.00024
Ga18 -0.00010 -0.00111 -0.00015
Ga19 0.00045 0.00025 -0.00082
Ga20 -0.00053 0.00030 0.00074
Ga21 0.00045 0.00106 -0.00123
Ga22 0.01062 -0.14314 -0.01095
Ga23 0.00201 0.00195 -0.00037
Ga24 0.00017 0.00013 0.00138
Ga25 0.00186 -0.00127 0.00804
Ga26 0.00052 -0.00038 0.00097
Ga27 -0.00088 -0.00022 -0.00018
Ga28 -0.00046 -0.00022 -0.00059
Ga29 0.00340 -0.00031 0.00760
Ga30 0.01302 0.01400 -0.01454
Ga31 -0.00165 -0.00021 -0.00108
Ga32 0.00063 0.00138 0.00050

Ga22 moved by -0.00064 -0.01499 0.00012; energy -181670.408726
Co1 -0.00527 -0.03993 -0.01408
Co2 0.00233 -0.00158 0.00051
Co3 -0.00300 -0.00192 0.00116
Co4 0.00056 -0.00053 0.00027
Zn1 -0.00051 -0.00052 -0.00096
Zn2 -0.00119 -0.00156 -0.00101
Zn3 -0.00056 -0.00054 0.00053
Zn4 -0.00119 0.00057 0.00208
Zn5 0.00103 0.00056 0.00013
Zn6 -0.00030 -0.00073 0.00182
Zn7 -0.00020 -0.00029 0.00026
Zn8 0.00082 0.00173 0.00004
Zn9 -0.00087 -0.00066 -0.00030
Zn10 0.00052 -0.00027 -0.00055
Zn11 0.03088 -0.04494 0.00327
Zn12 0.00222 0.00035 0.00112
Ga1 -0.00121 -0.00039 -0.00036
Ga2 0.00373 -0.01541 0.01593
Ga3 0.00089 0.00080 0.00117
Ga4 0.00028 -0.00110 -0.00047
Ga5 -0.00029 0.00100 -0.00125
Ga6 -0.00018 -0.00087 0.00011
Ga7 -0.01116 -0.00420 0.00025
Ga8 0.00056 -0.00171 -0.00034
Ga9 0.00095 -0.00496 0.00061
Ga10 -0.00081 0.00097 0.00017
Ga11 0.01768 -0.00325 -0.01425
Ga12 -0.00055 0.00012 -0.00016
Ga13 -0.00101 -0.00133 0.00028
Ga14 -0.00017 0.00007 0.00002
Ga15 -0.00133 -0.00040 -0.00002
Ga16 0.00066 -0.00093 -0.00195
Ga17 -0.00014 0.00073 0.00097
Ga18 0.00015 -0.00044 -0.00078
Ga19 0.00086 -0.00069 -0.00034
Ga20 -0.00061 -0.00017 0.00058
Ga21 -0.00034 0.00167 0.00145
Ga22 -0.01343 0.13936 0.00779
Ga23 0.00030 -0.00383 -0.00087
Ga24 -0.00031 -0.00039 -0.00124
Ga25 -0.00385 0.00090 -0.00691
Ga26 0.00006 -0.00002 -0.00040
Ga27 -0.00088 -0.00067 -0.00047
Ga28 -0.00076 -0.00098 -0.00075
Ga29 -0.00254 0.00039 -0.00699
Ga30 -0.01239 -0.01352 0.01490
Ga31 0.00048 0.00016 -0.00042
Ga32 0.00010 -0.00065 -0.00054

Ga22 moved by 0.00145 0.00513 0.01402; energy -181670.408917
Co1 0.00486 0.02602 0.01069
Co2 0.00245 0.00038 -0.00036
Co3 0.00191 0.00329 0.00075
Co4 -0.00040 -0.00018 -0.00118
Zn1 -0.00105 0.00092 0.00055
Zn2 -0.00148 -0.00142 -0.00042
Zn3 0.00056 0.00200 -0.00093
Zn4 -0.00166 0.00086 0.00189
Zn5 0.00068 0.00040 0.00044
Zn6 -0.00093 -0.00050 0.00113
Zn7 -0.00114 -0.00146 -0.00039
Zn8 0.00082 0.00210 0.00105
Zn9 0.00091 0.00099 -0.00180
Zn10 0.00085 -0.00005 0.00032
Zn11 -0.00821 0.01104 -0.00509
Zn12 0.00124 0.00042 0.00115
Ga1 -0.00116 -0.00078 -0.00003
Ga2 -0.00061 -0.01007 0.00037
Ga3 0.00168 0.00193 0.00120
Ga4 0.00120 -0.00100 -0.00085
Ga5 -0.00043 0.00141 -0.00097
Ga6 -0.00087 -0.00093 -0.00019
Ga7 0.00670 0.00097 -0.00452
Ga8 0.00094 -0.00230 -0.00010
Ga9 -0.00316 0.00115 -0.00159
Ga10 -0.00018 0.00081 0.00110
Ga11 -0.02659 0.01191 0.01552
Ga12 -0.00044 -0.00052 0.00119
Ga13 0.00058 0.00068 -0.00053
Ga14 0.00011 -0.00086 0.00050
Ga15 0.00210 0.00271 0.00179
Ga16 -0.00234 0.00196 0.00277
Ga17 0.00008 0.00057 0.00050
Ga18 -0.00014 -0.00047 -0.00087
Ga19 0.00059 0.00027 -0.00039
Ga20 -0.00005 0.00007 0.00030
Ga21 -0.00177 0.00048 0.00333
Ga22 -0.00165 -0.05901 -0.08699
Ga23 0.00207 0.00069 -0.00083
Ga24 -0.00072 0.00186 0.00132
Ga25 0.02113 0.00707 0.04462
Ga26 0.00020 0.00007 0.00059
Ga27 -0.00084 -0.00014 -0.00010
Ga28 -0.00053 -0.00113 -0.00037
Ga29 0.00746 0.00227 0.01342
Ga30 -0.00223 -0.00566 0.00331
Ga31 -0.00130 0.00017 -0.00070
Ga32 0.00080 0.00101 -0.00060

Ga22 moved by -0.00145 -0.00513 -0.01402; energy -181670.408993
Co1 -0.00626 -0.02579 -0.01100
Co2 0.00287 -0.00123 -0.00044
Co3 -0.00301 0.00011 0.00010
Co4 0.00086 -0.00155 0.00075
Zn1 -0.00060 -0.00025 -0.00069
Zn2 -0.00179 -0.00239 -0.00004
Zn3 -0.00004 0.00003 -0.00010
Zn4 -0.00145 0.00044 0.00203
Zn5 0.00089 0.00086 -0.00025
Zn6 0.00049 -0.00063 0.00248
Zn7 -0.00041 0.00016 0.00075
Zn8 0.00075 0.00135 -0.00025
Zn9 -0.00135 -0.00077 0.00246
Zn10 0.00081 -0.00023 -0.00131
Zn11 0.00736 -0.01007 0.00454
Zn12 0.00247 0.00031 0.00028
Ga1 -0.00069 -0.00061 -0.00074
Ga2 0.00376 0.00947 -0.00095
Ga3 0.00133 0.00131 0.00123
Ga4 -0.00028 -0.00119 -0.00076
Ga5 -0.00055 0.00117 -0.00109
Ga6 -0.00112 -0.00060 0.00012
Ga7 -0.00500 -0.00297 0.00266
Ga8 -0.00041 -0.00105 -0.00008
Ga9 0.00064 -0.00157 0.00046
Ga10 -0.00073 0.00118 0.00024
Ga11 0.02564 -0.01168 -0.01597
Ga12 -0.00039 0.00181 -0.00242
Ga13 -0.00004 -0.00154 0.00077
Ga14 0.00008 0.00043 0.00011
Ga15 -0.00050 -0.00010 -0.00037
Ga16 0.00022 0.00005 -0.00196
Ga17 0.00014 0.00039 0.00070
Ga18 0.00018 -0.00108 -0.00007
Ga19 0.00072 -0.00070 -0.00078
Ga20 -0.00110 0.00007 0.00101
Ga21 0.00189 0.00225 -0.00314
Ga22 0.00273 0.05408 0.08767
Ga23 0.00028 -0.00250 -0.00041
Ga24 0.00057 -0.00215 -0.00118
Ga25 -0.02481 -0.00779 -0.04656
Ga26 0.00035 -0.00042 -0.00003
Ga27 -0.00091 -0.00074 -0.00054
Ga28 -0.00069 -0.00007 -0.00095
Ga29 -0.00631 -0.00202 -0.01226
Ga30 0.00338 0.00670 -0.00379
Ga31 0.00012 -0.00021 -0.00078
Ga32 -0.00008 -0.00029 0.00053

Ga23 moved by 0.01500 -0.00002 0.00004; energy -181670.408972
Co1 -0.00089 -0.00085 -0.00082
Co2 0.00313 0.00000 0.00079
Co3 0.03280 -0.00938 -0.00961
Co4 0.00043 -0.00138 0.00078
Zn1 -0.00117 0.00005 0.00054
Zn2 -0.00146 -0.00200 -0.00017
Zn3 0.00663 -0.01834 -0.00113
Zn4 -0.00134 0.00045 0.00194
Zn5 0.00062 0.00017 0.00000
Zn6 -0.00023 -0.00075 0.00185
Zn7 -0.00091 -0.00138 0.00084
Zn8 0.00082 0.00198 0.00013
Zn9 -0.00003 -0.00311 0.00054
Zn10 -0.00019 -0.00090 0.00116
Zn11 0.00911 0.00755 0.00167
Zn12 0.00176 0.00037 0.00036
Ga1 -0.00075 -0.00059 -0.00059
Ga2 0.00139 -0.00041 -0.00022
Ga3 0.00087 -0.00182 -0.00487
Ga4 0.00089 -0.00093 -0.00069
Ga5 0.00040 0.00196 -0.00037
Ga6 0.01463 0.00953 0.00129
Ga7 0.00132 -0.00080 -0.00110
Ga8 0.00018 -0.00153 -0.00030
Ga9 -0.00102 0.00085 -0.00075
Ga10 0.00107 -0.00099 -0.00060
Ga11 0.00008 0.00087 -0.00072
Ga12 0.00026 0.00127 -0.00066
Ga13 0.00008 -0.00059 -0.00018
Ga14 0.00162 0.00197 -0.00772
Ga15 0.00042 0.00151 -0.00018
Ga16 -0.00126 0.00023 0.00065
Ga17 0.00051 0.00084 0.00085
Ga18 0.00013 -0.00090 -0.00020
Ga19 0.00941 -0.00343 0.00498
Ga20 -0.00065 -0.00002 0.00053
Ga21 0.00077 0.00171 -0.00027
Ga22 0.00044 -0.00065 0.00001
Ga23 -0.09438 0.02565 0.01455
Ga24 0.00222 0.00361 -0.00766
Ga25 -0.00105 -0.00079 0.00022
Ga26 0.01937 -0.00254 0.01286
Ga27 -0.00070 -0.00082 -0.00060
Ga28 -0.00074 -0.00054 -0.00076
Ga29 0.00049 0.00081 0.00059
Ga30 -0.00616 -0.00448 -0.00381
Ga31 0.00017 -0.00224 -0.00302
Ga32 0.00087 0.00081 -0.00015

Ga23 moved by -0.01500 0.00002 -0.00004; energy -181670.409011
Co1 -0.00066 -0.00029 0.00033
Co2 0.00216 -0.00084 -0.00163
Co3 -0.03613 0.01386 0.01174
Co4 0.00002 -0.00035 -0.00121
Zn1 -0.00047 0.00065 -0.00068
Zn2 -0.00180 -0.00180 -0.00029
Zn3 -0.00611 0.01993 0.00005
Zn4 -0.00178 0.00087 0.00198
Zn5 0.00095 0.00110 0.00018
Zn6 -0.00023 -0.00037 0.00175
Zn7 -0.00063 0.00010 -0.00045
Zn8 0.00075 0.00145 0.00067
Zn9 -0.00044 0.00331 0.00011
Zn10 0.00186 0.00062 -0.00216
Zn11 -0.00947 -0.00636 -0.00228
Zn12 0.00195 0.00035 0.00107
Ga1 -0.00110 -0.00079 -0.00018
Ga2 0.00172 -0.00025 -0.00044
Ga3 0.00204 0.00513 0.00748
Ga4 0.00002 -0.00125 -0.00091
Ga5 -0.00138 0.00063 -0.00167
Ga6 -0.01721 -0.01159 -0.00134
Ga7 0.00043 -0.00115 -0.00069
Ga8 0.00034 -0.00183 0.00013
Ga9 -0.00151 -0.00126 -0.00037
Ga10 -0.00197 0.00296 0.00193
Ga11 -0.00018 -0.00101 -0.00001
Ga12 -0.00110 0.00003 -0.00059
Ga13 0.00051 -0.00028 0.00043
Ga14 -0.00142 -0.00240 0.00837
Ga15 0.00118 0.00107 0.00159
Ga16 -0.00086 0.00176 0.00014
Ga17 -0.00030 0.00011 0.00035
Ga18 -0.00010 -0.00066 -0.00072
Ga19 -0.00828 0.00315 -0.00635
Ga20 -0.00050 0.00014 0.00078
Ga21 -0.00066 0.00102 0.00048
Ga22 -0.00138 -0.00230 -0.00111
Ga23 0.09848 -0.02807 -0.01767
Ga24 -0.00231 -0.00383 0.00760
Ga25 -0.00110 0.00028 0.00060
Ga26 -0.01798 0.00202 -0.01147
Ga27 -0.00106 -0.00004 -0.00004
Ga28 -0.00048 -0.00066 -0.00057
Ga29 0.00036 -0.00068 -0.00001
Ga30 0.00735 0.00533 0.00336
Ga31 -0.00138 0.00223 0.00158
Ga32 -0.00015 -0.00009 0.00012

Ga23 moved by 0.00064 0.01499 -0.00012; energy -181670.409025
Co1 -0.00128 0.00018 0.00042
Co2 0.00255 -0.00028 0.00024
Co3 -0.01196 0.00842 0.00310
Co4 0.00020 -0.00067 0.00002
Zn1 -0.00084 0.00037 0.00047
Zn2 -0.00163 -0.00170 0.00001
Zn3 -0.01581 0.03188 -0.00302
Zn4 -0.00180 0.00057 0.00198
Zn5 0.00075 0.00077 0.00019
Zn6 -0.00038 -0.00055 0.00198
Zn7 -0.00062 -0.00069 0.00000
Zn8 0.00119 0.00175 0.00057
Zn9 -0.00225 0.00301 0.00010
Zn10 0.00000 0.00002 0.00053
Zn11 0.00619 0.00664 0.00183
Zn12 0.00201 0.00024 0.00071
Ga1 -0.00100 -0.00029 -0.00015
Ga2 0.00116 -0.00040 -0.00048
Ga3 -0.00049 0.00382 0.01856
Ga4 0.00000 -0.00193 -0.00105
Ga5 0.00008 0.00147 -0.00133
Ga6 0.00658 0.00297 0.00057
Ga7 0.00083 0.00000 -0.00101
Ga8 0.00054 -0.00227 0.00004
Ga9 -0.00062 0.00222 -0.00178
Ga10 -0.00084 0.00145 0.00100
Ga11 -0.00011 -0.00014 -0.00018
Ga12 -0.00128 0.00037 -0.00138
Ga13 -0.00007 0.00011 -0.00009
Ga14 -0.00040 -0.00192 -0.00134
Ga15 -0.00048 0.00096 0.00086
Ga16 -0.00079 0.00131 0.00004
Ga17 0.00062 0.00062 0.00033
Ga18 -0.00012 -0.00071 -0.00095
Ga19 -0.00132 -0.00162 -0.00244
Ga20 -0.00073 0.00030 0.00111
Ga21 0.00042 0.00167 -0.00026
Ga22 0.00091 0.00145 -0.00001
Ga23 0.02306 -0.08572 -0.02801
Ga24 0.00275 0.00355 -0.00910
Ga25 -0.00070 0.00022 -0.00021
Ga26 -0.00271 -0.00219 -0.00295
Ga27 -0.00132 -0.00084 -0.00051
Ga28 -0.00079 -0.00023 -0.00059
Ga29 0.00060 0.00036 -0.00004
Ga30 -0.00007 0.02428 0.02268
Ga31 -0.00090 0.00038 -0.00002
Ga32 0.00088 0.00081 -0.00045

Ga23 moved by -0.00064 -0.01499 0.00012; energy -181670.409145
Co1 -0.00024 -0.00140 -0.00089
Co2 0.00274 -0.00057 -0.00109
Co3 0.01075 -0.00511 -0.00221
Co4 0.00027 -0.00107 -0.00044
Zn1 -0.00080 0.00031 -0.00061
Zn2 -0.00164 -0.00208 -0.00045
Zn3 0.01743 -0.03157 0.00197
Zn4 -0.00132 0.00074 0.00195
Zn5 0.00084 0.00049 0.00000
Zn6 -0.00007 -0.00057 0.00161
Zn7 -0.00093 -0.00060 0.00038
Zn8 0.00038 0.00170 0.00023
Zn9 0.00177 -0.00279 0.00053
Zn10 0.00165 -0.00030 -0.00151
Zn11 -0.00654 -0.00570 -0.00244
Zn12 0.00171 0.00049 0.00072
Ga1 -0.00085 -0.00109 -0.00064
Ga2 0.00196 -0.00026 -0.00017
Ga3 0.00353 -0.00063 -0.01653
Ga4 0.00091 -0.00024 -0.00057
Ga5 -0.00103 0.00111 -0.00073
Ga6 -0.00877 -0.00449 -0.00065
Ga7 0.00090 -0.00197 -0.00078
Ga8 -0.00001 -0.00107 -0.00021
Ga9 -0.00187 -0.00265 0.00065
Ga10 -0.00003 0.00053 0.00032
Ga11 0.00003 -0.00002 -0.00054
Ga12 0.00043 0.00093 0.00012
Ga13 0.00064 -0.00097 0.00034
Ga14 0.00063 0.00152 0.00190
Ga15 0.00206 0.00161 0.00055
Ga16 -0.00132 0.00068 0.00076
Ga17 -0.00041 0.00035 0.00089
Ga18 0.00016 -0.00082 0.00002
Ga19 0.00263 0.00116 0.00129
Ga20 -0.00042 -0.00019 0.00020
Ga21 -0.00032 0.00107 0.00048
Ga22 -0.00184 -0.00429 -0.00111
Ga23 -0.02208 0.08459 0.02641
Ga24 -0.00278 -0.00386 0.00901
Ga25 -0.00146 -0.00068 0.00100
Ga26 0.00324 0.00186 0.00348
Ga27 -0.00044 -0.00002 -0.00013
Ga28 -0.00043 -0.00097 -0.00074
Ga29 0.00026 -0.00023 0.00063
Ga30 0.00108 -0.02239 -0.02196
Ga31 -0.00028 -0.00044 -0.00146
Ga32 -0.00016 -0.00009 0.00041

Ga23 moved by 0.00145 0.00513 0.01402; energy -181670.409028
Co1 -0.00159 -0.00082 0.00073
Co2 0.00299 -0.00073 -0.00067
Co3 -0.01548 0.00526 0.00911
Co4 -0.00047 -0.00021 -0.00046
Zn1 0.00012 0.00035 -0.00082
Zn2 -0.00152 -0.00144 0.00000
Zn3 -0.00737 0.01201 -0.00624
Zn4 -0.00153 0.00041 0.00164
Zn5 0.00064 0.00059 0.00016
Zn6 -0.00026 -0.00043 0.00180
Zn7 -0.00016 -0.00133 0.00158
Zn8 0.00076 0.00174 0.00038
Zn9 -0.00102 0.00097 -0.00010
Zn10 0.00141 0.00019 -0.00076
Zn11 0.00236 0.00506 -0.00125
Zn12 0.00177 0.00051 0.00066
Ga1 -0.00060 -0.00031 -0.00018
Ga2 0.00109 -0.00020 -0.00024
Ga3 -0.00224 0.01727 0.03121
Ga4 -0.00011 -0.00165 -0.00120
Ga5 0.00119 0.00165 0.00035
Ga6 0.00142 0.00083 -0.00241
Ga7 0.00088 -0.00065 -0.00109
Ga8 0.00050 -0.00248 0.00011
Ga9 -0.00103 0.00112 -0.00138
Ga10 -0.00101 0.00103 0.00167
Ga11 -0.00030 -0.00015 0.00005
Ga12 -0.00172 0.00111 -0.00120
Ga13 0.00019 -0.00012 0.00041
Ga14 -0.00330 -0.00373 0.00645
Ga15 0.00024 0.00133 0.00088
Ga16 -0.00079 0.00103 0.00034
Ga17 0.00061 0.00050 0.00009
Ga18 -0.00032 -0.00086 -0.00034
Ga19 0.00275 -0.00232 -0.00029
Ga20 -0.00088 0.00053 0.00118
Ga21 -0.00004 0.00099 0.00003
Ga22 0.00048 -0.00020 -0.00065
Ga23 0.01602 -0.05485 -0.07983
Ga24 -0.00552 -0.00833 0.00777
Ga25 -0.00102 -0.00011 0.00025
Ga26 0.01227 -0.00413 0.01120
Ga27 -0.00093 -0.00092 -0.00050
Ga28 0.00040 -0.00102 0.00070
Ga29 0.00068 0.00015 0.00034
Ga30 0.00021 0.03060 0.01934
Ga31 -0.00027 0.00141 0.00097
Ga32 0.00049 0.00032 0.00021

Ga23 moved by -0.00145 -0.00513 -0.01402; energy -181670.409030
Co1 0.00002 -0.00034 -0.00120
Co2 0.00230 -0.00014 -0.00021
Co3 0.01401 -0.00184 -0.00824
Co4 0.00092 -0.00152 0.00005
Zn1 -0.00177 0.00032 0.00066
Zn2 -0.00174 -0.00236 -0.00045
Zn3 0.00793 -0.00995 0.00534
Zn4 -0.00157 0.00091 0.00230
Zn5 0.00095 0.00067 0.00003
Zn6 -0.00019 -0.00068 0.00180
Zn7 -0.00139 0.00006 -0.00122
Zn8 0.00080 0.00170 0.00041
Zn9 0.00058 -0.00078 0.00075
Zn10 0.00024 -0.00047 -0.00023
Zn11 -0.00306 -0.00428 0.00047
Zn12 0.00194 0.00021 0.00077
Ga1 -0.00125 -0.00107 -0.00061
Ga2 0.00202 -0.00046 -0.00042
Ga3 0.00561 -0.01516 -0.03069
Ga4 0.00103 -0.00051 -0.00043
Ga5 -0.00218 0.00092 -0.00242
Ga6 -0.00338 -0.00233 0.00235
Ga7 0.00088 -0.00131 -0.00070
Ga8 0.00002 -0.00086 -0.00028
Ga9 -0.00149 -0.00153 0.00026
Ga10 0.00013 0.00096 -0.00035
Ga11 0.00022 -0.00001 -0.00079
Ga12 0.00086 0.00023 -0.00002
Ga13 0.00039 -0.00075 -0.00017
Ga14 0.00342 0.00319 -0.00571
Ga15 0.00132 0.00125 0.00053
Ga16 -0.00133 0.00096 0.00045
Ga17 -0.00042 0.00046 0.00111
Ga18 0.00035 -0.00068 -0.00058
Ga19 -0.00146 0.00191 -0.00083
Ga20 -0.00026 -0.00041 0.00014
Ga21 0.00015 0.00174 0.00019
Ga22 -0.00142 -0.00273 -0.00046
Ga23 -0.01425 0.05258 0.07965
Ga24 0.00564 0.00829 -0.00784
Ga25 -0.00113 -0.00038 0.00056
Ga26 -0.01123 0.00357 -0.01049
Ga27 -0.00082 0.00006 -0.00014
Ga28 -0.00163 -0.00020 -0.00198
Ga29 0.00017 0.00000 0.00024
Ga30 0.00074 -0.02817 -0.01888
Ga31 -0.00090 -0.00145 -0.00244
Ga32 0.00023 0.00040 -0.00025

Ga24 moved by 0.01500 -0.00002 0.00004; energy -181670.409042
Co1 -0.00033 -0.00051 0.00016
Co2 0.00341 0.00011 0.00028
Co3 0.00390 0.00172 0.00217
Co4 -0.00002 -0.00085 0.00007
Zn1 -0.00160 -0.00232 -0.00417
Zn2 -0.00169 -0.00105 0.00008
Zn3 0.00064 0.00049 -0.00013
Zn4 -0.00122 0.00092 0.00249
Zn5 0.00056 0.00070 0.00022
Zn6 -0.00035 -0.00012 0.00164
Zn7 0.02575 -0.00639 0.02045
Zn8 0.00159 0.00311 0.00063
Zn9 0.00077 -0.00120 0.00002
Zn10 0.01728 0.01065 -0.02211
Zn11 0.00271 0.00244 0.01360
Zn12 0.00203 -0.00002 0.00119
Ga1 -0.00080 -0.00080 -0.00036
Ga2 0.00113 -0.00171 -0.00068
Ga3 0.00252 0.01657 0.00350
Ga4 0.00075 -0.00146 -0.00125
Ga5 0.00326 0.00240 0.00070
Ga6 -0.00105 -0.00083 0.00091
Ga7 0.00089 -0.00108 -0.00084
Ga8 0.00103 -0.00286 -0.00023
Ga9 -0.00129 -0.00012 -0.00063
Ga10 -0.00007 0.00220 0.00058
Ga11 0.00008 -0.00012 -0.00058
Ga12 -0.00030 0.00100 -0.00005
Ga13 0.00053 -0.00037 0.00025
Ga14 0.00019 -0.00062 0.00008
Ga15 0.00057 0.00088 0.00072
Ga16 -0.00099 0.00092 0.00021
Ga17 0.00024 0.00041 0.00094
Ga18 -0.00161 -0.00133 0.00015
Ga19 0.01912 -0.00318 0.00448
Ga20 0.00027 0.00032 0.00024
Ga21 -0.00092 0.00207 -0.00027
Ga22 -0.00094 -0.00121 -0.00127
Ga23 0.00343 0.00164 -0.00766
Ga24 -0.08402 -0.00723 -0.00895
Ga25 0.00473 -0.01259 -0.00024
Ga26 0.00089 -0.00039 0.00016
Ga27 -0.00043 -0.00035 -0.00049
Ga28 -0.00074 -0.00068 -0.00036
Ga29 0.00005 0.00020 -0.00040
Ga30 0.00083 0.00015 -0.00128
Ga31 -0.00091 0.00018 -0.00143
Ga32 0.00012 0.00030 -0.00255

Ga24 moved by -0.01500 0.00002 -0.00004; energy -181670.409130
Co1 -0.00123 -0.00065 -0.00063
Co2 0.00189 -0.00096 -0.00110
Co3 -0.00496 0.00165 -0.00127
Co4 0.00046 -0.00089 -0.00051
Zn1 -0.00013 0.00305 0.00406
Zn2 -0.00157 -0.00275 -0.00056
Zn3 -0.00011 0.00154 -0.00091
Zn4 -0.00188 0.00040 0.00141
Zn5 0.00102 0.00056 -0.00003
Zn6 -0.00011 -0.00099 0.00196
Zn7 -0.02855 0.00548 -0.02124
Zn8 -0.00009 0.00036 0.00017
Zn9 -0.00123 0.00141 0.00066
Zn10 -0.01508 -0.01044 0.02019
Zn11 -0.00360 -0.00164 -0.01405
Zn12 0.00168 0.00074 0.00023
Ga1 -0.00106 -0.00060 -0.00042
Ga2 0.00199 0.00107 0.00003
Ga3 0.00066 -0.01348 -0.00106
Ga4 0.00018 -0.00072 -0.00038
Ga5 -0.00418 0.00014 -0.00276
Ga6 -0.00093 -0.00072 -0.00095
Ga7 0.00086 -0.00086 -0.00094
Ga8 -0.00048 -0.00051 0.00006
Ga9 -0.00124 -0.00029 -0.00048
Ga10 -0.00084 -0.00016 0.00080
Ga11 -0.00015 0.00000 -0.00015
Ga12 -0.00054 0.00028 -0.00119
Ga13 0.00006 -0.00049 -0.00001
Ga14 0.00001 0.00021 0.00052
Ga15 0.00100 0.00170 0.00069
Ga16 -0.00114 0.00106 0.00057
Ga17 -0.00003 0.00054 0.00023
Ga18 0.00164 -0.00021 -0.00107
Ga19 -0.01667 0.00257 -0.00527
Ga20 -0.00142 -0.00020 0.00106
Ga21 0.00098 0.00062 0.00049
Ga22 0.00003 -0.00173 0.00019
Ga23 -0.00110 -0.00353 0.00658
Ga24 0.08348 0.00599 0.01034
Ga25 -0.00690 0.01243 0.00103
Ga26 -0.00033 0.00004 0.00039
Ga27 -0.00133 -0.00053 -0.00014
Ga28 -0.00048 -0.00051 -0.00097
Ga29 0.00080 -0.00006 0.00097
Ga30 0.00030 0.00088 0.00099
Ga31 -0.00028 -0.00025 -0.00006
Ga32 0.00060 0.00043 0.00252

Ga24 moved by 0.00064 0.01499 -0.00012; energy -181670.409196
Co1 -0.00065 -0.00119 -0.00104
Co2 0.00342 0.00042 -0.00139
Co3 -0.00333 0.00207 -0.00056
Co4 0.00025 -0.00173 0.00005
Zn1 -0.00451 0.00221 0.01013
Zn2 -0.00138 -0.00194 -0.00005
Zn3 0.00103 0.00229 -0.00090
Zn4 -0.00073 0.00075 0.00222
Zn5 0.00086 0.00041 -0.00017
Zn6 0.00026 -0.00035 0.00208
Zn7 -0.00740 -0.00534 -0.00483
Zn8 0.00349 0.00373 0.00122
Zn9 0.00062 0.00089 0.00083
Zn10 0.01211 0.00171 -0.01037
Zn11 0.00165 -0.00095 0.00722
Zn12 0.00184 0.00002 0.00103
Ga1 -0.00106 -0.00101 -0.00040
Ga2 0.00146 0.00070 -0.00088
Ga3 0.01434 0.03755 0.00294
Ga4 -0.00011 -0.00226 -0.00169
Ga5 0.00121 0.00127 -0.00039
Ga6 -0.00164 -0.00115 -0.00032
Ga7 0.00106 -0.00154 -0.00156
Ga8 -0.00045 0.00008 -0.00005
Ga9 -0.00118 0.00013 -0.00064
Ga10 -0.00420 0.00384 -0.00114
Ga11 -0.00034 0.00016 -0.00044
Ga12 -0.00069 0.00068 -0.00045
Ga13 0.00046 -0.00083 0.00006
Ga14 0.00050 0.00019 -0.00017
Ga15 0.00052 0.00136 0.00064
Ga16 -0.00102 0.00160 -0.00004
Ga17 0.00029 0.00016 0.00102
Ga18 -0.00089 -0.00087 0.00010
Ga19 0.00394 -0.00135 0.00050
Ga20 0.00005 0.00037 -0.00017
Ga21 0.00003 0.00410 -0.00121
Ga22 -0.00099 -0.00118 0.00152
Ga23 0.00499 0.00272 -0.01139
Ga24 -0.00954 -0.06646 0.00921
Ga25 -0.01347 0.01944 0.00070
Ga26 -0.00010 -0.00020 0.00039
Ga27 -0.00077 -0.00028 -0.00076
Ga28 -0.00084 -0.00027 -0.00051
Ga29 0.00054 -0.00028 0.00040
Ga30 0.00075 0.00031 0.00040
Ga31 -0.00067 -0.00005 -0.00094
Ga32 0.00026 0.00006 -0.00019

Ga24 moved by -0.00064 -0.01499 0.00012; energy -181670.409216
Co1 -0.00091 -0.00005 0.00056
Co2 0.00188 -0.00128 0.00051
Co3 0.00222 0.00128 0.00140
Co4 0.00020 -0.00001 -0.00051
Zn1 0.00296 -0.00162 -0.01064
Zn2 -0.00188 -0.00184 -0.00041
Zn3 -0.00050 -0.00033 -0.00009
Zn4 -0.00238 0.00057 0.00171
Zn5 0.00072 0.00084 0.00036
Zn6 -0.00070 -0.00075 0.00151
Zn7 0.00594 0.00394 0.00529
Zn8 -0.00187 -0.00027 -0.00040
Zn9 -0.00108 -0.00069 -0.00019
Zn10 -0.01035 -0.00212 0.00924
Zn11 -0.00246 0.00154 -0.00798
Zn12 0.00188 0.00070 0.00038
Ga1 -0.00079 -0.00038 -0.00036
Ga2 0.00161 -0.00134 0.00023
Ga3 -0.01226 -0.03651 -0.00077
Ga4 0.00103 0.00012 0.00011
Ga5 -0.00219 0.00131 -0.00166
Ga6 -0.00035 -0.00041 0.00026
Ga7 0.00069 -0.00041 -0.00023
Ga8 0.00103 -0.00347 -0.00010
Ga9 -0.00134 -0.00053 -0.00049
Ga10 0.00333 -0.00184 0.00254
Ga11 0.00023 -0.00029 -0.00031
Ga12 -0.00017 0.00061 -0.00080
Ga13 0.00012 -0.00004 0.00019
Ga14 -0.00030 -0.00061 0.00078
Ga15 0.00105 0.00122 0.00078
Ga16 -0.00110 0.00039 0.00083
Ga17 -0.00006 0.00079 0.00018
Ga18 0.00093 -0.00068 -0.00102
Ga19 -0.00273 0.00089 -0.00169
Ga20 -0.00118 -0.00024 0.00147
Ga21 0.00003 -0.00135 0.00139
Ga22 0.00008 -0.00177 -0.00258
Ga23 -0.00282 -0.00457 0.01049
Ga24 0.01090 0.06810 -0.00863
Ga25 0.01061 -0.01902 0.00002
Ga26 0.00067 -0.00017 0.00016
Ga27 -0.00099 -0.00059 0.00013
Ga28 -0.00038 -0.00094 -0.00081
Ga29 0.00033 0.00041 0.00019
Ga30 0.00039 0.00072 -0.00073
Ga31 -0.00050 0.00001 -0.00053
Ga32 0.00046 0.00066 0.00018

Ga24 moved by 0.00145 0.00513 0.01402; energy -181670.409080
Co1 -0.00052 -0.00114 -0.00047
Co2 0.00242 -0.00158 -0.00244
Co3 0.00051 0.00113 0.00322
Co4 0.00112 -0.00097 0.00025
Zn1 -0.00454 0.00898 0.01372
Zn2 -0.00169 -0.00198 -0.00012
Zn3 -0.00026 0.00113 0.00021
Zn4 -0.00088 0.00063 0.00337
Zn5 0.00081 0.00050 -0.00021
Zn6 -0.00029 -0.00072 0.00210
Zn7 0.01853 -0.00608 0.01022
Zn8 0.00105 0.00210 0.00070
Zn9 0.00040 0.00023 0.00086
Zn10 -0.01335 -0.00738 0.00632
Zn11 0.01390 0.00625 0.03112
Zn12 0.00238 -0.00005 0.00042
Ga1 -0.00083 -0.00061 -0.00035
Ga2 0.00124 -0.00053 -0.00043
Ga3 0.00726 0.01702 -0.00181
Ga4 0.00057 -0.00216 -0.00095
Ga5 0.00133 0.00233 -0.00102
Ga6 -0.00065 -0.00045 0.00012
Ga7 0.00116 -0.00094 -0.00103
Ga8 -0.00026 -0.00173 -0.00009
Ga9 -0.00135 -0.00040 -0.00076
Ga10 -0.00303 0.00391 -0.00110
Ga11 -0.00037 0.00065 -0.00042
Ga12 -0.00029 0.00070 -0.00015
Ga13 -0.00032 -0.00091 0.00075
Ga14 -0.00037 0.00050 0.00009
Ga15 0.00070 0.00132 0.00104
Ga16 -0.00069 0.00081 0.00042
Ga17 0.00038 0.00077 0.00117
Ga18 0.00148 -0.00011 -0.00154
Ga19 0.00595 -0.00027 0.00110
Ga20 -0.00085 -0.00009 0.00035
Ga21 0.00024 0.00134 0.00019
Ga22 -0.00136 -0.00007 0.00095
Ga23 -0.00461 -0.00769 0.00667
Ga24 -0.01954 -0.01531 -0.07668
Ga25 -0.00352 0.00248 -0.00168
Ga26 0.00008 -0.00060 0.00190
Ga27 -0.00170 -0.00093 -0.00035
Ga28 0.00002 -0.00062 -0.00065
Ga29 0.00071 0.00036 0.00124
Ga30 -0.00040 0.00070 0.00216
Ga31 -0.00117 -0.00045 -0.00189
Ga32 0.00060 -0.00007 0.00345

Ga24 moved by -0.00145 -0.00513 -0.01402; energy -181670.409172
Co1 -0.00103 -0.00008 -0.00002
Co2 0.00290 0.00073 0.00154
Co3 -0.00162 0.00224 -0.00235
Co4 -0.00066 -0.00078 -0.00070
Zn1 0.00321 -0.00898 -0.01468
Zn2 -0.00157 -0.00181 -0.00034
Zn3 0.00078 0.00090 -0.00123
Zn4 -0.00222 0.00068 0.00054
Zn5 0.00077 0.00075 0.00039
Zn6 -0.00016 -0.00038 0.00149
Zn7 -0.02062 0.00503 -0.00996
Zn8 0.00051 0.00134 0.00008
Zn9 -0.00084 -0.00003 -0.00020
Zn10 0.01524 0.00728 -0.00725
Zn11 -0.01370 -0.00513 -0.02980
Zn12 0.00134 0.00078 0.00099
Ga1 -0.00101 -0.00077 -0.00042
Ga2 0.00186 -0.00012 -0.00023
Ga3 -0.00433 -0.01402 0.00440
Ga4 0.00034 -0.00002 -0.00068
Ga5 -0.00233 0.00023 -0.00099
Ga6 -0.00135 -0.00108 -0.00019
Ga7 0.00061 -0.00101 -0.00075
Ga8 0.00078 -0.00163 -0.00008
Ga9 -0.00118 -0.00001 -0.00037
Ga10 0.00214 -0.00191 0.00245
Ga11 0.00028 -0.00078 -0.00034
Ga12 -0.00053 0.00059 -0.00108
Ga13 0.00089 0.00003 -0.00049
Ga14 0.00058 -0.00091 0.00051
Ga15 0.00087 0.00126 0.00037
Ga16 -0.00142 0.00118 0.00037
Ga17 -0.00019 0.00019 0.00004
Ga18 -0.00144 -0.00143 0.00059
Ga19 -0.00465 -0.00018 -0.00234
Ga20 -0.00031 0.00021 0.00096
Ga21 -0.00012 0.00139 0.00002
Ga22 0.00041 -0.00284 -0.00205
Ga23 0.00673 0.00559 -0.00774
Ga24 0.01874 0.01558 0.07560
Ga25 0.00140 -0.00305 0.00239
Ga26 0.00048 0.00020 -0.00132
Ga27 -0.00005 0.00008 -0.00028
Ga28 -0.00125 -0.00058 -0.00067
Ga29 0.00016 -0.00024 -0.00066
Ga30 0.00148 0.00033 -0.00245
Ga31 -0.00002 0.00040 0.00042
Ga32 0.00009 0.00079 -0.00352

Ga25 moved by 0.01500 -0.00002 0.00004; energy -181670.409047
Co1 0.00033 -0.00026 -0.00021
Co2 0.00286 -0.00039 -0.00024
Co3 -0.00059 0.00078 0.00093
Co4 0.00041 -0.00057 0.00004
Zn1 -0.00065 0.00067 0.00020
Zn2 -0.00217 -0.00155 -0.00054
Zn3 0.00029 0.00162 -0.00070
Zn4 -0.00142 0.00055 0.00206
Zn5 0.00052 0.00104 0.00016
Zn6 -0.00157 -0.00339 0.00881
Zn7 -0.00199 0.01427 0.00985
Zn8 0.04383 -0.00470 0.00390
Zn9 0.00203 0.00032 -0.00530
Zn10 0.00469 -0.00031 0.00011
Zn11 0.00022 -0.00140 0.00151
Zn12 0.00213 0.00008 -0.00073
Ga1 -0.00048 -0.00049 0.00014
Ga2 0.00456 0.00943 0.00257
Ga3 0.00234 0.00272 0.00168
Ga4 0.00086 -0.00008 -0.00106
Ga5 -0.00037 0.00094 -0.00092
Ga6 -0.00106 -0.00023 0.00011
Ga7 0.00335 -0.00250 -0.00260
Ga8 0.00071 -0.00625 -0.00184
Ga9 -0.00150 -0.00066 -0.00116
Ga10 -0.00023 -0.00017 0.00080
Ga11 0.00027 0.00007 -0.00173
Ga12 -0.00037 0.00056 -0.00075
Ga13 0.00048 -0.00062 0.00079
Ga14 0.00020 -0.00005 -0.00012
Ga15 0.00073 0.00154 0.00053
Ga16 -0.00089 0.00058 0.00035
Ga17 0.00018 0.00090 0.00045
Ga18 0.00071 0.00039 0.00061
Ga19 0.00036 0.00331 -0.00168
Ga20 -0.00203 -0.00131 0.00177
Ga21 0.02173 0.01340 -0.02454
Ga22 0.00554 0.00138 0.02270
Ga23 0.00120 -0.00053 -0.00069
Ga24 0.00573 -0.01260 0.00135
Ga25 -0.09114 -0.01625 -0.01428
Ga26 0.00043 -0.00033 0.00075
Ga27 -0.00048 -0.00032 -0.00035
Ga28 -0.00075 -0.00084 -0.00074
Ga29 0.00066 -0.00012 -0.00026
Ga30 0.00084 0.00068 -0.00066
Ga31 -0.00055 0.00015 -0.00112
Ga32 0.00004 0.00053 0.00004

Ga25 moved by -0.01500 0.00002 -0.00004; energy -181670.409014
Co1 -0.00189 -0.00088 -0.00024
Co2 0.00242 -0.00046 -0.00059
Co3 -0.00051 0.00259 -0.00009
Co4 0.00004 -0.00114 -0.00051
Zn1 -0.00100 0.00000 -0.00034
Zn2 -0.00109 -0.00223 0.00005
Zn3 0.00023 0.00041 -0.00032
Zn4 -0.00171 0.00077 0.00188
Zn5 0.00105 0.00021 0.00002
Zn6 0.00116 0.00233 -0.00531
Zn7 0.00063 -0.01566 -0.00955
Zn8 -0.04495 0.00868 -0.00331
Zn9 -0.00264 -0.00021 0.00627
Zn10 -0.00304 0.00000 -0.00113
Zn11 -0.00099 0.00212 -0.00218
Zn12 0.00158 0.00066 0.00218
Ga1 -0.00135 -0.00090 -0.00091
Ga2 -0.00149 -0.00996 -0.00316
Ga3 0.00068 0.00051 0.00076
Ga4 0.00005 -0.00210 -0.00055
Ga5 -0.00062 0.00162 -0.00113
Ga6 -0.00094 -0.00131 -0.00017
Ga7 -0.00160 0.00061 0.00091
Ga8 -0.00021 0.00294 0.00167
Ga9 -0.00102 0.00025 0.00005
Ga10 -0.00067 0.00216 0.00056
Ga11 -0.00034 -0.00020 0.00096
Ga12 -0.00048 0.00073 -0.00050
Ga13 0.00010 -0.00026 -0.00056
Ga14 0.00000 -0.00037 0.00072
Ga15 0.00084 0.00105 0.00089
Ga16 -0.00122 0.00140 0.00045
Ga17 0.00003 0.00006 0.00076
Ga18 -0.00066 -0.00192 -0.00155
Ga19 0.00097 -0.00377 0.00054
Ga20 0.00089 0.00141 -0.00044
Ga21 -0.02091 -0.01008 0.02361
Ga22 -0.00658 -0.00423 -0.02339
Ga23 0.00116 -0.00128 -0.00054
Ga24 -0.00588 0.01202 -0.00118
Ga25 0.09108 0.01478 0.01578
Ga26 0.00011 -0.00004 -0.00019
Ga27 -0.00128 -0.00055 -0.00029
Ga28 -0.00047 -0.00038 -0.00059
Ga29 0.00019 0.00027 0.00083
Ga30 0.00029 0.00035 0.00032
Ga31 -0.00063 -0.00020 -0.00038
Ga32 0.00068 0.00020 -0.00009

Ga25 moved by 0.00064 0.01499 -0.00012; energy -181670.409116
Co1 0.00122 0.00248 0.00397
Co2 0.00327 -0.00048 0.00009
Co3 0.00043 0.00309 0.00023
Co4 -0.00033 -0.00065 0.00086
Zn1 -0.00072 -0.00015 -0.00040
Zn2 -0.00178 -0.00096 0.00047
Zn3 0.00023 0.00022 -0.00025
Zn4 -0.00135 0.00058 0.00162
Zn5 0.00093 0.00055 0.00058
Zn6 -0.00276 0.00222 -0.00827
Zn7 0.01511 0.02834 0.02449
Zn8 -0.00491 -0.00281 0.00067
Zn9 0.00066 -0.00072 -0.00074
Zn10 0.00177 0.00011 0.00058
Zn11 -0.00135 0.00085 -0.00206
Zn12 0.00207 0.00001 -0.00083
Ga1 -0.00083 -0.00030 -0.00018
Ga2 0.00533 0.01146 0.00411
Ga3 0.00087 0.00105 -0.00002
Ga4 0.00142 -0.00028 -0.00093
Ga5 -0.00065 0.00039 -0.00116
Ga6 -0.00104 -0.00055 0.00014
Ga7 -0.00123 -0.00049 -0.00058
Ga8 0.00217 0.00022 0.00206
Ga9 -0.00091 0.00011 0.00031
Ga10 -0.00120 0.00472 0.00012
Ga11 0.00078 0.00041 -0.00066
Ga12 -0.00031 0.00102 -0.00079
Ga13 0.00035 -0.00017 0.00035
Ga14 -0.00006 -0.00029 0.00021
Ga15 0.00052 0.00168 0.00067
Ga16 -0.00106 0.00079 0.00016
Ga17 0.00012 0.00026 0.00057
Ga18 0.00022 -0.00093 0.00040
Ga19 0.00075 0.00114 -0.00170
Ga20 -0.00150 0.00001 0.00121
Ga21 0.01323 0.00255 -0.01172
Ga22 0.00361 -0.00268 0.00795
Ga23 0.00065 -0.00043 -0.00059
Ga24 -0.01195 0.01858 -0.00282
Ga25 -0.02064 -0.07111 -0.01602
Ga26 0.00040 0.00018 0.00012
Ga27 -0.00035 -0.00069 -0.00033
Ga28 -0.00063 -0.00062 -0.00049
Ga29 0.00034 0.00020 -0.00015
Ga30 -0.00003 0.00017 -0.00088
Ga31 -0.00086 0.00012 -0.00064
Ga32 0.00003 0.00078 0.00025

Ga25 moved by -0.00064 -0.01499 0.00012; energy -181670.409223
Co1 -0.00275 -0.00368 -0.00444
Co2 0.00202 -0.00037 -0.00094
Co3 -0.00151 0.00026 0.00065
Co4 0.00079 -0.00110 -0.00129
Zn1 -0.00093 0.00081 0.00027
Zn2 -0.00146 -0.00281 -0.00095
Zn3 0.00028 0.00177 -0.00078
Zn4 -0.00177 0.00074 0.00231
Zn5 0.00065 0.00071 -0.00040
Zn6 0.00224 -0.00333 0.01165
Zn7 -0.01738 -0.03098 -0.02540
Zn8 0.00669 0.00614 0.00017
Zn9 -0.00108 0.00092 0.00135
Zn10 -0.00014 -0.00037 -0.00156
Zn11 0.00059 -0.00012 0.00139
Zn12 0.00164 0.00070 0.00224
Ga1 -0.00101 -0.00109 -0.00061
Ga2 -0.00186 -0.01135 -0.00450
Ga3 0.00212 0.00216 0.00243
Ga4 -0.00052 -0.00183 -0.00069
Ga5 -0.00033 0.00217 -0.00088
Ga6 -0.00095 -0.00098 -0.00019
Ga7 0.00299 -0.00148 -0.00122
Ga8 -0.00166 -0.00353 -0.00222
Ga9 -0.00163 -0.00047 -0.00140
Ga10 0.00034 -0.00271 0.00123
Ga11 -0.00086 -0.00054 -0.00009
Ga12 -0.00054 0.00027 -0.00045
Ga13 0.00023 -0.00069 -0.00011
Ga14 0.00025 -0.00013 0.00039
Ga15 0.00105 0.00092 0.00075
Ga16 -0.00106 0.00119 0.00062
Ga17 0.00009 0.00070 0.00063
Ga18 -0.00017 -0.00062 -0.00133
Ga19 0.00055 -0.00154 0.00055
Ga20 0.00035 0.00011 0.00011
Ga21 -0.01300 -0.00002 0.01179
Ga22 -0.00465 -0.00042 -0.00925
Ga23 0.00171 -0.00141 -0.00064
Ga24 0.01249 -0.01985 0.00300
Ga25 0.01799 0.07259 0.01837
Ga26 0.00016 -0.00054 0.00043
Ga27 -0.00141 -0.00018 -0.00030
Ga28 -0.00058 -0.00058 -0.00084
Ga29 0.00051 -0.00005 0.00074
Ga30 0.00116 0.00085 0.00057
Ga31 -0.00032 -0.00018 -0.00085
Ga32 0.00070 -0.00004 -0.00030

Ga25 moved by 0.00145 0.00513 0.01402; energy -181670.408875
Co1 0.00071 0.00216 0.00388
Co2 0.00258 -0.00017 -0.00078
Co3 -0.00073 0.00148 0.00090
Co4 -0.00016 -0.00014 -0.00139
Zn1 -0.00063 0.00075 -0.00002
Zn2 -0.00130 -0.00124 -0.00049
Zn3 0.00022 0.00017 -0.00025
Zn4 -0.00133 0.00049 0.00172
Zn5 0.00093 0.00096 -0.00050
Zn6 0.00454 -0.00660 0.01052
Zn7 0.01332 0.03238 0.01989
Zn8 0.00565 -0.00105 -0.00182
Zn9 -0.00522 -0.00135 0.00504
Zn10 0.00229 0.00083 -0.00012
Zn11 0.00081 -0.00069 0.00027
Zn12 0.00164 0.00052 0.00379
Ga1 -0.00173 -0.00063 -0.00050
Ga2 0.00531 0.00793 0.00090
Ga3 0.00107 0.00184 0.00109
Ga4 0.00087 -0.00089 -0.00082
Ga5 -0.00060 0.00023 -0.00079
Ga6 -0.00094 -0.00051 0.00030
Ga7 -0.00112 0.00034 0.00106
Ga8 0.00141 -0.00320 -0.00066
Ga9 -0.00124 -0.00007 0.00019
Ga10 -0.00076 0.00157 0.00064
Ga11 -0.00022 0.00096 0.00119
Ga12 -0.00067 0.00032 -0.00037
Ga13 0.00075 0.00002 0.00019
Ga14 -0.00028 -0.00040 0.00053
Ga15 0.00085 0.00094 0.00096
Ga16 -0.00090 0.00093 0.00069
Ga17 0.00008 0.00044 0.00053
Ga18 0.00083 -0.00031 0.00202
Ga19 0.00037 0.00015 -0.00052
Ga20 0.00077 0.00113 -0.00045
Ga21 -0.01630 -0.00652 0.00796
Ga22 0.02185 0.00497 0.04694
Ga23 0.00081 -0.00127 -0.00055
Ga24 -0.00437 0.00579 -0.00289
Ga25 -0.02949 -0.04199 -0.09968
Ga26 0.00104 -0.00058 0.00056
Ga27 -0.00112 -0.00016 0.00006
Ga28 -0.00078 -0.00074 -0.00003
Ga29 0.00024 0.00086 -0.00043
Ga30 0.00064 0.00033 0.00141
Ga31 0.00004 -0.00044 -0.00102
Ga32 0.00027 0.00051 0.00087

Ga25 moved by -0.00145 -0.00513 -0.01402; energy -181670.408906
Co1 -0.00225 -0.00330 -0.00430
Co2 0.00272 -0.00067 -0.00005
Co3 -0.00036 0.00189 -0.00004
Co4 0.00060 -0.00159 0.00090
Zn1 -0.00101 -0.00008 -0.00011
Zn2 -0.00197 -0.00258 0.00003
Zn3 0.00029 0.00185 -0.00078
Zn4 -0.00179 0.00080 0.00220
Zn5 0.00065 0.00029 0.00069
Zn6 -0.00521 0.00583 -0.00723
Zn7 -0.01552 -0.03535 -0.02023
Zn8 -0.00381 0.00451 0.00272
Zn9 0.00454 0.00144 -0.00423
Zn10 -0.00066 -0.00111 -0.00084
Zn11 -0.00158 0.00140 -0.00096
Zn12 0.00206 0.00021 -0.00237
Ga1 -0.00011 -0.00076 -0.00027
Ga2 -0.00208 -0.00830 -0.00163
Ga3 0.00192 0.00139 0.00132
Ga4 0.00004 -0.00129 -0.00079
Ga5 -0.00039 0.00234 -0.00126
Ga6 -0.00106 -0.00103 -0.00035
Ga7 0.00288 -0.00229 -0.00283
Ga8 -0.00086 -0.00019 0.00047
Ga9 -0.00129 -0.00032 -0.00132
Ga10 -0.00014 0.00043 0.00070
Ga11 0.00011 -0.00105 -0.00189
Ga12 -0.00017 0.00097 -0.00084
Ga13 -0.00019 -0.00090 0.00006
Ga14 0.00047 -0.00002 0.00008
Ga15 0.00070 0.00166 0.00046
Ga16 -0.00123 0.00106 0.00010
Ga17 0.00013 0.00052 0.00068
Ga18 -0.00078 -0.00123 -0.00297
Ga19 0.00094 -0.00053 -0.00063
Ga20 -0.00189 -0.00099 0.00177
Ga21 0.01668 0.00942 -0.00767
Ga22 -0.02127 -0.00770 -0.04534
Ga23 0.00154 -0.00055 -0.00069
Ga24 0.00421 -0.00601 0.00308
Ga25 0.02634 0.04224 0.09850
Ga26 -0.00049 0.00022 -0.00001
Ga27 -0.00062 -0.00072 -0.00070
Ga28 -0.00044 -0.00046 -0.00129
Ga29 0.00061 -0.00073 0.00097
Ga30 0.00048 0.00064 -0.00170
Ga31 -0.00122 0.00040 -0.00048
Ga32 0.00048 0.00021 -0.00092

Ga26 moved by 0.01500 -0.00002 0.00004; energy -181670.409058
Co1 0.00051 0.00183 0.00057
Co2 0.00314 -0.00056 -0.00147
Co3 0.02084 0.01167 -0.00350
Co4 0.00324 0.00131 -0.00414
Zn1 -0.00034 0.00027 -0.00053
Zn2 -0.00166 -0.00166 0.00010
Zn3 0.00134 0.00848 0.00375
Zn4 -0.00160 0.00029 0.00217
Zn5 0.00047 0.00162 0.00012
Zn6 -0.00020 -0.00021 0.00177
Zn7 -0.00083 -0.00051 -0.00009
Zn8 0.00086 0.00147 0.00064
Zn9 0.00011 0.00119 -0.00015
Zn10 0.00076 0.00001 -0.00089
Zn11 -0.00557 0.00017 -0.00142
Zn12 0.00285 -0.00021 0.00123
Ga1 -0.00092 -0.00062 -0.00012
Ga2 0.00140 -0.00077 -0.00040
Ga3 0.00195 0.00197 0.00103
Ga4 0.00063 -0.00116 -0.00066
Ga5 -0.00057 0.00109 -0.00148
Ga6 0.01724 -0.01882 -0.02423
Ga7 0.00094 -0.00109 -0.00110
Ga8 0.00034 -0.00164 -0.00009
Ga9 -0.00143 0.00047 -0.00014
Ga10 0.00003 0.00182 0.00024
Ga11 -0.00019 -0.00043 0.00013
Ga12 -0.00026 -0.00052 -0.00137
Ga13 0.00060 -0.00039 0.00022
Ga14 0.01125 -0.00201 0.00682
Ga15 0.00158 0.00089 0.00156
Ga16 -0.00101 0.00144 -0.00060
Ga17 0.00007 0.00033 0.00025
Ga18 0.00001 -0.00113 -0.00038
Ga19 0.00131 -0.00014 -0.00293
Ga20 -0.00051 -0.00003 0.00157
Ga21 0.00013 0.00130 0.00056
Ga22 -0.00022 -0.00125 -0.00074
Ga23 0.01943 -0.00453 0.01103
Ga24 0.00054 -0.00056 -0.00004
Ga25 -0.00092 -0.00014 0.00116
Ga26 -0.08723 -0.00866 0.03987
Ga27 -0.00122 -0.00053 -0.00004
Ga28 0.00862 0.00344 -0.03070
Ga29 0.00030 -0.00033 0.00060
Ga30 0.00410 0.00042 -0.00013
Ga31 -0.00008 0.00606 0.00182
Ga32 0.00016 0.00036 0.00013

Ga26 moved by -0.01500 0.00002 -0.00004; energy -181670.409073
Co1 -0.00206 -0.00302 -0.00104
Co2 0.00215 -0.00032 0.00061
Co3 -0.02048 -0.00729 0.00371
Co4 -0.00279 -0.00306 0.00375
Zn1 -0.00131 0.00043 0.00039
Zn2 -0.00160 -0.00214 -0.00056
Zn3 -0.00081 -0.00657 -0.00485
Zn4 -0.00152 0.00102 0.00176
Zn5 0.00109 -0.00036 0.00007
Zn6 -0.00026 -0.00090 0.00182
Zn7 -0.00072 -0.00077 0.00048
Zn8 0.00071 0.00198 0.00015
Zn9 -0.00056 -0.00100 0.00079
Zn10 0.00089 -0.00029 -0.00010
Zn11 0.00484 0.00036 0.00088
Zn12 0.00087 0.00093 0.00019
Ga1 -0.00093 -0.00076 -0.00067
Ga2 0.00171 0.00011 -0.00025
Ga3 0.00104 0.00125 0.00137
Ga4 0.00028 -0.00101 -0.00095
Ga5 -0.00041 0.00149 -0.00057
Ga6 -0.01869 0.01669 0.02326
Ga7 0.00081 -0.00087 -0.00069
Ga8 0.00018 -0.00171 -0.00008
Ga9 -0.00108 -0.00087 -0.00101
Ga10 -0.00092 0.00017 0.00112
Ga11 0.00009 0.00031 -0.00087
Ga12 -0.00059 0.00182 0.00013
Ga13 -0.00002 -0.00048 0.00004
Ga14 -0.01070 0.00151 -0.00594
Ga15 0.00000 0.00173 -0.00015
Ga16 -0.00111 0.00055 0.00137
Ga17 0.00015 0.00063 0.00096
Ga18 0.00003 -0.00041 -0.00056
Ga19 0.00001 -0.00028 0.00179
Ga20 -0.00064 0.00013 -0.00026
Ga21 -0.00002 0.00143 -0.00034
Ga22 -0.00070 -0.00169 -0.00037
Ga23 -0.01791 0.00286 -0.01305
Ga24 -0.00068 0.00027 0.00020
Ga25 -0.00123 -0.00036 -0.00036
Ga26 0.08587 0.00802 -0.03746
Ga27 -0.00054 -0.00034 -0.00060
Ga28 -0.00951 -0.00466 0.02955
Ga29 0.00055 0.00048 -0.00001
Ga30 -0.00294 0.00066 -0.00017
Ga31 -0.00113 -0.00604 -0.00331
Ga32 0.00056 0.00037 -0.00016

Ga26 moved by 0.00064 0.01499 -0.00012; energy -181670.409200
Co1 -0.00018 0.00190 0.00024
Co2 0.00309 -0.00116 -0.00166
Co3 0.00987 0.00876 -0.00206
Co4 0.00173 0.00052 -0.00222
Zn1 -0.00042 0.00056 -0.00024
Zn2 -0.00144 -0.00203 -0.00001
Zn3 0.00718 0.00974 0.00829
Zn4 -0.00161 0.00112 0.00193
Zn5 0.00076 0.00122 0.00053
Zn6 -0.00020 -0.00077 0.00209
Zn7 -0.00052 -0.00071 0.00021
Zn8 0.00114 0.00215 0.00038
Zn9 -0.00029 0.00102 -0.00001
Zn10 0.00076 -0.00010 -0.00082
Zn11 -0.00363 0.02938 -0.02211
Zn12 0.00223 0.00045 0.00021
Ga1 -0.00122 -0.00076 0.00103
Ga2 0.00149 -0.00074 -0.00043
Ga3 0.00186 0.00180 0.00105
Ga4 0.00048 -0.00087 -0.00038
Ga5 -0.00055 0.00109 -0.00118
Ga6 -0.01368 0.00083 0.01071
Ga7 0.00136 -0.00119 -0.00088
Ga8 0.00020 -0.00149 0.00024
Ga9 -0.00088 -0.00040 -0.00118
Ga10 -0.00035 0.00122 0.00116
Ga11 -0.00041 0.00065 -0.00046
Ga12 -0.00075 0.00114 0.00053
Ga13 0.00031 0.00047 0.00016
Ga14 0.00071 -0.00316 0.00021
Ga15 0.00020 0.00528 -0.00152
Ga16 -0.00006 0.00162 -0.00004
Ga17 -0.00006 0.00016 0.00125
Ga18 -0.00003 -0.00077 -0.00094
Ga19 0.00081 0.00037 -0.00210
Ga20 -0.00069 0.00043 0.00049
Ga21 -0.00004 0.00161 0.00005
Ga22 0.00023 -0.00164 -0.00030
Ga23 -0.00034 -0.00305 -0.00332
Ga24 -0.00026 -0.00018 -0.00035
Ga25 -0.00122 0.00012 -0.00011
Ga26 -0.01259 -0.06519 0.02101
Ga27 -0.00161 0.00053 -0.00152
Ga28 0.00390 -0.00153 -0.01307
Ga29 0.00048 0.00020 0.00010
Ga30 0.00056 0.00292 0.00129
Ga31 0.00326 0.00783 0.00436
Ga32 0.00043 0.00063 -0.00057

Ga26 moved by -0.00064 -0.01499 0.00012; energy -181670.409252
Co1 -0.00140 -0.00314 -0.00073
Co2 0.00223 0.00034 0.00081
Co3 -0.01034 -0.00521 0.00271
Co4 -0.00130 -0.00226 0.00181
Zn1 -0.00123 0.00013 0.00011
Zn2 -0.00183 -0.00177 -0.00045
Zn3 -0.00702 -0.00810 -0.00983
Zn4 -0.00150 0.00019 0.00201
Zn5 0.00081 0.00004 -0.00034
Zn6 -0.00025 -0.00035 0.00150
Zn7 -0.00103 -0.00056 0.00017
Zn8 0.00043 0.00130 0.00040
Zn9 -0.00015 -0.00081 0.00065
Zn10 0.00089 -0.00017 -0.00017
Zn11 0.00282 -0.02731 0.02027
Zn12 0.00148 0.00026 0.00124
Ga1 -0.00063 -0.00062 -0.00179
Ga2 0.00163 0.00008 -0.00021
Ga3 0.00113 0.00143 0.00135
Ga4 0.00044 -0.00130 -0.00124
Ga5 -0.00043 0.00148 -0.00085
Ga6 0.01187 -0.00221 -0.01090
Ga7 0.00038 -0.00075 -0.00089
Ga8 0.00032 -0.00187 -0.00041
Ga9 -0.00162 -0.00002 0.00005
Ga10 -0.00056 0.00077 0.00018
Ga11 0.00034 -0.00079 -0.00027
Ga12 -0.00008 0.00015 -0.00177
Ga13 0.00026 -0.00134 0.00009
Ga14 -0.00057 0.00272 0.00033
Ga15 0.00147 -0.00310 0.00294
Ga16 -0.00207 0.00036 0.00083
Ga17 0.00027 0.00080 -0.00004
Ga18 0.00008 -0.00077 0.00003
Ga19 0.00049 -0.00079 0.00097
Ga20 -0.00045 -0.00031 0.00082
Ga21 0.00015 0.00113 0.00017
Ga22 -0.00115 -0.00124 -0.00082
Ga23 0.00279 0.00111 0.00215
Ga24 0.00012 -0.00012 0.00050
Ga25 -0.00094 -0.00062 0.00093
Ga26 0.01234 0.06357 -0.01822
Ga27 -0.00013 -0.00142 0.00091
Ga28 -0.00496 0.00056 0.01129
Ga29 0.00037 -0.00005 0.00047
Ga30 0.00056 -0.00184 -0.00160
Ga31 -0.00433 -0.00766 -0.00566
Ga32 0.00029 0.00009 0.00052

Ga26 moved by 0.00145 0.00513 0.01402; energy -181670.408861
Co1 -0.00011 -0.00130 -0.00016
Co2 0.00318 0.00010 0.00026
Co3 -0.00559 0.00134 0.00633
Co4 0.00299 0.00036 -0.00117
Zn1 -0.00052 0.00056 -0.00023
Zn2 -0.00187 -0.00198 0.00005
Zn3 0.00568 0.01372 0.01030
Zn4 -0.00170 0.00079 0.00206
Zn5 0.00156 0.00048 -0.00060
Zn6 -0.00049 -0.00077 0.00250
Zn7 -0.00055 -0.00065 0.00076
Zn8 0.00065 0.00172 0.00028
Zn9 -0.00034 0.00020 0.00078
Zn10 0.00070 0.00004 -0.00006
Zn11 -0.00079 -0.00959 0.00175
Zn12 0.00215 0.00106 0.00033
Ga1 -0.00114 -0.00099 0.00133
Ga2 0.00167 -0.00058 -0.00013
Ga3 0.00200 0.00114 0.00174
Ga4 0.00091 -0.00095 -0.00051
Ga5 -0.00053 0.00093 -0.00035
Ga6 -0.02247 0.01203 0.01538
Ga7 0.00090 -0.00115 -0.00048
Ga8 0.00005 -0.00138 0.00042
Ga9 -0.00013 -0.00156 -0.00059
Ga10 -0.00135 0.00113 0.00255
Ga11 0.00004 0.00017 -0.00036
Ga12 -0.00087 0.00192 -0.00060
Ga13 0.00053 -0.00022 0.00011
Ga14 0.00377 -0.00272 0.00002
Ga15 0.00063 0.00361 -0.00065
Ga16 -0.00171 0.00043 -0.00070
Ga17 0.00027 0.00056 0.00069
Ga18 -0.00008 -0.00095 -0.00060
Ga19 -0.00017 -0.00154 0.00194
Ga20 -0.00073 0.00039 0.00224
Ga21 0.00030 0.00170 0.00014
Ga22 -0.00099 -0.00084 -0.00033
Ga23 0.01326 -0.00526 0.01028
Ga24 -0.00020 -0.00006 0.00149
Ga25 -0.00066 -0.00028 0.00059
Ga26 0.02650 -0.00621 -0.12691
Ga27 -0.00070 -0.00120 -0.00100
Ga28 -0.02759 -0.01054 0.07120
Ga29 0.00039 -0.00011 -0.00039
Ga30 0.00127 0.00000 -0.00004
Ga31 0.00123 0.00594 0.00023
Ga32 0.00067 0.00053 0.00010

Ga26 moved by -0.00145 -0.00513 -0.01402; energy -181670.408800
Co1 -0.00146 0.00014 -0.00032
Co2 0.00211 -0.00092 -0.00111
Co3 0.00432 0.00190 -0.00537
Co4 -0.00251 -0.00210 0.00077
Zn1 -0.00112 0.00014 0.00008
Zn2 -0.00139 -0.00183 -0.00051
Zn3 -0.00559 -0.01250 -0.01184
Zn4 -0.00141 0.00053 0.00188
Zn5 0.00001 0.00077 0.00081
Zn6 0.00004 -0.00035 0.00109
Zn7 -0.00100 -0.00062 -0.00038
Zn8 0.00092 0.00173 0.00052
Zn9 -0.00013 0.00000 -0.00012
Zn10 0.00094 -0.00032 -0.00092
Zn11 0.00003 0.01025 -0.00226
Zn12 0.00157 -0.00034 0.00112
Ga1 -0.00069 -0.00035 -0.00206
Ga2 0.00145 -0.00008 -0.00052
Ga3 0.00095 0.00208 0.00064
Ga4 0.00000 -0.00122 -0.00111
Ga5 -0.00045 0.00164 -0.00169
Ga6 0.02133 -0.01394 -0.01581
Ga7 0.00085 -0.00081 -0.00131
Ga8 0.00045 -0.00196 -0.00059
Ga9 -0.00242 0.00117 -0.00054
Ga10 0.00046 0.00084 -0.00128
Ga11 -0.00013 -0.00030 -0.00039
Ga12 0.00005 -0.00063 -0.00066
Ga13 0.00004 -0.00064 0.00014
Ga14 -0.00352 0.00225 0.00057
Ga15 0.00094 -0.00105 0.00210
Ga16 -0.00038 0.00158 0.00149
Ga17 -0.00007 0.00040 0.00052
Ga18 0.00013 -0.00059 -0.00033
Ga19 0.00148 0.00115 -0.00310
Ga20 -0.00039 -0.00030 -0.00092
Ga21 -0.00020 0.00104 0.00008
Ga22 0.00006 -0.00210 -0.00076
Ga23 -0.01144 0.00361 -0.01172
Ga24 0.00006 -0.00022 -0.00136
Ga25 -0.00148 -0.00023 0.00021
Ga26 -0.02415 0.00772 0.12514
Ga27 -0.00105 0.00034 0.00036
Ga28 0.02481 0.00852 -0.06941
Ga29 0.00047 0.00025 0.00098
Ga30 -0.00015 0.00103 -0.00029
Ga31 -0.00238 -0.00585 -0.00168
Ga32 0.00005 0.00020 -0.00014

Ga27 moved by 0.01500 -0.00002 0.00004; energy -181670.408875
Co1 0.00188 0.00163 0.00372
Co2 0.00454 0.00199 -0.00067
Co3 0.00037 0.00116 0.00137
Co4 0.03964 0.02110 0.00960
Zn1 -0.00069 0.00053 0.00032
Zn2 -0.00113 -0.00215 -0.00093
Zn3 -0.00004 0.00223 -0.00136
Zn4 -0.00182 -0.00047 0.00198
Zn5 0.00124 0.00243 0.00069
Zn6 0.00019 0.00048 0.00434
Zn7 -0.00141 -0.00045 -0.00069
Zn8 0.00074 0.00206 0.00060
Zn9 -0.00054 -0.00012 0.00050
Zn10 0.00064 -0.00048 -0.00042
Zn11 -0.00048 0.00007 -0.00019
Zn12 0.01886 -0.00381 -0.00743
Ga1 -0.00038 -0.00013 -0.00005
Ga2 0.00119 0.00014 -0.00063
Ga3 0.00166 0.00132 0.00151
Ga4 0.00027 -0.00126 -0.00086
Ga5 -0.00045 0.00150 -0.00087
Ga6 -0.00094 -0.00068 -0.00029
Ga7 0.00142 -0.00175 -0.00165
Ga8 0.00048 -0.00179 -0.00016
Ga9 -0.00049 -0.00010 -0.00165
Ga10 -0.00060 0.00127 0.00053
Ga11 0.00032 -0.00029 -0.00087
Ga12 -0.00074 -0.00040 -0.00143
Ga13 0.00082 -0.00210 -0.00008
Ga14 0.00032 0.00654 -0.00187
Ga15 0.01103 0.00553 0.03858
Ga16 0.01367 -0.00039 -0.00537
Ga17 0.00037 0.00064 0.00050
Ga18 0.01616 -0.01598 0.02344
Ga19 0.00055 -0.00056 -0.00100
Ga20 -0.00811 0.00188 0.00212
Ga21 0.00062 0.00160 -0.00121
Ga22 -0.00015 -0.00148 -0.00054
Ga23 0.00136 -0.00137 -0.00053
Ga24 0.00039 -0.00006 -0.00089
Ga25 -0.00067 0.00026 -0.00009
Ga26 -0.00007 -0.00091 0.00076
Ga27 -0.10549 -0.02901 -0.05361
Ga28 0.00346 0.00006 -0.00003
Ga29 0.00049 0.00054 0.00116
Ga30 0.00109 0.00066 0.00011
Ga31 -0.00091 -0.00047 -0.00081
Ga32 0.00131 0.01055 -0.00568

Ga27 moved by -0.01500 0.00002 -0.00004; energy -181670.408999
Co1 -0.00346 -0.00284 -0.00423
Co2 0.00074 -0.00285 -0.00018
Co3 -0.00144 0.00220 -0.00052
Co4 -0.03695 -0.02102 -0.00909
Zn1 -0.00097 0.00015 -0.00044
Zn2 -0.00213 -0.00165 0.00047
Zn3 0.00055 -0.00021 0.00032
Zn4 -0.00129 0.00177 0.00197
Zn5 0.00036 -0.00116 -0.00049
Zn6 -0.00062 -0.00160 -0.00073
Zn7 -0.00014 -0.00081 0.00105
Zn8 0.00083 0.00140 0.00019
Zn9 0.00007 0.00031 0.00014
Zn10 0.00100 0.00021 -0.00060
Zn11 -0.00029 0.00066 -0.00049
Zn12 -0.01598 0.00468 0.00952
Ga1 -0.00145 -0.00127 -0.00071
Ga2 0.00192 -0.00079 -0.00001
Ga3 0.00133 0.00191 0.00092
Ga4 0.00064 -0.00091 -0.00075
Ga5 -0.00055 0.00107 -0.00117
Ga6 -0.00106 -0.00087 0.00025
Ga7 0.00032 -0.00020 -0.00013
Ga8 0.00003 -0.00156 -0.00001
Ga9 -0.00203 -0.00030 0.00054
Ga10 -0.00030 0.00071 0.00082
Ga11 -0.00040 0.00016 0.00013
Ga12 -0.00013 0.00171 0.00017
Ga13 -0.00024 0.00126 0.00032
Ga14 -0.00016 -0.00689 0.00246
Ga15 -0.00912 -0.00296 -0.03761
Ga16 -0.01534 0.00232 0.00587
Ga17 -0.00013 0.00031 0.00072
Ga18 -0.01572 0.01397 -0.02353
Ga19 0.00075 0.00014 -0.00015
Ga20 0.00700 -0.00194 -0.00094
Ga21 -0.00051 0.00113 0.00141
Ga22 -0.00077 -0.00145 -0.00056
Ga23 0.00099 -0.00046 -0.00071
Ga24 -0.00052 -0.00023 0.00103
Ga25 -0.00147 -0.00076 0.00090
Ga26 0.00061 0.00054 -0.00021
Ga27 0.10115 0.02698 0.05130
Ga28 -0.00465 -0.00123 -0.00131
Ga29 0.00037 -0.00040 -0.00059
Ga30 0.00005 0.00038 -0.00043
Ga31 -0.00027 0.00040 -0.00069
Ga32 -0.00063 -0.01001 0.00580

Ga27 moved by 0.00064 0.01499 -0.00012; energy -181670.409207
Co1 0.00169 0.00176 0.00172
Co2 0.00304 0.00068 -0.00083
Co3 0.00019 0.00034 0.00177
Co4 0.02466 0.01614 0.00550
Zn1 -0.00066 -0.00032 0.00056
Zn2 -0.00192 -0.00220 -0.00070
Zn3 0.00019 0.00124 -0.00122
Zn4 -0.00100 -0.00002 0.00273
Zn5 0.00079 0.00190 0.00080
Zn6 0.00089 -0.00073 0.00298
Zn7 -0.00045 -0.00028 0.00008
Zn8 0.00115 0.00149 0.00012
Zn9 -0.00022 0.00060 0.00049
Zn10 0.00069 -0.00015 -0.00082
Zn11 -0.00028 0.00070 -0.00024
Zn12 0.00203 -0.00380 0.00196
Ga1 -0.00102 -0.00151 -0.00063
Ga2 0.00165 -0.00033 -0.00041
Ga3 0.00173 0.00151 0.00193
Ga4 0.00118 -0.00050 -0.00148
Ga5 -0.00076 0.00143 -0.00106
Ga6 -0.00073 -0.00003 -0.00149
Ga7 0.00163 -0.00126 -0.00051
Ga8 0.00038 -0.00171 -0.00012
Ga9 -0.00173 -0.00041 0.00009
Ga10 -0.00099 0.00140 0.00010
Ga11 -0.00120 0.00047 0.00134
Ga12 -0.00121 0.00219 -0.00090
Ga13 -0.00062 0.00587 0.00133
Ga14 0.00402 0.00803 -0.00496
Ga15 0.00527 -0.00260 0.01273
Ga16 -0.00033 -0.00272 0.00050
Ga17 0.00115 -0.00002 0.00004
Ga18 -0.01011 -0.00192 -0.01017
Ga19 0.00054 -0.00031 -0.00065
Ga20 -0.00423 0.02441 0.02401
Ga21 -0.00036 0.00114 0.00035
Ga22 -0.00075 -0.00123 -0.00030
Ga23 0.00080 -0.00133 -0.00095
Ga24 0.00005 0.00000 -0.00057
Ga25 -0.00095 -0.00048 0.00076
Ga26 0.00017 0.00077 -0.00087
Ga27 -0.03347 -0.06392 -0.02294
Ga28 -0.00043 0.00157 -0.00183
Ga29 0.00166 0.00098 0.00103
Ga30 0.00054 0.00125 0.00010
Ga31 -0.00043 0.00058 -0.00059
Ga32 0.00776 0.01132 -0.00877

Ga27 moved by -0.00064 -0.01499 0.00012; energy -181670.409256
Co1 -0.00328 -0.00295 -0.00221
Co2 0.00221 -0.00163 -0.00001
Co3 -0.00125 0.00305 -0.00093
Co4 -0.02304 -0.01751 -0.00558
Zn1 -0.00098 0.00101 -0.00070
Zn2 -0.00133 -0.00160 0.00023
Zn3 0.00032 0.00078 0.00020
Zn4 -0.00209 0.00133 0.00120
Zn5 0.00081 -0.00063 -0.00060
Zn6 -0.00134 -0.00037 0.00064
Zn7 -0.00110 -0.00100 0.00030
Zn8 0.00042 0.00195 0.00067
Zn9 -0.00025 -0.00041 0.00016
Zn10 0.00097 -0.00013 -0.00017
Zn11 -0.00048 0.00003 -0.00043
Zn12 0.00179 0.00444 -0.00057
Ga1 -0.00082 0.00015 -0.00015
Ga2 0.00146 -0.00032 -0.00024
Ga3 0.00126 0.00172 0.00049
Ga4 -0.00026 -0.00167 -0.00011
Ga5 -0.00024 0.00115 -0.00097
Ga6 -0.00127 -0.00151 0.00143
Ga7 0.00011 -0.00071 -0.00130
Ga8 0.00014 -0.00164 -0.00004
Ga9 -0.00079 0.00001 -0.00120
Ga10 0.00009 0.00058 0.00125
Ga11 0.00112 -0.00060 -0.00212
Ga12 0.00039 -0.00091 -0.00035
Ga13 0.00132 -0.00721 -0.00104
Ga14 -0.00372 -0.00821 0.00535
Ga15 -0.00345 0.00542 -0.01079
Ga16 -0.00185 0.00469 0.00033
Ga17 -0.00095 0.00102 0.00116
Ga18 0.01024 0.00050 0.00932
Ga19 0.00076 -0.00011 -0.00051
Ga20 0.00300 -0.02334 -0.02163
Ga21 0.00048 0.00159 -0.00015
Ga22 -0.00016 -0.00171 -0.00082
Ga23 0.00156 -0.00050 -0.00028
Ga24 -0.00018 -0.00030 0.00072
Ga25 -0.00120 -0.00002 0.00005
Ga26 0.00039 -0.00113 0.00142
Ga27 0.03049 0.06212 0.02000
Ga28 -0.00079 -0.00269 0.00049
Ga29 -0.00083 -0.00085 -0.00045
Ga30 0.00059 -0.00022 -0.00041
Ga31 -0.00075 -0.00062 -0.00088
Ga32 -0.00749 -0.01106 0.00925

Ga27 moved by 0.00145 0.00513 0.01402; energy -181670.408539
Co1 -0.00066 -0.00002 0.00116
Co2 0.00349 0.00347 -0.00084
Co3 -0.00078 0.00035 0.00170
Co4 0.02961 0.01502 0.01179
Zn1 -0.00043 0.00056 0.00056
Zn2 -0.00197 -0.00306 -0.00082
Zn3 -0.00089 0.00168 -0.00196
Zn4 -0.00219 0.00082 0.00178
Zn5 0.00102 0.00170 0.00114
Zn6 0.00235 0.00045 0.00404
Zn7 -0.00195 0.00008 -0.00034
Zn8 0.00117 0.00160 0.00021
Zn9 -0.00031 0.00023 0.00024
Zn10 0.00080 -0.00064 0.00136
Zn11 -0.00031 0.00046 0.00000
Zn12 -0.00654 0.00183 0.00509
Ga1 -0.00117 -0.00130 -0.00030
Ga2 0.00141 -0.00040 -0.00034
Ga3 0.00173 0.00178 0.00183
Ga4 0.00069 -0.00086 -0.00104
Ga5 -0.00051 0.00115 -0.00077
Ga6 -0.00044 -0.00051 0.00084
Ga7 0.00109 -0.00196 -0.00118
Ga8 0.00108 -0.00186 -0.00008
Ga9 -0.00197 -0.00042 0.00134
Ga10 -0.00121 0.00116 0.00072
Ga11 -0.00095 0.00127 -0.00016
Ga12 -0.00135 0.00069 -0.00091
Ga13 0.00101 -0.00055 -0.00057
Ga14 0.00038 -0.00019 -0.00249
Ga15 0.03758 0.00981 0.08228
Ga16 -0.00317 0.00110 -0.00131
Ga17 0.00122 0.00040 0.00073
Ga18 0.01712 -0.01456 0.01260
Ga19 0.00069 0.00000 -0.00066
Ga20 -0.00418 0.02972 0.02039
Ga21 -0.00101 0.00222 0.00275
Ga22 -0.00096 -0.00122 -0.00026
Ga23 0.00080 -0.00127 -0.00081
Ga24 -0.00015 -0.00050 -0.00010
Ga25 -0.00103 -0.00030 0.00087
Ga26 0.00048 -0.00107 -0.00036
Ga27 -0.06838 -0.04392 -0.13831
Ga28 -0.00061 0.00200 -0.00141
Ga29 0.00118 0.00050 -0.00046
Ga30 0.00064 0.00098 -0.00007
Ga31 -0.00051 -0.00013 -0.00133
Ga32 -0.00191 -0.00632 0.00344

Ga27 moved by -0.00145 -0.00513 -0.01402; energy -181670.408605
Co1 -0.00092 -0.00118 -0.00169
Co2 0.00180 -0.00432 0.00001
Co3 -0.00029 0.00301 -0.00085
Co4 -0.02828 -0.01635 -0.01230
Zn1 -0.00121 0.00011 -0.00068
Zn2 -0.00129 -0.00077 0.00035
Zn3 0.00139 0.00034 0.00092
Zn4 -0.00095 0.00052 0.00214
Zn5 0.00056 -0.00043 -0.00095
Zn6 -0.00276 -0.00154 -0.00042
Zn7 0.00039 -0.00135 0.00074
Zn8 0.00040 0.00185 0.00058
Zn9 -0.00017 -0.00004 0.00040
Zn10 0.00085 0.00036 -0.00235
Zn11 -0.00046 0.00027 -0.00069
Zn12 0.01006 -0.00115 -0.00370
Ga1 -0.00066 -0.00010 -0.00047
Ga2 0.00170 -0.00025 -0.00031
Ga3 0.00128 0.00145 0.00060
Ga4 0.00020 -0.00133 -0.00057
Ga5 -0.00049 0.00143 -0.00126
Ga6 -0.00154 -0.00101 -0.00091
Ga7 0.00063 -0.00002 -0.00066
Ga8 -0.00056 -0.00150 -0.00009
Ga9 -0.00050 0.00002 -0.00248
Ga10 0.00029 0.00081 0.00061
Ga11 0.00087 -0.00139 -0.00059
Ga12 0.00049 0.00059 -0.00034
Ga13 -0.00042 -0.00029 0.00082
Ga14 -0.00023 -0.00030 0.00311
Ga15 -0.03838 -0.00745 -0.08570
Ga16 0.00101 0.00088 0.00213
Ga17 -0.00101 0.00054 0.00049
Ga18 -0.01666 0.01260 -0.01335
Ga19 0.00061 -0.00042 -0.00050
Ga20 0.00292 -0.02822 -0.01832
Ga21 0.00112 0.00053 -0.00252
Ga22 0.00006 -0.00170 -0.00086
Ga23 0.00156 -0.00057 -0.00041
Ga24 0.00003 0.00020 0.00023
Ga25 -0.00112 -0.00020 -0.00006
Ga26 0.00008 0.00070 0.00091
Ga27 0.06805 0.04192 0.14187
Ga28 -0.00062 -0.00315 0.00006
Ga29 -0.00033 -0.00035 0.00105
Ga30 0.00050 0.00003 -0.00024
Ga31 -0.00066 0.00009 -0.00016
Ga32 0.00263 0.00708 -0.00361

Ga28 moved by 0.01500 -0.00002 0.00004; energy -181670.409122
Co1 -0.00020 -0.00086 -0.00169
Co2 0.00424 0.00185 0.00012
Co3 0.00184 0.00386 -0.00395
Co4 0.01865 0.00664 -0.00285
Zn1 -0.00097 0.00059 0.00012
Zn2 -0.00133 -0.00163 -0.00132
Zn3 0.00026 0.00106 0.00003
Zn4 -0.00145 0.00072 0.00196
Zn5 0.01992 -0.01615 -0.02037
Zn6 0.00034 -0.00050 -0.00026
Zn7 -0.00052 -0.00082 0.00038
Zn8 0.00097 0.00184 0.00045
Zn9 -0.00014 -0.00006 0.00016
Zn10 0.00094 0.00004 0.00007
Zn11 0.00062 -0.00007 0.00006
Zn12 -0.00390 0.00106 -0.00046
Ga1 -0.00033 0.00775 0.00469
Ga2 0.00197 -0.00050 -0.00061
Ga3 0.00178 0.00196 0.00131
Ga4 0.00062 -0.00055 -0.00153
Ga5 -0.00054 0.00114 -0.00107
Ga6 -0.00126 0.00055 0.00064
Ga7 0.00093 -0.00126 -0.00077
Ga8 0.00029 -0.00216 -0.00047
Ga9 -0.00120 -0.00049 -0.00094
Ga10 -0.00041 0.00103 0.00094
Ga11 0.00021 -0.00010 -0.00028
Ga12 0.00039 0.00023 -0.00010
Ga13 0.00026 -0.00076 0.00053
Ga14 0.01149 -0.00140 0.00660
Ga15 0.00091 0.00012 0.00015
Ga16 -0.00104 0.00652 0.00336
Ga17 0.00020 0.00020 0.00050
Ga18 0.00049 0.00114 -0.00149
Ga19 0.00053 0.00007 -0.00039
Ga20 0.01716 -0.00396 0.01021
Ga21 0.00069 0.00078 0.00041
Ga22 -0.00075 -0.00130 -0.00050
Ga23 0.00104 -0.00107 0.00055
Ga24 -0.00020 -0.00037 0.00085
Ga25 -0.00122 -0.00027 0.00025
Ga26 0.00918 0.00360 -0.02991
Ga27 0.00317 -0.00047 -0.00074
Ga28 -0.08432 -0.00879 0.03665
Ga29 0.00032 -0.00026 0.00054
Ga30 0.00024 0.00006 0.00009
Ga31 -0.00045 0.00033 -0.00165
Ga32 0.00057 0.00065 -0.00027

Ga28 moved by -0.01500 0.00002 -0.00004; energy -181670.409036
Co1 -0.00138 -0.00029 0.00123
Co2 0.00103 -0.00269 -0.00099
Co3 -0.00289 -0.00047 0.00477
Co4 -0.01956 -0.00940 0.00293
Zn1 -0.00068 0.00009 -0.00025
Zn2 -0.00192 -0.00216 0.00088
Zn3 0.00026 0.00096 -0.00105
Zn4 -0.00168 0.00060 0.00197
Zn5 -0.01903 0.01804 0.02148
Zn6 -0.00080 -0.00061 0.00384
Zn7 -0.00103 -0.00045 0.00001
Zn8 0.00060 0.00161 0.00033
Zn9 -0.00033 0.00024 0.00050
Zn10 0.00071 -0.00032 -0.00106
Zn11 -0.00139 0.00080 -0.00073
Zn12 0.00757 -0.00012 0.00174
Ga1 -0.00150 -0.00900 -0.00537
Ga2 0.00114 -0.00016 -0.00003
Ga3 0.00122 0.00128 0.00112
Ga4 0.00030 -0.00163 -0.00010
Ga5 -0.00044 0.00143 -0.00098
Ga6 -0.00072 -0.00209 -0.00070
Ga7 0.00081 -0.00070 -0.00101
Ga8 0.00023 -0.00119 0.00030
Ga9 -0.00132 0.00009 -0.00018
Ga10 -0.00049 0.00097 0.00041
Ga11 -0.00030 -0.00003 -0.00046
Ga12 -0.00123 0.00104 -0.00114
Ga13 0.00034 -0.00012 -0.00028
Ga14 -0.01166 0.00105 -0.00628
Ga15 0.00067 0.00247 0.00126
Ga16 -0.00104 -0.00460 -0.00257
Ga17 0.00000 0.00077 0.00074
Ga18 -0.00047 -0.00271 0.00057
Ga19 0.00077 -0.00048 -0.00075
Ga20 -0.01754 0.00393 -0.00822
Ga21 -0.00058 0.00195 -0.00022
Ga22 -0.00016 -0.00163 -0.00061
Ga23 0.00130 -0.00074 -0.00178
Ga24 0.00007 0.00007 -0.00070
Ga25 -0.00094 -0.00023 0.00056
Ga26 -0.00895 -0.00395 0.03028
Ga27 -0.00495 -0.00047 0.00009
Ga28 0.08510 0.00780 -0.03956
Ga29 0.00053 0.00041 0.00003
Ga30 0.00090 0.00096 -0.00041
Ga31 -0.00073 -0.00038 0.00016
Ga32 0.00016 0.00008 0.00023

Ga28 moved by 0.00064 0.01499 -0.00012; energy -181670.409226
Co1 -0.00062 -0.00156 -0.00142
Co2 0.00364 0.00161 0.00057
Co3 0.00099 0.00303 -0.00165
Co4 0.01040 0.00705 -0.00273
Zn1 -0.00085 0.00066 -0.00012
Zn2 -0.00146 -0.00197 -0.00024
Zn3 0.00004 0.00110 0.00080
Zn4 -0.00107 0.00059 0.00176
Zn5 -0.01118 0.00276 0.00899
Zn6 -0.00017 -0.00015 0.00025
Zn7 -0.00047 -0.00029 -0.00018
Zn8 0.00107 0.00171 0.00034
Zn9 -0.00026 0.00026 -0.00002
Zn10 0.00063 0.00027 -0.00110
Zn11 -0.00008 0.00034 -0.00102
Zn12 -0.00204 0.03051 -0.02147
Ga1 0.00539 0.00867 0.00790
Ga2 0.00183 -0.00024 -0.00020
Ga3 0.00150 0.00174 0.00171
Ga4 0.00035 -0.00065 0.00020
Ga5 -0.00066 0.00136 -0.00078
Ga6 -0.00083 0.00018 0.00065
Ga7 0.00066 -0.00053 -0.00078
Ga8 0.00016 -0.00176 0.00006
Ga9 -0.00117 -0.00065 -0.00010
Ga10 -0.00055 0.00099 0.00117
Ga11 0.00004 0.00076 -0.00046
Ga12 -0.00147 0.00444 -0.00218
Ga13 -0.00011 0.00012 0.00032
Ga14 0.00074 -0.00311 0.00042
Ga15 0.00026 0.00147 0.00154
Ga16 0.00202 0.00798 0.00584
Ga17 0.00018 0.00037 0.00017
Ga18 -0.00012 0.00038 -0.00093
Ga19 0.00086 -0.00016 -0.00038
Ga20 -0.00117 -0.00288 -0.00155
Ga21 0.00028 0.00131 -0.00083
Ga22 -0.00018 -0.00110 -0.00127
Ga23 0.00123 -0.00056 -0.00115
Ga24 -0.00016 0.00017 -0.00003
Ga25 -0.00131 -0.00027 0.00027
Ga26 0.00490 -0.00135 -0.01156
Ga27 -0.00007 0.00166 0.00157
Ga28 -0.01256 -0.06646 0.01968
Ga29 0.00067 0.00009 0.00027
Ga30 -0.00035 0.00173 -0.00158
Ga31 0.00011 0.00039 -0.00107
Ga32 0.00097 -0.00002 0.00032

Ga28 moved by -0.00064 -0.01499 0.00012; energy -181670.409193
Co1 -0.00096 0.00035 0.00095
Co2 0.00169 -0.00240 -0.00141
Co3 -0.00203 0.00034 0.00248
Co4 -0.01063 -0.00903 0.00250
Zn1 -0.00080 0.00002 -0.00001
Zn2 -0.00179 -0.00183 -0.00019
Zn3 0.00048 0.00092 -0.00183
Zn4 -0.00204 0.00071 0.00216
Zn5 0.01256 -0.00165 -0.00867
Zn6 -0.00027 -0.00095 0.00334
Zn7 -0.00108 -0.00099 0.00057
Zn8 0.00050 0.00174 0.00045
Zn9 -0.00021 -0.00008 0.00065
Zn10 0.00101 -0.00054 0.00010
Zn11 -0.00067 0.00040 0.00032
Zn12 0.00582 -0.03124 0.02415
Ga1 -0.00684 -0.00967 -0.00820
Ga2 0.00128 -0.00042 -0.00044
Ga3 0.00150 0.00148 0.00073
Ga4 0.00057 -0.00151 -0.00181
Ga5 -0.00032 0.00122 -0.00126
Ga6 -0.00116 -0.00172 -0.00071
Ga7 0.00108 -0.00143 -0.00101
Ga8 0.00036 -0.00160 -0.00022
Ga9 -0.00134 0.00025 -0.00102
Ga10 -0.00036 0.00100 0.00017
Ga11 -0.00012 -0.00089 -0.00028
Ga12 0.00053 -0.00270 0.00092
Ga13 0.00068 -0.00097 -0.00008
Ga14 -0.00048 0.00269 0.00023
Ga15 0.00129 0.00112 -0.00013
Ga16 -0.00423 -0.00621 -0.00525
Ga17 0.00001 0.00060 0.00106
Ga18 0.00013 -0.00197 0.00001
Ga19 0.00044 -0.00025 -0.00076
Ga20 -0.00007 0.00310 0.00283
Ga21 -0.00017 0.00143 0.00104
Ga22 -0.00074 -0.00183 0.00018
Ga23 0.00111 -0.00127 -0.00008
Ga24 0.00002 -0.00048 0.00018
Ga25 -0.00084 -0.00024 0.00054
Ga26 -0.00451 0.00077 0.01257
Ga27 -0.00169 -0.00259 -0.00222
Ga28 0.01214 0.06667 -0.02332
Ga29 0.00018 0.00006 0.00033
Ga30 0.00147 -0.00069 0.00122
Ga31 -0.00128 -0.00044 -0.00042
Ga32 -0.00023 0.00070 -0.00035

Ga28 moved by 0.00145 0.00513 0.01402; energy -181670.408861
Co1 -0.00051 -0.00053 0.00018
Co2 0.00284 -0.00120 -0.00001
Co3 0.00264 0.00314 -0.00098
Co4 -0.00334 -0.00051 0.00608
Zn1 -0.00075 0.00073 0.00019
Zn2 -0.00151 -0.00181 -0.00008
Zn3 0.00014 0.00089 0.00091
Zn4 -0.00154 0.00052 0.00226
Zn5 -0.01954 0.01201 0.01168
Zn6 -0.00108 -0.00165 0.00360
Zn7 -0.00103 -0.00075 -0.00022
Zn8 0.00086 0.00147 0.00084
Zn9 -0.00022 -0.00004 0.00027
Zn10 0.00096 0.00013 -0.00049
Zn11 -0.00001 0.00103 -0.00090
Zn12 0.00147 -0.01049 0.00259
Ga1 0.00414 0.01284 0.01108
Ga2 0.00169 -0.00046 -0.00006
Ga3 0.00108 0.00187 0.00182
Ga4 0.00036 -0.00038 0.00117
Ga5 -0.00061 0.00124 -0.00094
Ga6 0.00004 -0.00069 -0.00058
Ga7 0.00055 -0.00096 -0.00065
Ga8 0.00027 -0.00194 0.00033
Ga9 -0.00098 0.00005 -0.00066
Ga10 0.00016 0.00110 0.00074
Ga11 0.00011 0.00012 -0.00049
Ga12 -0.00070 0.00267 -0.00177
Ga13 0.00023 -0.00024 0.00035
Ga14 0.00332 -0.00263 0.00011
Ga15 0.00028 0.00286 0.00053
Ga16 0.00053 0.00699 0.00189
Ga17 0.00050 -0.00050 0.00045
Ga18 -0.00022 -0.00080 0.00026
Ga19 0.00067 -0.00048 0.00028
Ga20 0.01036 -0.00502 0.00900
Ga21 0.00040 0.00134 0.00193
Ga22 0.00003 -0.00127 -0.00057
Ga23 0.00108 -0.00070 0.00060
Ga24 0.00018 0.00008 0.00003
Ga25 -0.00124 -0.00008 0.00092
Ga26 -0.02507 -0.00944 0.06907
Ga27 0.00033 -0.00082 -0.00010
Ga28 0.02346 -0.00736 -0.11856
Ga29 0.00042 -0.00003 -0.00030
Ga30 0.00061 -0.00026 -0.00075
Ga31 -0.00138 -0.00095 -0.00133
Ga32 -0.00001 0.00092 0.00027

Ga28 moved by -0.00145 -0.00513 -0.01402; energy -181670.408901
Co1 -0.00106 -0.00069 -0.00065
Co2 0.00244 0.00031 -0.00084
Co3 -0.00374 0.00024 0.00180
Co4 0.00398 -0.00108 -0.00660
Zn1 -0.00090 -0.00005 -0.00033
Zn2 -0.00173 -0.00197 -0.00033
Zn3 0.00038 0.00110 -0.00197
Zn4 -0.00157 0.00080 0.00167
Zn5 0.02039 -0.01049 -0.01125
Zn6 0.00062 0.00052 0.00000
Zn7 -0.00052 -0.00052 0.00061
Zn8 0.00071 0.00197 -0.00005
Zn9 -0.00025 0.00022 0.00038
Zn10 0.00068 -0.00041 -0.00050
Zn11 -0.00075 -0.00029 0.00021
Zn12 0.00224 0.01128 -0.00134
Ga1 -0.00553 -0.01345 -0.01137
Ga2 0.00142 -0.00021 -0.00058
Ga3 0.00192 0.00136 0.00059
Ga4 0.00055 -0.00177 -0.00273
Ga5 -0.00037 0.00133 -0.00110
Ga6 -0.00203 -0.00084 0.00049
Ga7 0.00118 -0.00101 -0.00115
Ga8 0.00025 -0.00140 -0.00050
Ga9 -0.00152 -0.00044 -0.00046
Ga10 -0.00105 0.00089 0.00062
Ga11 -0.00019 -0.00025 -0.00025
Ga12 -0.00015 -0.00131 0.00048
Ga13 0.00035 -0.00062 -0.00010
Ga14 -0.00319 0.00226 0.00049
Ga15 0.00127 -0.00026 0.00089
Ga16 -0.00267 -0.00516 -0.00115
Ga17 -0.00028 0.00147 0.00076
Ga18 0.00027 -0.00076 -0.00119
Ga19 0.00062 0.00007 -0.00142
Ga20 -0.01107 0.00498 -0.00755
Ga21 -0.00028 0.00138 -0.00169
Ga22 -0.00095 -0.00166 -0.00053
Ga23 0.00124 -0.00109 -0.00186
Ga24 -0.00031 -0.00038 0.00012
Ga25 -0.00091 -0.00042 -0.00012
Ga26 0.02719 0.00989 -0.07163
Ga27 -0.00208 -0.00005 -0.00054
Ga28 -0.02649 0.00437 0.11985
Ga29 0.00043 0.00019 0.00088
Ga30 0.00052 0.00127 0.00042
Ga31 0.00018 0.00087 -0.00015
Ga32 0.00075 -0.00019 -0.00032

Ga29 moved by 0.01500 -0.00002 0.00004; energy -181670.409397
Co1 0.00863 -0.01193 0.01277
Co2 0.01362 -0.01394 0.01492
Co3 -0.00112 0.00108 0.00110
Co4 -0.00037 -0.00163 0.00020
Zn1 -0.00046 0.00010 0.00032
Zn2 -0.00158 -0.00187 -0.00043
Zn3 0.00020 0.00004 0.00015
Zn4 -0.00045 -0.00012 -0.00020
Zn5 0.00113 0.00076 -0.00027
Zn6 -0.00027 -0.00036 0.00174
Zn7 -0.00115 -0.00067 0.00017
Zn8 0.00045 0.00163 0.00031
Zn9 -0.00070 -0.00048 0.00019
Zn10 0.00085 -0.00026 -0.00100
Zn11 -0.00058 0.00062 -0.00016
Zn12 0.00170 0.00056 0.00068
Ga1 -0.00113 -0.00242 0.00059
Ga2 0.00208 -0.00091 0.00085
Ga3 0.00135 0.00173 0.00070
Ga4 0.00071 -0.00115 -0.00079
Ga5 -0.00060 0.00128 -0.00111
Ga6 -0.00062 -0.00039 -0.00021
Ga7 0.00198 -0.00175 -0.00356
Ga8 0.00030 -0.00142 -0.00087
Ga9 -0.00110 -0.00052 -0.00045
Ga10 -0.00036 0.00081 0.00046
Ga11 0.01018 0.00016 0.00151
Ga12 0.00008 0.00447 -0.00124
Ga13 0.00997 -0.00017 0.00168
Ga14 0.00069 0.00025 0.00020
Ga15 0.00077 0.00446 0.00005
Ga16 -0.00042 -0.00458 -0.00050
Ga17 0.00047 0.00027 0.00086
Ga18 -0.00043 -0.00101 -0.00030
Ga19 0.00054 0.00004 -0.00058
Ga20 -0.00049 0.00031 0.00094
Ga21 -0.00019 0.00163 0.00030
Ga22 -0.00099 0.00160 0.00576
Ga23 0.00124 -0.00075 -0.00041
Ga24 -0.00045 -0.00003 0.00036
Ga25 -0.00085 -0.00035 0.00021
Ga26 0.00015 -0.00012 0.00023
Ga27 -0.00083 0.00082 0.00003
Ga28 -0.00071 -0.00036 -0.00075
Ga29 -0.04170 0.02609 -0.03867
Ga30 0.00079 0.00173 0.00023
Ga31 0.00035 -0.00630 -0.00236
Ga32 -0.00070 0.00302 0.00638

Ga29 moved by -0.01500 0.00002 -0.00004; energy -181670.409399
Co1 -0.01015 0.01116 -0.01378
Co2 -0.00832 0.01261 -0.01514
Co3 0.00006 0.00229 -0.00026
Co4 0.00081 -0.00010 -0.00064
Zn1 -0.00118 0.00058 -0.00046
Zn2 -0.00168 -0.00193 -0.00002
Zn3 0.00031 0.00196 -0.00118
Zn4 -0.00260 0.00144 0.00411
Zn5 0.00045 0.00049 0.00048
Zn6 -0.00018 -0.00075 0.00186
Zn7 -0.00040 -0.00061 0.00022
Zn8 0.00112 0.00182 0.00048
Zn9 0.00024 0.00066 0.00045
Zn10 0.00081 -0.00002 0.00002
Zn11 -0.00019 0.00010 -0.00052
Zn12 0.00203 0.00017 0.00074
Ga1 -0.00070 0.00106 -0.00137
Ga2 0.00103 0.00028 -0.00148
Ga3 0.00165 0.00149 0.00171
Ga4 0.00020 -0.00102 -0.00082
Ga5 -0.00038 0.00129 -0.00094
Ga6 -0.00139 -0.00113 0.00014
Ga7 -0.00031 -0.00021 0.00182
Ga8 0.00022 -0.00193 0.00070
Ga9 -0.00138 0.00011 -0.00067
Ga10 -0.00054 0.00117 0.00089
Ga11 -0.01049 -0.00029 -0.00245
Ga12 -0.00084 -0.00314 -0.00002
Ga13 -0.00917 -0.00069 -0.00125
Ga14 -0.00049 -0.00067 0.00040
Ga15 0.00073 -0.00190 0.00138
Ga16 -0.00165 0.00663 0.00128
Ga17 -0.00031 0.00069 0.00036
Ga18 0.00046 -0.00053 -0.00062
Ga19 0.00076 -0.00046 -0.00057
Ga20 -0.00067 -0.00019 0.00038
Ga21 0.00031 0.00111 -0.00008
Ga22 0.00013 -0.00453 -0.00691
Ga23 0.00111 -0.00108 -0.00083
Ga24 0.00031 -0.00027 -0.00022
Ga25 -0.00132 -0.00016 0.00059
Ga26 0.00040 -0.00023 0.00033
Ga27 -0.00095 -0.00167 -0.00065
Ga28 -0.00050 -0.00086 -0.00058
Ga29 0.04252 -0.02585 0.03918
Ga30 0.00036 -0.00073 -0.00056
Ga31 -0.00157 0.00614 0.00086
Ga32 0.00134 -0.00232 -0.00639

Ga29 moved by 0.00064 0.01499 -0.00012; energy -181670.409062
Co1 -0.01045 0.02361 -0.02305
Co2 -0.00924 0.02428 -0.02512
Co3 -0.00075 0.00037 -0.00060
Co4 -0.00033 -0.00203 -0.00099
Zn1 -0.00148 -0.00009 -0.00159
Zn2 -0.00192 -0.00167 -0.00015
Zn3 0.00071 0.00239 -0.00062
Zn4 -0.00015 -0.00106 -0.00029
Zn5 0.00092 0.00033 -0.00026
Zn6 -0.00011 -0.00057 0.00162
Zn7 -0.00086 -0.00075 0.00004
Zn8 0.00054 0.00165 0.00024
Zn9 -0.00077 -0.00024 0.00031
Zn10 0.00047 0.00008 0.00031
Zn11 -0.00095 0.00081 -0.00049
Zn12 0.00171 0.00086 0.00049
Ga1 -0.00029 0.00143 -0.00084
Ga2 0.00099 -0.00043 -0.00264
Ga3 0.00134 0.00154 0.00136
Ga4 0.00086 -0.00113 -0.00118
Ga5 -0.00083 0.00142 -0.00052
Ga6 -0.00062 -0.00105 -0.00062
Ga7 0.00275 -0.00319 -0.00419
Ga8 -0.00025 -0.00148 0.00050
Ga9 -0.00328 0.00142 -0.00142
Ga10 -0.00034 0.00092 0.00069
Ga11 -0.00123 -0.00285 -0.00155
Ga12 0.00674 0.00958 -0.00473
Ga13 0.00028 -0.00295 -0.00098
Ga14 0.00066 0.00061 0.00008
Ga15 0.00745 0.00975 -0.00303
Ga16 -0.00768 0.00970 0.00189
Ga17 -0.00222 0.00121 -0.00053
Ga18 -0.00046 -0.00091 -0.00062
Ga19 0.00059 -0.00023 -0.00079
Ga20 -0.00004 0.00023 0.00059
Ga21 0.00013 0.00121 -0.00019
Ga22 0.00016 -0.00170 0.00205
Ga23 0.00192 -0.00064 -0.00071
Ga24 0.00005 -0.00049 0.00051
Ga25 -0.00126 -0.00011 0.00120
Ga26 -0.00013 -0.00003 0.00009
Ga27 -0.00040 0.00051 -0.00020
Ga28 -0.00095 -0.00056 -0.00076
Ga29 0.02455 -0.08044 0.06253
Ga30 0.00136 0.00116 -0.00004
Ga31 -0.00774 0.00896 0.00184
Ga32 0.00053 0.00056 0.00239

Ga29 moved by -0.00064 -0.01499 0.00012; energy -181670.409166
Co1 0.00822 -0.02408 0.02098
Co2 0.01530 -0.02588 0.02593
Co3 -0.00030 0.00295 0.00146
Co4 0.00075 0.00035 0.00056
Zn1 -0.00017 0.00077 0.00146
Zn2 -0.00134 -0.00213 -0.00031
Zn3 -0.00021 -0.00038 -0.00041
Zn4 -0.00292 0.00237 0.00419
Zn5 0.00067 0.00093 0.00044
Zn6 -0.00034 -0.00055 0.00197
Zn7 -0.00069 -0.00053 0.00035
Zn8 0.00103 0.00180 0.00056
Zn9 0.00032 0.00042 0.00036
Zn10 0.00119 -0.00035 -0.00126
Zn11 0.00020 -0.00008 -0.00018
Zn12 0.00199 -0.00013 0.00094
Ga1 -0.00155 -0.00279 0.00007
Ga2 0.00214 -0.00021 0.00200
Ga3 0.00166 0.00168 0.00107
Ga4 0.00004 -0.00104 -0.00044
Ga5 -0.00016 0.00115 -0.00152
Ga6 -0.00137 -0.00049 0.00057
Ga7 -0.00106 0.00122 0.00245
Ga8 0.00077 -0.00186 -0.00067
Ga9 0.00078 -0.00181 0.00029
Ga10 -0.00056 0.00106 0.00066
Ga11 0.00124 0.00271 0.00084
Ga12 -0.00778 -0.00852 0.00370
Ga13 0.00021 0.00208 0.00119
Ga14 -0.00046 -0.00103 0.00052
Ga15 -0.00573 -0.00697 0.00426
Ga16 0.00535 -0.00749 -0.00106
Ga17 0.00243 -0.00025 0.00175
Ga18 0.00049 -0.00064 -0.00034
Ga19 0.00072 -0.00018 -0.00035
Ga20 -0.00111 -0.00012 0.00073
Ga21 -0.00002 0.00152 0.00041
Ga22 -0.00102 -0.00113 -0.00303
Ga23 0.00043 -0.00119 -0.00054
Ga24 -0.00019 0.00020 -0.00037
Ga25 -0.00090 -0.00039 -0.00043
Ga26 0.00069 -0.00033 0.00049
Ga27 -0.00133 -0.00138 -0.00041
Ga28 -0.00027 -0.00064 -0.00058
Ga29 -0.02382 0.08072 -0.06204
Ga30 -0.00026 -0.00014 -0.00030
Ga31 0.00679 -0.00928 -0.00340
Ga32 0.00013 0.00005 -0.00256

Ga29 moved by 0.00145 0.00513 0.01402; energy -181670.409121
Co1 0.00778 -0.01897 0.02830
Co2 0.01402 -0.02196 0.03018
Co3 -0.00006 0.00218 0.00091
Co4 0.00056 -0.00028 0.00056
Zn1 -0.00075 -0.00029 0.00038
Zn2 -0.00181 -0.00208 -0.00009
Zn3 -0.00004 0.00017 0.00063
Zn4 -0.00644 -0.00045 0.00677
Zn5 0.00073 0.00091 0.00011
Zn6 0.00002 -0.00079 0.00184
Zn7 -0.00063 -0.00044 -0.00038
Zn8 0.00102 0.00162 -0.00022
Zn9 -0.00078 0.00010 0.00023
Zn10 0.00016 -0.00007 -0.00109
Zn11 -0.00089 0.00090 -0.00036
Zn12 0.00170 0.00094 0.00056
Ga1 -0.00080 -0.00216 0.00102
Ga2 0.00171 -0.00090 0.00078
Ga3 0.00161 0.00148 0.00119
Ga4 0.00032 -0.00137 -0.00056
Ga5 -0.00032 0.00122 -0.00157
Ga6 -0.00114 -0.00054 0.00022
Ga7 -0.00461 -0.00239 0.00496
Ga8 -0.00044 -0.00212 0.00020
Ga9 0.00058 -0.00087 0.00097
Ga10 -0.00066 0.00080 0.00062
Ga11 0.00540 -0.00139 -0.00172
Ga12 -0.00034 -0.00136 -0.00279
Ga13 0.00543 -0.00162 -0.00129
Ga14 0.00019 0.00013 0.00010
Ga15 0.00074 -0.00055 -0.00117
Ga16 -0.00228 0.00162 -0.00073
Ga17 0.00156 -0.00050 0.00207
Ga18 -0.00036 -0.00026 -0.00016
Ga19 0.00083 -0.00040 -0.00085
Ga20 -0.00018 -0.00011 0.00093
Ga21 -0.00028 0.00166 0.00018
Ga22 0.00488 0.00529 0.01047
Ga23 0.00171 -0.00112 -0.00049
Ga24 -0.00071 -0.00012 0.00123
Ga25 -0.00161 -0.00061 0.00017
Ga26 0.00042 -0.00031 -0.00044
Ga27 0.00013 0.00065 -0.00135
Ga28 -0.00049 -0.00062 -0.00130
Ga29 -0.03087 0.03371 -0.08894
Ga30 0.00190 0.00179 -0.00106
Ga31 -0.00243 0.00132 -0.00174
Ga32 0.00551 0.00818 0.01273

Ga29 moved by -0.00145 -0.00513 -0.01402; energy -181670.409184
Co1 -0.00988 0.01911 -0.02990
Co2 -0.00813 0.01977 -0.02998
Co3 -0.00102 0.00119 -0.00010
Co4 -0.00010 -0.00145 -0.00095
Zn1 -0.00090 0.00095 -0.00054
Zn2 -0.00144 -0.00172 -0.00037
Zn3 0.00055 0.00185 -0.00166
Zn4 0.00323 0.00169 -0.00274
Zn5 0.00085 0.00034 0.00007
Zn6 -0.00049 -0.00032 0.00176
Zn7 -0.00092 -0.00084 0.00077
Zn8 0.00055 0.00183 0.00103
Zn9 0.00032 0.00008 0.00042
Zn10 0.00146 -0.00021 0.00008
Zn11 0.00014 -0.00019 -0.00031
Zn12 0.00201 -0.00019 0.00086
Ga1 -0.00103 0.00079 -0.00179
Ga2 0.00141 0.00028 -0.00138
Ga3 0.00138 0.00175 0.00124
Ga4 0.00060 -0.00079 -0.00106
Ga5 -0.00065 0.00136 -0.00049
Ga6 -0.00087 -0.00098 -0.00029
Ga7 0.00646 0.00050 -0.00685
Ga8 0.00096 -0.00123 -0.00038
Ga9 -0.00308 0.00046 -0.00209
Ga10 -0.00025 0.00118 0.00073
Ga11 -0.00551 0.00131 0.00102
Ga12 -0.00041 0.00277 0.00151
Ga13 -0.00483 0.00072 0.00149
Ga14 0.00000 -0.00055 0.00049
Ga15 0.00075 0.00304 0.00261
Ga16 0.00024 0.00020 0.00149
Ga17 -0.00138 0.00147 -0.00086
Ga18 0.00040 -0.00128 -0.00078
Ga19 0.00047 -0.00002 -0.00029
Ga20 -0.00097 0.00022 0.00039
Ga21 0.00039 0.00106 0.00003
Ga22 -0.00604 -0.00841 -0.01206
Ga23 0.00063 -0.00069 -0.00074
Ga24 0.00056 -0.00018 -0.00106
Ga25 -0.00051 0.00011 0.00065
Ga26 0.00014 -0.00003 0.00099
Ga27 -0.00185 -0.00150 0.00068
Ga28 -0.00073 -0.00060 -0.00002
Ga29 0.03166 -0.03360 0.08951
Ga30 -0.00081 -0.00080 0.00077
Ga31 0.00116 -0.00122 0.00031
Ga32 -0.00454 -0.00725 -0.01221

Ga30 moved by 0.01500 -0.00002 0.00004; energy -181670.409027
Co1 0.00091 0.00074 -0.00083
Co2 0.00590 0.00196 0.00299
Co3 0.03217 0.02010 0.00999
Co4 0.00078 -0.00139 0.00090
Zn1 -0.00106 0.00035 -0.00031
Zn2 -0.00127 -0.00194 -0.00035
Zn3 0.00039 0.00175 -0.00020
Zn4 -0.00105 0.00003 0.00149
Zn5 0.00078 0.00057 -0.00011
Zn6 -0.00033 -0.00043 0.00149
Zn7 -0.00068 -0.00030 0.00027
Zn8 0.00050 0.00203 -0.00040
Zn9 0.01299 -0.01328 0.01997
Zn10 0.00107 0.00007 -0.00014
Zn11 0.01709 -0.00359 -0.00855
Zn12 0.00158 0.00016 0.00070
Ga1 -0.00130 0.00096 -0.00117
Ga2 0.00136 0.00024 0.00012
Ga3 0.00214 0.00130 0.00046
Ga4 0.00041 -0.00056 -0.00121
Ga5 -0.00011 0.00057 -0.00148
Ga6 -0.00059 0.00156 0.00066
Ga7 0.00068 -0.00192 -0.00079
Ga8 0.00030 -0.00185 0.00015
Ga9 -0.00086 -0.00027 -0.00056
Ga10 -0.00060 0.00084 0.00091
Ga11 0.00068 -0.00078 -0.00041
Ga12 0.00993 0.00540 0.03578
Ga13 0.00055 -0.00051 -0.00033
Ga14 0.00022 0.00662 -0.00218
Ga15 0.00072 0.00047 0.00012
Ga16 -0.00146 0.00068 0.00017
Ga17 0.00079 0.00050 -0.00046
Ga18 -0.00025 -0.00107 -0.00075
Ga19 0.00147 0.00057 0.00326
Ga20 -0.00022 -0.00030 0.00055
Ga21 0.00040 0.00120 -0.00006
Ga22 -0.00036 0.01121 -0.00822
Ga23 -0.00563 -0.00106 -0.00001
Ga24 0.00019 0.00001 -0.00100
Ga25 -0.00080 -0.00087 0.00069
Ga26 0.00379 -0.00034 0.00073
Ga27 -0.00036 -0.00049 -0.00028
Ga28 -0.00094 -0.00150 -0.00025
Ga29 0.00063 0.00089 0.00142
Ga30 -0.09876 -0.02589 -0.04584
Ga31 0.01771 -0.00268 -0.00702
Ga32 0.00053 0.00022 0.00010

Ga30 moved by -0.01500 0.00002 -0.00004; energy -181670.408889
Co1 -0.00247 -0.00190 0.00036
Co2 -0.00059 -0.00279 -0.00381
Co3 -0.03516 -0.01839 -0.01013
Co4 -0.00033 -0.00033 -0.00133
Zn1 -0.00059 0.00034 0.00018
Zn2 -0.00200 -0.00187 -0.00010
Zn3 0.00012 0.00028 -0.00083
Zn4 -0.00206 0.00128 0.00244
Zn5 0.00080 0.00069 0.00027
Zn6 -0.00013 -0.00068 0.00210
Zn7 -0.00087 -0.00098 0.00012
Zn8 0.00106 0.00141 0.00120
Zn9 -0.01379 0.01391 -0.02005
Zn10 0.00058 -0.00035 -0.00085
Zn11 -0.01704 0.00420 0.00726
Zn12 0.00214 0.00056 0.00073
Ga1 -0.00054 -0.00234 0.00041
Ga2 0.00176 -0.00088 -0.00078
Ga3 0.00086 0.00192 0.00196
Ga4 0.00051 -0.00160 -0.00039
Ga5 -0.00086 0.00201 -0.00056
Ga6 -0.00141 -0.00312 -0.00073
Ga7 0.00107 -0.00001 -0.00102
Ga8 0.00023 -0.00151 -0.00031
Ga9 -0.00168 -0.00013 -0.00058
Ga10 -0.00031 0.00115 0.00043
Ga11 -0.00077 0.00062 -0.00033
Ga12 -0.01108 -0.00407 -0.03657
Ga13 0.00003 -0.00035 0.00058
Ga14 0.00001 -0.00711 0.00277
Ga15 0.00087 0.00210 0.00130
Ga16 -0.00065 0.00131 0.00063
Ga17 -0.00057 0.00046 0.00167
Ga18 0.00030 -0.00048 -0.00017
Ga19 -0.00018 -0.00099 -0.00441
Ga20 -0.00092 0.00041 0.00077
Ga21 -0.00029 0.00153 0.00028
Ga22 -0.00058 -0.01397 0.00698
Ga23 0.00789 -0.00058 -0.00107
Ga24 -0.00034 -0.00031 0.00116
Ga25 -0.00135 0.00035 0.00013
Ga26 -0.00325 -0.00005 -0.00017
Ga27 -0.00140 -0.00039 -0.00036
Ga28 -0.00027 0.00030 -0.00107
Ga29 0.00021 -0.00073 -0.00084
Ga30 0.10238 0.02784 0.04699
Ga31 -0.01955 0.00271 0.00588
Ga32 0.00020 0.00050 -0.00015

Ga30 moved by 0.00064 0.01499 -0.00012; energy -181670.409269
Co1 -0.00099 -0.00075 -0.00096
Co2 0.00488 0.00200 0.00194
Co3 0.02072 0.01784 0.00571
Co4 0.00060 -0.00248 0.00091
Zn1 -0.00088 0.00015 -0.00003
Zn2 -0.00121 -0.00180 0.00017
Zn3 0.00044 0.00014 -0.00112
Zn4 -0.00099 0.00047 0.00228
Zn5 0.00129 0.00113 -0.00131
Zn6 -0.00026 -0.00055 0.00152
Zn7 -0.00054 -0.00077 -0.00009
Zn8 0.00084 0.00178 0.00026
Zn9 -0.01083 0.00140 -0.00943
Zn10 0.00100 -0.00042 -0.00015
Zn11 0.00003 -0.00410 0.00057
Zn12 0.00166 0.00058 0.00073
Ga1 -0.00105 0.00005 -0.00143
Ga2 0.00182 -0.00062 0.00011
Ga3 0.00096 0.00144 0.00120
Ga4 -0.00009 -0.00027 -0.00104
Ga5 -0.00019 0.00097 -0.00082
Ga6 -0.00054 0.00131 0.00079
Ga7 0.00151 -0.00119 -0.00027
Ga8 0.00012 -0.00123 -0.00006
Ga9 -0.00074 -0.00030 -0.00135
Ga10 0.00015 0.00120 -0.00007
Ga11 -0.00107 0.00486 0.00091
Ga12 0.00440 -0.00246 0.01111
Ga13 -0.00065 -0.00028 0.00158
Ga14 0.00406 0.00870 -0.00525
Ga15 0.00039 0.00286 0.00056
Ga16 -0.00085 0.00177 0.00084
Ga17 -0.00044 0.00033 0.00155
Ga18 0.00024 0.00017 -0.00014
Ga19 0.00188 -0.00059 0.00101
Ga20 -0.00068 -0.00010 0.00028
Ga21 0.00018 0.00178 0.00010
Ga22 0.00907 0.01274 -0.01370
Ga23 -0.00397 0.02218 0.02199
Ga24 -0.00042 -0.00034 0.00032
Ga25 -0.00090 -0.00062 0.00033
Ga26 0.00032 0.00214 -0.00110
Ga27 -0.00072 0.00029 -0.00010
Ga28 -0.00107 0.00059 -0.00186
Ga29 0.00166 0.00072 0.00138
Ga30 -0.02971 -0.06667 -0.01762
Ga31 0.00055 -0.00441 -0.00048
Ga32 -0.00001 0.00032 0.00023

Ga30 moved by -0.00064 -0.01499 0.00012; energy -181670.409129
Co1 -0.00053 -0.00033 0.00046
Co2 0.00045 -0.00285 -0.00277
Co3 -0.02293 -0.01488 -0.00527
Co4 -0.00017 0.00072 -0.00134
Zn1 -0.00077 0.00054 -0.00010
Zn2 -0.00205 -0.00200 -0.00062
Zn3 0.00008 0.00185 0.00008
Zn4 -0.00213 0.00085 0.00167
Zn5 0.00029 0.00013 0.00150
Zn6 -0.00020 -0.00057 0.00209
Zn7 -0.00100 -0.00051 0.00049
Zn8 0.00073 0.00168 0.00053
Zn9 0.01019 -0.00131 0.00994
Zn10 0.00064 0.00014 -0.00084
Zn11 -0.00089 0.00491 -0.00121
Zn12 0.00205 0.00015 0.00070
Ga1 -0.00079 -0.00144 0.00065
Ga2 0.00129 -0.00005 -0.00074
Ga3 0.00203 0.00179 0.00125
Ga4 0.00101 -0.00188 -0.00057
Ga5 -0.00080 0.00160 -0.00122
Ga6 -0.00149 -0.00286 -0.00088
Ga7 0.00022 -0.00077 -0.00152
Ga8 0.00039 -0.00212 -0.00011
Ga9 -0.00176 -0.00014 0.00024
Ga10 -0.00105 0.00078 0.00140
Ga11 0.00090 -0.00462 -0.00168
Ga12 -0.00546 0.00352 -0.01280
Ga13 0.00123 -0.00060 -0.00130
Ga14 -0.00399 -0.00938 0.00607
Ga15 0.00115 -0.00026 0.00086
Ga16 -0.00126 0.00021 -0.00007
Ga17 0.00066 0.00064 -0.00034
Ga18 -0.00019 -0.00172 -0.00080
Ga19 -0.00057 0.00017 -0.00218
Ga20 -0.00047 0.00022 0.00103
Ga21 -0.00006 0.00095 0.00011
Ga22 -0.00947 -0.01510 0.01194
Ga23 0.00646 -0.02490 -0.02432
Ga24 0.00027 0.00004 -0.00016
Ga25 -0.00126 0.00012 0.00045
Ga26 0.00025 -0.00257 0.00168
Ga27 -0.00104 -0.00116 -0.00055
Ga28 -0.00015 -0.00179 0.00054
Ga29 -0.00080 -0.00056 -0.00080
Ga30 0.03189 0.06862 0.01980
Ga31 -0.00163 0.00436 -0.00106
Ga32 0.00073 0.00041 -0.00025

Ga30 moved by 0.00145 0.00513 0.01402; energy -181670.408612
Co1 -0.00006 0.00308 -0.00068
Co2 0.00217 0.00063 0.00138
Co3 0.02610 0.01568 0.01282
Co4 -0.00027 -0.00222 0.00092
Zn1 -0.00103 0.00018 -0.00019
Zn2 -0.00155 -0.00174 0.00037
Zn3 0.00067 -0.00009 -0.00084
Zn4 -0.00147 -0.00024 0.00175
Zn5 0.00118 0.00035 0.00108
Zn6 -0.00010 -0.00025 0.00143
Zn7 -0.00044 -0.00084 -0.00016
Zn8 0.00026 0.00179 -0.00005
Zn9 0.01323 -0.01184 0.01153
Zn10 0.00098 -0.00008 -0.00006
Zn11 -0.00709 0.00145 0.00371
Zn12 0.00156 0.00035 0.00110
Ga1 -0.00225 0.00021 -0.00183
Ga2 0.00176 -0.00014 0.00011
Ga3 0.00100 0.00035 0.00085
Ga4 0.00015 -0.00058 -0.00047
Ga5 0.00027 0.00133 -0.00077
Ga6 -0.00066 0.00086 0.00104
Ga7 0.00050 -0.00083 -0.00062
Ga8 0.00022 -0.00175 0.00042
Ga9 -0.00046 -0.00011 -0.00055
Ga10 -0.00008 0.00091 0.00051
Ga11 0.00061 -0.00062 -0.00038
Ga12 0.03667 0.01125 0.08085
Ga13 -0.00029 0.00066 0.00011
Ga14 0.00056 0.00011 -0.00240
Ga15 0.00016 0.00158 0.00031
Ga16 -0.00114 0.00096 0.00006
Ga17 -0.00060 0.00049 0.00260
Ga18 -0.00012 -0.00075 -0.00049
Ga19 0.00431 0.00049 0.00274
Ga20 -0.00062 0.00005 0.00039
Ga21 -0.00022 0.00129 0.00046
Ga22 -0.00249 -0.00919 0.00356
Ga23 -0.00443 0.02760 0.01871
Ga24 -0.00123 0.00039 0.00226
Ga25 -0.00146 -0.00107 0.00224
Ga26 0.00060 0.00195 -0.00052
Ga27 -0.00053 0.00004 -0.00027
Ga28 -0.00056 -0.00158 -0.00117
Ga29 0.00124 0.00045 -0.00024
Ga30 -0.06203 -0.04099 -0.13940
Ga31 -0.00305 0.00003 -0.00274
Ga32 0.00004 0.00039 0.00051

Ga30 moved by -0.00145 -0.00513 -0.01402; energy -181670.408587
Co1 -0.00151 -0.00427 0.00019
Co2 0.00313 -0.00145 -0.00216
Co3 -0.02814 -0.01281 -0.01199
Co4 0.00073 0.00049 -0.00134
Zn1 -0.00062 0.00050 0.00007
Zn2 -0.00172 -0.00206 -0.00083
Zn3 -0.00017 0.00212 -0.00019
Zn4 -0.00163 0.00158 0.00223
Zn5 0.00039 0.00090 -0.00089
Zn6 -0.00035 -0.00086 0.00218
Zn7 -0.00112 -0.00044 0.00056
Zn8 0.00131 0.00167 0.00083
Zn9 -0.01406 0.01238 -0.01102
Zn10 0.00067 -0.00020 -0.00093
Zn11 0.00648 -0.00066 -0.00435
Zn12 0.00215 0.00037 0.00034
Ga1 0.00042 -0.00160 0.00108
Ga2 0.00135 -0.00050 -0.00078
Ga3 0.00200 0.00290 0.00158
Ga4 0.00078 -0.00159 -0.00115
Ga5 -0.00126 0.00125 -0.00127
Ga6 -0.00134 -0.00241 -0.00111
Ga7 0.00126 -0.00115 -0.00115
Ga8 0.00030 -0.00160 -0.00059
Ga9 -0.00207 -0.00028 -0.00057
Ga10 -0.00081 0.00109 0.00082
Ga11 -0.00070 0.00049 -0.00037
Ga12 -0.03521 -0.00964 -0.07745
Ga13 0.00088 -0.00153 0.00015
Ga14 -0.00032 -0.00047 0.00299
Ga15 0.00142 0.00101 0.00111
Ga16 -0.00099 0.00102 0.00073
Ga17 0.00078 0.00047 -0.00136
Ga18 0.00018 -0.00082 -0.00045
Ga19 -0.00305 -0.00092 -0.00392
Ga20 -0.00053 0.00008 0.00090
Ga21 0.00032 0.00143 -0.00025
Ga22 0.00157 0.00624 -0.00450
Ga23 0.00699 -0.03083 -0.02075
Ga24 0.00110 -0.00069 -0.00214
Ga25 -0.00070 0.00058 -0.00145
Ga26 -0.00005 -0.00235 0.00110
Ga27 -0.00124 -0.00091 -0.00038
Ga28 -0.00067 0.00040 -0.00017
Ga29 -0.00038 -0.00031 0.00081
Ga30 0.06180 0.04312 0.13519
Ga31 0.00192 -0.00009 0.00120
Ga32 0.00068 0.00033 -0.00054

Ga31 moved by 0.01500 -0.00002 0.00004; energy -181670.409267
Co1 -0.00147 -0.00114 -0.00045
Co2 0.01403 -0.01187 -0.01677
Co3 0.00901 -0.01172 -0.01394
Co4 -0.00054 -0.00142 -0.00078
Zn1 -0.00069 0.00003 -0.00106
Zn2 -0.00178 -0.00182 -0.00046
Zn3 0.00059 0.00165 0.00006
Zn4 -0.00149 0.00033 0.00189
Zn5 0.00085 0.00007 0.00038
Zn6 -0.00032 -0.00043 0.00175
Zn7 -0.00086 -0.00105 -0.00010
Zn8 0.00083 0.00149 0.00029
Zn9 -0.00082 0.00236 -0.00442
Zn10 0.00082 -0.00011 -0.00037
Zn11 0.00212 0.00033 0.00675
Zn12 0.00193 0.00063 0.00063
Ga1 -0.00142 0.00088 -0.00436
Ga2 0.00145 -0.00015 -0.00036
Ga3 0.00116 0.00134 0.00088
Ga4 0.00039 -0.00146 -0.00076
Ga5 -0.00059 0.00143 -0.00042
Ga6 -0.00143 -0.00263 -0.00081
Ga7 0.00036 -0.00087 -0.00076
Ga8 0.00025 -0.00165 0.00002
Ga9 -0.00109 0.00032 -0.00068
Ga10 -0.00006 0.00114 0.00084
Ga11 0.00012 0.00091 -0.00131
Ga12 0.01201 0.00084 -0.00490
Ga13 0.00053 0.00231 0.00080
Ga14 0.00073 -0.00698 0.00123
Ga15 0.00033 0.00181 0.00065
Ga16 -0.00024 0.00152 0.00041
Ga17 0.00110 0.00017 0.00410
Ga18 0.00055 0.00014 0.00012
Ga19 0.00054 -0.00062 -0.00215
Ga20 -0.00098 0.00021 0.00104
Ga21 0.00007 0.00144 0.00017
Ga22 -0.00042 -0.00252 -0.00093
Ga23 0.00191 -0.00125 -0.00022
Ga24 -0.00039 -0.00022 -0.00048
Ga25 -0.00104 -0.00052 0.00117
Ga26 0.00084 0.00362 0.00078
Ga27 -0.00120 -0.00026 -0.00026
Ga28 -0.00047 0.00007 -0.00176
Ga29 0.00139 -0.00719 0.00094
Ga30 0.01947 0.00077 -0.00499
Ga31 -0.05623 0.03120 0.03929
Ga32 0.00017 -0.00116 -0.00067

Ga31 moved by -0.01500 0.00002 -0.00004; energy -181670.409332
Co1 -0.00011 -0.00002 -0.00003
Co2 -0.00860 0.01138 0.01644
Co3 -0.01008 0.01451 0.01413
Co4 0.00100 -0.00032 0.00036
Zn1 -0.00098 0.00066 0.00091
Zn2 -0.00148 -0.00198 0.00001
Zn3 -0.00007 0.00037 -0.00109
Zn4 -0.00159 0.00096 0.00202
Zn5 0.00073 0.00118 -0.00020
Zn6 -0.00013 -0.00068 0.00184
Zn7 -0.00068 -0.00023 0.00049
Zn8 0.00074 0.00196 0.00050
Zn9 0.00031 -0.00219 0.00503
Zn10 0.00083 -0.00018 -0.00060
Zn11 -0.00284 0.00039 -0.00750
Zn12 0.00177 0.00009 0.00080
Ga1 -0.00037 -0.00224 0.00360
Ga2 0.00167 -0.00050 -0.00029
Ga3 0.00184 0.00189 0.00154
Ga4 0.00053 -0.00070 -0.00085
Ga5 -0.00037 0.00113 -0.00162
Ga6 -0.00054 0.00112 0.00074
Ga7 0.00140 -0.00109 -0.00103
Ga8 0.00026 -0.00170 -0.00018
Ga9 -0.00142 -0.00072 -0.00046
Ga10 -0.00084 0.00086 0.00049
Ga11 -0.00022 -0.00103 0.00057
Ga12 -0.01316 0.00045 0.00391
Ga13 0.00000 -0.00320 -0.00057
Ga14 -0.00058 0.00649 -0.00063
Ga15 0.00124 0.00076 0.00075
Ga16 -0.00188 0.00047 0.00038
Ga17 -0.00094 0.00078 -0.00290
Ga18 -0.00052 -0.00168 -0.00106
Ga19 0.00077 0.00022 0.00106
Ga20 -0.00017 -0.00010 0.00028
Ga21 0.00005 0.00129 0.00005
Ga22 -0.00049 -0.00038 -0.00019
Ga23 0.00038 -0.00057 -0.00100
Ga24 0.00024 -0.00007 0.00062
Ga25 -0.00111 0.00002 -0.00037
Ga26 -0.00021 -0.00395 -0.00020
Ga27 -0.00056 -0.00060 -0.00037
Ga28 -0.00075 -0.00129 0.00044
Ga29 -0.00050 0.00742 -0.00037
Ga30 -0.01779 0.00025 0.00438
Ga31 0.05468 -0.03105 -0.04047
Ga32 0.00054 0.00185 0.00063

Ga31 moved by 0.00064 0.01499 -0.00012; energy -181670.409142
Co1 -0.00157 -0.00239 0.00081
Co2 -0.00942 0.02699 0.02873
Co3 -0.01349 0.02769 0.02350
Co4 -0.00017 -0.00281 0.00122
Zn1 -0.00078 0.00056 0.00119
Zn2 -0.00163 -0.00180 -0.00030
Zn3 0.00047 0.00123 0.00007
Zn4 -0.00286 0.00116 0.00260
Zn5 0.00042 0.00023 0.00021
Zn6 -0.00014 -0.00036 0.00175
Zn7 -0.00075 -0.00091 -0.00017
Zn8 0.00055 0.00171 0.00046
Zn9 -0.00035 -0.00028 -0.00112
Zn10 0.00062 -0.00031 -0.00038
Zn11 0.00263 -0.00136 0.00527
Zn12 0.00192 0.00077 0.00073
Ga1 -0.00080 -0.00146 -0.00230
Ga2 0.00166 -0.00025 -0.00025
Ga3 0.00170 0.00182 0.00093
Ga4 0.00077 -0.00091 -0.00134
Ga5 -0.00054 0.00129 -0.00121
Ga6 -0.00056 0.00143 0.00036
Ga7 0.00002 -0.00072 -0.00106
Ga8 0.00042 -0.00118 -0.00071
Ga9 -0.00092 0.00026 -0.00069
Ga10 -0.00072 0.00081 0.00066
Ga11 0.00077 0.00071 -0.00125
Ga12 -0.00145 -0.00270 0.00107
Ga13 0.00473 0.00455 0.00297
Ga14 -0.00542 0.00795 -0.00172
Ga15 0.00032 0.00193 0.00037
Ga16 -0.00052 0.00204 0.00056
Ga17 0.00168 -0.00150 0.00377
Ga18 0.00024 -0.00010 0.00053
Ga19 0.00102 0.00007 0.00124
Ga20 -0.00099 0.00031 0.00032
Ga21 -0.00005 0.00174 -0.00001
Ga22 -0.00107 -0.00167 -0.00024
Ga23 -0.00102 -0.00042 0.00095
Ga24 0.00014 -0.00019 -0.00040
Ga25 -0.00089 -0.00012 -0.00009
Ga26 0.00624 0.00735 0.00316
Ga27 -0.00132 0.00018 -0.00062
Ga28 -0.00024 -0.00018 -0.00185
Ga29 -0.00584 0.00925 -0.00113
Ga30 -0.00135 -0.00372 0.00155
Ga31 0.02791 -0.07894 -0.06857
Ga32 0.00063 0.00223 0.00041

Ga31 moved by -0.00064 -0.01499 0.00012; energy -181670.409127
Co1 -0.00002 0.00126 -0.00128
Co2 0.01407 -0.02726 -0.02797
Co3 0.01326 -0.02523 -0.02432
Co4 0.00064 0.00105 -0.00166
Zn1 -0.00087 0.00013 -0.00132
Zn2 -0.00163 -0.00200 -0.00015
Zn3 0.00005 0.00079 -0.00109
Zn4 -0.00025 0.00016 0.00134
Zn5 0.00116 0.00103 -0.00002
Zn6 -0.00031 -0.00074 0.00185
Zn7 -0.00081 -0.00037 0.00056
Zn8 0.00101 0.00175 0.00033
Zn9 -0.00016 0.00040 0.00186
Zn10 0.00104 0.00003 -0.00061
Zn11 -0.00332 0.00213 -0.00587
Zn12 0.00180 -0.00004 0.00069
Ga1 -0.00101 0.00014 0.00143
Ga2 0.00145 -0.00041 -0.00039
Ga3 0.00130 0.00140 0.00150
Ga4 0.00014 -0.00127 -0.00026
Ga5 -0.00044 0.00129 -0.00083
Ga6 -0.00142 -0.00295 -0.00043
Ga7 0.00171 -0.00124 -0.00073
Ga8 0.00011 -0.00216 0.00053
Ga9 -0.00160 -0.00066 -0.00044
Ga10 -0.00019 0.00116 0.00069
Ga11 -0.00084 -0.00084 0.00049
Ga12 0.00072 0.00398 -0.00234
Ga13 -0.00404 -0.00531 -0.00260
Ga14 0.00580 -0.00860 0.00237
Ga15 0.00125 0.00066 0.00106
Ga16 -0.00159 -0.00006 0.00022
Ga17 -0.00152 0.00244 -0.00261
Ga18 -0.00020 -0.00145 -0.00147
Ga19 0.00029 -0.00048 -0.00237
Ga20 -0.00015 -0.00020 0.00100
Ga21 0.00016 0.00100 0.00022
Ga22 0.00013 -0.00127 -0.00085
Ga23 0.00335 -0.00141 -0.00219
Ga24 -0.00028 -0.00010 0.00054
Ga25 -0.00126 -0.00037 0.00088
Ga26 -0.00585 -0.00791 -0.00277
Ga27 -0.00043 -0.00106 -0.00004
Ga28 -0.00098 -0.00103 0.00055
Ga29 0.00646 -0.00883 0.00166
Ga30 0.00234 0.00477 -0.00186
Ga31 -0.02917 0.07922 0.06715
Ga32 0.00009 -0.00151 -0.00045

Ga31 moved by 0.00145 0.00513 0.01402; energy -181670.408520
Co1 -0.00122 -0.00204 0.00128
Co2 -0.01695 0.03619 0.05266
Co3 -0.02023 0.03778 0.04457
Co4 -0.00016 -0.00299 0.00114
Zn1 -0.00060 0.00036 0.00169
Zn2 -0.00147 -0.00156 -0.00013
Zn3 0.00020 0.00089 0.00013
Zn4 -0.00391 0.00136 0.00294
Zn5 0.00108 0.00072 0.00024
Zn6 -0.00011 -0.00007 0.00154
Zn7 -0.00081 -0.00089 0.00010
Zn8 0.00085 0.00207 -0.00010
Zn9 -0.00350 -0.00445 0.00657
Zn10 0.00074 -0.00050 -0.00008
Zn11 0.01108 0.00093 0.01428
Zn12 0.00184 0.00091 0.00051
Ga1 -0.00449 -0.00500 0.00578
Ga2 0.00153 -0.00013 -0.00039
Ga3 0.00159 0.00139 0.00077
Ga4 0.00000 -0.00094 -0.00093
Ga5 -0.00089 0.00114 -0.00139
Ga6 -0.00037 0.00192 0.00166
Ga7 0.00082 -0.00115 -0.00079
Ga8 -0.00008 -0.00194 0.00013
Ga9 -0.00111 0.00037 -0.00060
Ga10 -0.00031 0.00093 0.00085
Ga11 -0.00049 -0.00016 -0.00173
Ga12 -0.00662 -0.00053 -0.00064
Ga13 0.00449 0.00581 0.00056
Ga14 -0.00191 0.00237 -0.00158
Ga15 0.00036 0.00203 0.00020
Ga16 -0.00079 0.00165 0.00029
Ga17 0.00793 0.00004 0.00997
Ga18 0.00033 -0.00023 0.00049
Ga19 0.00011 0.00075 0.00283
Ga20 -0.00057 -0.00001 0.00049
Ga21 -0.00025 0.00156 0.00016
Ga22 -0.00034 -0.00195 -0.00035
Ga23 -0.00165 -0.00002 0.00158
Ga24 -0.00067 -0.00035 -0.00116
Ga25 -0.00136 -0.00012 0.00002
Ga26 0.00477 0.00726 0.00036
Ga27 -0.00111 -0.00008 -0.00104
Ga28 -0.00131 -0.00066 -0.00158
Ga29 -0.00309 0.00504 -0.00193
Ga30 -0.00463 -0.00040 -0.00146
Ga31 0.04253 -0.09084 -0.13995
Ga32 0.00079 0.00354 0.00204

Ga31 moved by -0.00145 -0.00513 -0.01402; energy -181670.408554
Co1 -0.00032 0.00082 -0.00175
Co2 0.02041 -0.03422 -0.04991
Co3 0.02091 -0.03702 -0.04645
Co4 0.00060 0.00127 -0.00158
Zn1 -0.00105 0.00034 -0.00179
Zn2 -0.00179 -0.00223 -0.00033
Zn3 0.00032 0.00115 -0.00115
Zn4 0.00076 -0.00002 0.00101
Zn5 0.00050 0.00054 -0.00005
Zn6 -0.00034 -0.00105 0.00206
Zn7 -0.00073 -0.00039 0.00030
Zn8 0.00072 0.00138 0.00089
Zn9 0.00316 0.00474 -0.00609
Zn10 0.00091 0.00023 -0.00092
Zn11 -0.01234 -0.00032 -0.01573
Zn12 0.00188 -0.00017 0.00091
Ga1 0.00256 0.00354 -0.00644
Ga2 0.00158 -0.00051 -0.00026
Ga3 0.00141 0.00183 0.00165
Ga4 0.00092 -0.00122 -0.00069
Ga5 -0.00011 0.00144 -0.00069
Ga6 -0.00162 -0.00349 -0.00175
Ga7 0.00094 -0.00080 -0.00100
Ga8 0.00060 -0.00142 -0.00030
Ga9 -0.00140 -0.00078 -0.00052
Ga10 -0.00060 0.00105 0.00050
Ga11 0.00039 0.00003 0.00099
Ga12 0.00580 0.00182 -0.00069
Ga13 -0.00383 -0.00653 -0.00030
Ga14 0.00207 -0.00273 0.00217
Ga15 0.00121 0.00056 0.00120
Ga16 -0.00133 0.00034 0.00050
Ga17 -0.00749 0.00096 -0.00841
Ga18 -0.00029 -0.00133 -0.00142
Ga19 0.00120 -0.00120 -0.00402
Ga20 -0.00058 0.00013 0.00083
Ga21 0.00036 0.00117 0.00005
Ga22 -0.00059 -0.00099 -0.00075
Ga23 0.00404 -0.00186 -0.00285
Ga24 0.00053 0.00004 0.00131
Ga25 -0.00080 -0.00038 0.00078
Ga26 -0.00429 -0.00777 0.00019
Ga27 -0.00065 -0.00080 0.00041
Ga28 0.00010 -0.00053 0.00023
Ga29 0.00396 -0.00497 0.00249
Ga30 0.00567 0.00143 0.00122
Ga31 -0.04333 0.09070 0.13819
Ga32 -0.00007 -0.00277 -0.00206

Ga32 moved by 0.01500 -0.00002 0.00004; energy -181670.409283
Co1 -0.00073 -0.00047 -0.00042
Co2 0.00381 0.00124 0.00060
Co3 -0.00058 0.00159 0.00029
Co4 0.00115 -0.00358 -0.00031
Zn1 -0.00578 -0.00018 -0.00023
Zn2 -0.00160 -0.00179 -0.00045
Zn3 0.00071 0.00117 -0.00040
Zn4 0.01806 0.01273 -0.00001
Zn5 0.00084 0.00016 0.00025
Zn6 -0.00043 -0.00015 0.00248
Zn7 0.00150 -0.00058 -0.00089
Zn8 0.00075 0.00104 -0.00003
Zn9 -0.00027 0.00008 0.00050
Zn10 0.00785 0.00398 0.01864
Zn11 -0.00059 0.00026 -0.00054
Zn12 0.00888 -0.02041 0.00247
Ga1 -0.00016 0.00083 -0.00054
Ga2 0.00162 -0.00023 -0.00053
Ga3 0.00160 0.00178 0.00084
Ga4 0.00043 -0.00148 -0.00047
Ga5 -0.00056 0.00074 -0.00029
Ga6 -0.00122 -0.00108 0.00001
Ga7 0.00102 -0.00128 -0.00115
Ga8 0.00016 -0.00148 0.00000
Ga9 -0.00142 -0.00006 -0.00069
Ga10 -0.00064 0.00085 0.00117
Ga11 -0.00039 0.00013 0.00065
Ga12 0.00004 0.00132 0.00006
Ga13 0.02123 -0.01335 -0.01905
Ga14 0.00036 0.00009 -0.00010
Ga15 0.00088 0.00169 0.00094
Ga16 -0.00108 0.00045 0.00056
Ga17 0.00008 -0.00187 0.00010
Ga18 0.00561 -0.00239 0.00139
Ga19 0.00061 0.00028 -0.00143
Ga20 0.00014 0.00125 0.00100
Ga21 -0.00025 0.00106 -0.00035
Ga22 -0.00010 -0.00121 -0.00021
Ga23 0.00169 -0.00041 -0.00071
Ga24 -0.00030 -0.00023 0.00041
Ga25 -0.00141 -0.00057 0.00044
Ga26 0.00008 -0.00010 0.00060
Ga27 0.00005 0.00720 -0.00565
Ga28 -0.00041 -0.00001 -0.00131
Ga29 -0.00057 0.00037 0.00570
Ga30 0.00073 0.00013 -0.00038
Ga31 -0.00079 0.00027 -0.00036
Ga32 -0.06061 0.01220 -0.00261

Ga32 moved by -0.01500 0.00002 -0.00004; energy -181670.409231
Co1 -0.00085 -0.00070 -0.00010
Co2 0.00153 -0.00190 -0.00135
Co3 -0.00048 0.00178 0.00055
Co4 -0.00069 0.00185 -0.00013
Zn1 0.00409 0.00104 -0.00007
Zn2 -0.00166 -0.00202 -0.00001
Zn3 -0.00019 0.00085 -0.00063
Zn4 -0.02204 -0.01217 0.00402
Zn5 0.00074 0.00109 -0.00007
Zn6 -0.00003 -0.00096 0.00113
Zn7 -0.00299 -0.00071 0.00130
Zn8 0.00082 0.00243 0.00083
Zn9 -0.00020 0.00011 0.00014
Zn10 -0.00618 -0.00412 -0.01913
Zn11 -0.00018 0.00046 -0.00014
Zn12 -0.00501 0.02164 -0.00106
Ga1 -0.00169 -0.00217 -0.00026
Ga2 0.00150 -0.00041 -0.00012
Ga3 0.00141 0.00144 0.00159
Ga4 0.00049 -0.00069 -0.00113
Ga5 -0.00045 0.00183 -0.00175
Ga6 -0.00077 -0.00046 -0.00007
Ga7 0.00073 -0.00067 -0.00062
Ga8 0.00035 -0.00187 -0.00016
Ga9 -0.00111 -0.00035 -0.00043
Ga10 -0.00025 0.00115 0.00018
Ga11 0.00031 -0.00027 -0.00136
Ga12 -0.00088 -0.00001 -0.00129
Ga13 -0.01997 0.01182 0.01844
Ga14 -0.00017 -0.00051 0.00071
Ga15 0.00069 0.00088 0.00047
Ga16 -0.00103 0.00153 0.00021
Ga17 0.00014 0.00287 0.00112
Ga18 -0.00529 0.00090 -0.00226
Ga19 0.00070 -0.00072 0.00029
Ga20 -0.00127 -0.00111 0.00031
Ga21 0.00037 0.00162 0.00053
Ga22 -0.00081 -0.00171 -0.00089
Ga23 0.00067 -0.00141 -0.00052
Ga24 0.00020 -0.00006 -0.00028
Ga25 -0.00077 0.00007 0.00036
Ga26 0.00048 -0.00025 -0.00004
Ga27 -0.00188 -0.00782 0.00487
Ga28 -0.00081 -0.00118 -0.00003
Ga29 0.00147 -0.00022 -0.00510
Ga30 0.00040 0.00089 0.00006
Ga31 -0.00041 -0.00030 -0.00111
Ga32 0.06098 -0.01145 0.00299

Ga32 moved by 0.00064 0.01499 -0.00012; energy -181670.408673
Co1 -0.00037 0.00048 -0.00120
Co2 0.00482 0.03386 0.01203
Co3 -0.00128 0.00163 0.00025
Co4 0.00161 0.00187 -0.00074
Zn1 -0.00440 0.01941 -0.02283
Zn2 -0.00106 -0.00096 -0.00005
Zn3 0.00022 0.00075 -0.00057
Zn4 0.01402 0.00601 0.00080
Zn5 0.00020 0.00076 -0.00005
Zn6 -0.00051 -0.00052 0.00165
Zn7 -0.00029 -0.00062 0.00078
Zn8 0.00053 0.00219 0.00066
Zn9 -0.00021 -0.00016 0.00032
Zn10 0.00508 -0.00073 0.00891
Zn11 -0.00097 0.00040 -0.00050
Zn12 -0.02405 0.04597 -0.00270
Ga1 0.00039 0.00240 -0.00163
Ga2 0.00110 0.00037 0.00132
Ga3 0.00119 0.00136 0.00165
Ga4 0.00054 -0.00103 -0.00033
Ga5 -0.00063 0.00120 -0.00065
Ga6 -0.00137 -0.00080 -0.00042
Ga7 0.00031 -0.00063 -0.00091
Ga8 0.00059 -0.00146 -0.00001
Ga9 -0.00072 -0.00045 -0.00106
Ga10 -0.00010 0.00089 0.00123
Ga11 0.00127 0.00102 -0.00099
Ga12 0.00189 0.00230 0.00055
Ga13 -0.01513 0.00147 0.01085
Ga14 0.00044 -0.00038 0.00048
Ga15 0.00099 0.00166 0.00013
Ga16 -0.00196 0.00071 0.00017
Ga17 -0.00400 0.00438 -0.00012
Ga18 -0.00100 0.00031 -0.00052
Ga19 0.00074 0.00013 -0.00112
Ga20 0.00003 0.00250 0.00021
Ga21 0.00036 0.00102 0.00125
Ga22 -0.00017 -0.00045 -0.00024
Ga23 0.00164 -0.00046 -0.00087
Ga24 -0.00012 -0.00045 -0.00030
Ga25 -0.00092 0.00013 0.00039
Ga26 0.00027 0.00010 0.00037
Ga27 0.00975 0.01083 -0.01299
Ga28 -0.00033 -0.00093 0.00000
Ga29 0.00297 0.00030 0.00830
Ga30 0.00043 0.00046 -0.00011
Ga31 -0.00209 0.00190 0.00204
Ga32 0.01029 -0.13877 -0.00345

Ga32 moved by -0.00064 -0.01499 0.00012; energy -181670.408671
Co1 -0.00120 -0.00166 0.00076
Co2 0.00028 -0.03740 -0.01406
Co3 0.00021 0.00172 0.00059
Co4 -0.00110 -0.00351 0.00029
Zn1 0.00283 -0.01958 0.02373
Zn2 -0.00221 -0.00286 -0.00042
Zn3 0.00030 0.00127 -0.00046
Zn4 -0.01758 -0.00475 0.00315
Zn5 0.00139 0.00049 0.00023
Zn6 0.00005 -0.00057 0.00195
Zn7 -0.00126 -0.00066 -0.00040
Zn8 0.00103 0.00127 0.00016
Zn9 -0.00027 0.00035 0.00033
Zn10 -0.00354 0.00030 -0.01009
Zn11 0.00021 0.00033 -0.00019
Zn12 0.02622 -0.04275 0.00392
Ga1 -0.00225 -0.00384 0.00086
Ga2 0.00200 -0.00100 -0.00196
Ga3 0.00181 0.00186 0.00080
Ga4 0.00039 -0.00115 -0.00128
Ga5 -0.00037 0.00138 -0.00139
Ga6 -0.00062 -0.00074 0.00036
Ga7 0.00143 -0.00132 -0.00088
Ga8 -0.00008 -0.00188 -0.00015
Ga9 -0.00180 0.00004 -0.00006
Ga10 -0.00081 0.00110 0.00012
Ga11 -0.00137 -0.00115 0.00023
Ga12 -0.00278 -0.00106 -0.00183
Ga13 0.01585 -0.00222 -0.01070
Ga14 -0.00025 -0.00006 0.00013
Ga15 0.00059 0.00093 0.00127
Ga16 -0.00017 0.00127 0.00063
Ga17 0.00425 -0.00346 0.00134
Ga18 0.00102 -0.00186 -0.00042
Ga19 0.00056 -0.00055 -0.00003
Ga20 -0.00115 -0.00235 0.00111
Ga21 -0.00024 0.00168 -0.00105
Ga22 -0.00075 -0.00248 -0.00087
Ga23 0.00070 -0.00137 -0.00038
Ga24 -0.00001 0.00015 0.00043
Ga25 -0.00122 -0.00064 0.00040
Ga26 0.00029 -0.00046 0.00019
Ga27 -0.01106 -0.01126 0.01184
Ga28 -0.00091 -0.00024 -0.00134
Ga29 -0.00213 -0.00010 -0.00776
Ga30 0.00070 0.00058 -0.00020
Ga31 0.00093 -0.00202 -0.00359
Ga32 -0.00794 0.14022 0.00468

Ga32 moved by 0.00145 0.00513 0.01402; energy -181670.409049
Co1 -0.00103 0.00069 -0.00014
Co2 0.00590 0.02136 0.00952
Co3 -0.00120 0.00258 -0.00097
Co4 0.00274 0.00033 -0.00029
Zn1 -0.00156 -0.01181 0.00341
Zn2 -0.00170 -0.00175 -0.00046
Zn3 0.00032 0.00102 -0.00045
Zn4 0.00598 0.00348 -0.00107
Zn5 0.00070 0.00046 -0.00016
Zn6 -0.00049 -0.00068 0.00211
Zn7 -0.00104 -0.00002 0.00068
Zn8 0.00090 0.00091 0.00012
Zn9 -0.00029 0.00041 -0.00005
Zn10 0.02302 0.00717 0.03483
Zn11 -0.00067 0.00053 0.00031
Zn12 -0.00489 0.01159 -0.00357
Ga1 -0.00029 0.00054 -0.00153
Ga2 0.00143 -0.00018 0.00043
Ga3 0.00144 0.00259 0.00098
Ga4 0.00052 -0.00109 -0.00035
Ga5 -0.00005 0.00020 -0.00033
Ga6 -0.00102 -0.00111 0.00014
Ga7 0.00080 -0.00087 -0.00089
Ga8 0.00035 -0.00174 -0.00024
Ga9 -0.00135 -0.00014 -0.00057
Ga10 0.00013 0.00103 0.00061
Ga11 0.00014 0.00081 -0.00100
Ga12 0.00081 0.00214 0.00051
Ga13 -0.02195 0.00774 0.01169
Ga14 0.00002 -0.00086 0.00070
Ga15 0.00057 0.00015 0.00238
Ga16 -0.00141 0.00139 0.00029
Ga17 -0.00182 0.00169 -0.00015
Ga18 -0.00023 -0.00020 -0.00208
Ga19 0.00013 0.00063 -0.00186
Ga20 -0.00009 0.00132 0.00044
Ga21 -0.00058 0.00260 0.00087
Ga22 -0.00010 -0.00062 -0.00117
Ga23 0.00125 -0.00112 -0.00032
Ga24 -0.00250 -0.00030 0.00374
Ga25 -0.00099 0.00013 0.00120
Ga26 0.00039 -0.00059 0.00063
Ga27 -0.00265 -0.00421 0.00214
Ga28 -0.00072 -0.00035 -0.00029
Ga29 0.00702 0.00225 0.01425
Ga30 0.00065 0.00069 0.00027
Ga31 -0.00174 0.00110 0.00218
Ga32 -0.00484 -0.04986 -0.07649

Ga32 moved by -0.00145 -0.00513 -0.01402; energy -181670.409047
Co1 -0.00055 -0.00188 -0.00038
Co2 -0.00061 -0.02358 -0.01060
Co3 0.00013 0.00080 0.00182
Co4 -0.00224 -0.00207 -0.00014
Zn1 -0.00012 0.01231 -0.00361
Zn2 -0.00157 -0.00206 -0.00001
Zn3 0.00019 0.00100 -0.00058
Zn4 -0.00900 -0.00210 0.00511
Zn5 0.00089 0.00079 0.00036
Zn6 0.00004 -0.00042 0.00150
Zn7 -0.00050 -0.00126 -0.00031
Zn8 0.00069 0.00258 0.00071
Zn9 -0.00017 -0.00022 0.00071
Zn10 -0.01994 -0.00709 -0.03370
Zn11 -0.00009 0.00020 -0.00099
Zn12 0.00863 -0.01105 0.00486
Ga1 -0.00156 -0.00195 0.00077
Ga2 0.00168 -0.00045 -0.00106
Ga3 0.00157 0.00063 0.00146
Ga4 0.00041 -0.00109 -0.00126
Ga5 -0.00094 0.00238 -0.00172
Ga6 -0.00097 -0.00041 -0.00019
Ga7 0.00094 -0.00108 -0.00088
Ga8 0.00017 -0.00161 0.00008
Ga9 -0.00116 -0.00026 -0.00055
Ga10 -0.00104 0.00097 0.00074
Ga11 -0.00020 -0.00096 0.00027
Ga12 -0.00166 -0.00087 -0.00176
Ga13 0.02320 -0.00881 -0.01161
Ga14 0.00018 0.00044 -0.00011
Ga15 0.00099 0.00245 -0.00098
Ga16 -0.00071 0.00058 0.00050
Ga17 0.00201 -0.00072 0.00138
Ga18 0.00023 -0.00136 0.00115
Ga19 0.00118 -0.00105 0.00073
Ga20 -0.00106 -0.00121 0.00088
Ga21 0.00070 0.00011 -0.00068
Ga22 -0.00081 -0.00231 0.00009
Ga23 0.00109 -0.00073 -0.00090
Ga24 0.00236 0.00001 -0.00359
Ga25 -0.00117 -0.00061 -0.00039
Ga26 0.00016 0.00024 -0.00008
Ga27 0.00088 0.00332 -0.00266
Ga28 -0.00049 -0.00086 -0.00105
Ga29 -0.00647 -0.00224 -0.01434
Ga30 0.00048 0.00034 -0.00059
Ga31 0.00056 -0.00119 -0.00371
Ga32 0.00371 0.05233 0.07532
```

The force constants are Φ(iα, jβ) = −ΔF(jβ)/Δu(iα), with the forces at rest taken off. In the first cell the force on Co1 changes by -0.16057 eV/Å along its shift, so its spring that way is 0.16057/0.015 = 10.705 eV/Å² from this one sense. The two senses are averaged, and symmetry supplies the other atoms.

An exact Φ is symmetric, and each row sums to zero over the atoms, since moving the whole crystal costs nothing. The raw one is asymmetric by 0.00016 eV/Å² in root mean square and 0.0024 at most, and its sums miss zero by up to 0.00019. Both faults were taken out. That repair, weighted by the masses and applied to a mode's eigenvector, measures the mode's noise, which is taken as no less than the root-mean-square asymmetry divided by the mode's mean mass, weighted by the squared displacements. For the lowest mode its size is 1.26e-05 eV/Å²/amu, which is worth 521.47 × √1.26e-05 = 1.9 cm⁻¹. A mode whose frequency is under its own noise can't be told from zero.

Each site's own block of Φ gives the springs that hold it when all other atoms stand still, and the frequencies at which it would rattle alone:

| Site | Atoms | Principal springs (eV/Å²) | Lone frequencies (cm⁻¹) |
| --- | --- | --- | --- |
| Co1 | 1 | 10.27 11.36 12.80 | 218 229 243 |
| Co2 | 1 | 10.71 11.65 12.45 | 222 232 240 |
| Co3 | 1 | 10.84 12.81 13.23 | 224 243 247 |
| Co4 | 1 | 11.01 13.36 13.60 | 225 248 250 |
| Zn1 | 1 | 1.84 2.93 6.30 | 88 110 162 |
| Zn2 | 1 | 3.61 4.16 6.78 | 123 132 168 |
| Zn3 | 1 | 2.20 3.85 7.54 | 96 127 177 |
| Zn4 | 1 | 2.52 4.50 6.44 | 102 137 164 |
| Zn5 | 1 | 3.27 3.63 8.95 | 117 123 193 |
| Zn6 | 1 | 1.67 2.51 6.26 | 83 102 161 |
| Zn7 | 1 | 2.93 4.37 7.22 | 110 135 173 |
| Zn8 | 1 | 3.04 4.05 7.46 | 112 130 176 |
| Zn9 | 1 | 2.17 4.46 7.88 | 95 136 181 |
| Zn10 | 1 | 3.77 4.67 6.67 | 125 139 167 |
| Zn11 | 1 | 3.70 4.32 9.15 | 124 134 195 |
| Zn12 | 1 | 3.78 4.34 8.86 | 125 134 192 |
| Ga1 | 1 | 3.32 3.91 8.76 | 114 124 185 |
| Ga2 | 1 | 2.63 2.72 7.77 | 101 103 174 |
| Ga3 | 1 | 4.52 4.92 7.55 | 133 139 172 |
| Ga4 | 1 | 2.86 5.44 5.89 | 106 146 152 |
| Ga5 | 1 | 3.51 6.01 6.71 | 117 153 162 |
| Ga6 | 1 | 3.70 5.29 10.15 | 120 144 199 |
| Ga7 | 1 | 3.37 4.56 8.60 | 115 133 183 |
| Ga8 | 1 | 3.92 5.62 6.47 | 124 148 159 |
| Ga9 | 1 | 4.10 4.65 9.84 | 126 135 196 |
| Ga10 | 1 | 4.08 5.52 7.07 | 126 147 166 |
| Ga11 | 1 | 3.97 4.40 11.35 | 124 131 210 |
| Ga12 | 1 | 3.19 4.64 11.70 | 112 135 214 |
| Ga13 | 1 | 4.08 4.48 11.12 | 126 132 208 |
| Ga14 | 1 | 2.04 2.29 14.20 | 89 94 235 |
| Ga15 | 1 | 3.27 4.75 12.21 | 113 136 218 |
| Ga16 | 1 | 1.89 2.43 13.36 | 86 97 228 |
| Ga17 | 1 | 4.51 4.84 9.34 | 133 137 191 |
| Ga18 | 1 | 2.83 4.83 9.01 | 105 137 187 |
| Ga19 | 1 | 2.30 3.11 8.14 | 95 110 178 |
| Ga20 | 1 | 3.77 4.71 8.71 | 121 135 184 |
| Ga21 | 1 | 3.86 5.92 6.55 | 123 152 160 |
| Ga22 | 1 | 3.97 5.89 9.76 | 124 152 195 |
| Ga23 | 1 | 3.45 4.82 9.03 | 116 137 188 |
| Ga24 | 1 | 3.94 5.47 6.21 | 124 146 156 |
| Ga25 | 1 | 4.02 5.30 8.05 | 125 144 177 |
| Ga26 | 1 | 4.04 4.47 11.20 | 125 132 209 |
| Ga27 | 1 | 3.15 4.75 12.26 | 111 136 219 |
| Ga28 | 1 | 4.09 4.34 10.86 | 126 130 206 |
| Ga29 | 1 | 1.68 2.26 11.92 | 81 94 216 |
| Ga30 | 1 | 3.39 5.08 11.71 | 115 141 214 |
| Ga31 | 1 | 1.96 2.50 13.12 | 87 99 226 |
| Ga32 | 1 | 3.91 5.30 9.48 | 123 144 192 |

#### The modes

Dividing Φ by the square roots of the two masses gives the dynamical matrix, whose eigenvalues are the squared frequencies. Three are the crystal's rigid translations, which leaves 141 optical modes. The matrix was first split by the point group's representations, so that each mode has a label however close two frequencies lie. By symmetry the optical modes are 141A, allowed in both Raman and infrared spectra.

For the highest mode the eigenvalue is 0.3434 eV/Å²/amu, and 521.47 × √0.3434 = 305.6 cm⁻¹. The number of atoms that take part is the inverse of the sum of the squares of their shares of the kinetic energy.

| Mode | cm⁻¹ | THz | Symmetry | Allowed in | Atoms taking part | Kinetic energy and motion |
| --- | --- | --- | --- | --- | --- | --- |
| 1 | 17.6 | 0.53 | A | Raman and infrared | 23.4 | Ga 67%, Zn 33% |
| 2 | 28.5 | 0.85 | A | Raman and infrared | 26.3 | Ga 72%, Zn 28% |
| 3 | 34.2 | 1.02 | A | Raman and infrared | 20.8 | Ga 82%, Zn 18% |
| 4 | 38.9 | 1.17 | A | Raman and infrared | 14.8 | Ga 52%, Zn 47% |
| 5 | 39.3 | 1.18 | A | Raman and infrared | 22.5 | Ga 69%, Zn 30% |
| 6 | 40.9 | 1.23 | A | Raman and infrared | 21.2 | Ga 73%, Zn 26% |
| 7 | 44.2 | 1.33 | A | Raman and infrared | 25.9 | Ga 61%, Zn 39% |
| 8 | 48.8 | 1.46 | A | Raman and infrared | 28.9 | Ga 75%, Zn 24% |
| 9 | 50.3 | 1.51 | A | Raman and infrared | 22.9 | Ga 75%, Zn 24% |
| 10 | 51.6 | 1.55 | A | Raman and infrared | 23.0 | Ga 68%, Zn 32% |
| 11 | 52.5 | 1.57 | A | Raman and infrared | 28.8 | Ga 71%, Zn 28% |
| 12 | 52.7 | 1.58 | A | Raman and infrared | 22.3 | Ga 72%, Zn 26% |
| 13 | 53.8 | 1.61 | A | Raman and infrared | 25.8 | Ga 64%, Zn 35% |
| 14 | 55.4 | 1.66 | A | Raman and infrared | 19.7 | Ga 69%, Zn 30% |
| 15 | 56.8 | 1.70 | A | Raman and infrared | 31.3 | Ga 72%, Zn 28% |
| 16 | 57.8 | 1.73 | A | Raman and infrared | 29.0 | Ga 74%, Zn 25% |
| 17 | 59.1 | 1.77 | A | Raman and infrared | 23.9 | Ga 80%, Zn 19% |
| 18 | 60.4 | 1.81 | A | Raman and infrared | 26.2 | Ga 66%, Zn 32% |
| 19 | 60.9 | 1.83 | A | Raman and infrared | 20.3 | Ga 80%, Zn 20% |
| 20 | 63.6 | 1.91 | A | Raman and infrared | 29.5 | Ga 68%, Zn 31% |
| 21 | 65.0 | 1.95 | A | Raman and infrared | 26.7 | Ga 61%, Zn 38% |
| 22 | 66.4 | 1.99 | A | Raman and infrared | 16.1 | Ga 50%, Zn 48% |
| 23 | 68.3 | 2.05 | A | Raman and infrared | 24.9 | Ga 61%, Zn 37% |
| 24 | 69.9 | 2.10 | A | Raman and infrared | 29.7 | Ga 69%, Zn 30% |
| 25 | 70.2 | 2.11 | A | Raman and infrared | 18.9 | Ga 81%, Zn 18% |
| 26 | 71.2 | 2.14 | A | Raman and infrared | 17.2 | Ga 79%, Zn 20% |
| 27 | 73.8 | 2.21 | A | Raman and infrared | 23.0 | Ga 72%, Zn 28% |
| 28 | 74.7 | 2.24 | A | Raman and infrared | 16.9 | Ga 69%, Zn 31% |
| 29 | 75.2 | 2.26 | A | Raman and infrared | 25.7 | Ga 69%, Zn 30% |
| 30 | 77.3 | 2.32 | A | Raman and infrared | 20.9 | Ga 75%, Zn 23% |
| 31 | 78.6 | 2.36 | A | Raman and infrared | 22.6 | Ga 83%, Zn 17% |
| 32 | 79.5 | 2.38 | A | Raman and infrared | 21.3 | Ga 71%, Zn 28% |
| 33 | 80.3 | 2.41 | A | Raman and infrared | 26.8 | Ga 72%, Zn 27% |
| 34 | 81.5 | 2.44 | A | Raman and infrared | 23.9 | Ga 66%, Zn 34% |
| 35 | 82.6 | 2.47 | A | Raman and infrared | 23.6 | Ga 66%, Zn 33% |
| 36 | 83.6 | 2.51 | A | Raman and infrared | 12.9 | Ga 79%, Zn 21% |
| 37 | 84.6 | 2.54 | A | Raman and infrared | 12.6 | Ga 75%, Zn 25% |
| 38 | 86.4 | 2.59 | A | Raman and infrared | 16.5 | Ga 70%, Zn 30% |
| 39 | 88.0 | 2.64 | A | Raman and infrared | 25.8 | Ga 70%, Zn 30% |
| 40 | 88.4 | 2.65 | A | Raman and infrared | 9.9 | Ga 87% |
| 41 | 93.4 | 2.80 | A | Raman and infrared | 24.4 | Ga 69%, Zn 30% |
| 42 | 93.8 | 2.81 | A | Raman and infrared | 26.0 | Ga 64%, Zn 34% |
| 43 | 96.5 | 2.89 | A | Raman and infrared | 26.5 | Ga 69%, Zn 30% |
| 44 | 99.0 | 2.97 | A | Raman and infrared | 19.6 | Ga 60%, Zn 39% |
| 45 | 99.2 | 2.97 | A | Raman and infrared | 26.5 | Ga 73%, Zn 24% |
| 46 | 100.4 | 3.01 | A | Raman and infrared | 22.4 | Ga 80%, Zn 19% |
| 47 | 102.1 | 3.06 | A | Raman and infrared | 21.2 | Ga 68%, Zn 31% |
| 48 | 104.2 | 3.12 | A | Raman and infrared | 26.5 | Ga 78%, Zn 22% |
| 49 | 105.3 | 3.16 | A | Raman and infrared | 22.5 | Ga 68%, Zn 31% |
| 50 | 106.4 | 3.19 | A | Raman and infrared | 20.7 | Ga 57%, Zn 42% |
| 51 | 109.7 | 3.29 | A | Raman and infrared | 24.5 | Ga 69%, Zn 30% |
| 52 | 110.8 | 3.32 | A | Raman and infrared | 30.3 | Ga 74%, Zn 25% |
| 53 | 111.4 | 3.34 | A | Raman and infrared | 32.9 | Ga 74%, Zn 24% |
| 54 | 112.1 | 3.36 | A | Raman and infrared | 24.9 | Ga 65%, Zn 34% |
| 55 | 114.2 | 3.42 | A | Raman and infrared | 19.6 | Ga 78%, Zn 21% |
| 56 | 115.0 | 3.45 | A | Raman and infrared | 23.3 | Ga 75%, Zn 23% |
| 57 | 117.6 | 3.53 | A | Raman and infrared | 24.4 | Ga 69%, Zn 30% |
| 58 | 118.8 | 3.56 | A | Raman and infrared | 28.5 | Ga 68%, Zn 30% |
| 59 | 119.7 | 3.59 | A | Raman and infrared | 22.7 | Ga 67%, Zn 32% |
| 60 | 121.4 | 3.64 | A | Raman and infrared | 29.9 | Ga 79%, Zn 18% |
| 61 | 122.4 | 3.67 | A | Raman and infrared | 20.0 | Ga 77%, Zn 20% |
| 62 | 125.2 | 3.75 | A | Raman and infrared | 23.5 | Ga 73%, Zn 26% |
| 63 | 126.8 | 3.80 | A | Raman and infrared | 27.6 | Ga 74%, Zn 25% |
| 64 | 128.1 | 3.84 | A | Raman and infrared | 28.6 | Ga 69%, Zn 29% |
| 65 | 128.9 | 3.86 | A | Raman and infrared | 20.1 | Ga 72%, Zn 27% |
| 66 | 130.5 | 3.91 | A | Raman and infrared | 30.0 | Ga 58%, Zn 39% |
| 67 | 132.9 | 3.98 | A | Raman and infrared | 31.5 | Ga 69%, Zn 26% |
| 68 | 134.1 | 4.02 | A | Raman and infrared | 26.5 | Ga 63%, Zn 30% |
| 69 | 135.0 | 4.05 | A | Raman and infrared | 26.4 | Ga 63%, Zn 30% |
| 70 | 137.5 | 4.12 | A | Raman and infrared | 26.7 | Ga 58%, Zn 39% |
| 71 | 138.1 | 4.14 | A | Raman and infrared | 28.5 | Ga 66%, Zn 28% |
| 72 | 138.5 | 4.15 | A | Raman and infrared | 27.1 | Ga 66%, Zn 28% |
| 73 | 140.0 | 4.20 | A | Raman and infrared | 32.0 | Ga 65%, Zn 31% |
| 74 | 140.5 | 4.21 | A | Raman and infrared | 24.7 | Ga 72%, Zn 16% |
| 75 | 141.5 | 4.24 | A | Raman and infrared | 21.9 | Ga 73%, Zn 20% |
| 76 | 142.4 | 4.27 | A | Raman and infrared | 33.6 | Ga 74%, Zn 19% |
| 77 | 144.8 | 4.34 | A | Raman and infrared | 27.3 | Ga 69%, Zn 27% |
| 78 | 145.5 | 4.36 | A | Raman and infrared | 27.3 | Ga 68%, Zn 26% |
| 79 | 146.8 | 4.40 | A | Raman and infrared | 34.5 | Ga 74%, Zn 20% |
| 80 | 146.9 | 4.40 | A | Raman and infrared | 19.5 | Ga 51%, Zn 32%, Co 17% |
| 81 | 149.1 | 4.47 | A | Raman and infrared | 27.2 | Ga 59%, Zn 30% |
| 82 | 150.4 | 4.51 | A | Raman and infrared | 26.6 | Ga 53%, Zn 35% |
| 83 | 151.6 | 4.55 | A | Raman and infrared | 34.3 | Ga 66%, Zn 25% |
| 84 | 152.7 | 4.58 | A | Raman and infrared | 24.9 | Ga 74%, Zn 22% |
| 85 | 154.0 | 4.62 | A | Raman and infrared | 30.9 | Ga 78%, Zn 16% |
| 86 | 155.7 | 4.67 | A | Raman and infrared | 23.5 | Ga 72%, Zn 21% |
| 87 | 159.3 | 4.78 | A | Raman and infrared | 23.2 | Ga 79%, Zn 16% |
| 88 | 162.2 | 4.86 | A | Raman and infrared | 22.9 | Ga 69%, Zn 24% |
| 89 | 162.6 | 4.88 | A | Raman and infrared | 31.3 | Ga 66%, Zn 29% |
| 90 | 167.5 | 5.02 | A | Raman and infrared | 30.8 | Ga 63%, Zn 32% |
| 91 | 169.4 | 5.08 | A | Raman and infrared | 27.1 | Ga 71%, Zn 27% |
| 92 | 170.2 | 5.10 | A | Raman and infrared | 26.6 | Ga 67%, Zn 29% |
| 93 | 170.9 | 5.12 | A | Raman and infrared | 22.3 | Ga 76%, Zn 21% |
| 94 | 171.3 | 5.14 | A | Raman and infrared | 20.7 | Ga 67%, Zn 30% |
| 95 | 172.4 | 5.17 | A | Raman and infrared | 28.1 | Ga 68%, Zn 31% |
| 96 | 176.0 | 5.27 | A | Raman and infrared | 25.2 | Ga 71%, Zn 27% |
| 97 | 176.7 | 5.30 | A | Raman and infrared | 32.2 | Ga 64%, Zn 32% |
| 98 | 178.1 | 5.34 | A | Raman and infrared | 24.5 | Ga 70%, Zn 24% |
| 99 | 179.7 | 5.39 | A | Raman and infrared | 24.0 | Ga 77%, Zn 21% |
| 100 | 180.0 | 5.40 | A | Raman and infrared | 31.7 | Ga 65%, Zn 29% |
| 101 | 182.2 | 5.46 | A | Raman and infrared | 23.3 | Ga 58%, Zn 39% |
| 102 | 183.1 | 5.49 | A | Raman and infrared | 25.5 | Ga 69%, Zn 29% |
| 103 | 186.7 | 5.60 | A | Raman and infrared | 25.6 | Ga 68%, Zn 30% |
| 104 | 188.0 | 5.64 | A | Raman and infrared | 24.4 | Ga 61%, Zn 36% |
| 105 | 190.3 | 5.70 | A | Raman and infrared | 16.8 | Ga 73%, Zn 24% |
| 106 | 191.9 | 5.75 | A | Raman and infrared | 19.4 | Ga 77%, Zn 16% |
| 107 | 192.4 | 5.77 | A | Raman and infrared | 20.8 | Ga 79% |
| 108 | 193.0 | 5.78 | A | Raman and infrared | 27.8 | Ga 74%, Zn 18% |
| 109 | 195.5 | 5.86 | A | Raman and infrared | 14.4 | Ga 80%, Zn 17% |
| 110 | 197.4 | 5.92 | A | Raman and infrared | 16.5 | Ga 76%, Zn 19% |
| 111 | 200.0 | 6.00 | A | Raman and infrared | 14.1 | Ga 86% |
| 112 | 203.3 | 6.09 | A | Raman and infrared | 18.8 | Ga 66%, Zn 28% |
| 113 | 206.6 | 6.19 | A | Raman and infrared | 22.4 | Ga 67%, Zn 30% |
| 114 | 207.6 | 6.22 | A | Raman and infrared | 25.1 | Ga 57%, Zn 29% |
| 115 | 208.4 | 6.25 | A | Raman and infrared | 23.1 | Ga 68%, Zn 21% |
| 116 | 210.8 | 6.32 | A | Raman and infrared | 24.1 | Ga 63%, Zn 28% |
| 117 | 213.3 | 6.39 | A | Raman and infrared | 27.7 | Ga 56%, Zn 28%, Co 16% |
| 118 | 214.4 | 6.43 | A | Raman and infrared | 20.4 | Ga 58%, Zn 30% |
| 119 | 219.5 | 6.58 | A | Raman and infrared | 17.1 | Ga 62%, Co 20%, Zn 18% |
| 120 | 223.3 | 6.70 | A | Raman and infrared | 17.8 | Ga 51%, Co 29%, Zn 20% |
| 121 | 223.7 | 6.71 | A | Raman and infrared | 14.2 | Ga 56%, Zn 40% |
| 122 | 226.9 | 6.80 | A | Raman and infrared | 19.6 | Ga 61%, Zn 31% |
| 123 | 227.5 | 6.82 | A | Raman and infrared | 17.3 | Ga 65%, Zn 25% |
| 124 | 228.5 | 6.85 | A | Raman and infrared | 12.3 | Ga 60%, Zn 35% |
| 125 | 231.5 | 6.94 | A | Raman and infrared | 14.1 | Ga 55%, Zn 43% |
| 126 | 239.9 | 7.19 | A | Raman and infrared | 15.8 | Co 41%, Ga 40%, Zn 19% |
| 127 | 245.1 | 7.35 | A | Raman and infrared | 11.9 | Co 48%, Ga 46% |
| 128 | 246.1 | 7.38 | A | Raman and infrared | 19.6 | Ga 61%, Co 21%, Zn 18% |
| 129 | 250.6 | 7.51 | A | Raman and infrared | 5.8 | Co 68%, Ga 29% |
| 130 | 259.6 | 7.78 | A | Raman and infrared | 8.6 | Co 62%, Ga 30% |
| 131 | 261.7 | 7.85 | A | Raman and infrared | 8.5 | Co 61%, Ga 32% |
| 132 | 265.7 | 7.97 | A | Raman and infrared | 6.0 | Co 63%, Ga 29% |
| 133 | 266.4 | 7.99 | A | Raman and infrared | 13.5 | Co 46%, Ga 43% |
| 134 | 273.1 | 8.19 | A | Raman and infrared | 9.8 | Ga 69%, Co 26% |
| 135 | 276.9 | 8.30 | A | Raman and infrared | 12.0 | Ga 85% |
| 136 | 278.9 | 8.36 | A | Raman and infrared | 6.9 | Ga 49%, Co 49% |
| 137 | 284.2 | 8.52 | A | Raman and infrared | 11.6 | Ga 65%, Co 33% |
| 138 | 293.0 | 8.78 | A | Raman and infrared | 12.2 | Ga 65%, Co 29% |
| 139 | 294.8 | 8.84 | A | Raman and infrared | 5.9 | Co 51%, Ga 47% |
| 140 | 298.9 | 8.96 | A | Raman and infrared | 5.1 | Co 54%, Ga 42% |
| 141 | 305.6 | 9.16 | A | Raman and infrared | 3.6 | Co 51%, Ga 47% |

The eigenvectors of the lowest and highest modes follow, weighted by mass and of unit length, with one partner of any degenerate set:

| Atom | 18 cm⁻¹ (A) | 28 cm⁻¹ (A) | 34 cm⁻¹ (A) | 299 cm⁻¹ (A) | 306 cm⁻¹ (A) |
| --- | --- | --- | --- | --- | --- |
| Co1 | 0.012 -0.021 -0.005 | -0.025 0.013 -0.004 | -0.018 0.011 -0.008 | 0.064 -0.296 -0.259 | -0.048 0.074 0.039 |
| Co2 | -0.004 0.001 -0.008 | 0.028 -0.015 0.016 | -0.014 0.017 0.000 | -0.074 0.170 0.100 | -0.026 0.048 0.018 |
| Co3 | 0.008 -0.022 0.000 | -0.001 0.019 -0.001 | -0.015 0.010 0.006 | -0.054 0.173 0.139 | 0.184 -0.271 0.315 |
| Co4 | 0.005 0.000 0.007 | -0.011 -0.018 -0.008 | -0.001 0.013 -0.005 | 0.211 -0.417 -0.255 | 0.223 -0.243 0.426 |
| Zn1 | -0.034 0.020 -0.021 | -0.061 0.061 0.017 | -0.022 0.029 0.001 | -0.002 0.006 -0.011 | -0.003 0.001 -0.002 |
| Zn2 | -0.146 0.296 -0.012 | 0.070 -0.176 0.000 | 0.009 -0.014 -0.010 | -0.002 0.000 -0.014 | 0.001 0.000 -0.008 |
| Zn3 | 0.043 -0.007 0.084 | 0.020 0.023 -0.002 | 0.131 0.044 0.117 | -0.004 0.049 -0.029 | -0.008 -0.014 -0.001 |
| Zn4 | 0.042 0.096 0.094 | 0.106 0.085 0.026 | -0.056 -0.045 -0.031 | 0.025 -0.016 -0.008 | 0.008 -0.014 -0.006 |
| Zn5 | 0.117 0.029 -0.122 | 0.188 -0.024 -0.007 | -0.136 0.002 0.037 | 0.003 0.115 0.028 | 0.008 0.041 0.026 |
| Zn6 | 0.001 0.012 0.014 | -0.061 -0.030 -0.010 | -0.007 0.010 -0.001 | 0.006 -0.006 0.030 | 0.004 -0.007 -0.056 |
| Zn7 | -0.140 0.174 0.005 | 0.164 -0.057 -0.093 | 0.026 -0.038 0.013 | 0.001 -0.005 0.010 | -0.002 0.000 0.006 |
| Zn8 | 0.136 -0.157 -0.013 | -0.136 0.125 0.034 | 0.089 -0.133 -0.007 | -0.003 0.002 -0.005 | -0.001 0.001 0.002 |
| Zn9 | 0.049 -0.036 0.042 | 0.066 0.044 0.029 | 0.164 0.021 0.072 | 0.002 -0.034 0.014 | 0.007 0.044 -0.005 |
| Zn10 | -0.163 0.047 -0.016 | 0.146 -0.051 0.082 | 0.031 -0.067 -0.056 | 0.000 -0.004 0.010 | 0.001 -0.003 0.011 |
| Zn11 | 0.019 -0.005 -0.073 | 0.049 0.117 -0.014 | 0.068 0.165 -0.054 | 0.043 -0.039 0.024 | -0.055 0.038 -0.007 |
| Zn12 | -0.041 -0.055 0.151 | -0.104 -0.179 0.001 | 0.049 0.091 -0.024 | -0.085 0.054 -0.044 | -0.068 0.040 -0.016 |
| Ga1 | -0.159 -0.020 -0.121 | -0.104 -0.048 -0.012 | 0.095 0.042 0.054 | 0.001 -0.042 0.017 | -0.005 -0.017 0.004 |
| Ga2 | 0.005 0.003 -0.001 | 0.056 -0.122 -0.002 | 0.055 -0.048 -0.009 | 0.000 -0.008 0.037 | -0.005 0.001 -0.004 |
| Ga3 | 0.119 -0.205 0.001 | -0.067 0.131 0.009 | 0.014 -0.054 0.012 | 0.003 0.000 0.010 | 0.001 -0.003 -0.009 |
| Ga4 | -0.180 0.006 -0.023 | 0.138 -0.020 0.074 | 0.005 -0.037 -0.010 | -0.002 0.008 -0.010 | 0.001 -0.003 -0.011 |
| Ga5 | 0.118 0.082 0.000 | -0.048 -0.017 0.013 | 0.002 -0.026 0.034 | -0.003 -0.002 -0.003 | -0.001 0.005 0.000 |
| Ga6 | -0.005 -0.040 0.114 | -0.129 0.038 -0.034 | -0.195 0.001 0.078 | 0.000 -0.068 -0.013 | 0.006 0.066 0.035 |
| Ga7 | -0.013 -0.077 -0.075 | -0.069 -0.035 -0.006 | -0.123 -0.142 -0.099 | -0.034 0.014 0.002 | 0.018 -0.021 -0.008 |
| Ga8 | -0.122 -0.063 -0.026 | 0.061 0.069 -0.013 | -0.017 -0.064 0.009 | 0.007 0.003 0.005 | -0.003 0.003 0.001 |
| Ga9 | 0.026 -0.021 -0.069 | 0.055 0.129 -0.098 | 0.105 0.153 -0.141 | -0.050 0.048 -0.034 | 0.027 -0.024 0.011 |
| Ga10 | 0.173 0.070 0.048 | -0.132 -0.021 -0.055 | 0.005 -0.025 -0.011 | 0.000 -0.003 0.006 | -0.004 -0.006 -0.012 |
| Ga11 | -0.036 0.042 -0.013 | -0.099 0.193 -0.014 | -0.162 0.279 0.005 | -0.017 -0.026 0.047 | 0.004 0.008 -0.012 |
| Ga12 | -0.113 0.222 -0.005 | -0.050 0.135 0.035 | 0.044 -0.122 0.047 | -0.022 -0.007 0.014 | 0.009 0.006 0.035 |
| Ga13 | 0.079 -0.124 -0.010 | 0.137 -0.233 -0.017 | -0.065 0.087 0.010 | 0.015 0.022 -0.048 | 0.001 0.003 -0.005 |
| Ga14 | 0.039 0.010 0.008 | 0.028 0.007 -0.012 | -0.140 -0.068 -0.011 | -0.017 0.033 -0.048 | -0.185 0.354 -0.482 |
| Ga15 | 0.061 -0.131 -0.008 | 0.030 -0.048 -0.065 | 0.144 -0.254 -0.014 | 0.087 0.035 0.039 | 0.016 0.007 0.062 |
| Ga16 | -0.023 -0.042 0.012 | -0.029 -0.033 0.004 | 0.136 0.122 -0.029 | -0.179 0.300 0.405 | 0.046 -0.074 -0.096 |
| Ga17 | -0.071 -0.060 0.107 | -0.066 -0.149 0.110 | 0.034 0.086 -0.010 | 0.045 -0.050 0.023 | 0.016 -0.011 0.005 |
| Ga18 | -0.125 -0.001 -0.063 | -0.198 -0.056 -0.048 | 0.114 0.022 0.000 | 0.004 0.074 -0.035 | 0.012 0.040 -0.011 |
| Ga19 | -0.016 -0.034 -0.017 | 0.110 0.031 0.012 | 0.026 0.026 0.017 | -0.002 0.004 -0.015 | 0.006 -0.002 -0.052 |
| Ga20 | 0.082 0.093 0.111 | 0.055 0.042 0.024 | -0.058 -0.032 -0.047 | -0.066 0.042 0.034 | -0.055 0.037 0.035 |
| Ga21 | 0.097 0.202 0.081 | -0.096 -0.174 -0.077 | 0.098 -0.044 -0.008 | 0.005 0.005 0.006 | -0.004 0.006 -0.008 |
| Ga22 | -0.021 -0.022 0.069 | -0.168 0.005 0.069 | -0.265 0.005 0.096 | 0.004 0.088 0.013 | 0.000 -0.024 -0.003 |
| Ga23 | -0.021 -0.043 -0.082 | -0.012 0.002 0.001 | -0.075 -0.060 -0.064 | 0.025 -0.016 -0.006 | -0.057 0.031 0.032 |
| Ga24 | -0.074 -0.133 -0.052 | 0.056 0.131 0.052 | 0.037 -0.041 0.014 | 0.000 -0.005 -0.004 | -0.003 0.005 -0.009 |
| Ga25 | 0.158 -0.025 0.015 | -0.159 0.027 0.020 | 0.101 -0.027 -0.056 | -0.001 0.010 -0.002 | -0.002 -0.005 0.008 |
| Ga26 | -0.035 0.061 -0.005 | -0.042 0.109 -0.003 | -0.103 0.218 0.030 | 0.014 0.020 -0.037 | 0.037 0.005 -0.007 |
| Ga27 | -0.106 0.187 0.012 | -0.092 0.151 -0.058 | 0.059 -0.089 0.009 | 0.038 0.012 -0.025 | -0.081 -0.053 -0.089 |
| Ga28 | 0.082 -0.168 -0.006 | 0.078 -0.165 -0.004 | -0.064 0.122 0.028 | -0.018 -0.031 0.042 | 0.029 0.005 0.001 |
| Ga29 | 0.041 0.008 -0.012 | 0.040 0.034 0.018 | -0.182 -0.073 -0.002 | 0.011 -0.021 0.027 | 0.002 -0.005 0.010 |
| Ga30 | 0.051 -0.109 -0.011 | 0.021 -0.059 0.044 | 0.100 -0.195 0.043 | -0.042 -0.024 -0.006 | -0.051 -0.040 -0.056 |
| Ga31 | -0.016 -0.030 0.001 | -0.019 0.003 0.001 | 0.106 0.114 -0.017 | 0.077 -0.137 -0.184 | 0.023 -0.036 -0.039 |
| Ga32 | 0.098 0.002 -0.106 | 0.288 0.003 -0.031 | -0.119 0.015 -0.007 | -0.003 -0.057 -0.005 | 0.000 -0.020 -0.002 |

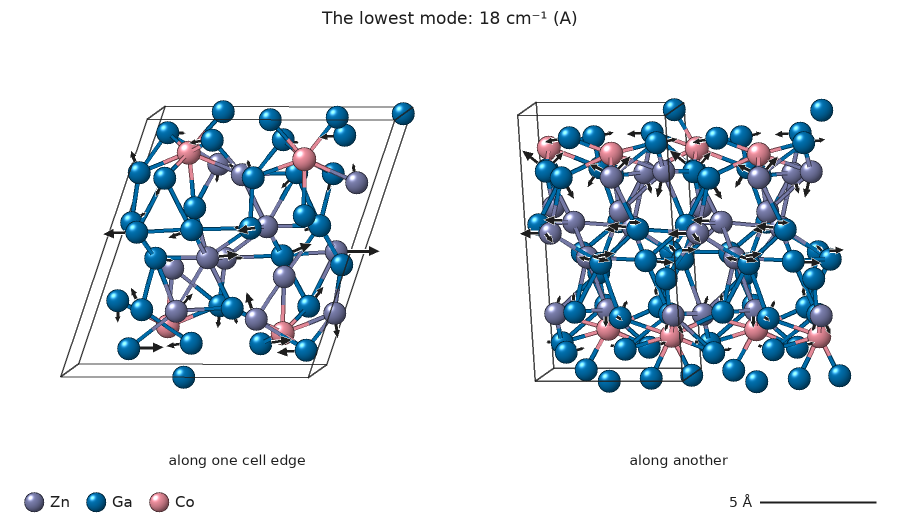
The lowest mode of ordering F2-183 (P1), at 18 cm⁻¹ (A). Its kinetic energy and motion: Ga 67%, Zn 33%. The arrows give the atoms' displacements, much enlarged and seen along two edges of the cell. Those under 15% of the largest are left out.

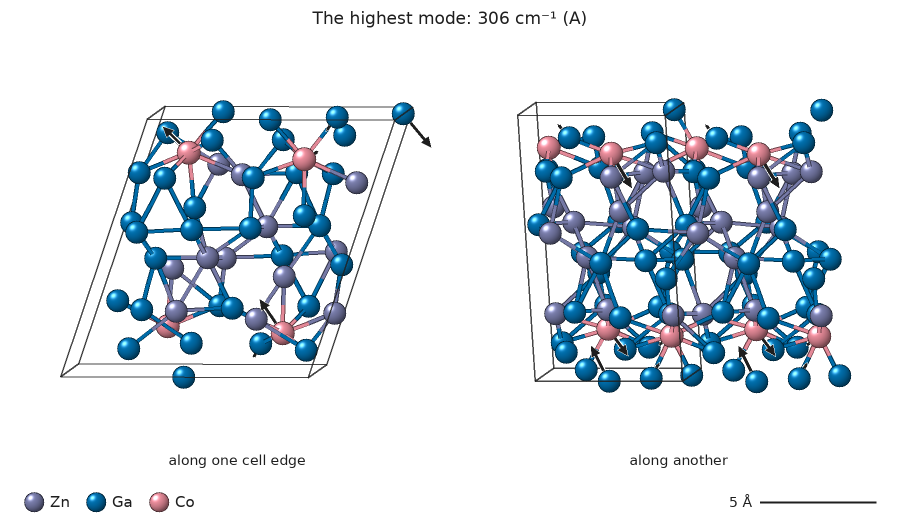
The highest mode of ordering F2-183 (P1), at 306 cm⁻¹ (A). Its kinetic energy and motion: Co 51%, Ga 47%. The arrows give the atoms' displacements, much enlarged and seen along two edges of the cell. Those under 15% of the largest are left out.

#### Convergence and error bars

To test the settings, a mode was frozen in, by 0.03 Å for the atom that moves most, in both senses. The table has its normal coordinate Q in Å √amu, and the returned forces projected on it, in eV/(Å √amu). The frequency is 521.47 times the root of (F₋ − F₊)/2Q.

| Mode | k-mesh | Cutoff (eV) | Q | F₊ | F₋ | cm⁻¹ |
| --- | --- | --- | --- | --- | --- | --- |
| 18 cm⁻¹ (A) | 6×4×3 | 500 | 0.73485 | -0.000697 | 0.001023 | 17.84 |
| 18 cm⁻¹ (A) | 8×5×5 | 500 | 0.73485 | -0.001935 | -0.000145 | 18.20 |
| 18 cm⁻¹ (A) | 6×4×3 | 650 | 0.73485 | -0.000696 | 0.001035 | 17.89 |
| 306 cm⁻¹ (A) | 6×4×3 | 500 | 0.40006 | -0.137093 | 0.139510 | 306.61 |
| 306 cm⁻¹ (A) | 8×5×5 | 500 | 0.40006 | -0.137561 | 0.138973 | 306.57 |
| 306 cm⁻¹ (A) | 6×4×3 | 650 | 0.40006 | -0.137105 | 0.139508 | 306.61 |

So the mode at 18 cm⁻¹ (A) moves by 0.36 for the finer mesh, 0.06 for the higher cutoff, 0.20 for freezing the mode in place of single atoms and 0.10 for the noise in the force constants, which add in quadrature to ±0.5 cm⁻¹.

So the mode at 306 cm⁻¹ (A) moves by 0.04 for the finer mesh, 0.01 for the higher cutoff, 1.04 for freezing the mode in place of single atoms and 0.01 for the noise in the force constants, which add in quadrature to ±1.1 cm⁻¹.

The error bars are numerical, and rounded up. They leave out the functional's own error, which is usually the larger, and all effects of temperature.

#### Against the learned potential

The search kept no frequencies for this cell, so they can't be compared.

### Ordering F2-567 (P1)

#### The relaxed cell

Frequencies are curvatures of the energy at its minimum, and a low one moves a lot with a small error in the structure. So the cell and the atoms were relaxed again with the settings that give the forces: r²SCAN+rVV10 in our DFT code, with projector-augmented waves up to 500 eV and a mesh of 6×4×3 k-points through Γ. All the runs here are without spin polarisation or spin–orbit coupling, so what follows holds for the unpolarised crystal only. Our DFT code's steps follow, between which the energy can also shift slightly as the basis follows the cell. The aim was forces under 0.004 eV/Å and stresses under 0.01 GPa.

| Step | Energy above the lowest (meV/atom) | Largest force component (eV/Å) | Pressure (GPa) |
| --- | --- | --- | --- |
| 1 | 0.594 | 0.0572 | -0.061 |
| 2 | 0.291 | 0.0363 | 0.001 |
| 3 | 0.183 | 0.0164 | 0.000 |
| 4 | 0.165 | 0.0523 | 0.004 |
| 5 | 0.054 | 0.0200 | 0.010 |
| 6 | 0.023 | 0.0265 | -0.006 |
| 7 | 0.007 | 0.0112 | -0.005 |
| 8 | 0.001 | 0.0084 | 0.002 |
| 9 | 0.000 | 0.0031 | 0.000 |
| 10 | 0.003 | 0.0031 | 0.000 |

The volume went from 16.354 to 16.338 Å³ per atom. The total energy at rest is -3784.7985 eV per atom, which compares only with runs of the same build and settings. The space group is P1 and the point group 1. The primitive cell that it returned, averaged over that symmetry, has these vectors, as rows in Å. They fix the Cartesian axes x, y and z of every tensor below:

```
 6.4070  -0.0031   0.0127
 0.5126  10.8233  -0.0924
 1.1886   3.9844  11.2770
```

| Atom | Fractional coordinates in the primitive cell |
| --- | --- |
| Co1 | 0.89292 0.68184 0.84958 |
| Co2 | 0.08715 0.31849 0.15660 |
| Co3 | 0.39762 0.18502 0.84296 |
| Co4 | 0.60359 0.80512 0.16697 |
| Ga1 | 0.10455 0.23175 0.37304 |
| Ga2 | 0.75524 0.95914 0.42978 |
| Ga3 | 0.73924 0.35922 0.24272 |
| Ga4 | 0.54142 0.18510 0.43113 |
| Ga5 | 0.37956 -0.00192 0.77688 |
| Ga6 | 0.45274 0.82295 0.56828 |
| Ga7 | 0.58636 0.80056 0.76623 |
| Ga8 | 0.25065 0.04372 0.57167 |
| Ga9 | 0.55889 0.55535 0.89564 |
| Ga10 | 0.80698 0.22337 0.09442 |
| Ga11 | 0.42685 0.44109 0.09678 |
| Ga12 | 0.19215 0.76576 0.90101 |
| Ga13 | 0.75123 0.75435 0.00154 |
| Ga14 | 0.61368 0.99766 0.22911 |
| Ga15 | 0.62387 0.74006 0.38161 |
| Ga16 | 0.53926 0.56996 0.24371 |
| Ga17 | 0.63616 0.40850 0.45090 |
| Ga18 | 0.35196 0.59811 0.55701 |
| Ga19 | 0.23374 0.47001 0.43228 |
| Ga20 | 0.25113 0.86000 0.24877 |
| Ga21 | 0.87831 0.50710 0.76340 |
| Ga22 | 0.74544 0.13298 0.75706 |
| Ga23 | 0.95973 0.31146 0.56566 |
| Ga24 | 0.08754 0.30638 0.76841 |
| Ga25 | 0.06247 0.05847 0.89731 |
| Ga26 | 0.31351 0.73926 0.08975 |
| Ga27 | 0.93020 0.94719 0.09908 |
| Ga28 | 0.98863 0.49711 0.99873 |
| Ga29 | 0.68841 0.27129 0.90118 |
| Ga30 | 0.25710 0.24015 0.00766 |
| Ga31 | 0.12198 0.49982 0.22802 |
| Ga32 | 0.93715 0.70206 0.23133 |
| Zn1 | 0.05885 0.07305 0.23906 |
| Zn2 | 0.14430 0.91671 0.44545 |
| Zn3 | 0.91472 0.75563 0.62590 |
| Zn4 | 0.85310 0.08742 0.55674 |
| Zn5 | 0.95462 0.92437 0.75589 |
| Zn6 | 0.24599 0.63020 0.76040 |
| Zn7 | 0.49935 0.99759 0.00424 |
| Zn8 | 0.42410 0.20091 0.22683 |
| Zn9 | 0.39408 0.25309 0.62351 |
| Zn10 | 0.46424 0.42736 0.74831 |
| Zn11 | 0.03908 0.69872 0.43416 |
| Zn12 | 0.76022 0.54650 0.56340 |

On the 6×4×3 k-mesh, r²SCAN+rVV10 gives this structure no gap. The levels are filled as a metal's, with a Gaussian smearing of 0.1 eV, and the frequencies can depend on both that width and the mesh. The response to an electric field wasn't calculated, as that is done here only for gaps above 0.3 eV.

#### Displaced cells and force constants

Each atom that symmetry doesn't relate to an earlier one was moved by 0.015 Å, in as many directions as its site's symmetry needs, and in both senses unless symmetry turns one into the other. That takes 288 cells, where there would be 288 without symmetry. Our DFT code returned these energies in eV (at zero smearing) and forces along x, y and z in eV/Å, with the shifts in Å:

```
at rest; energy -181670.330374
Co1 -0.00085 0.00207 -0.00086
Co2 -0.00308 0.00015 -0.00100
Co3 -0.00097 0.00123 -0.00170
Co4 0.00131 -0.00178 0.00285
Ga1 0.00108 0.00120 -0.00174
Ga2 -0.00194 0.00017 0.00074
Ga3 -0.00092 0.00015 0.00050
Ga4 -0.00031 -0.00095 -0.00027
Ga5 -0.00070 0.00142 -0.00033
Ga6 -0.00070 0.00014 -0.00059
Ga7 -0.00126 -0.00113 -0.00128
Ga8 0.00231 -0.00096 0.00080
Ga9 -0.00051 0.00069 0.00071
Ga10 -0.00034 -0.00063 0.00097
Ga11 0.00134 0.00043 -0.00144
Ga12 0.00055 -0.00073 -0.00015
Ga13 0.00030 0.00081 0.00039
Ga14 -0.00016 -0.00071 -0.00001
Ga15 -0.00118 -0.00037 -0.00128
Ga16 -0.00135 0.00034 -0.00007
Ga17 0.00137 -0.00026 -0.00072
Ga18 -0.00037 0.00129 -0.00033
Ga19 0.00007 0.00129 -0.00083
Ga20 -0.00002 -0.00055 0.00106
Ga21 -0.00168 0.00010 -0.00097
Ga22 -0.00056 0.00063 0.00033
Ga23 -0.00068 0.00009 -0.00164
Ga24 0.00249 -0.00223 0.00142
Ga25 -0.00084 -0.00034 0.00074
Ga26 -0.00055 -0.00018 -0.00037
Ga27 0.00109 0.00140 -0.00076
Ga28 0.00074 -0.00097 0.00082
Ga29 0.00079 -0.00092 0.00031
Ga30 0.00123 0.00001 -0.00017
Ga31 -0.00003 -0.00021 0.00027
Ga32 -0.00042 -0.00056 -0.00099
Zn1 -0.00003 -0.00027 -0.00005
Zn2 0.00115 -0.00079 -0.00072
Zn3 0.00046 -0.00118 0.00099
Zn4 -0.00171 0.00058 0.00001
Zn5 0.00108 -0.00045 0.00054
Zn6 0.00088 0.00001 -0.00058
Zn7 -0.00079 0.00026 0.00015
Zn8 0.00170 0.00046 -0.00035
Zn9 -0.00135 0.00159 0.00218
Zn10 0.00029 0.00031 0.00152
Zn11 0.00120 -0.00030 0.00243
Zn12 0.00188 -0.00034 -0.00050

Co1 moved by 0.01500 -0.00001 0.00003; energy -181670.328993
Co1 -0.18267 0.00876 -0.01214
Co2 -0.00162 -0.00021 -0.00020
Co3 0.00108 0.00390 -0.00209
Co4 0.00269 -0.00188 0.00263
Ga1 0.00133 0.00150 -0.00144
Ga2 -0.00172 -0.00036 0.00011
Ga3 -0.00063 0.00025 -0.00063
Ga4 -0.00076 -0.00109 0.00057
Ga5 0.00105 0.00472 0.00154
Ga6 0.00294 -0.00188 -0.00132
Ga7 0.03722 -0.02181 0.01501
Ga8 0.00242 -0.00026 -0.00005
Ga9 0.02579 0.01182 -0.00926
Ga10 0.00026 -0.00026 0.00030
Ga11 0.00391 0.00202 0.00060
Ga12 0.04511 0.02273 0.01970
Ga13 0.01155 -0.01343 -0.01802
Ga14 0.00016 -0.00103 -0.00024
Ga15 -0.00053 0.00003 -0.00120
Ga16 -0.00105 0.00049 0.00044
Ga17 0.00145 0.00030 -0.00011
Ga18 -0.00009 0.00126 -0.00053
Ga19 0.00034 0.00166 -0.00133
Ga20 0.00063 -0.00056 0.00149
Ga21 0.00050 0.00502 0.00329
Ga22 -0.00004 0.00026 -0.00003
Ga23 -0.00077 -0.00046 -0.00170
Ga24 0.00229 -0.00259 0.00114
Ga25 -0.00008 0.00050 0.00074
Ga26 0.00282 0.00123 -0.00190
Ga27 0.00141 0.00195 -0.00031
Ga28 0.01182 -0.01440 0.01672
Ga29 0.00244 -0.00150 0.00149
Ga30 0.00027 -0.00075 0.00009
Ga31 0.00020 0.00022 0.00008
Ga32 -0.00072 -0.00017 0.00008
Zn1 -0.00035 -0.00054 -0.00032
Zn2 0.00093 -0.00145 -0.00140
Zn3 0.00167 -0.00001 0.00246
Zn4 -0.00121 0.00062 -0.00024
Zn5 0.00023 0.00271 -0.00326
Zn6 0.02399 -0.01039 -0.01333
Zn7 -0.00089 0.00025 0.00048
Zn8 0.00215 0.00002 -0.00035
Zn9 -0.00147 0.00128 0.00166
Zn10 0.00134 0.00064 -0.00086
Zn11 0.00165 0.00014 0.00173
Zn12 0.00294 0.00074 -0.00009

Co1 moved by -0.01500 0.00001 -0.00003; energy -181670.329031
Co1 0.18042 -0.00597 0.01029
Co2 -0.00457 0.00043 -0.00170
Co3 -0.00303 -0.00142 -0.00133
Co4 -0.00005 -0.00162 0.00315
Ga1 0.00082 0.00089 -0.00206
Ga2 -0.00216 0.00070 0.00133
Ga3 -0.00122 0.00006 0.00163
Ga4 0.00014 -0.00081 -0.00110
Ga5 -0.00244 -0.00181 -0.00226
Ga6 -0.00437 0.00219 0.00008
Ga7 -0.04178 0.02088 -0.01872
Ga8 0.00220 -0.00166 0.00167
Ga9 -0.02836 -0.01136 0.01122
Ga10 -0.00093 -0.00100 0.00163
Ga11 -0.00125 -0.00121 -0.00342
Ga12 -0.04129 -0.02242 -0.01901
Ga13 -0.01080 0.01515 0.01890
Ga14 -0.00048 -0.00040 0.00022
Ga15 -0.00183 -0.00077 -0.00136
Ga16 -0.00162 0.00020 -0.00058
Ga17 0.00129 -0.00084 -0.00133
Ga18 -0.00060 0.00133 -0.00014
Ga19 -0.00019 0.00091 -0.00030
Ga20 -0.00067 -0.00053 0.00061
Ga21 -0.00374 -0.00475 -0.00516
Ga22 -0.00105 0.00101 0.00070
Ga23 -0.00060 0.00063 -0.00158
Ga24 0.00265 -0.00190 0.00170
Ga25 -0.00167 -0.00114 0.00075
Ga26 -0.00390 -0.00154 0.00124
Ga27 0.00076 0.00084 -0.00121
Ga28 -0.01036 0.01231 -0.01497
Ga29 -0.00084 -0.00040 -0.00085
Ga30 0.00220 0.00080 -0.00043
Ga31 -0.00028 -0.00063 0.00044
Ga32 -0.00011 -0.00094 -0.00208
Zn1 0.00029 0.00000 0.00023
Zn2 0.00134 -0.00013 -0.00006
Zn3 -0.00076 -0.00235 -0.00035
Zn4 -0.00222 0.00051 0.00027
Zn5 0.00183 -0.00365 0.00435
Zn6 -0.02090 0.00961 0.01135
Zn7 -0.00070 0.00026 -0.00018
Zn8 0.00125 0.00089 -0.00035
Zn9 -0.00123 0.00188 0.00267
Zn10 -0.00078 -0.00009 0.00385
Zn11 0.00077 -0.00071 0.00314
Zn12 0.00082 -0.00141 -0.00091

Co1 moved by 0.00071 0.01498 -0.00013; energy -181670.328957
Co1 -0.00219 -0.19103 -0.00929
Co2 -0.00295 0.00245 -0.00358
Co3 0.00151 0.00896 -0.00211
Co4 0.00162 -0.00107 0.00592
Ga1 0.00154 0.00124 -0.00147
Ga2 -0.00135 0.00070 0.00140
Ga3 -0.00165 0.00045 0.00099
Ga4 -0.00068 -0.00169 0.00006
Ga5 -0.00245 0.00529 -0.00059
Ga6 -0.00045 0.00040 -0.00096
Ga7 -0.01364 0.00825 -0.00690
Ga8 0.00146 0.00067 0.00052
Ga9 0.01158 0.00856 -0.00305
Ga10 -0.00065 -0.00207 0.00021
Ga11 0.00412 0.00158 -0.00075
Ga12 0.02365 0.01607 0.00915
Ga13 -0.01398 0.03401 0.03613
Ga14 -0.00025 -0.00111 0.00103
Ga15 -0.00124 0.00006 -0.00169
Ga16 -0.00093 0.00156 -0.00029
Ga17 0.00118 -0.00004 -0.00046
Ga18 -0.00055 0.00149 -0.00071
Ga19 0.00016 0.00122 -0.00054
Ga20 0.00033 -0.00060 0.00083
Ga21 0.00167 0.03705 0.01409
Ga22 -0.00159 0.00084 -0.00057
Ga23 -0.00080 0.00089 -0.00147
Ga24 0.00276 -0.00174 0.00427
Ga25 0.00151 0.00202 -0.00108
Ga26 0.00183 0.00197 -0.00012
Ga27 0.00096 0.00086 0.00005
Ga28 -0.01443 0.03104 -0.03539
Ga29 0.00267 -0.00055 0.00325
Ga30 0.00067 -0.00193 -0.00121
Ga31 0.00053 0.00107 0.00071
Ga32 -0.00061 0.00040 -0.00181
Zn1 -0.00035 -0.00107 -0.00061
Zn2 0.00119 -0.00055 -0.00095
Zn3 0.00177 -0.00076 0.00249
Zn4 -0.00177 0.00206 -0.00030
Zn5 0.00494 0.02498 -0.01067
Zn6 -0.00753 0.00397 0.00078
Zn7 -0.00111 -0.00045 0.00117
Zn8 0.00185 0.00034 -0.00078
Zn9 -0.00122 0.00115 0.00197
Zn10 -0.00055 0.00122 0.00042
Zn11 0.00152 0.00029 0.00149
Zn12 0.00191 0.00157 0.00042

Co1 moved by -0.00071 -0.01498 0.00013; energy -181670.328891
Co1 0.00022 0.19574 0.00622
Co2 -0.00316 -0.00213 0.00171
Co3 -0.00342 -0.00649 -0.00130
Co4 0.00094 -0.00248 -0.00008
Ga1 0.00062 0.00114 -0.00204
Ga2 -0.00253 -0.00036 0.00007
Ga3 -0.00018 -0.00016 0.00002
Ga4 0.00007 -0.00021 -0.00061
Ga5 0.00108 -0.00237 -0.00014
Ga6 -0.00093 -0.00011 -0.00019
Ga7 0.01075 -0.01038 0.00418
Ga8 0.00318 -0.00256 0.00109
Ga9 -0.01314 -0.00744 0.00465
Ga10 0.00000 0.00079 0.00177
Ga11 -0.00146 -0.00071 -0.00210
Ga12 -0.02155 -0.01714 -0.00912
Ga13 0.01396 -0.03137 -0.03386
Ga14 -0.00004 -0.00030 -0.00107
Ga15 -0.00111 -0.00080 -0.00086
Ga16 -0.00175 -0.00086 0.00013
Ga17 0.00156 -0.00052 -0.00099
Ga18 -0.00015 0.00111 0.00007
Ga19 0.00000 0.00135 -0.00109
Ga20 -0.00038 -0.00049 0.00127
Ga21 -0.00528 -0.03948 -0.01718
Ga22 0.00045 0.00048 0.00117
Ga23 -0.00055 -0.00068 -0.00181
Ga24 0.00221 -0.00285 -0.00150
Ga25 -0.00320 -0.00263 0.00261
Ga26 -0.00292 -0.00232 -0.00060
Ga27 0.00121 0.00196 -0.00155
Ga28 0.01654 -0.03402 0.03852
Ga29 -0.00112 -0.00142 -0.00263
Ga30 0.00180 0.00196 0.00091
Ga31 -0.00061 -0.00148 -0.00018
Ga32 -0.00024 -0.00150 -0.00019
Zn1 0.00030 0.00053 0.00051
Zn2 0.00110 -0.00103 -0.00049
Zn3 -0.00087 -0.00155 -0.00050
Zn4 -0.00166 -0.00089 0.00031
Zn5 -0.00248 -0.02411 0.01079
Zn6 0.00941 -0.00398 -0.00202
Zn7 -0.00047 0.00097 -0.00084
Zn8 0.00153 0.00056 0.00008
Zn9 -0.00148 0.00202 0.00235
Zn10 0.00108 -0.00064 0.00257
Zn11 0.00086 -0.00088 0.00337
Zn12 0.00182 -0.00225 -0.00149

Co1 moved by 0.00148 0.00497 0.01407; energy -181670.328871
Co1 -0.02637 -0.07035 -0.19031
Co2 -0.00183 -0.00270 0.00397
Co3 -0.00005 0.00403 -0.00266
Co4 0.00079 0.00238 0.00985
Ga1 0.00078 0.00104 -0.00131
Ga2 -0.00203 0.00116 -0.00073
Ga3 -0.00015 0.00038 0.00013
Ga4 0.00008 -0.00079 -0.00009
Ga5 -0.00183 0.00240 0.00007
Ga6 0.00222 -0.00076 0.00217
Ga7 0.01253 -0.00688 0.00679
Ga8 0.00243 -0.00088 0.00142
Ga9 0.00307 0.00354 0.00536
Ga10 0.00081 -0.00009 0.00137
Ga11 -0.00166 -0.00054 -0.00106
Ga12 0.02125 0.01181 0.01391
Ga13 -0.02034 0.04135 0.05960
Ga14 -0.00054 -0.00144 -0.00057
Ga15 -0.00057 -0.00023 -0.00152
Ga16 -0.00013 0.00209 0.00018
Ga17 0.00126 0.00015 -0.00094
Ga18 -0.00107 0.00097 0.00046
Ga19 0.00011 0.00182 -0.00121
Ga20 0.00114 -0.00001 0.00072
Ga21 0.00175 0.02761 0.01215
Ga22 -0.00126 0.00125 0.00072
Ga23 -0.00062 -0.00038 -0.00145
Ga24 0.00257 -0.00286 0.00279
Ga25 0.00023 0.00067 0.00039
Ga26 0.00409 0.00266 0.00061
Ga27 0.00000 0.00025 0.00073
Ga28 0.01215 -0.01988 0.03604
Ga29 0.00107 -0.00142 0.00113
Ga30 0.00040 0.00075 0.00029
Ga31 -0.00029 -0.00073 0.00077
Ga32 -0.00163 0.00027 -0.00224
Zn1 -0.00014 -0.00068 -0.00088
Zn2 0.00145 -0.00041 -0.00036
Zn3 -0.00147 -0.00098 0.02862
Zn4 -0.00113 0.00041 0.00104
Zn5 -0.00103 -0.00185 0.00252
Zn6 -0.00890 0.00291 0.00420
Zn7 -0.00047 -0.00072 0.00131
Zn8 0.00128 -0.00012 -0.00022
Zn9 -0.00123 0.00148 0.00210
Zn10 0.00028 0.00063 0.00133
Zn11 0.00124 -0.00067 0.00115
Zn12 0.00173 0.00338 0.00170

Co1 moved by -0.00148 -0.00497 -0.01407; energy -181670.328825
Co1 0.02496 0.07364 0.18666
Co2 -0.00428 0.00292 -0.00590
Co3 -0.00189 -0.00159 -0.00076
Co4 0.00177 -0.00577 -0.00393
Ga1 0.00138 0.00132 -0.00220
Ga2 -0.00186 -0.00084 0.00217
Ga3 -0.00169 -0.00009 0.00088
Ga4 -0.00069 -0.00111 -0.00045
Ga5 0.00045 0.00044 -0.00076
Ga6 -0.00369 0.00106 -0.00338
Ga7 -0.01522 0.00480 -0.00928
Ga8 0.00220 -0.00103 0.00020
Ga9 -0.00399 -0.00209 -0.00396
Ga10 -0.00148 -0.00118 0.00058
Ga11 0.00436 0.00139 -0.00179
Ga12 -0.01952 -0.01292 -0.01412
Ga13 0.01940 -0.03681 -0.05533
Ga14 0.00023 0.00003 0.00056
Ga15 -0.00175 -0.00048 -0.00103
Ga16 -0.00254 -0.00140 -0.00033
Ga17 0.00146 -0.00075 -0.00050
Ga18 0.00036 0.00164 -0.00111
Ga19 0.00009 0.00077 -0.00039
Ga20 -0.00118 -0.00108 0.00138
Ga21 -0.00522 -0.02896 -0.01448
Ga22 0.00015 0.00002 -0.00007
Ga23 -0.00075 0.00060 -0.00181
Ga24 0.00239 -0.00166 0.00004
Ga25 -0.00195 -0.00134 0.00112
Ga26 -0.00514 -0.00298 -0.00128
Ga27 0.00218 0.00255 -0.00223
Ga28 -0.01027 0.01704 -0.03341
Ga29 0.00051 -0.00044 -0.00049
Ga30 0.00207 -0.00069 -0.00063
Ga31 0.00021 0.00033 -0.00027
Ga32 0.00079 -0.00136 0.00028
Zn1 0.00009 0.00014 0.00078
Zn2 0.00081 -0.00116 -0.00112
Zn3 0.00237 -0.00136 -0.02902
Zn4 -0.00230 0.00074 -0.00103
Zn5 0.00318 0.00088 -0.00139
Zn6 0.01100 -0.00304 -0.00547
Zn7 -0.00110 0.00121 -0.00100
Zn8 0.00211 0.00102 -0.00048
Zn9 -0.00147 0.00168 0.00223
Zn10 0.00028 -0.00003 0.00170
Zn11 0.00117 0.00008 0.00365
Zn12 0.00200 -0.00413 -0.00280

Co2 moved by 0.01500 -0.00001 0.00003; energy -181670.329043
Co1 0.00064 0.00214 0.00025
Co2 -0.17434 0.00304 -0.01080
Co3 0.00145 0.00141 -0.00075
Co4 0.00495 -0.00031 0.00323
Ga1 0.00370 0.00173 0.00247
Ga2 -0.00187 0.00131 0.00002
Ga3 0.03319 -0.01360 -0.01353
Ga4 0.00422 -0.00354 0.00165
Ga5 -0.00055 0.00106 -0.00087
Ga6 -0.00061 0.00046 0.00031
Ga7 -0.00101 -0.00193 -0.00140
Ga8 0.00227 -0.00182 -0.00023
Ga9 0.00182 0.00199 0.00285
Ga10 0.03285 0.02056 0.01825
Ga11 0.02493 0.01118 -0.01380
Ga12 0.00128 -0.00052 -0.00083
Ga13 -0.00047 0.00048 0.00022
Ga14 0.00044 0.00067 0.00192
Ga15 -0.00129 -0.00096 -0.00183
Ga16 -0.00028 0.00331 -0.00234
Ga17 0.00278 0.00065 -0.00034
Ga18 -0.00029 0.00113 -0.00008
Ga19 0.00013 0.00284 0.00032
Ga20 0.00060 -0.00068 0.00032
Ga21 -0.00124 0.00039 -0.00150
Ga22 0.00006 0.00031 0.00104
Ga23 0.00034 0.00121 -0.00153
Ga24 0.00255 -0.00200 0.00194
Ga25 -0.00048 0.00006 0.00112
Ga26 0.00097 -0.00064 0.00007
Ga27 0.00253 0.00219 -0.00067
Ga28 0.01217 -0.01310 0.01497
Ga29 0.00351 0.00136 -0.00121
Ga30 0.01063 -0.01297 -0.01693
Ga31 0.00152 0.00729 0.00539
Ga32 -0.00075 -0.00086 -0.00109
Zn1 0.00032 0.00066 -0.00229
Zn2 0.00136 -0.00098 -0.00068
Zn3 0.00067 -0.00111 0.00122
Zn4 -0.00236 0.00016 -0.00072
Zn5 0.00088 -0.00060 0.00041
Zn6 0.00082 0.00010 -0.00124
Zn7 -0.00108 0.00019 0.00061
Zn8 0.02986 -0.01429 0.00917
Zn9 -0.00056 0.00192 0.00271
Zn10 0.00056 0.00045 0.00204
Zn11 0.00098 -0.00040 0.00263
Zn12 0.00220 0.00006 -0.00048

Co2 moved by -0.01500 0.00001 -0.00003; energy -181670.329125
Co1 -0.00231 0.00206 -0.00204
Co2 0.16937 -0.00207 0.00921
Co3 -0.00341 0.00100 -0.00274
Co4 -0.00234 -0.00323 0.00246
Ga1 -0.00161 0.00065 -0.00605
Ga2 -0.00202 -0.00096 0.00142
Ga3 -0.03708 0.01491 0.01563
Ga4 -0.00484 0.00158 -0.00209
Ga5 -0.00083 0.00179 0.00018
Ga6 -0.00077 -0.00017 -0.00149
Ga7 -0.00150 -0.00034 -0.00115
Ga8 0.00233 -0.00010 0.00187
Ga9 -0.00283 -0.00055 -0.00150
Ga10 -0.03544 -0.02335 -0.01718
Ga11 -0.02075 -0.00948 0.01029
Ga12 -0.00018 -0.00096 0.00052
Ga13 0.00106 0.00112 0.00056
Ga14 -0.00075 -0.00210 -0.00190
Ga15 -0.00106 0.00022 -0.00070
Ga16 -0.00239 -0.00253 0.00223
Ga17 -0.00008 -0.00115 -0.00107
Ga18 -0.00044 0.00148 -0.00057
Ga19 -0.00001 -0.00024 -0.00196
Ga20 -0.00067 -0.00042 0.00178
Ga21 -0.00210 -0.00020 -0.00042
Ga22 -0.00118 0.00095 -0.00039
Ga23 -0.00172 -0.00106 -0.00176
Ga24 0.00243 -0.00245 0.00093
Ga25 -0.00121 -0.00073 0.00036
Ga26 -0.00211 0.00032 -0.00081
Ga27 -0.00032 0.00059 -0.00087
Ga28 -0.01070 0.01127 -0.01344
Ga29 -0.00196 -0.00326 0.00173
Ga30 -0.00805 0.01269 0.01629
Ga31 -0.00176 -0.00781 -0.00488
Ga32 -0.00008 -0.00023 -0.00088
Zn1 -0.00035 -0.00109 0.00217
Zn2 0.00094 -0.00059 -0.00078
Zn3 0.00025 -0.00125 0.00076
Zn4 -0.00103 0.00097 0.00077
Zn5 0.00128 -0.00030 0.00065
Zn6 0.00094 -0.00009 0.00008
Zn7 -0.00050 0.00033 -0.00032
Zn8 -0.02504 0.01425 -0.00922
Zn9 -0.00213 0.00126 0.00165
Zn10 0.00002 0.00018 0.00100
Zn11 0.00139 -0.00018 0.00224
Zn12 0.00156 -0.00072 -0.00054

Co2 moved by 0.00071 0.01498 -0.00013; energy -181670.328941
Co1 -0.00112 0.00436 -0.00469
Co2 -0.00866 -0.19243 -0.00316
Co3 -0.00034 0.00227 0.00036
Co4 0.00336 0.00721 0.00269
Ga1 0.00151 0.00274 -0.00148
Ga2 -0.00200 0.00200 -0.00024
Ga3 -0.01021 0.00678 0.00226
Ga4 0.00005 -0.00064 -0.00061
Ga5 -0.00085 0.00088 0.00058
Ga6 -0.00157 -0.00113 -0.00050
Ga7 -0.00127 -0.00111 -0.00154
Ga8 0.00288 -0.00042 0.00196
Ga9 0.00187 0.00186 0.00182
Ga10 0.01995 0.01597 0.00949
Ga11 0.01259 0.00812 -0.00712
Ga12 -0.00010 -0.00214 -0.00085
Ga13 -0.00023 -0.00158 -0.00082
Ga14 -0.00209 0.00293 0.00088
Ga15 -0.00096 -0.00119 -0.00181
Ga16 -0.00390 0.00179 -0.00156
Ga17 0.00156 0.00021 -0.00085
Ga18 -0.00143 0.00062 -0.00104
Ga19 0.00089 0.00497 0.00099
Ga20 -0.00008 -0.00069 0.00092
Ga21 -0.00129 0.00120 -0.00003
Ga22 -0.00011 0.00061 0.00030
Ga23 0.00004 0.00100 -0.00241
Ga24 0.00188 -0.00150 -0.00023
Ga25 -0.00118 -0.00126 0.00117
Ga26 0.00102 -0.00098 0.00238
Ga27 0.00342 0.00385 -0.00270
Ga28 -0.01160 0.02657 -0.02918
Ga29 0.00308 0.00150 -0.00029
Ga30 -0.00951 0.02361 0.02494
Ga31 0.00559 0.04943 0.01582
Ga32 -0.00014 -0.00060 0.00114
Zn1 0.00241 0.02656 -0.00993
Zn2 0.00078 0.00092 -0.00194
Zn3 0.00098 -0.00055 0.00154
Zn4 -0.00171 0.00104 -0.00025
Zn5 0.00085 -0.00097 0.00030
Zn6 0.00045 0.00019 -0.00017
Zn7 -0.00118 -0.00068 0.00088
Zn8 -0.00631 0.00554 -0.00323
Zn9 -0.00149 0.00209 0.00211
Zn10 0.00059 0.00120 0.00192
Zn11 0.00102 0.00034 0.00231
Zn12 0.00257 -0.00047 -0.00011

Co2 moved by -0.00071 -0.01498 0.00013; energy -181670.328924
Co1 -0.00063 -0.00023 0.00282
Co2 0.00251 0.19191 0.00179
Co3 -0.00155 0.00019 -0.00388
Co4 -0.00077 -0.01077 0.00300
Ga1 0.00066 -0.00036 -0.00203
Ga2 -0.00192 -0.00169 0.00173
Ga3 0.00830 -0.00647 -0.00122
Ga4 -0.00068 -0.00127 0.00006
Ga5 -0.00056 0.00197 -0.00123
Ga6 0.00019 0.00141 -0.00067
Ga7 -0.00122 -0.00114 -0.00103
Ga8 0.00173 -0.00150 -0.00033
Ga9 -0.00287 -0.00048 -0.00044
Ga10 -0.02167 -0.01776 -0.00798
Ga11 -0.00944 -0.00704 0.00407
Ga12 0.00117 0.00069 0.00051
Ga13 0.00083 0.00321 0.00156
Ga14 0.00176 -0.00438 -0.00085
Ga15 -0.00139 0.00046 -0.00071
Ga16 0.00125 -0.00104 0.00148
Ga17 0.00116 -0.00073 -0.00060
Ga18 0.00069 0.00202 0.00040
Ga19 -0.00072 -0.00236 -0.00256
Ga20 0.00005 -0.00048 0.00123
Ga21 -0.00205 -0.00102 -0.00188
Ga22 -0.00101 0.00064 0.00037
Ga23 -0.00138 -0.00081 -0.00086
Ga24 0.00310 -0.00297 0.00307
Ga25 -0.00050 0.00056 0.00029
Ga26 -0.00210 0.00073 -0.00312
Ga27 -0.00125 -0.00115 0.00114
Ga28 0.01258 -0.02780 0.02970
Ga29 -0.00154 -0.00334 0.00089
Ga30 0.01254 -0.02447 -0.02632
Ga31 -0.00515 -0.04661 -0.01410
Ga32 -0.00070 -0.00036 -0.00307
Zn1 -0.00259 -0.02914 0.01076
Zn2 0.00152 -0.00252 0.00050
Zn3 -0.00006 -0.00180 0.00045
Zn4 -0.00171 0.00012 0.00027
Zn5 0.00132 0.00007 0.00080
Zn6 0.00131 -0.00016 -0.00101
Zn7 -0.00040 0.00119 -0.00062
Zn8 0.00989 -0.00466 0.00260
Zn9 -0.00121 0.00108 0.00225
Zn10 -0.00003 -0.00058 0.00113
Zn11 0.00136 -0.00095 0.00256
Zn12 0.00118 -0.00019 -0.00093

Co2 moved by 0.00148 0.00497 0.01407; energy -181670.328983
Co1 -0.00015 0.00041 0.00369
Co2 -0.02827 -0.06675 -0.16771
Co3 -0.00081 0.00497 0.00456
Co4 0.00218 0.00088 0.00190
Ga1 0.00157 0.00082 0.03497
Ga2 -0.00197 0.00033 0.00120
Ga3 -0.01352 0.00459 0.00887
Ga4 0.00188 -0.00162 0.00253
Ga5 -0.00127 0.00105 -0.00064
Ga6 -0.00019 -0.00024 -0.00027
Ga7 -0.00217 -0.00158 -0.00206
Ga8 0.00164 0.00056 -0.00223
Ga9 -0.00307 -0.00013 0.00075
Ga10 0.01849 0.01175 0.01522
Ga11 0.00370 0.00100 0.00379
Ga12 0.00131 0.00019 0.00015
Ga13 -0.00028 0.00125 0.00112
Ga14 -0.00115 0.00018 0.00101
Ga15 -0.00122 -0.00064 -0.00109
Ga16 -0.00162 0.00098 0.00008
Ga17 0.00118 -0.00020 0.00050
Ga18 -0.00137 0.00040 -0.00131
Ga19 0.00083 0.00635 0.00212
Ga20 -0.00064 0.00032 0.00162
Ga21 -0.00187 -0.00098 -0.00050
Ga22 0.00082 0.00112 -0.00023
Ga23 -0.00063 -0.00087 -0.00286
Ga24 0.00092 -0.00148 -0.00070
Ga25 -0.00210 -0.00191 0.00211
Ga26 -0.00046 -0.00074 0.00019
Ga27 0.00284 0.00269 -0.00161
Ga28 0.01088 -0.01700 0.03388
Ga29 0.00584 0.00216 0.00019
Ga30 -0.01203 0.02471 0.03996
Ga31 0.00519 0.03275 0.01248
Ga32 0.00002 -0.00143 0.00040
Zn1 -0.00141 -0.00126 -0.00040
Zn2 0.00135 -0.00138 0.00008
Zn3 0.00042 -0.00117 0.00125
Zn4 -0.00134 0.00140 0.00005
Zn5 0.00133 -0.00047 -0.00044
Zn6 0.00125 0.00009 -0.00103
Zn7 -0.00047 -0.00073 0.00125
Zn8 0.01041 -0.00312 0.00081
Zn9 -0.00065 0.00235 0.00264
Zn10 0.00114 0.00123 0.00157
Zn11 0.00136 -0.00038 0.00265
Zn12 0.00210 -0.00045 -0.00053

Co2 moved by -0.00148 -0.00497 -0.01407; energy -181670.329041
Co1 -0.00162 0.00383 -0.00550
Co2 0.02219 0.06701 0.16641
Co3 -0.00107 -0.00266 -0.00815
Co4 0.00044 -0.00440 0.00379
Ga1 0.00086 0.00141 -0.03568
Ga2 -0.00192 0.00001 0.00028
Ga3 0.01136 -0.00416 -0.00774
Ga4 -0.00244 -0.00035 -0.00303
Ga5 -0.00012 0.00178 -0.00005
Ga6 -0.00120 0.00052 -0.00092
Ga7 -0.00033 -0.00065 -0.00049
Ga8 0.00297 -0.00246 0.00387
Ga9 0.00205 0.00153 0.00063
Ga10 -0.01991 -0.01352 -0.01349
Ga11 -0.00113 -0.00020 -0.00665
Ga12 -0.00022 -0.00167 -0.00047
Ga13 0.00089 0.00032 -0.00037
Ga14 0.00083 -0.00158 -0.00100
Ga15 -0.00114 -0.00009 -0.00143
Ga16 -0.00105 -0.00026 -0.00020
Ga17 0.00152 -0.00029 -0.00193
Ga18 0.00062 0.00225 0.00064
Ga19 -0.00066 -0.00363 -0.00364
Ga20 0.00060 -0.00144 0.00050
Ga21 -0.00147 0.00117 -0.00142
Ga22 -0.00195 0.00015 0.00089
Ga23 -0.00074 0.00104 -0.00034
Ga24 0.00403 -0.00299 0.00353
Ga25 0.00041 0.00124 -0.00065
Ga26 -0.00067 0.00039 -0.00094
Ga27 -0.00064 0.00008 0.00007
Ga28 -0.00989 0.01594 -0.03348
Ga29 -0.00433 -0.00404 0.00032
Ga30 0.01569 -0.02660 -0.04256
Ga31 -0.00508 -0.03174 -0.01167
Ga32 -0.00085 0.00036 -0.00237
Zn1 0.00137 0.00084 0.00027
Zn2 0.00094 -0.00021 -0.00152
Zn3 0.00050 -0.00118 0.00074
Zn4 -0.00206 -0.00026 0.00001
Zn5 0.00083 -0.00043 0.00153
Zn6 0.00050 -0.00007 -0.00014
Zn7 -0.00112 0.00127 -0.00098
Zn8 -0.00701 0.00398 -0.00157
Zn9 -0.00206 0.00082 0.00173
Zn10 -0.00058 -0.00062 0.00147
Zn11 0.00103 -0.00023 0.00222
Zn12 0.00163 -0.00023 -0.00050

Co3 moved by 0.01500 -0.00001 0.00003; energy -181670.329053
Co1 0.00120 0.00444 -0.00094
Co2 -0.00064 0.00067 -0.00125
Co3 -0.17172 0.00158 -0.01443
Co4 0.00264 -0.00247 0.00346
Ga1 0.00190 0.00116 -0.00141
Ga2 -0.00191 0.00078 0.00053
Ga3 -0.00025 -0.00009 0.00137
Ga4 0.00044 -0.00058 -0.00101
Ga5 -0.00055 0.00665 0.00380
Ga6 -0.00016 -0.00030 -0.00041
Ga7 -0.00165 -0.00065 -0.00134
Ga8 0.00324 0.00087 0.00201
Ga9 0.00047 0.00154 0.00051
Ga10 0.00286 0.00144 -0.00041
Ga11 0.00172 0.00087 -0.00115
Ga12 0.00182 -0.00150 0.00024
Ga13 -0.00027 0.00011 0.00043
Ga14 0.00023 -0.00023 -0.00019
Ga15 -0.00067 -0.00026 -0.00129
Ga16 -0.00170 0.00044 -0.00008
Ga17 0.00122 -0.00053 -0.00108
Ga18 0.00017 0.00082 -0.00062
Ga19 -0.00007 0.00087 -0.00130
Ga20 0.00014 -0.00055 0.00058
Ga21 -0.00049 0.00370 0.00036
Ga22 0.02712 -0.01279 -0.01226
Ga23 0.00357 -0.00189 -0.00045
Ga24 0.03878 -0.02606 0.01560
Ga25 0.02249 0.01071 -0.01114
Ga26 -0.00011 0.00027 -0.00098
Ga27 0.00366 0.00309 0.00115
Ga28 0.00041 -0.00146 0.00111
Ga29 0.04237 0.02266 0.02131
Ga30 0.01013 -0.01106 -0.01522
Ga31 0.00014 -0.00049 -0.00029
Ga32 0.00005 -0.00071 -0.00098
Zn1 0.00014 0.00007 0.00044
Zn2 0.00114 -0.00051 -0.00065
Zn3 0.00032 -0.00126 0.00064
Zn4 -0.00132 0.00035 0.00054
Zn5 0.00195 0.00192 -0.00159
Zn6 0.00120 -0.00058 -0.00049
Zn7 0.00672 -0.00799 0.00985
Zn8 0.00184 0.00080 0.00089
Zn9 -0.00158 0.00353 0.00660
Zn10 -0.00010 0.00311 -0.00209
Zn11 0.00105 -0.00031 0.00273
Zn12 0.00205 -0.00016 -0.00107

Co3 moved by -0.01500 0.00001 -0.00003; energy -181670.329136
Co1 -0.00291 -0.00029 -0.00079
Co2 -0.00551 -0.00031 -0.00069
Co3 0.16912 -0.00048 0.01090
Co4 -0.00006 -0.00110 0.00228
Ga1 0.00026 0.00125 -0.00209
Ga2 -0.00197 -0.00046 0.00097
Ga3 -0.00158 0.00040 -0.00038
Ga4 -0.00102 -0.00131 0.00048
Ga5 -0.00070 -0.00368 -0.00444
Ga6 -0.00124 0.00058 -0.00076
Ga7 -0.00091 -0.00164 -0.00121
Ga8 0.00139 -0.00277 -0.00039
Ga9 -0.00154 -0.00013 0.00093
Ga10 -0.00353 -0.00268 0.00241
Ga11 0.00096 -0.00002 -0.00173
Ga12 -0.00068 -0.00002 -0.00054
Ga13 0.00089 0.00153 0.00036
Ga14 -0.00055 -0.00117 0.00015
Ga15 -0.00170 -0.00048 -0.00126
Ga16 -0.00101 0.00023 -0.00003
Ga17 0.00149 0.00003 -0.00038
Ga18 -0.00090 0.00175 -0.00002
Ga19 0.00023 0.00171 -0.00039
Ga20 -0.00019 -0.00053 0.00153
Ga21 -0.00288 -0.00346 -0.00234
Ga22 -0.02667 0.01314 0.01203
Ga23 -0.00493 0.00210 -0.00292
Ga24 -0.03585 0.02302 -0.01379
Ga25 -0.02562 -0.01226 0.01321
Ga26 -0.00100 -0.00062 0.00023
Ga27 -0.00151 -0.00034 -0.00262
Ga28 0.00107 -0.00050 0.00054
Ga29 -0.03839 -0.02278 -0.01971
Ga30 -0.00758 0.01115 0.01497
Ga31 -0.00021 0.00007 0.00085
Ga32 -0.00089 -0.00041 -0.00100
Zn1 -0.00017 -0.00061 -0.00052
Zn2 0.00114 -0.00108 -0.00080
Zn3 0.00059 -0.00112 0.00132
Zn4 -0.00206 0.00079 -0.00054
Zn5 0.00019 -0.00290 0.00263
Zn6 0.00059 0.00060 -0.00068
Zn7 -0.00833 0.00840 -0.00943
Zn8 0.00157 0.00010 -0.00163
Zn9 -0.00104 -0.00035 -0.00208
Zn10 0.00060 -0.00251 0.00514
Zn11 0.00132 -0.00028 0.00215
Zn12 0.00170 -0.00053 0.00008

Co3 moved by 0.00071 0.01498 -0.00013; energy -181670.329033
Co1 0.00193 0.00978 -0.00084
Co2 -0.00281 0.00122 0.00266
Co3 -0.00801 -0.18486 -0.01338
Co4 0.00087 0.00107 -0.00069
Ga1 0.00080 0.00183 -0.00209
Ga2 -0.00198 0.00012 0.00086
Ga3 -0.00051 0.00026 0.00027
Ga4 0.00007 -0.00018 -0.00119
Ga5 0.00267 0.04860 0.01081
Ga6 -0.00042 0.00091 -0.00091
Ga7 -0.00130 -0.00143 0.00119
Ga8 0.00286 0.00202 0.00351
Ga9 0.00200 0.00321 -0.00127
Ga10 0.00187 0.00172 0.00081
Ga11 0.00105 0.00005 -0.00047
Ga12 0.00199 -0.00093 0.00323
Ga13 -0.00050 -0.00044 -0.00082
Ga14 -0.00004 0.00049 0.00040
Ga15 -0.00090 -0.00001 -0.00072
Ga16 -0.00176 -0.00046 -0.00054
Ga17 0.00137 -0.00001 -0.00117
Ga18 -0.00031 0.00262 -0.00005
Ga19 0.00042 0.00145 -0.00028
Ga20 -0.00031 -0.00026 0.00153
Ga21 -0.00359 0.00275 -0.00124
Ga22 -0.01011 0.00677 0.00094
Ga23 0.00004 0.00042 -0.00223
Ga24 -0.01158 0.00985 -0.00329
Ga25 0.01049 0.00700 -0.00373
Ga26 -0.00077 -0.00095 -0.00134
Ga27 0.00357 0.00245 -0.00027
Ga28 0.00001 -0.00230 0.00207
Ga29 0.02369 0.01658 0.01007
Ga30 -0.00952 0.02580 0.02639
Ga31 -0.00014 -0.00073 0.00096
Ga32 -0.00040 -0.00067 -0.00128
Zn1 0.00023 0.00088 -0.00046
Zn2 0.00110 -0.00085 -0.00067
Zn3 0.00030 -0.00172 0.00087
Zn4 -0.00168 0.00075 -0.00056
Zn5 0.00075 0.00035 -0.00054
Zn6 -0.00003 0.00079 -0.00154
Zn7 -0.00934 0.01848 -0.02048
Zn8 0.00149 0.00084 -0.00109
Zn9 0.00015 0.00180 0.00406
Zn10 0.00395 0.02445 -0.00948
Zn11 0.00097 -0.00055 0.00262
Zn12 0.00140 0.00100 -0.00063

Co3 moved by -0.00071 -0.01498 0.00013; energy -181670.328913
Co1 -0.00360 -0.00565 -0.00090
Co2 -0.00341 -0.00091 -0.00454
Co3 0.00598 0.18875 0.00968
Co4 0.00176 -0.00459 0.00644
Ga1 0.00138 0.00056 -0.00141
Ga2 -0.00190 0.00021 0.00062
Ga3 -0.00133 0.00006 0.00071
Ga4 -0.00070 -0.00173 0.00065
Ga5 -0.00444 -0.04923 -0.01261
Ga6 -0.00096 -0.00060 -0.00026
Ga7 -0.00123 -0.00097 -0.00379
Ga8 0.00172 -0.00391 -0.00197
Ga9 -0.00302 -0.00176 0.00275
Ga10 -0.00252 -0.00299 0.00116
Ga11 0.00162 0.00081 -0.00238
Ga12 -0.00092 -0.00066 -0.00353
Ga13 0.00111 0.00205 0.00164
Ga14 -0.00027 -0.00189 -0.00044
Ga15 -0.00146 -0.00074 -0.00184
Ga16 -0.00093 0.00113 0.00040
Ga17 0.00136 -0.00051 -0.00027
Ga18 -0.00043 0.00001 -0.00062
Ga19 -0.00027 0.00113 -0.00141
Ga20 0.00027 -0.00085 0.00058
Ga21 0.00022 -0.00248 -0.00076
Ga22 0.00918 -0.00558 -0.00038
Ga23 -0.00139 -0.00024 -0.00103
Ga24 0.01611 -0.01419 0.00595
Ga25 -0.01276 -0.00796 0.00539
Ga26 -0.00032 0.00058 0.00063
Ga27 -0.00140 0.00034 -0.00123
Ga28 0.00147 0.00036 -0.00039
Ga29 -0.02105 -0.01799 -0.00904
Ga30 0.01160 -0.02518 -0.02569
Ga31 0.00008 0.00030 -0.00041
Ga32 -0.00046 -0.00044 -0.00071
Zn1 -0.00027 -0.00141 0.00036
Zn2 0.00119 -0.00076 -0.00079
Zn3 0.00060 -0.00066 0.00109
Zn4 -0.00172 0.00040 0.00059
Zn5 0.00138 -0.00130 0.00157
Zn6 0.00177 -0.00073 0.00033
Zn7 0.00815 -0.01851 0.02166
Zn8 0.00191 0.00007 0.00038
Zn9 -0.00285 0.00141 0.00038
Zn10 -0.00304 -0.02206 0.01155
Zn11 0.00141 -0.00004 0.00224
Zn12 0.00238 -0.00166 -0.00037

Co3 moved by 0.00148 0.00497 0.01407; energy -181670.328868
Co1 -0.00012 0.00444 -0.00165
Co2 -0.00188 0.00262 0.00580
Co3 -0.02890 -0.07290 -0.18482
Co4 0.00185 -0.00421 0.00816
Ga1 0.00174 0.00214 -0.00120
Ga2 -0.00161 0.00050 0.00056
Ga3 0.00017 0.00057 0.00003
Ga4 -0.00007 -0.00153 -0.00159
Ga5 0.00287 0.03094 0.01023
Ga6 -0.00023 -0.00039 -0.00023
Ga7 -0.00112 -0.00220 0.00011
Ga8 0.00236 0.00387 0.00478
Ga9 0.00100 0.00190 0.00037
Ga10 0.00403 0.00226 0.00157
Ga11 0.00010 -0.00075 -0.00005
Ga12 0.00078 -0.00131 0.00098
Ga13 -0.00029 0.00150 0.00097
Ga14 -0.00055 -0.00133 0.00033
Ga15 -0.00158 -0.00054 -0.00040
Ga16 -0.00147 0.00012 -0.00100
Ga17 0.00184 0.00056 0.00031
Ga18 0.00060 0.00118 0.00098
Ga19 -0.00019 0.00210 -0.00278
Ga20 0.00026 -0.00060 0.00076
Ga21 -0.00283 0.00060 -0.00042
Ga22 -0.01012 0.00361 0.00753
Ga23 0.00232 -0.00074 0.00151
Ga24 0.01532 -0.00772 0.00840
Ga25 0.00234 0.00093 0.00583
Ga26 0.00043 0.00055 -0.00024
Ga27 -0.00138 0.00021 -0.00018
Ga28 0.00070 -0.00225 0.00204
Ga29 0.02299 0.01219 0.01556
Ga30 -0.01727 0.03466 0.05316
Ga31 -0.00024 -0.00078 -0.00018
Ga32 -0.00085 -0.00064 -0.00115
Zn1 0.00041 0.00106 0.00041
Zn2 0.00082 -0.00078 -0.00072
Zn3 0.00028 -0.00134 0.00113
Zn4 -0.00252 0.00090 0.00063
Zn5 0.00182 -0.00036 0.00062
Zn6 0.00008 0.00049 -0.00037
Zn7 0.00714 -0.01253 0.02266
Zn8 0.00130 0.00145 -0.00066
Zn9 -0.00132 0.00253 0.03583
Zn10 -0.00177 -0.00082 0.00386
Zn11 0.00103 0.00020 0.00272
Zn12 0.00172 -0.00038 -0.00020

Co3 moved by -0.00148 -0.00497 -0.01407; energy -181670.328904
Co1 -0.00159 -0.00034 -0.00009
Co2 -0.00433 -0.00218 -0.00768
Co3 0.02718 0.07461 0.18002
Co4 0.00078 0.00065 -0.00245
Ga1 0.00044 0.00026 -0.00233
Ga2 -0.00224 -0.00017 0.00097
Ga3 -0.00202 -0.00028 0.00095
Ga4 -0.00053 -0.00036 0.00102
Ga5 -0.00436 -0.02953 -0.01110
Ga6 -0.00117 0.00070 -0.00094
Ga7 -0.00141 -0.00010 -0.00266
Ga8 0.00224 -0.00585 -0.00326
Ga9 -0.00206 -0.00050 0.00107
Ga10 -0.00463 -0.00351 0.00047
Ga11 0.00258 0.00160 -0.00281
Ga12 0.00033 -0.00017 -0.00127
Ga13 0.00089 0.00014 -0.00018
Ga14 0.00023 -0.00004 -0.00039
Ga15 -0.00077 -0.00023 -0.00217
Ga16 -0.00124 0.00054 0.00086
Ga17 0.00086 -0.00107 -0.00178
Ga18 -0.00135 0.00140 -0.00164
Ga19 0.00034 0.00047 0.00108
Ga20 -0.00032 -0.00051 0.00136
Ga21 -0.00051 -0.00041 -0.00154
Ga22 0.00938 -0.00252 -0.00705
Ga23 -0.00374 0.00097 -0.00482
Ga24 -0.01045 0.00339 -0.00551
Ga25 -0.00394 -0.00155 -0.00441
Ga26 -0.00153 -0.00091 -0.00049
Ga27 0.00358 0.00258 -0.00131
Ga28 0.00078 0.00027 -0.00037
Ga29 -0.02062 -0.01356 -0.01485
Ga30 0.01834 -0.03219 -0.04991
Ga31 0.00018 0.00036 0.00075
Ga32 0.00000 -0.00048 -0.00084
Zn1 -0.00045 -0.00158 -0.00049
Zn2 0.00147 -0.00086 -0.00075
Zn3 0.00063 -0.00103 0.00083
Zn4 -0.00087 0.00023 -0.00063
Zn5 0.00033 -0.00057 0.00046
Zn6 0.00169 -0.00048 -0.00080
Zn7 -0.00840 0.01239 -0.02161
Zn8 0.00212 -0.00051 -0.00002
Zn9 -0.00156 0.00063 -0.03426
Zn10 0.00233 0.00138 -0.00078
Zn11 0.00135 -0.00080 0.00214
Zn12 0.00205 -0.00031 -0.00080

Co4 moved by 0.01500 -0.00001 0.00003; energy -181670.329233
Co1 0.00051 0.00232 -0.00165
Co2 0.00058 0.00203 -0.00113
Co3 0.00040 0.00072 -0.00110
Co4 -0.16405 0.00225 -0.00650
Ga1 0.00076 0.00057 -0.00218
Ga2 -0.00072 0.00231 0.00182
Ga3 -0.00124 0.00000 -0.00035
Ga4 0.00010 -0.00106 -0.00005
Ga5 -0.00050 0.00153 -0.00054
Ga6 -0.00024 0.00050 -0.00131
Ga7 -0.00125 -0.00087 -0.00030
Ga8 0.00271 -0.00006 0.00043
Ga9 0.00003 0.00098 0.00114
Ga10 0.00104 -0.00088 0.00174
Ga11 0.00310 0.00054 -0.00154
Ga12 0.00290 0.00082 -0.00270
Ga13 0.00956 -0.01269 -0.01776
Ga14 -0.00038 0.00254 0.00328
Ga15 0.00082 0.00071 0.00563
Ga16 0.00085 0.00447 -0.00487
Ga17 0.00298 -0.00091 -0.00084
Ga18 -0.00033 0.00036 -0.00053
Ga19 -0.00011 0.00307 -0.00225
Ga20 0.02530 -0.01136 -0.01148
Ga21 -0.00146 -0.00051 -0.00153
Ga22 -0.00013 0.00078 -0.00008
Ga23 -0.00111 0.00005 -0.00099
Ga24 0.00257 -0.00279 0.00163
Ga25 0.00111 0.00118 0.00293
Ga26 0.03647 0.01788 0.02443
Ga27 0.01827 0.01239 -0.01195
Ga28 0.00015 -0.00126 0.00137
Ga29 0.00172 -0.00067 -0.00036
Ga30 0.00033 -0.00074 -0.00039
Ga31 0.00132 0.00418 0.00185
Ga32 0.04080 -0.02267 0.01148
Zn1 0.00092 0.00147 -0.00224
Zn2 0.00124 -0.00017 -0.00011
Zn3 0.00112 -0.00079 0.00138
Zn4 -0.00211 0.00082 0.00031
Zn5 0.00128 -0.00015 0.00124
Zn6 0.00107 -0.00025 -0.00013
Zn7 0.00457 -0.00657 0.00858
Zn8 0.00183 0.00085 -0.00046
Zn9 -0.00081 0.00158 0.00238
Zn10 0.00007 0.00013 0.00133
Zn11 0.00540 -0.00234 0.00379
Zn12 0.00257 -0.00029 -0.00142

Co4 moved by -0.01500 0.00001 -0.00003; energy -181670.329030
Co1 -0.00224 0.00177 -0.00015
Co2 -0.00671 -0.00175 -0.00088
Co3 -0.00230 0.00175 -0.00235
Co4 0.16735 -0.00461 0.01272
Ga1 0.00141 0.00184 -0.00128
Ga2 -0.00319 -0.00198 -0.00036
Ga3 -0.00060 0.00028 0.00134
Ga4 -0.00070 -0.00084 -0.00050
Ga5 -0.00087 0.00131 -0.00012
Ga6 -0.00118 -0.00024 0.00013
Ga7 -0.00128 -0.00138 -0.00223
Ga8 0.00189 -0.00184 0.00116
Ga9 -0.00105 0.00041 0.00028
Ga10 -0.00175 -0.00035 0.00018
Ga11 -0.00037 0.00025 -0.00137
Ga12 -0.00183 -0.00234 0.00233
Ga13 -0.00900 0.01420 0.01838
Ga14 -0.00001 -0.00413 -0.00333
Ga15 -0.00332 -0.00144 -0.00825
Ga16 -0.00339 -0.00368 0.00470
Ga17 -0.00024 0.00041 -0.00059
Ga18 -0.00036 0.00220 -0.00009
Ga19 0.00024 -0.00047 0.00059
Ga20 -0.02685 0.01118 0.01438
Ga21 -0.00188 0.00072 -0.00041
Ga22 -0.00098 0.00049 0.00074
Ga23 -0.00023 0.00012 -0.00228
Ga24 0.00243 -0.00168 0.00119
Ga25 -0.00277 -0.00181 -0.00150
Ga26 -0.03990 -0.01965 -0.02648
Ga27 -0.01510 -0.00891 0.00992
Ga28 0.00132 -0.00067 0.00026
Ga29 -0.00016 -0.00119 0.00097
Ga30 0.00213 0.00074 0.00003
Ga31 -0.00140 -0.00472 -0.00126
Ga32 -0.03939 0.02033 -0.01258
Zn1 -0.00097 -0.00193 0.00219
Zn2 0.00100 -0.00138 -0.00132
Zn3 -0.00020 -0.00158 0.00060
Zn4 -0.00131 0.00035 -0.00029
Zn5 0.00087 -0.00076 -0.00016
Zn6 0.00069 0.00025 -0.00103
Zn7 -0.00618 0.00718 -0.00839
Zn8 0.00159 0.00009 -0.00024
Zn9 -0.00188 0.00160 0.00197
Zn10 0.00050 0.00050 0.00170
Zn11 -0.00299 0.00173 0.00118
Zn12 0.00116 -0.00039 0.00045

Co4 moved by 0.00071 0.01498 -0.00013; energy -181670.328963
Co1 -0.00090 0.00281 0.00307
Co2 -0.00147 0.00916 -0.00150
Co3 -0.00159 0.00405 -0.00529
Co4 -0.00294 -0.18537 -0.01250
Ga1 0.00100 0.00038 -0.00149
Ga2 -0.00152 0.00387 0.00356
Ga3 -0.00054 0.00002 -0.00067
Ga4 -0.00013 -0.00071 -0.00031
Ga5 -0.00060 0.00244 -0.00011
Ga6 0.00005 0.00132 -0.00198
Ga7 -0.00163 -0.00066 -0.00269
Ga8 0.00270 -0.00101 0.00168
Ga9 -0.00075 0.00015 0.00080
Ga10 0.00129 -0.00138 0.00438
Ga11 0.00343 0.00070 -0.00387
Ga12 0.00275 0.00106 -0.00123
Ga13 -0.01050 0.02601 0.02753
Ga14 0.00186 0.04501 0.01030
Ga15 -0.00043 0.00171 0.00061
Ga16 0.00356 0.03620 -0.01155
Ga17 0.00177 0.00171 -0.00082
Ga18 -0.00059 0.00148 -0.00058
Ga19 -0.00072 0.00276 -0.00162
Ga20 -0.00880 0.00560 0.00203
Ga21 -0.00154 -0.00001 -0.00037
Ga22 -0.00136 0.00115 0.00085
Ga23 -0.00098 -0.00071 -0.00147
Ga24 0.00245 -0.00218 0.00121
Ga25 0.00156 0.00075 0.00174
Ga26 0.01974 0.01357 0.01123
Ga27 0.01026 0.00850 -0.00512
Ga28 0.00037 -0.00264 0.00212
Ga29 0.00045 -0.00199 -0.00049
Ga30 0.00059 -0.00169 -0.00094
Ga31 -0.00365 0.00352 0.00141
Ga32 -0.01060 0.00736 -0.00426
Zn1 -0.00049 0.00070 -0.00130
Zn2 0.00098 -0.00023 -0.00122
Zn3 0.00026 -0.00081 0.00061
Zn4 -0.00208 0.00025 -0.00067
Zn5 0.00122 0.00051 0.00045
Zn6 0.00107 -0.00006 -0.00060
Zn7 -0.00798 0.01509 -0.01787
Zn8 0.00186 0.00000 0.00109
Zn9 -0.00144 0.00193 0.00277
Zn10 -0.00018 -0.00018 0.00136
Zn11 0.00201 0.00013 0.00215
Zn12 0.00219 -0.00025 -0.00048

Co4 moved by -0.00071 -0.01498 0.00013; energy -181670.329035
Co1 -0.00075 0.00133 -0.00494
Co2 -0.00473 -0.00886 -0.00051
Co3 -0.00035 -0.00163 0.00181
Co4 0.00586 0.18133 0.01835
Ga1 0.00118 0.00202 -0.00196
Ga2 -0.00234 -0.00354 -0.00200
Ga3 -0.00129 0.00019 0.00173
Ga4 -0.00049 -0.00124 -0.00025
Ga5 -0.00079 0.00040 -0.00054
Ga6 -0.00141 -0.00103 0.00082
Ga7 -0.00089 -0.00160 0.00014
Ga8 0.00190 -0.00090 -0.00011
Ga9 -0.00027 0.00120 0.00061
Ga10 -0.00193 0.00021 -0.00244
Ga11 -0.00076 0.00006 0.00096
Ga12 -0.00168 -0.00254 0.00090
Ga13 0.01146 -0.02491 -0.02765
Ga14 -0.00191 -0.04320 -0.00938
Ga15 -0.00193 -0.00250 -0.00325
Ga16 -0.00673 -0.03824 0.01250
Ga17 0.00099 -0.00228 -0.00059
Ga18 -0.00012 0.00111 -0.00008
Ga19 0.00081 -0.00022 -0.00001
Ga20 0.00859 -0.00665 0.00015
Ga21 -0.00182 0.00021 -0.00155
Ga22 0.00025 0.00013 -0.00022
Ga23 -0.00038 0.00089 -0.00178
Ga24 0.00256 -0.00228 0.00162
Ga25 -0.00321 -0.00141 -0.00029
Ga26 -0.02154 -0.01417 -0.01232
Ga27 -0.00755 -0.00539 0.00337
Ga28 0.00109 0.00069 -0.00053
Ga29 0.00110 0.00016 0.00108
Ga30 0.00187 0.00175 0.00056
Ga31 0.00360 -0.00403 -0.00081
Ga32 0.00993 -0.00848 0.00234
Zn1 0.00043 -0.00119 0.00123
Zn2 0.00127 -0.00134 -0.00024
Zn3 0.00066 -0.00155 0.00136
Zn4 -0.00134 0.00094 0.00070
Zn5 0.00092 -0.00144 0.00063
Zn6 0.00069 0.00006 -0.00057
Zn7 0.00606 -0.01403 0.01741
Zn8 0.00155 0.00103 -0.00175
Zn9 -0.00125 0.00126 0.00158
Zn10 0.00076 0.00082 0.00170
Zn11 0.00037 -0.00072 0.00270
Zn12 0.00157 -0.00043 -0.00050

Co4 moved by 0.00148 0.00497 0.01407; energy -181670.328991
Co1 -0.00098 0.00514 0.00622
Co2 -0.00188 0.00313 -0.00210
Co3 -0.00053 -0.00119 0.00359
Co4 -0.02275 -0.07745 -0.17386
Ga1 0.00105 0.00088 -0.00096
Ga2 -0.00232 0.00543 0.00413
Ga3 -0.00164 0.00110 0.00113
Ga4 0.00026 -0.00167 0.00047
Ga5 -0.00090 0.00078 -0.00011
Ga6 -0.00044 -0.00143 -0.00394
Ga7 -0.00284 -0.00068 -0.00348
Ga8 0.00240 -0.00079 0.00072
Ga9 -0.00143 -0.00034 0.00209
Ga10 -0.00043 -0.00121 0.00195
Ga11 0.00282 0.00148 -0.00256
Ga12 0.00505 0.00132 -0.00175
Ga13 -0.01760 0.03386 0.05291
Ga14 0.00270 0.02770 0.00920
Ga15 0.00078 0.00107 0.04124
Ga16 -0.00313 0.00067 0.00390
Ga17 0.00194 -0.00052 0.00097
Ga18 0.00055 0.00153 0.00117
Ga19 -0.00056 0.00167 -0.00037
Ga20 -0.01024 0.00203 0.00754
Ga21 -0.00222 -0.00048 -0.00201
Ga22 -0.00008 0.00082 0.00006
Ga23 -0.00031 0.00050 -0.00171
Ga24 0.00160 -0.00247 0.00142
Ga25 -0.00337 -0.00134 0.00027
Ga26 0.02253 0.01158 0.01817
Ga27 0.00307 0.00211 0.00453
Ga28 0.00090 -0.00232 0.00200
Ga29 0.00162 -0.00023 0.00043
Ga30 0.00068 0.00007 0.00056
Ga31 -0.00137 0.00098 0.00117
Ga32 0.01307 -0.00448 0.00395
Zn1 0.00079 -0.00014 0.00020
Zn2 0.00079 -0.00040 -0.00045
Zn3 0.00099 -0.00067 0.00156
Zn4 -0.00210 0.00028 -0.00062
Zn5 0.00168 0.00084 0.00033
Zn6 0.00171 0.00032 -0.00115
Zn7 0.00459 -0.00898 0.01736
Zn8 0.00229 -0.00049 0.00031
Zn9 -0.00138 0.00153 0.00243
Zn10 0.00064 0.00030 0.00013
Zn11 0.00271 -0.00105 0.00515
Zn12 0.00129 0.00122 -0.00218

Co4 moved by -0.00148 -0.00497 -0.01407; energy -181670.328846
Co1 -0.00065 -0.00118 -0.00815
Co2 -0.00429 -0.00282 0.00010
Co3 -0.00143 0.00367 -0.00703
Co4 0.02510 0.07489 0.18075
Ga1 0.00112 0.00153 -0.00251
Ga2 -0.00157 -0.00498 -0.00256
Ga3 -0.00021 -0.00081 -0.00012
Ga4 -0.00086 -0.00027 -0.00102
Ga5 -0.00048 0.00205 -0.00052
Ga6 -0.00094 0.00169 0.00281
Ga7 0.00027 -0.00161 0.00090
Ga8 0.00218 -0.00114 0.00084
Ga9 0.00042 0.00173 -0.00069
Ga10 -0.00027 -0.00005 -0.00002
Ga11 -0.00012 -0.00069 -0.00034
Ga12 -0.00404 -0.00284 0.00133
Ga13 0.01964 -0.03455 -0.05570
Ga14 -0.00296 -0.02794 -0.00907
Ga15 -0.00279 -0.00173 -0.04053
Ga16 0.00048 0.00020 -0.00413
Ga17 0.00081 -0.00001 -0.00238
Ga18 -0.00122 0.00104 -0.00173
Ga19 0.00068 0.00091 -0.00129
Ga20 0.00990 -0.00297 -0.00527
Ga21 -0.00113 0.00068 0.00008
Ga22 -0.00103 0.00046 0.00060
Ga23 -0.00105 -0.00031 -0.00156
Ga24 0.00339 -0.00197 0.00141
Ga25 0.00169 0.00068 0.00116
Ga26 -0.02459 -0.01244 -0.01926
Ga27 -0.00099 0.00062 -0.00602
Ga28 0.00056 0.00040 -0.00041
Ga29 -0.00005 -0.00161 0.00018
Ga30 0.00180 -0.00006 -0.00092
Ga31 0.00129 -0.00140 -0.00059
Ga32 -0.01388 0.00327 -0.00602
Zn1 -0.00083 -0.00037 -0.00028
Zn2 0.00146 -0.00114 -0.00098
Zn3 -0.00010 -0.00174 0.00042
Zn4 -0.00133 0.00094 0.00064
Zn5 0.00045 -0.00177 0.00074
Zn6 0.00003 -0.00032 -0.00002
Zn7 -0.00644 0.00996 -0.01770
Zn8 0.00113 0.00143 -0.00102
Zn9 -0.00131 0.00167 0.00193
Zn10 -0.00006 0.00034 0.00293
Zn11 -0.00025 0.00043 -0.00024
Zn12 0.00246 -0.00189 0.00123

Ga1 moved by 0.01500 -0.00001 0.00003; energy -181670.330059
Co1 -0.00059 0.00252 -0.00137
Co2 -0.00034 0.00044 -0.00092
Co3 -0.00014 0.00091 -0.00099
Co4 0.00098 -0.00185 0.00287
Ga1 -0.03633 0.00681 0.00909
Ga2 -0.00202 0.00063 0.00040
Ga3 0.01026 -0.00305 0.00406
Ga4 0.01052 0.00298 0.00019
Ga5 -0.00061 0.00190 -0.00043
Ga6 -0.00057 -0.00013 -0.00133
Ga7 -0.00104 -0.00105 -0.00128
Ga8 0.00000 -0.00324 0.00780
Ga9 -0.00039 0.00085 0.00076
Ga10 0.00057 0.00065 0.00425
Ga11 0.00171 0.00063 -0.00261
Ga12 0.00023 -0.00084 0.00006
Ga13 0.00021 0.00084 0.00049
Ga14 -0.00001 -0.00116 0.00005
Ga15 -0.00122 0.00000 -0.00077
Ga16 -0.00160 0.00079 -0.00054
Ga17 0.00347 -0.00369 -0.00121
Ga18 0.00023 0.00129 -0.00052
Ga19 0.00123 0.00114 -0.00001
Ga20 -0.00020 -0.00120 0.00105
Ga21 -0.00171 0.00013 -0.00092
Ga22 -0.00050 0.00090 0.00063
Ga23 -0.00047 -0.00402 -0.00416
Ga24 0.00220 -0.00273 0.00026
Ga25 -0.00044 0.00015 0.00069
Ga26 -0.00052 -0.00017 -0.00014
Ga27 0.00094 0.00131 -0.00051
Ga28 0.00123 -0.00168 0.00163
Ga29 0.00072 -0.00105 0.00018
Ga30 0.00109 0.00056 -0.00081
Ga31 -0.00462 -0.00216 -0.00005
Ga32 -0.00040 -0.00059 -0.00082
Zn1 -0.00169 0.00417 0.00233
Zn2 -0.00085 -0.00025 -0.00092
Zn3 0.00036 -0.00139 0.00071
Zn4 0.00307 0.00561 -0.01089
Zn5 0.00099 -0.00100 0.00136
Zn6 0.00094 0.00000 -0.00071
Zn7 -0.00080 0.00035 0.00031
Zn8 0.01393 -0.00687 -0.01463
Zn9 -0.00107 0.00260 0.00372
Zn10 0.00014 0.00000 0.00179
Zn11 0.00118 -0.00008 0.00233
Zn12 0.00196 0.00004 -0.00049

Ga1 moved by -0.01500 0.00001 -0.00003; energy -181670.330139
Co1 -0.00111 0.00163 -0.00036
Co2 -0.00567 -0.00016 -0.00105
Co3 -0.00177 0.00156 -0.00243
Co4 0.00164 -0.00171 0.00282
Ga1 0.03733 -0.00395 -0.01269
Ga2 -0.00186 -0.00036 0.00107
Ga3 -0.01229 0.00349 -0.00331
Ga4 -0.01048 -0.00498 -0.00059
Ga5 -0.00081 0.00093 -0.00029
Ga6 -0.00081 0.00042 0.00017
Ga7 -0.00147 -0.00121 -0.00127
Ga8 0.00454 0.00124 -0.00601
Ga9 -0.00063 0.00052 0.00067
Ga10 -0.00124 -0.00191 -0.00231
Ga11 0.00096 0.00021 -0.00024
Ga12 0.00087 -0.00063 -0.00037
Ga13 0.00039 0.00078 0.00029
Ga14 -0.00028 -0.00025 -0.00008
Ga15 -0.00114 -0.00073 -0.00178
Ga16 -0.00110 -0.00011 0.00039
Ga17 -0.00069 0.00322 -0.00022
Ga18 -0.00097 0.00132 -0.00013
Ga19 -0.00113 0.00145 -0.00163
Ga20 0.00014 0.00010 0.00107
Ga21 -0.00164 0.00007 -0.00100
Ga22 -0.00061 0.00037 0.00003
Ga23 -0.00078 0.00420 0.00094
Ga24 0.00278 -0.00174 0.00257
Ga25 -0.00125 -0.00082 0.00079
Ga26 -0.00059 -0.00019 -0.00059
Ga27 0.00124 0.00148 -0.00100
Ga28 0.00024 -0.00029 0.00003
Ga29 0.00085 -0.00078 0.00045
Ga30 0.00136 -0.00053 0.00047
Ga31 0.00454 0.00161 0.00065
Ga32 -0.00042 -0.00053 -0.00116
Zn1 0.00174 -0.00461 -0.00236
Zn2 0.00316 -0.00129 -0.00052
Zn3 0.00056 -0.00096 0.00127
Zn4 -0.00651 -0.00460 0.01126
Zn5 0.00117 0.00009 -0.00026
Zn6 0.00083 0.00000 -0.00045
Zn7 -0.00079 0.00018 -0.00002
Zn8 -0.01012 0.00742 0.01324
Zn9 -0.00161 0.00059 0.00067
Zn10 0.00044 0.00064 0.00126
Zn11 0.00120 -0.00051 0.00253
Zn12 0.00179 -0.00069 -0.00051

Ga1 moved by 0.00071 0.01498 -0.00013; energy -181670.330154
Co1 -0.00054 0.00213 -0.00108
Co2 -0.00243 0.00168 -0.00218
Co3 -0.00098 0.00185 -0.00090
Co4 0.00067 -0.00257 0.00283
Ga1 0.00462 -0.03186 -0.00333
Ga2 0.00071 0.00133 0.00054
Ga3 -0.00432 -0.00176 -0.00097
Ga4 -0.00199 -0.00234 0.00108
Ga5 -0.00084 0.00140 -0.00094
Ga6 0.00032 0.00136 -0.00122
Ga7 -0.00108 -0.00108 -0.00108
Ga8 -0.00134 0.00047 -0.00501
Ga9 -0.00022 0.00057 0.00046
Ga10 0.00047 -0.00066 0.00217
Ga11 0.00145 0.00050 -0.00296
Ga12 0.00046 -0.00088 0.00013
Ga13 0.00043 0.00117 0.00043
Ga14 0.00000 -0.00040 0.00010
Ga15 -0.00104 0.00006 -0.00052
Ga16 -0.00082 0.00077 0.00014
Ga17 0.00112 0.00024 -0.00045
Ga18 0.00079 0.00155 0.00069
Ga19 0.00509 0.00504 -0.00128
Ga20 -0.00025 -0.00023 0.00144
Ga21 -0.00171 0.00029 -0.00109
Ga22 -0.00132 0.00042 0.00083
Ga23 -0.00466 0.00261 0.00760
Ga24 0.00258 -0.00203 0.00126
Ga25 -0.00066 0.00005 0.00038
Ga26 0.00019 -0.00005 -0.00077
Ga27 0.00028 0.00087 -0.00106
Ga28 0.00046 -0.00086 0.00017
Ga29 0.00075 -0.00101 0.00005
Ga30 0.00091 0.00049 0.00054
Ga31 0.00139 0.01106 -0.01034
Ga32 -0.00070 -0.00070 -0.00041
Zn1 0.00308 0.01216 0.00718
Zn2 0.00066 0.00128 -0.00018
Zn3 -0.00007 -0.00296 0.00095
Zn4 0.00296 -0.00053 -0.00653
Zn5 0.00122 -0.00038 0.00110
Zn6 0.00068 0.00018 -0.00035
Zn7 -0.00060 0.00026 -0.00026
Zn8 -0.00793 0.00051 0.00629
Zn9 -0.00029 0.00131 0.00318
Zn10 0.00005 0.00034 0.00113
Zn11 0.00028 -0.00043 0.00253
Zn12 0.00216 -0.00123 -0.00027

Ga1 moved by -0.00071 -0.01498 0.00013; energy -181670.330102
Co1 -0.00117 0.00203 -0.00064
Co2 -0.00370 -0.00137 0.00026
Co3 -0.00096 0.00059 -0.00251
Co4 0.00195 -0.00097 0.00284
Ga1 -0.00242 0.03389 -0.00006
Ga2 -0.00463 -0.00100 0.00094
Ga3 0.00254 0.00200 0.00200
Ga4 0.00131 0.00042 -0.00162
Ga5 -0.00057 0.00143 0.00026
Ga6 -0.00172 -0.00109 0.00007
Ga7 -0.00141 -0.00118 -0.00148
Ga8 0.00600 -0.00229 0.00670
Ga9 -0.00079 0.00081 0.00096
Ga10 -0.00112 -0.00058 -0.00020
Ga11 0.00121 0.00034 0.00011
Ga12 0.00063 -0.00058 -0.00044
Ga13 0.00018 0.00044 0.00036
Ga14 -0.00031 -0.00103 -0.00014
Ga15 -0.00132 -0.00079 -0.00205
Ga16 -0.00185 -0.00007 -0.00029
Ga17 0.00163 -0.00077 -0.00100
Ga18 -0.00152 0.00103 -0.00134
Ga19 -0.00480 -0.00213 -0.00031
Ga20 0.00022 -0.00090 0.00065
Ga21 -0.00164 -0.00008 -0.00084
Ga22 0.00019 0.00086 -0.00016
Ga23 0.00316 -0.00239 -0.01050
Ga24 0.00239 -0.00243 0.00157
Ga25 -0.00103 -0.00072 0.00110
Ga26 -0.00130 -0.00031 0.00006
Ga27 0.00191 0.00191 -0.00043
Ga28 0.00102 -0.00111 0.00149
Ga29 0.00082 -0.00085 0.00057
Ga30 0.00154 -0.00044 -0.00086
Ga31 -0.00147 -0.01103 0.01041
Ga32 -0.00015 -0.00043 -0.00158
Zn1 -0.00328 -0.01323 -0.00775
Zn2 0.00165 -0.00298 -0.00125
Zn3 0.00098 0.00059 0.00102
Zn4 -0.00641 0.00181 0.00665
Zn5 0.00094 -0.00052 -0.00001
Zn6 0.00108 -0.00018 -0.00080
Zn7 -0.00098 0.00027 0.00056
Zn8 0.01133 0.00052 -0.00700
Zn9 -0.00238 0.00186 0.00117
Zn10 0.00053 0.00028 0.00191
Zn11 0.00211 -0.00015 0.00233
Zn12 0.00160 0.00055 -0.00073

Ga1 moved by 0.00148 0.00497 0.01407; energy -181670.329592
Co1 -0.00044 0.00239 -0.00064
Co2 0.00111 0.00115 0.03200
Co3 -0.00059 0.00107 -0.00073
Co4 0.00064 -0.00180 0.00358
Ga1 0.00992 -0.01203 -0.10789
Ga2 -0.00226 -0.00074 0.00088
Ga3 0.00596 -0.00294 0.00102
Ga4 0.00286 0.00094 0.00061
Ga5 -0.00128 0.00110 -0.00226
Ga6 -0.00024 0.00117 -0.00010
Ga7 -0.00066 -0.00192 -0.00070
Ga8 0.00878 -0.01093 0.01315
Ga9 -0.00017 0.00092 0.00146
Ga10 0.00369 0.00094 0.00428
Ga11 -0.00084 -0.00056 0.00113
Ga12 0.00002 -0.00093 -0.00011
Ga13 0.00039 0.00101 0.00019
Ga14 0.00048 -0.00096 0.00042
Ga15 -0.00128 -0.00059 -0.00072
Ga16 -0.00226 0.00016 -0.00048
Ga17 0.00031 0.00080 0.00027
Ga18 0.00048 0.00043 0.00003
Ga19 0.00347 0.00481 -0.00135
Ga20 -0.00005 -0.00030 0.00128
Ga21 -0.00169 0.00129 -0.00092
Ga22 -0.00055 0.00082 -0.00023
Ga23 -0.00731 0.01246 0.01372
Ga24 0.00266 -0.00251 -0.00024
Ga25 -0.00096 -0.00014 0.00103
Ga26 -0.00011 -0.00053 0.00006
Ga27 0.00050 0.00081 -0.00090
Ga28 0.00168 -0.00328 0.00313
Ga29 0.00019 -0.00108 -0.00006
Ga30 -0.00043 0.00217 0.00271
Ga31 -0.00139 -0.00828 0.00018
Ga32 -0.00080 0.00015 -0.00076
Zn1 0.00412 0.01567 0.00633
Zn2 0.00085 -0.00133 -0.00073
Zn3 -0.00009 -0.00163 0.00132
Zn4 -0.01250 -0.00595 0.01360
Zn5 0.00120 -0.00070 0.00011
Zn6 0.00082 0.00012 -0.00063
Zn7 -0.00071 0.00014 0.00012
Zn8 -0.01734 0.00749 0.00881
Zn9 0.00062 0.00265 0.00428
Zn10 0.00035 0.00017 0.00165
Zn11 0.00066 -0.00099 0.00256
Zn12 0.00218 -0.00070 -0.00047

Ga1 moved by -0.00148 -0.00497 -0.01407; energy -181670.329591
Co1 -0.00127 0.00177 -0.00106
Co2 -0.00765 -0.00065 -0.03694
Co3 -0.00136 0.00137 -0.00269
Co4 0.00197 -0.00175 0.00210
Ga1 -0.00722 0.01480 0.10667
Ga2 -0.00161 0.00108 0.00060
Ga3 -0.00790 0.00329 0.00000
Ga4 -0.00343 -0.00286 -0.00119
Ga5 -0.00012 0.00170 0.00154
Ga6 -0.00117 -0.00084 -0.00107
Ga7 -0.00185 -0.00032 -0.00184
Ga8 -0.00401 0.00873 -0.01120
Ga9 -0.00085 0.00045 -0.00005
Ga10 -0.00442 -0.00223 -0.00240
Ga11 0.00355 0.00143 -0.00401
Ga12 0.00109 -0.00054 -0.00020
Ga13 0.00020 0.00061 0.00059
Ga14 -0.00079 -0.00046 -0.00045
Ga15 -0.00108 -0.00013 -0.00181
Ga16 -0.00045 0.00050 0.00034
Ga17 0.00244 -0.00131 -0.00170
Ga18 -0.00123 0.00216 -0.00068
Ga19 -0.00328 -0.00211 -0.00034
Ga20 -0.00001 -0.00082 0.00083
Ga21 -0.00166 -0.00109 -0.00099
Ga22 -0.00058 0.00047 0.00090
Ga23 0.00558 -0.01166 -0.01616
Ga24 0.00227 -0.00194 0.00305
Ga25 -0.00073 -0.00053 0.00046
Ga26 -0.00101 0.00017 -0.00081
Ga27 0.00169 0.00199 -0.00062
Ga28 -0.00024 0.00138 -0.00156
Ga29 0.00140 -0.00076 0.00067
Ga30 0.00290 -0.00216 -0.00314
Ga31 0.00133 0.00789 0.00042
Ga32 -0.00003 -0.00126 -0.00122
Zn1 -0.00434 -0.01691 -0.00673
Zn2 0.00144 -0.00025 -0.00073
Zn3 0.00100 -0.00075 0.00065
Zn4 0.00879 0.00686 -0.01329
Zn5 0.00096 -0.00022 0.00099
Zn6 0.00094 -0.00011 -0.00055
Zn7 -0.00088 0.00037 0.00017
Zn8 0.02134 -0.00677 -0.00980
Zn9 -0.00329 0.00053 0.00007
Zn10 0.00023 0.00047 0.00139
Zn11 0.00172 0.00039 0.00231
Zn12 0.00159 0.00001 -0.00053

Ga2 moved by 0.01500 -0.00001 0.00003; energy -181670.329675
Co1 -0.00063 0.00264 -0.00116
Co2 -0.00299 0.00010 -0.00102
Co3 -0.00093 0.00118 -0.00137
Co4 0.00254 -0.00144 0.00218
Ga1 0.00099 0.00389 -0.00302
Ga2 -0.09334 -0.01886 -0.01253
Ga3 -0.00097 0.00031 0.00045
Ga4 0.00429 -0.01163 0.00065
Ga5 -0.00120 0.00161 -0.00065
Ga6 0.01689 0.01077 -0.02209
Ga7 -0.00089 -0.00110 -0.00233
Ga8 0.00668 -0.00041 0.00151
Ga9 -0.00063 0.00061 0.00051
Ga10 0.00055 -0.00030 0.00103
Ga11 0.00137 0.00001 -0.00086
Ga12 0.00081 -0.00054 -0.00007
Ga13 0.00052 0.00049 0.00047
Ga14 0.00476 0.00226 0.02120
Ga15 0.00173 0.00991 0.00135
Ga16 -0.00118 0.00102 -0.00028
Ga17 0.00160 0.00086 -0.00042
Ga18 -0.00122 0.00125 -0.00084
Ga19 0.00002 0.00059 -0.00074
Ga20 0.00257 -0.00243 -0.00070
Ga21 -0.00203 0.00051 -0.00085
Ga22 -0.00042 0.00029 0.00041
Ga23 -0.00051 0.00002 -0.00134
Ga24 0.00264 -0.00199 0.00107
Ga25 -0.00059 -0.00059 0.00128
Ga26 -0.00045 0.00001 -0.00032
Ga27 0.00146 0.00145 -0.00191
Ga28 0.00075 -0.00094 0.00048
Ga29 0.00076 -0.00138 -0.00005
Ga30 0.00095 0.00026 -0.00033
Ga31 -0.00008 -0.00009 0.00064
Ga32 -0.00106 -0.00053 -0.00099
Zn1 0.00255 0.00043 -0.00522
Zn2 0.05018 -0.00818 0.00307
Zn3 -0.00002 -0.00333 0.00535
Zn4 -0.00162 0.01592 0.01088
Zn5 0.00167 0.00045 0.00130
Zn6 -0.00018 -0.00060 -0.00020
Zn7 -0.00086 -0.00020 -0.00035
Zn8 0.00224 -0.00098 0.00116
Zn9 -0.00119 0.00205 0.00268
Zn10 0.00110 0.00012 0.00137
Zn11 0.00125 -0.00354 0.00148
Zn12 0.00212 0.00005 -0.00090

Ga2 moved by -0.01500 0.00001 -0.00003; energy -181670.329718
Co1 -0.00107 0.00149 -0.00052
Co2 -0.00314 0.00019 -0.00099
Co3 -0.00099 0.00125 -0.00206
Co4 0.00007 -0.00215 0.00348
Ga1 0.00115 -0.00144 -0.00046
Ga2 0.08699 0.02016 0.01334
Ga3 -0.00088 -0.00002 0.00055
Ga4 -0.00487 0.00993 -0.00121
Ga5 -0.00018 0.00122 0.00002
Ga6 -0.01891 -0.01107 0.02192
Ga7 -0.00161 -0.00117 -0.00027
Ga8 -0.00203 -0.00147 0.00012
Ga9 -0.00041 0.00079 0.00090
Ga10 -0.00126 -0.00098 0.00093
Ga11 0.00132 0.00086 -0.00202
Ga12 0.00028 -0.00095 -0.00024
Ga13 0.00008 0.00113 0.00031
Ga14 -0.00501 -0.00376 -0.02162
Ga15 -0.00400 -0.01072 -0.00394
Ga16 -0.00151 -0.00036 0.00013
Ga17 0.00112 -0.00137 -0.00103
Ga18 0.00048 0.00135 0.00021
Ga19 0.00012 0.00200 -0.00091
Ga20 -0.00263 0.00126 0.00274
Ga21 -0.00130 -0.00030 -0.00109
Ga22 -0.00069 0.00098 0.00024
Ga23 -0.00085 0.00019 -0.00194
Ga24 0.00235 -0.00247 0.00177
Ga25 -0.00110 -0.00008 0.00020
Ga26 -0.00066 -0.00037 -0.00043
Ga27 0.00070 0.00134 0.00043
Ga28 0.00073 -0.00101 0.00116
Ga29 0.00082 -0.00047 0.00067
Ga30 0.00151 -0.00024 0.00000
Ga31 0.00001 -0.00032 -0.00009
Ga32 0.00022 -0.00058 -0.00099
Zn1 -0.00243 -0.00088 0.00481
Zn2 -0.04502 0.00601 -0.00426
Zn3 0.00094 0.00091 -0.00330
Zn4 -0.00200 -0.01460 -0.01075
Zn5 0.00047 -0.00137 -0.00020
Zn6 0.00193 0.00062 -0.00099
Zn7 -0.00072 0.00071 0.00066
Zn8 0.00117 0.00190 -0.00190
Zn9 -0.00150 0.00115 0.00167
Zn10 -0.00052 0.00051 0.00167
Zn11 0.00116 0.00292 0.00340
Zn12 0.00164 -0.00071 -0.00011

Ga2 moved by 0.00071 0.01498 -0.00013; energy -181670.329841
Co1 -0.00137 0.00266 0.00006
Co2 -0.00193 0.00195 -0.00161
Co3 -0.00035 0.00114 -0.00137
Co4 0.00347 0.00187 0.00682
Ga1 0.00159 0.00245 -0.00322
Ga2 -0.02524 -0.07187 -0.02305
Ga3 -0.00139 0.00099 0.00045
Ga4 -0.01192 0.01838 -0.00255
Ga5 -0.00083 0.00187 -0.00034
Ga6 0.01149 0.00266 -0.01256
Ga7 -0.00117 -0.00147 -0.00270
Ga8 0.00365 -0.00057 0.00248
Ga9 -0.00055 0.00062 0.00077
Ga10 -0.00074 -0.00080 0.00057
Ga11 0.00138 0.00080 -0.00136
Ga12 0.00085 -0.00110 -0.00035
Ga13 0.00041 0.00071 0.00031
Ga14 0.00366 -0.00125 0.00962
Ga15 0.00362 0.01346 0.00278
Ga16 -0.00140 -0.00013 0.00035
Ga17 0.00187 -0.00090 -0.00193
Ga18 -0.00118 0.00160 0.00056
Ga19 -0.00026 0.00353 -0.00103
Ga20 -0.00219 0.00023 0.00147
Ga21 -0.00188 -0.00006 -0.00069
Ga22 -0.00029 0.00069 0.00049
Ga23 -0.00044 -0.00036 -0.00201
Ga24 0.00230 -0.00252 0.00159
Ga25 -0.00072 -0.00009 0.00072
Ga26 -0.00090 0.00001 -0.00014
Ga27 0.00187 0.00185 -0.00067
Ga28 0.00049 -0.00116 0.00081
Ga29 0.00107 -0.00059 0.00005
Ga30 0.00089 0.00000 0.00004
Ga31 -0.00009 0.00011 0.00020
Ga32 -0.00001 -0.00012 -0.00030
Zn1 0.00095 -0.00059 -0.00049
Zn2 -0.00500 -0.00534 -0.00091
Zn3 -0.00025 -0.00032 -0.00473
Zn4 0.01469 0.02762 0.02607
Zn5 0.00096 -0.00045 0.00122
Zn6 0.00043 -0.00014 -0.00005
Zn7 -0.00093 0.00036 -0.00007
Zn8 0.00088 0.00091 -0.00185
Zn9 -0.00140 0.00116 0.00210
Zn10 0.00090 0.00043 0.00132
Zn11 0.00208 0.00081 0.00394
Zn12 0.00294 0.00093 -0.00079

Ga2 moved by -0.00071 -0.01498 0.00013; energy -181670.329825
Co1 -0.00034 0.00149 -0.00178
Co2 -0.00423 -0.00163 -0.00043
Co3 -0.00158 0.00129 -0.00204
Co4 -0.00090 -0.00539 -0.00114
Ga1 0.00059 -0.00006 -0.00026
Ga2 0.02203 0.07063 0.02313
Ga3 -0.00046 -0.00067 0.00053
Ga4 0.01070 -0.01933 0.00204
Ga5 -0.00056 0.00097 -0.00031
Ga6 -0.01310 -0.00224 0.01160
Ga7 -0.00134 -0.00077 0.00017
Ga8 0.00101 -0.00137 -0.00089
Ga9 -0.00048 0.00076 0.00064
Ga10 0.00007 -0.00047 0.00136
Ga11 0.00130 0.00004 -0.00151
Ga12 0.00025 -0.00038 0.00003
Ga13 0.00019 0.00091 0.00048
Ga14 -0.00389 0.00003 -0.00953
Ga15 -0.00638 -0.01511 -0.00558
Ga16 -0.00129 0.00083 -0.00048
Ga17 0.00086 0.00040 0.00047
Ga18 0.00043 0.00095 -0.00120
Ga19 0.00036 -0.00094 -0.00062
Ga20 0.00211 -0.00131 0.00066
Ga21 -0.00146 0.00026 -0.00124
Ga22 -0.00082 0.00057 0.00017
Ga23 -0.00091 0.00055 -0.00127
Ga24 0.00268 -0.00193 0.00125
Ga25 -0.00098 -0.00059 0.00075
Ga26 -0.00021 -0.00038 -0.00060
Ga27 0.00031 0.00095 -0.00083
Ga28 0.00099 -0.00079 0.00083
Ga29 0.00051 -0.00127 0.00057
Ga30 0.00157 0.00003 -0.00039
Ga31 0.00002 -0.00053 0.00033
Ga32 -0.00082 -0.00104 -0.00172
Zn1 -0.00103 0.00004 0.00043
Zn2 0.00704 0.00387 -0.00058
Zn3 0.00123 -0.00206 0.00685
Zn4 -0.01741 -0.02535 -0.02482
Zn5 0.00118 -0.00045 -0.00014
Zn6 0.00134 0.00016 -0.00112
Zn7 -0.00065 0.00015 0.00035
Zn8 0.00252 -0.00001 0.00112
Zn9 -0.00129 0.00205 0.00225
Zn10 -0.00033 0.00020 0.00174
Zn11 0.00034 -0.00141 0.00092
Zn12 0.00082 -0.00165 -0.00019

Ga2 moved by 0.00148 0.00497 0.01407; energy -181670.329678
Co1 -0.00157 0.00294 -0.00217
Co2 -0.00335 -0.00015 -0.00036
Co3 -0.00098 0.00131 -0.00180
Co4 0.00314 0.00204 0.00642
Ga1 0.00093 0.00165 -0.00210
Ga2 -0.02893 -0.04737 -0.08533
Ga3 -0.00134 -0.00005 0.00058
Ga4 -0.00495 0.00581 -0.00296
Ga5 -0.00074 0.00179 0.00001
Ga6 -0.01439 -0.00704 0.00582
Ga7 -0.00175 -0.00127 0.00181
Ga8 0.00385 0.00024 0.00136
Ga9 -0.00122 0.00029 0.00158
Ga10 -0.00031 -0.00082 0.00273
Ga11 0.00202 0.00010 -0.00122
Ga12 0.00056 -0.00075 0.00011
Ga13 0.00053 0.00061 0.00074
Ga14 0.01806 0.00646 0.03827
Ga15 0.00209 0.00815 -0.00061
Ga16 -0.00153 -0.00070 0.00034
Ga17 0.00112 -0.00017 -0.00077
Ga18 0.00012 0.00189 -0.00021
Ga19 0.00012 0.00149 -0.00070
Ga20 -0.00213 0.00075 0.00270
Ga21 -0.00145 0.00033 -0.00123
Ga22 -0.00050 0.00079 0.00037
Ga23 -0.00044 -0.00058 -0.00145
Ga24 0.00252 -0.00228 0.00131
Ga25 -0.00041 0.00016 0.00083
Ga26 -0.00065 -0.00047 -0.00004
Ga27 0.00114 0.00228 0.00076
Ga28 0.00066 -0.00104 0.00088
Ga29 0.00050 -0.00128 0.00066
Ga30 0.00185 -0.00032 -0.00055
Ga31 0.00033 0.00018 0.00060
Ga32 -0.00017 -0.00019 -0.00035
Zn1 -0.00421 -0.00157 0.00421
Zn2 0.00720 -0.00352 -0.00386
Zn3 0.00284 -0.00447 0.00551
Zn4 0.01378 0.03380 0.02224
Zn5 0.00153 -0.00008 0.00261
Zn6 0.00195 0.00072 -0.00145
Zn7 -0.00118 0.00055 -0.00057
Zn8 0.00305 -0.00075 0.00044
Zn9 -0.00113 0.00183 0.00227
Zn10 -0.00022 0.00054 0.00131
Zn11 0.00161 -0.00180 0.00187
Zn12 0.00205 -0.00003 -0.00061

Ga2 moved by -0.00148 -0.00497 -0.01407; energy -181670.329572
Co1 -0.00013 0.00119 0.00051
Co2 -0.00280 0.00045 -0.00166
Co3 -0.00098 0.00112 -0.00163
Co4 -0.00055 -0.00561 -0.00077
Ga1 0.00123 0.00072 -0.00138
Ga2 0.02585 0.04686 0.08849
Ga3 -0.00050 0.00034 0.00043
Ga4 0.00436 -0.00777 0.00237
Ga5 -0.00065 0.00107 -0.00065
Ga6 0.01279 0.00717 -0.00712
Ga7 -0.00074 -0.00098 -0.00434
Ga8 0.00079 -0.00216 0.00021
Ga9 0.00020 0.00109 -0.00017
Ga10 -0.00035 -0.00041 -0.00082
Ga11 0.00065 0.00075 -0.00165
Ga12 0.00051 -0.00072 -0.00042
Ga13 0.00009 0.00100 0.00005
Ga14 -0.01980 -0.00818 -0.04067
Ga15 -0.00454 -0.00915 -0.00182
Ga16 -0.00116 0.00138 -0.00047
Ga17 0.00162 -0.00035 -0.00067
Ga18 -0.00085 0.00071 -0.00044
Ga19 0.00003 0.00108 -0.00095
Ga20 0.00208 -0.00185 -0.00060
Ga21 -0.00189 -0.00012 -0.00070
Ga22 -0.00062 0.00051 0.00032
Ga23 -0.00091 0.00077 -0.00183
Ga24 0.00248 -0.00217 0.00154
Ga25 -0.00127 -0.00083 0.00064
Ga26 -0.00045 0.00010 -0.00070
Ga27 0.00106 0.00048 -0.00231
Ga28 0.00082 -0.00090 0.00075
Ga29 0.00107 -0.00057 -0.00006
Ga30 0.00061 0.00034 0.00022
Ga31 -0.00039 -0.00060 -0.00007
Ga32 -0.00066 -0.00093 -0.00163
Zn1 0.00439 0.00113 -0.00447
Zn2 -0.00519 0.00192 0.00229
Zn3 -0.00177 0.00191 -0.00336
Zn4 -0.01647 -0.03096 -0.02138
Zn5 0.00061 -0.00084 -0.00152
Zn6 -0.00020 -0.00072 0.00028
Zn7 -0.00039 -0.00002 0.00088
Zn8 0.00034 0.00168 -0.00113
Zn9 -0.00157 0.00137 0.00208
Zn10 0.00079 0.00009 0.00173
Zn11 0.00077 0.00123 0.00302
Zn12 0.00171 -0.00063 -0.00040

Ga3 moved by 0.01500 -0.00001 0.00003; energy -181670.329601
Co1 -0.00056 0.00133 0.00019
Co2 0.03316 -0.01145 -0.01474
Co3 -0.00031 0.00161 -0.00075
Co4 0.00097 -0.00141 0.00198
Ga1 0.01249 -0.00280 0.00600
Ga2 -0.00199 -0.00030 0.00045
Ga3 -0.10171 0.02768 0.02032
Ga4 0.00282 0.00423 -0.01209
Ga5 -0.00044 0.00146 0.00043
Ga6 -0.00034 0.00055 -0.00092
Ga7 -0.00173 -0.00081 -0.00134
Ga8 0.00152 -0.00180 0.00298
Ga9 -0.00067 0.00083 0.00040
Ga10 -0.00722 -0.00474 -0.00213
Ga11 0.01894 -0.00034 0.01002
Ga12 0.00108 -0.00093 -0.00035
Ga13 0.00000 0.00031 0.00051
Ga14 0.00054 -0.00020 0.00051
Ga15 -0.00124 -0.00057 -0.00126
Ga16 0.00837 -0.02273 -0.00038
Ga17 0.00105 -0.00265 -0.00625
Ga18 0.00023 0.00129 -0.00002
Ga19 0.00118 -0.00105 -0.00135
Ga20 0.00060 -0.00046 0.00091
Ga21 -0.00166 -0.00046 -0.00108
Ga22 -0.00043 0.00009 0.00041
Ga23 0.00012 0.00095 -0.00092
Ga24 0.00277 -0.00194 0.00149
Ga25 -0.00083 -0.00034 0.00049
Ga26 -0.00132 0.00098 -0.00193
Ga27 0.00122 0.00210 -0.00114
Ga28 0.00177 0.00084 -0.00664
Ga29 0.00144 -0.00014 0.00031
Ga30 0.00227 -0.00224 -0.00227
Ga31 0.01323 0.00905 0.00072
Ga32 -0.00060 0.00062 -0.00099
Zn1 0.00021 -0.00337 0.00025
Zn2 0.00112 -0.00061 -0.00089
Zn3 0.00047 -0.00139 0.00083
Zn4 -0.00166 -0.00050 0.00090
Zn5 0.00152 -0.00029 0.00038
Zn6 0.00082 -0.00004 -0.00084
Zn7 -0.00078 0.00069 0.00022
Zn8 0.01184 0.00774 0.00204
Zn9 -0.00158 0.00135 0.00252
Zn10 0.00036 0.00029 0.00119
Zn11 0.00092 -0.00005 0.00229
Zn12 0.00203 -0.00039 -0.00047

Ga3 moved by -0.01500 0.00001 -0.00003; energy -181670.329649
Co1 -0.00114 0.00281 -0.00191
Co2 -0.03710 0.01065 0.01136
Co3 -0.00163 0.00083 -0.00267
Co4 0.00161 -0.00218 0.00371
Ga1 -0.01004 0.00501 -0.00917
Ga2 -0.00190 0.00064 0.00101
Ga3 0.09819 -0.02667 -0.01765
Ga4 -0.00346 -0.00624 0.01180
Ga5 -0.00096 0.00139 -0.00110
Ga6 -0.00107 -0.00027 -0.00026
Ga7 -0.00079 -0.00144 -0.00122
Ga8 0.00307 -0.00011 -0.00138
Ga9 -0.00037 0.00055 0.00101
Ga10 0.00651 0.00363 0.00420
Ga11 -0.01697 0.00131 -0.01363
Ga12 0.00002 -0.00055 0.00004
Ga13 0.00060 0.00131 0.00027
Ga14 -0.00082 -0.00119 -0.00054
Ga15 -0.00112 -0.00017 -0.00127
Ga16 -0.01105 0.02391 0.00029
Ga17 0.00174 0.00207 0.00468
Ga18 -0.00096 0.00130 -0.00062
Ga19 -0.00106 0.00365 -0.00028
Ga20 -0.00066 -0.00064 0.00121
Ga21 -0.00169 0.00064 -0.00085
Ga22 -0.00069 0.00117 0.00025
Ga23 -0.00148 -0.00077 -0.00236
Ga24 0.00221 -0.00251 0.00136
Ga25 -0.00087 -0.00034 0.00098
Ga26 0.00016 -0.00134 0.00118
Ga27 0.00097 0.00070 -0.00039
Ga28 -0.00031 -0.00277 0.00824
Ga29 0.00013 -0.00171 0.00031
Ga30 0.00023 0.00221 0.00188
Ga31 -0.01285 -0.00902 -0.00022
Ga32 -0.00025 -0.00172 -0.00098
Zn1 -0.00026 0.00282 -0.00034
Zn2 0.00117 -0.00096 -0.00056
Zn3 0.00046 -0.00098 0.00114
Zn4 -0.00178 0.00165 -0.00089
Zn5 0.00064 -0.00060 0.00069
Zn6 0.00094 0.00005 -0.00033
Zn7 -0.00080 -0.00017 0.00007
Zn8 -0.00889 -0.00732 -0.00280
Zn9 -0.00112 0.00182 0.00184
Zn10 0.00022 0.00034 0.00183
Zn11 0.00146 -0.00053 0.00258
Zn12 0.00173 -0.00028 -0.00054

Ga3 moved by 0.00071 0.01498 -0.00013; energy -181670.329708
Co1 -0.00073 0.00234 -0.00067
Co2 -0.01548 0.00697 0.00185
Co3 -0.00119 0.00136 -0.00121
Co4 0.00113 -0.00179 0.00384
Ga1 -0.00169 -0.00069 -0.00375
Ga2 -0.00178 0.00094 0.00021
Ga3 0.02214 -0.08679 -0.01684
Ga4 0.00335 0.00358 -0.01298
Ga5 -0.00028 0.00156 -0.00053
Ga6 -0.00021 0.00098 -0.00058
Ga7 -0.00114 -0.00145 -0.00133
Ga8 0.00140 -0.00053 0.00213
Ga9 -0.00065 0.00116 0.00077
Ga10 -0.00046 0.02100 0.02173
Ga11 -0.00255 -0.00381 -0.00481
Ga12 0.00045 -0.00097 0.00001
Ga13 0.00054 0.00108 0.00006
Ga14 0.00077 0.00193 0.00009
Ga15 -0.00140 -0.00088 -0.00143
Ga16 -0.02139 0.03974 -0.00449
Ga17 0.00082 0.00012 0.01361
Ga18 -0.00051 0.00165 -0.00005
Ga19 0.00114 0.00165 -0.00077
Ga20 -0.00025 0.00060 0.00112
Ga21 -0.00180 0.00023 -0.00069
Ga22 -0.00126 0.00069 0.00040
Ga23 -0.00057 -0.00016 -0.00177
Ga24 0.00295 -0.00208 0.00133
Ga25 -0.00130 0.00036 0.00076
Ga26 -0.00130 -0.00089 -0.00046
Ga27 0.00114 0.00101 -0.00050
Ga28 0.00044 -0.00298 -0.00094
Ga29 -0.00001 -0.00125 -0.00046
Ga30 0.00124 0.00069 0.00075
Ga31 0.00653 0.00289 0.00031
Ga32 0.00069 0.00198 -0.00197
Zn1 -0.00192 0.00265 -0.00018
Zn2 0.00158 -0.00099 -0.00060
Zn3 0.00039 -0.00116 0.00111
Zn4 -0.00152 0.00061 -0.00045
Zn5 0.00136 -0.00040 -0.00024
Zn6 0.00087 0.00018 -0.00012
Zn7 -0.00063 0.00044 -0.00014
Zn8 0.00927 0.00773 0.00168
Zn9 -0.00118 0.00119 0.00262
Zn10 0.00016 0.00069 0.00212
Zn11 0.00133 -0.00033 0.00242
Zn12 0.00153 -0.00088 -0.00097

Ga3 moved by -0.00071 -0.01498 0.00013; energy -181670.329764
Co1 -0.00097 0.00182 -0.00105
Co2 0.00941 -0.00660 -0.00389
Co3 -0.00074 0.00109 -0.00220
Co4 0.00143 -0.00171 0.00183
Ga1 0.00384 0.00315 0.00026
Ga2 -0.00210 -0.00065 0.00127
Ga3 -0.02236 0.08599 0.01823
Ga4 -0.00409 -0.00544 0.01271
Ga5 -0.00111 0.00129 -0.00014
Ga6 -0.00117 -0.00069 -0.00060
Ga7 -0.00138 -0.00081 -0.00123
Ga8 0.00321 -0.00140 -0.00053
Ga9 -0.00036 0.00022 0.00064
Ga10 -0.00012 -0.02306 -0.02079
Ga11 0.00528 0.00464 0.00198
Ga12 0.00065 -0.00051 -0.00032
Ga13 0.00005 0.00054 0.00072
Ga14 -0.00108 -0.00343 -0.00009
Ga15 -0.00098 0.00014 -0.00112
Ga16 0.01746 -0.03714 0.00427
Ga17 0.00188 -0.00058 -0.01473
Ga18 -0.00022 0.00092 -0.00062
Ga19 -0.00105 0.00093 -0.00085
Ga20 0.00023 -0.00168 0.00099
Ga21 -0.00156 -0.00004 -0.00124
Ga22 0.00015 0.00058 0.00026
Ga23 -0.00081 0.00035 -0.00150
Ga24 0.00204 -0.00239 0.00150
Ga25 -0.00039 -0.00103 0.00072
Ga26 0.00018 0.00054 -0.00026
Ga27 0.00103 0.00181 -0.00103
Ga28 0.00101 0.00101 0.00261
Ga29 0.00160 -0.00061 0.00109
Ga30 0.00123 -0.00065 -0.00110
Ga31 -0.00646 -0.00331 0.00025
Ga32 -0.00155 -0.00305 -0.00002
Zn1 0.00189 -0.00323 0.00011
Zn2 0.00071 -0.00059 -0.00084
Zn3 0.00052 -0.00121 0.00087
Zn4 -0.00190 0.00054 0.00047
Zn5 0.00079 -0.00051 0.00132
Zn6 0.00089 -0.00017 -0.00104
Zn7 -0.00096 0.00008 0.00043
Zn8 -0.00631 -0.00704 -0.00243
Zn9 -0.00152 0.00200 0.00174
Zn10 0.00042 -0.00006 0.00094
Zn11 0.00105 -0.00026 0.00246
Zn12 0.00224 0.00020 -0.00003

Ga3 moved by 0.00148 0.00497 0.01407; energy -181670.329777
Co1 -0.00185 0.00261 -0.00116
Co2 -0.01778 0.00381 0.00778
Co3 -0.00016 0.00105 -0.00190
Co4 0.00044 -0.00284 0.00419
Ga1 0.00459 -0.00133 -0.00110
Ga2 -0.00194 0.00035 0.00063
Ga3 0.01638 -0.04374 -0.07223
Ga4 -0.00800 -0.01106 0.01233
Ga5 -0.00048 0.00142 -0.00063
Ga6 -0.00074 -0.00009 -0.00050
Ga7 -0.00113 -0.00117 -0.00117
Ga8 0.00288 -0.00084 0.00079
Ga9 0.00048 0.00045 0.00187
Ga10 -0.00038 0.02682 0.01966
Ga11 0.01205 -0.00318 0.00875
Ga12 0.00028 -0.00116 -0.00039
Ga13 0.00068 0.00056 0.00034
Ga14 0.00067 0.00033 -0.00008
Ga15 -0.00125 -0.00070 -0.00125
Ga16 -0.01016 0.01178 -0.00723
Ga17 -0.00060 0.01067 0.02055
Ga18 -0.00031 0.00199 0.00016
Ga19 0.00064 0.00166 0.00009
Ga20 0.00006 0.00003 0.00110
Ga21 -0.00177 0.00010 -0.00087
Ga22 -0.00068 0.00031 -0.00015
Ga23 0.00091 0.00106 -0.00026
Ga24 0.00269 -0.00231 0.00077
Ga25 -0.00089 0.00000 0.00090
Ga26 -0.00101 -0.00030 -0.00044
Ga27 0.00064 0.00130 -0.00039
Ga28 -0.00247 -0.00426 0.00701
Ga29 -0.00035 -0.00052 -0.00030
Ga30 0.00158 0.00151 0.00150
Ga31 0.00054 0.00090 -0.00223
Ga32 -0.00028 0.00040 -0.00163
Zn1 -0.00089 0.00078 -0.00035
Zn2 0.00122 -0.00072 -0.00088
Zn3 0.00035 -0.00106 0.00108
Zn4 -0.00125 -0.00035 0.00162
Zn5 0.00049 -0.00066 0.00078
Zn6 0.00075 0.00049 -0.00004
Zn7 -0.00049 0.00038 0.00015
Zn8 0.00383 0.00445 -0.00200
Zn9 -0.00038 0.00179 0.00144
Zn10 0.00020 0.00078 0.00210
Zn11 0.00116 -0.00094 0.00235
Zn12 0.00170 -0.00056 -0.00075

Ga3 moved by -0.00148 -0.00497 -0.01407; energy -181670.329756
Co1 0.00015 0.00154 -0.00057
Co2 0.01209 -0.00359 -0.00983
Co3 -0.00178 0.00140 -0.00147
Co4 0.00219 -0.00072 0.00149
Ga1 -0.00237 0.00370 -0.00242
Ga2 -0.00195 -0.00003 0.00084
Ga3 -0.01774 0.04500 0.07275
Ga4 0.00698 0.00876 -0.01250
Ga5 -0.00091 0.00142 -0.00002
Ga6 -0.00066 0.00038 -0.00068
Ga7 -0.00140 -0.00108 -0.00139
Ga8 0.00173 -0.00107 0.00081
Ga9 -0.00149 0.00095 -0.00051
Ga10 -0.00014 -0.02943 -0.01850
Ga11 -0.00984 0.00423 -0.01181
Ga12 0.00082 -0.00031 0.00008
Ga13 -0.00007 0.00106 0.00045
Ga14 -0.00097 -0.00174 0.00006
Ga15 -0.00112 -0.00003 -0.00129
Ga16 0.00746 -0.01121 0.00695
Ga17 0.00309 -0.01041 -0.02078
Ga18 -0.00043 0.00059 -0.00083
Ga19 -0.00052 0.00093 -0.00170
Ga20 -0.00011 -0.00113 0.00101
Ga21 -0.00158 0.00009 -0.00105
Ga22 -0.00045 0.00095 0.00080
Ga23 -0.00228 -0.00086 -0.00299
Ga24 0.00231 -0.00214 0.00208
Ga25 -0.00081 -0.00068 0.00059
Ga26 -0.00010 -0.00004 -0.00030
Ga27 0.00154 0.00151 -0.00114
Ga28 0.00401 0.00243 -0.00552
Ga29 0.00195 -0.00137 0.00089
Ga30 0.00087 -0.00150 -0.00186
Ga31 -0.00067 -0.00135 0.00279
Ga32 -0.00056 -0.00152 -0.00036
Zn1 0.00082 -0.00132 0.00026
Zn2 0.00107 -0.00086 -0.00056
Zn3 0.00056 -0.00132 0.00090
Zn4 -0.00217 0.00149 -0.00158
Zn5 0.00168 -0.00024 0.00029
Zn6 0.00100 -0.00047 -0.00113
Zn7 -0.00109 0.00014 0.00015
Zn8 -0.00046 -0.00359 0.00142
Zn9 -0.00231 0.00139 0.00293
Zn10 0.00038 -0.00016 0.00095
Zn11 0.00122 0.00034 0.00253
Zn12 0.00206 -0.00013 -0.00024

Ga4 moved by 0.01500 -0.00001 0.00003; energy -181670.329826
Co1 -0.00129 0.00172 -0.00028
Co2 0.00145 0.00030 0.00072
Co3 -0.00025 0.00157 -0.00167
Co4 0.00170 -0.00162 0.00334
Ga1 0.01124 -0.00087 0.00115
Ga2 0.00262 -0.01153 -0.00063
Ga3 0.00222 0.00366 -0.00911
Ga4 -0.07439 -0.01357 0.00171
Ga5 -0.00036 0.00146 -0.00251
Ga6 -0.00090 0.00172 -0.00030
Ga7 -0.00114 -0.00146 -0.00101
Ga8 0.02077 0.01250 -0.02277
Ga9 -0.00051 0.00057 0.00097
Ga10 -0.00007 -0.00111 0.00008
Ga11 0.00168 0.00027 -0.00160
Ga12 0.00091 -0.00088 -0.00069
Ga13 0.00036 0.00085 0.00008
Ga14 -0.00056 0.00005 -0.00092
Ga15 -0.00126 -0.00168 -0.00179
Ga16 -0.00106 0.00043 0.00031
Ga17 0.00135 0.01422 0.00155
Ga18 -0.00017 0.00206 0.00068
Ga19 0.00109 0.00160 -0.00094
Ga20 0.00002 -0.00052 0.00084
Ga21 -0.00191 0.00014 -0.00085
Ga22 -0.00017 0.00077 0.00161
Ga23 0.00237 0.00178 0.00014
Ga24 0.00283 -0.00188 0.00197
Ga25 -0.00082 -0.00024 0.00092
Ga26 -0.00042 -0.00026 -0.00039
Ga27 0.00104 0.00134 -0.00084
Ga28 0.00089 -0.00123 0.00077
Ga29 0.00087 -0.00035 0.00087
Ga30 0.00097 0.00009 -0.00091
Ga31 -0.00039 -0.00014 0.00073
Ga32 -0.00038 -0.00043 -0.00106
Zn1 0.00053 -0.00130 -0.00036
Zn2 0.00202 0.00065 -0.00066
Zn3 0.00057 -0.00056 0.00109
Zn4 0.02104 -0.00603 0.01837
Zn5 -0.00013 -0.00083 0.00052
Zn6 0.00122 0.00020 -0.00071
Zn7 -0.00095 0.00027 -0.00004
Zn8 0.00539 0.00212 0.01204
Zn9 -0.00194 -0.00226 -0.00324
Zn10 0.00050 0.00061 0.00140
Zn11 0.00149 -0.00123 0.00214
Zn12 0.00191 -0.00094 -0.00070

Ga4 moved by -0.01500 0.00001 -0.00003; energy -181670.329809
Co1 -0.00040 0.00242 -0.00144
Co2 -0.00761 -0.00003 -0.00282
Co3 -0.00170 0.00087 -0.00176
Co4 0.00090 -0.00195 0.00235
Ga1 -0.00974 0.00338 -0.00485
Ga2 -0.00655 0.01159 0.00211
Ga3 -0.00404 -0.00327 0.00989
Ga4 0.07410 0.01285 -0.00352
Ga5 -0.00104 0.00137 0.00185
Ga6 -0.00045 -0.00140 -0.00087
Ga7 -0.00137 -0.00079 -0.00153
Ga8 -0.01680 -0.01503 0.02544
Ga9 -0.00050 0.00079 0.00045
Ga10 -0.00060 -0.00015 0.00184
Ga11 0.00100 0.00057 -0.00126
Ga12 0.00018 -0.00059 0.00038
Ga13 0.00025 0.00077 0.00070
Ga14 0.00024 -0.00145 0.00090
Ga15 -0.00110 0.00094 -0.00075
Ga16 -0.00164 0.00023 -0.00044
Ga17 0.00117 -0.01465 -0.00302
Ga18 -0.00056 0.00053 -0.00131
Ga19 -0.00093 0.00092 -0.00075
Ga20 -0.00008 -0.00059 0.00126
Ga21 -0.00145 0.00005 -0.00108
Ga22 -0.00098 0.00048 -0.00090
Ga23 -0.00381 -0.00158 -0.00341
Ga24 0.00216 -0.00256 0.00091
Ga25 -0.00088 -0.00045 0.00056
Ga26 -0.00070 -0.00009 -0.00035
Ga27 0.00113 0.00146 -0.00068
Ga28 0.00057 -0.00072 0.00087
Ga29 0.00070 -0.00149 -0.00025
Ga30 0.00149 -0.00005 0.00057
Ga31 0.00032 -0.00027 -0.00020
Ga32 -0.00046 -0.00068 -0.00092
Zn1 -0.00059 0.00076 0.00024
Zn2 0.00032 -0.00226 -0.00079
Zn3 0.00036 -0.00181 0.00088
Zn4 -0.02340 0.00676 -0.01734
Zn5 0.00232 -0.00006 0.00052
Zn6 0.00054 -0.00020 -0.00045
Zn7 -0.00063 0.00025 0.00033
Zn8 -0.00190 -0.00128 -0.01301
Zn9 -0.00067 0.00540 0.00757
Zn10 0.00009 0.00003 0.00165
Zn11 0.00088 0.00066 0.00273
Zn12 0.00184 0.00029 -0.00029

Ga4 moved by 0.00071 0.01498 -0.00013; energy -181670.329784
Co1 -0.00102 0.00133 -0.00038
Co2 -0.00542 0.00060 -0.00150
Co3 -0.00056 0.00200 -0.00262
Co4 0.00121 -0.00148 0.00203
Ga1 0.00556 -0.00044 0.00056
Ga2 -0.01218 0.01856 0.00223
Ga3 0.00467 0.00456 -0.01285
Ga4 -0.01773 -0.07775 0.01151
Ga5 -0.00088 0.00125 -0.00137
Ga6 0.00080 0.00312 -0.00125
Ga7 -0.00099 -0.00176 -0.00087
Ga8 0.01617 0.00387 -0.01228
Ga9 -0.00069 0.00083 0.00084
Ga10 0.00006 -0.00078 0.00168
Ga11 0.00047 0.00031 -0.00142
Ga12 0.00059 -0.00047 -0.00052
Ga13 0.00051 0.00107 0.00035
Ga14 -0.00050 -0.00003 0.00217
Ga15 -0.00117 0.00037 -0.00223
Ga16 -0.00034 0.00240 -0.00067
Ga17 0.01590 0.04015 0.00098
Ga18 -0.00008 0.00088 -0.00004
Ga19 -0.00397 0.00419 -0.00296
Ga20 0.00000 -0.00127 0.00043
Ga21 -0.00131 0.00025 -0.00122
Ga22 0.00025 0.00073 0.00103
Ga23 0.00057 0.00018 -0.00122
Ga24 0.00260 -0.00233 0.00176
Ga25 -0.00077 -0.00062 0.00060
Ga26 -0.00042 -0.00040 -0.00027
Ga27 0.00070 0.00170 -0.00074
Ga28 0.00101 -0.00064 0.00028
Ga29 0.00051 -0.00077 0.00037
Ga30 0.00119 0.00007 -0.00040
Ga31 -0.00089 0.00000 -0.00049
Ga32 -0.00014 -0.00077 -0.00114
Zn1 0.00060 0.00052 0.00028
Zn2 0.00371 0.00157 -0.00057
Zn3 0.00078 -0.00111 0.00103
Zn4 -0.00993 -0.00259 -0.00630
Zn5 0.00029 -0.00063 0.00121
Zn6 0.00106 0.00006 -0.00096
Zn7 -0.00082 0.00019 0.00040
Zn8 0.00425 -0.00006 0.00798
Zn9 -0.00578 0.00354 0.01391
Zn10 0.00023 0.00033 0.00128
Zn11 0.00084 0.00102 0.00259
Zn12 0.00107 -0.00176 -0.00125

Ga4 moved by -0.00071 -0.01498 0.00013; energy -181670.329815
Co1 -0.00068 0.00283 -0.00132
Co2 -0.00070 -0.00028 -0.00049
Co3 -0.00138 0.00045 -0.00078
Co4 0.00140 -0.00202 0.00366
Ga1 -0.00337 0.00289 -0.00402
Ga2 0.00894 -0.01915 -0.00072
Ga3 -0.00634 -0.00429 0.01351
Ga4 0.01587 0.07382 -0.01256
Ga5 -0.00049 0.00161 0.00071
Ga6 -0.00215 -0.00286 0.00010
Ga7 -0.00153 -0.00050 -0.00169
Ga8 -0.01178 -0.00563 0.01413
Ga9 -0.00033 0.00054 0.00056
Ga10 -0.00074 -0.00049 0.00027
Ga11 0.00221 0.00054 -0.00145
Ga12 0.00051 -0.00101 0.00022
Ga13 0.00010 0.00054 0.00044
Ga14 0.00019 -0.00136 -0.00223
Ga15 -0.00115 -0.00112 -0.00030
Ga16 -0.00237 -0.00166 0.00047
Ga17 -0.01231 -0.03833 -0.00214
Ga18 -0.00063 0.00169 -0.00060
Ga19 0.00409 -0.00164 0.00126
Ga20 -0.00006 0.00018 0.00167
Ga21 -0.00205 -0.00005 -0.00071
Ga22 -0.00138 0.00054 -0.00038
Ga23 -0.00196 0.00001 -0.00205
Ga24 0.00237 -0.00212 0.00109
Ga25 -0.00092 -0.00005 0.00087
Ga26 -0.00070 0.00005 -0.00047
Ga27 0.00150 0.00108 -0.00078
Ga28 0.00045 -0.00131 0.00136
Ga29 0.00106 -0.00107 0.00024
Ga30 0.00127 -0.00005 0.00005
Ga31 0.00081 -0.00039 0.00103
Ga32 -0.00070 -0.00036 -0.00084
Zn1 -0.00066 -0.00107 -0.00037
Zn2 -0.00146 -0.00317 -0.00090
Zn3 0.00013 -0.00126 0.00095
Zn4 0.00647 0.00386 0.00630
Zn5 0.00186 -0.00028 -0.00014
Zn6 0.00069 -0.00006 -0.00020
Zn7 -0.00077 0.00033 -0.00011
Zn8 -0.00082 0.00113 -0.00868
Zn9 0.00298 -0.00029 -0.00918
Zn10 0.00036 0.00031 0.00176
Zn11 0.00151 -0.00159 0.00227
Zn12 0.00267 0.00106 0.00022

Ga4 moved by 0.00148 0.00497 0.01407; energy -181670.329711
Co1 -0.00016 0.00208 -0.00065
Co2 -0.00172 -0.00006 0.00170
Co3 -0.00148 0.00067 -0.00292
Co4 0.00151 -0.00169 0.00335
Ga1 0.00380 0.00174 -0.00029
Ga2 -0.00419 0.00326 -0.00082
Ga3 -0.00993 -0.00931 0.01286
Ga4 -0.00904 -0.01706 -0.08366
Ga5 -0.00140 0.00026 0.00319
Ga6 -0.00025 0.00057 -0.00003
Ga7 -0.00078 -0.00123 -0.00119
Ga8 -0.01400 -0.01022 0.00871
Ga9 0.00000 0.00059 0.00047
Ga10 -0.00084 -0.00038 0.00325
Ga11 0.00115 -0.00032 0.00057
Ga12 0.00040 -0.00054 -0.00014
Ga13 0.00052 0.00076 0.00012
Ga14 -0.00085 0.00070 0.00165
Ga15 -0.00155 -0.00053 -0.00134
Ga16 -0.00152 0.00036 0.00042
Ga17 0.00770 0.01585 -0.00357
Ga18 -0.00029 0.00089 -0.00015
Ga19 -0.00268 0.00348 -0.00249
Ga20 0.00010 -0.00072 0.00085
Ga21 -0.00126 0.00011 -0.00115
Ga22 -0.00032 0.00027 0.00206
Ga23 0.00144 0.00097 -0.00181
Ga24 0.00330 -0.00181 0.00207
Ga25 -0.00108 -0.00073 0.00166
Ga26 -0.00089 0.00001 -0.00039
Ga27 0.00085 0.00192 -0.00099
Ga28 0.00010 -0.00057 0.00041
Ga29 0.00065 -0.00092 0.00072
Ga30 0.00095 -0.00031 -0.00131
Ga31 0.00009 -0.00001 0.00049
Ga32 -0.00022 -0.00082 -0.00102
Zn1 0.00046 0.00004 0.00043
Zn2 0.00116 -0.00032 -0.00067
Zn3 0.00037 -0.00139 0.00103
Zn4 0.01428 -0.00466 0.00828
Zn5 0.00242 0.00032 -0.00033
Zn6 0.00076 -0.00024 -0.00063
Zn7 -0.00076 0.00021 0.00028
Zn8 0.01643 0.00777 0.02802
Zn9 -0.00612 0.01218 0.01936
Zn10 0.00040 0.00030 0.00149
Zn11 0.00092 -0.00015 0.00255
Zn12 0.00158 -0.00129 -0.00042

Ga4 moved by -0.00148 -0.00497 -0.01407; energy -181670.329762
Co1 -0.00155 0.00208 -0.00106
Co2 -0.00442 0.00036 -0.00374
Co3 -0.00047 0.00178 -0.00044
Co4 0.00108 -0.00183 0.00234
Ga1 -0.00164 0.00068 -0.00314
Ga2 0.00029 -0.00289 0.00239
Ga3 0.00845 0.01001 -0.01216
Ga4 0.00918 0.01452 0.08443
Ga5 0.00004 0.00260 -0.00380
Ga6 -0.00113 -0.00029 -0.00115
Ga7 -0.00173 -0.00103 -0.00135
Ga8 0.01836 0.00813 -0.00720
Ga9 -0.00102 0.00079 0.00092
Ga10 0.00020 -0.00089 -0.00135
Ga11 0.00153 0.00121 -0.00347
Ga12 0.00069 -0.00095 -0.00017
Ga13 0.00008 0.00086 0.00066
Ga14 0.00056 -0.00212 -0.00167
Ga15 -0.00080 -0.00021 -0.00119
Ga16 -0.00117 0.00032 -0.00056
Ga17 -0.00492 -0.01616 0.00195
Ga18 -0.00043 0.00170 -0.00049
Ga19 0.00284 -0.00092 0.00084
Ga20 -0.00016 -0.00038 0.00125
Ga21 -0.00208 0.00009 -0.00077
Ga22 -0.00083 0.00100 -0.00139
Ga23 -0.00279 -0.00077 -0.00150
Ga24 0.00171 -0.00265 0.00076
Ga25 -0.00059 0.00007 -0.00019
Ga26 -0.00023 -0.00035 -0.00036
Ga27 0.00134 0.00087 -0.00051
Ga28 0.00136 -0.00138 0.00124
Ga29 0.00090 -0.00092 -0.00012
Ga30 0.00153 0.00033 0.00096
Ga31 -0.00016 -0.00041 0.00007
Ga32 -0.00062 -0.00029 -0.00097
Zn1 -0.00053 -0.00060 -0.00054
Zn2 0.00113 -0.00125 -0.00078
Zn3 0.00055 -0.00098 0.00095
Zn4 -0.01728 0.00561 -0.00815
Zn5 -0.00025 -0.00123 0.00141
Zn6 0.00100 0.00026 -0.00054
Zn7 -0.00084 0.00032 0.00001
Zn8 -0.01405 -0.00735 -0.03065
Zn9 0.00305 -0.00827 -0.01410
Zn10 0.00017 0.00033 0.00155
Zn11 0.00147 -0.00044 0.00232
Zn12 0.00218 0.00064 -0.00058

Ga5 moved by 0.01500 -0.00001 0.00003; energy -181670.329804
Co1 0.00091 0.00021 -0.00160
Co2 -0.00295 -0.00001 -0.00159
Co3 -0.00099 0.00466 0.00084
Co4 0.00149 -0.00170 0.00259
Ga1 0.00118 0.00106 -0.00233
Ga2 -0.00244 0.00006 0.00078
Ga3 -0.00065 0.00055 0.00056
Ga4 0.00002 -0.00118 -0.00098
Ga5 -0.07125 0.02036 0.00714
Ga6 -0.00158 -0.00005 -0.00129
Ga7 0.01000 -0.02783 -0.00174
Ga8 0.00613 0.00255 0.01822
Ga9 -0.00022 0.00116 0.00011
Ga10 -0.00018 -0.00111 0.00064
Ga11 0.00118 0.00080 -0.00091
Ga12 0.00105 0.00672 -0.00363
Ga13 0.00050 0.00038 0.00061
Ga14 0.00009 -0.00039 0.00006
Ga15 -0.00107 -0.00026 -0.00118
Ga16 -0.00093 0.00009 -0.00027
Ga17 0.00129 0.00006 -0.00087
Ga18 -0.00011 0.00114 -0.00055
Ga19 0.00016 0.00151 -0.00093
Ga20 0.00018 -0.00065 0.00080
Ga21 -0.00187 -0.00054 -0.00073
Ga22 0.02047 0.01159 -0.00289
Ga23 -0.00134 -0.00126 -0.00075
Ga24 0.00353 -0.00312 0.00080
Ga25 0.02261 -0.01786 -0.02081
Ga26 -0.00079 0.00003 -0.00042
Ga27 0.00105 0.00147 0.00017
Ga28 0.00119 -0.00059 0.00069
Ga29 0.00147 -0.00011 0.00040
Ga30 0.00084 0.00056 0.00071
Ga31 -0.00008 -0.00044 0.00032
Ga32 -0.00073 -0.00058 -0.00091
Zn1 -0.00002 -0.00024 -0.00001
Zn2 0.00110 -0.00185 -0.00178
Zn3 0.00012 -0.00060 0.00165
Zn4 0.00103 0.00078 -0.00101
Zn5 0.00930 -0.00005 0.00150
Zn6 0.00163 0.00109 -0.00056
Zn7 -0.00078 0.00045 0.00539
Zn8 0.00151 0.00021 -0.00071
Zn9 -0.00539 0.00200 0.00072
Zn10 0.00071 0.00157 0.00146
Zn11 0.00093 -0.00024 0.00266
Zn12 0.00170 -0.00042 -0.00037

Ga5 moved by -0.01500 0.00001 -0.00003; energy -181670.329878
Co1 -0.00258 0.00393 -0.00012
Co2 -0.00322 0.00029 -0.00044
Co3 -0.00114 -0.00248 -0.00433
Co4 0.00112 -0.00186 0.00313
Ga1 0.00099 0.00135 -0.00118
Ga2 -0.00142 0.00028 0.00069
Ga3 -0.00118 -0.00026 0.00044
Ga4 -0.00065 -0.00073 0.00046
Ga5 0.07072 -0.01728 -0.00837
Ga6 0.00019 0.00037 0.00015
Ga7 -0.01259 0.02479 -0.00085
Ga8 -0.00144 -0.00451 -0.01693
Ga9 -0.00080 0.00022 0.00130
Ga10 -0.00050 -0.00016 0.00129
Ga11 0.00151 0.00006 -0.00196
Ga12 0.00012 -0.00845 0.00344
Ga13 0.00009 0.00124 0.00020
Ga14 -0.00041 -0.00102 -0.00009
Ga15 -0.00129 -0.00049 -0.00136
Ga16 -0.00175 0.00059 0.00013
Ga17 0.00144 -0.00059 -0.00056
Ga18 -0.00062 0.00148 -0.00011
Ga19 -0.00003 0.00105 -0.00073
Ga20 -0.00023 -0.00045 0.00130
Ga21 -0.00150 0.00074 -0.00120
Ga22 -0.02085 -0.00965 0.00344
Ga23 -0.00002 0.00144 -0.00252
Ga24 0.00144 -0.00137 0.00204
Ga25 -0.02511 0.01806 0.02327
Ga26 -0.00034 -0.00038 -0.00033
Ga27 0.00112 0.00133 -0.00171
Ga28 0.00028 -0.00135 0.00096
Ga29 0.00010 -0.00176 0.00022
Ga30 0.00163 -0.00055 -0.00107
Ga31 0.00001 0.00002 0.00022
Ga32 -0.00010 -0.00053 -0.00107
Zn1 -0.00004 -0.00031 -0.00008
Zn2 0.00118 0.00025 0.00033
Zn3 0.00080 -0.00179 0.00032
Zn4 -0.00449 0.00037 0.00097
Zn5 -0.00769 -0.00105 -0.00047
Zn6 0.00012 -0.00110 -0.00062
Zn7 -0.00084 0.00006 -0.00508
Zn8 0.00189 0.00070 0.00001
Zn9 0.00268 0.00107 0.00372
Zn10 -0.00012 -0.00096 0.00157
Zn11 0.00146 -0.00035 0.00220
Zn12 0.00206 -0.00026 -0.00064

Ga5 moved by 0.00071 0.01498 -0.00013; energy -181670.329262
Co1 0.00246 0.00562 -0.00149
Co2 -0.00344 -0.00040 -0.00120
Co3 0.00439 0.05188 0.01344
Co4 0.00143 -0.00076 0.00177
Ga1 0.00156 0.00117 -0.00212
Ga2 -0.00177 0.00060 0.00095
Ga3 -0.00088 0.00031 0.00045
Ga4 -0.00023 -0.00115 -0.00150
Ga5 0.01369 -0.14523 -0.02253
Ga6 0.00002 0.00122 0.00180
Ga7 -0.03310 0.04331 0.00022
Ga8 0.00390 -0.00110 0.00800
Ga9 -0.00054 0.00000 0.00148
Ga10 -0.00059 -0.00076 0.00116
Ga11 0.00150 0.00076 -0.00136
Ga12 0.01228 0.01135 -0.01076
Ga13 -0.00071 0.00053 0.00060
Ga14 0.00032 0.00023 0.00016
Ga15 -0.00136 -0.00009 0.00020
Ga16 -0.00107 -0.00004 -0.00025
Ga17 0.00138 -0.00113 0.00017
Ga18 0.00060 0.00247 0.00017
Ga19 0.00025 0.00116 -0.00064
Ga20 -0.00052 -0.00024 0.00065
Ga21 -0.00257 0.00032 -0.00106
Ga22 0.01498 0.00488 -0.00190
Ga23 -0.00094 0.00010 -0.00102
Ga24 -0.00061 0.00281 0.00043
Ga25 -0.02239 0.00326 0.01541
Ga26 -0.00083 0.00039 -0.00154
Ga27 0.00231 0.00252 -0.00126
Ga28 0.00117 -0.00135 0.00113
Ga29 0.00387 0.00149 0.00109
Ga30 -0.00057 0.00249 0.00265
Ga31 -0.00048 -0.00011 -0.00002
Ga32 0.00029 -0.00092 -0.00138
Zn1 -0.00018 -0.00055 -0.00014
Zn2 0.00083 -0.00106 -0.00072
Zn3 0.00074 -0.00133 0.00017
Zn4 -0.00166 0.00071 0.00056
Zn5 0.00137 0.00153 0.00097
Zn6 0.00136 0.00106 -0.00052
Zn7 0.00156 -0.00022 0.00647
Zn8 0.00121 0.00055 -0.00048
Zn9 -0.00347 0.01151 -0.01115
Zn10 0.00135 0.00260 0.00079
Zn11 0.00107 -0.00005 0.00253
Zn12 0.00201 -0.00034 -0.00038

Ga5 moved by -0.00071 -0.01498 0.00013; energy -181670.329312
Co1 -0.00421 -0.00155 -0.00022
Co2 -0.00274 0.00069 -0.00083
Co3 -0.00586 -0.04585 -0.01554
Co4 0.00118 -0.00278 0.00389
Ga1 0.00058 0.00125 -0.00139
Ga2 -0.00212 -0.00028 0.00054
Ga3 -0.00095 0.00000 0.00054
Ga4 -0.00040 -0.00076 0.00101
Ga5 -0.01701 0.14687 0.02016
Ga6 -0.00142 -0.00089 -0.00298
Ga7 0.03236 -0.04792 -0.00289
Ga8 0.00084 -0.00069 -0.00611
Ga9 -0.00046 0.00134 -0.00007
Ga10 -0.00009 -0.00053 0.00077
Ga11 0.00118 0.00009 -0.00151
Ga12 -0.01164 -0.01338 0.01097
Ga13 0.00133 0.00109 0.00017
Ga14 -0.00063 -0.00163 -0.00017
Ga15 -0.00099 -0.00068 -0.00275
Ga16 -0.00162 0.00072 0.00013
Ga17 0.00135 0.00062 -0.00163
Ga18 -0.00133 0.00014 -0.00080
Ga19 -0.00010 0.00140 -0.00101
Ga20 0.00047 -0.00086 0.00147
Ga21 -0.00079 -0.00012 -0.00088
Ga22 -0.01569 -0.00360 0.00251
Ga23 -0.00042 0.00009 -0.00224
Ga24 0.00553 -0.00720 0.00239
Ga25 0.02038 -0.00402 -0.01370
Ga26 -0.00030 -0.00074 0.00082
Ga27 -0.00012 0.00026 -0.00025
Ga28 0.00031 -0.00057 0.00050
Ga29 -0.00222 -0.00327 -0.00044
Ga30 0.00301 -0.00239 -0.00292
Ga31 0.00041 -0.00031 0.00057
Ga32 -0.00113 -0.00019 -0.00061
Zn1 0.00013 0.00000 0.00005
Zn2 0.00145 -0.00054 -0.00075
Zn3 0.00017 -0.00105 0.00181
Zn4 -0.00173 0.00045 -0.00052
Zn5 0.00076 -0.00243 0.00009
Zn6 0.00039 -0.00109 -0.00065
Zn7 -0.00314 0.00068 -0.00614
Zn8 0.00218 0.00035 -0.00022
Zn9 0.00075 -0.00789 0.01493
Zn10 -0.00076 -0.00193 0.00224
Zn11 0.00131 -0.00055 0.00234
Zn12 0.00175 -0.00034 -0.00063

Ga5 moved by 0.00148 0.00497 0.01407; energy -181670.329684
Co1 0.00218 0.00282 -0.00080
Co2 -0.00368 0.00082 -0.00167
Co3 0.00467 0.02931 0.00982
Co4 0.00117 -0.00122 0.00263
Ga1 0.00119 0.00060 -0.00361
Ga2 -0.00224 0.00030 0.00117
Ga3 -0.00016 0.00002 0.00018
Ga4 -0.00230 -0.00188 0.00326
Ga5 0.00676 -0.06742 -0.07590
Ga6 -0.00137 0.00302 0.00139
Ga7 -0.01264 0.01540 -0.00467
Ga8 0.01928 0.00705 0.03747
Ga9 -0.00055 0.00103 0.00102
Ga10 -0.00040 -0.00060 0.00105
Ga11 0.00130 -0.00007 -0.00112
Ga12 -0.00120 -0.00426 0.00114
Ga13 0.00015 0.00084 0.00035
Ga14 0.00026 0.00014 -0.00080
Ga15 -0.00137 -0.00017 -0.00015
Ga16 -0.00124 0.00004 0.00034
Ga17 0.00121 0.00037 -0.00050
Ga18 0.00007 0.00207 -0.00016
Ga19 0.00102 0.00120 -0.00097
Ga20 -0.00017 -0.00034 0.00122
Ga21 -0.00149 -0.00018 -0.00110
Ga22 0.00584 0.00235 -0.00422
Ga23 -0.00035 -0.00035 -0.00102
Ga24 0.00057 -0.00097 0.00064
Ga25 -0.03018 0.01170 0.01479
Ga26 -0.00055 -0.00098 0.00157
Ga27 0.00094 0.00244 -0.00119
Ga28 0.00064 -0.00148 0.00097
Ga29 0.00283 0.00154 0.00142
Ga30 -0.00037 0.00253 0.00276
Ga31 -0.00002 -0.00085 0.00098
Ga32 -0.00030 -0.00058 -0.00121
Zn1 -0.00032 0.00003 -0.00077
Zn2 0.00094 -0.00213 -0.00214
Zn3 0.00123 -0.00128 0.00084
Zn4 -0.00232 0.00107 0.00101
Zn5 0.00241 0.00115 -0.00138
Zn6 0.00132 0.00083 -0.00062
Zn7 0.00547 0.00155 0.01203
Zn8 0.00082 0.00027 -0.00008
Zn9 -0.00294 -0.00637 0.00307
Zn10 0.00064 0.00151 0.00109
Zn11 0.00135 -0.00031 0.00221
Zn12 0.00188 -0.00054 -0.00038

Ga5 moved by -0.00148 -0.00497 -0.01407; energy -181670.329661
Co1 -0.00390 0.00134 -0.00092
Co2 -0.00248 -0.00054 -0.00036
Co3 -0.00649 -0.02549 -0.01310
Co4 0.00146 -0.00233 0.00308
Ga1 0.00098 0.00180 0.00012
Ga2 -0.00164 0.00002 0.00030
Ga3 -0.00167 0.00029 0.00081
Ga4 0.00170 -0.00002 -0.00382
Ga5 -0.00642 0.06848 0.07692
Ga6 -0.00003 -0.00270 -0.00257
Ga7 0.01017 -0.01759 0.00235
Ga8 -0.01598 -0.00924 -0.03831
Ga9 -0.00049 0.00036 0.00040
Ga10 -0.00028 -0.00068 0.00088
Ga11 0.00139 0.00092 -0.00175
Ga12 0.00237 0.00286 -0.00160
Ga13 0.00046 0.00079 0.00043
Ga14 -0.00058 -0.00156 0.00076
Ga15 -0.00098 -0.00059 -0.00242
Ga16 -0.00146 0.00064 -0.00048
Ga17 0.00152 -0.00090 -0.00095
Ga18 -0.00080 0.00053 -0.00049
Ga19 -0.00088 0.00136 -0.00069
Ga20 0.00013 -0.00076 0.00089
Ga21 -0.00186 0.00038 -0.00084
Ga22 -0.00706 -0.00116 0.00478
Ga23 -0.00101 0.00054 -0.00226
Ga24 0.00441 -0.00351 0.00219
Ga25 0.02767 -0.01205 -0.01317
Ga26 -0.00056 0.00062 -0.00230
Ga27 0.00121 0.00036 -0.00032
Ga28 0.00083 -0.00047 0.00067
Ga29 -0.00123 -0.00334 -0.00080
Ga30 0.00282 -0.00244 -0.00308
Ga31 -0.00005 0.00044 -0.00044
Ga32 -0.00055 -0.00054 -0.00079
Zn1 0.00026 -0.00057 0.00067
Zn2 0.00136 0.00054 0.00067
Zn3 -0.00031 -0.00109 0.00112
Zn4 -0.00109 0.00008 -0.00098
Zn5 -0.00030 -0.00205 0.00246
Zn6 0.00044 -0.00082 -0.00056
Zn7 -0.00677 -0.00091 -0.01117
Zn8 0.00258 0.00064 -0.00064
Zn9 0.00027 0.00965 0.00131
Zn10 -0.00005 -0.00087 0.00193
Zn11 0.00104 -0.00029 0.00264
Zn12 0.00187 -0.00013 -0.00063

Ga6 moved by 0.01500 -0.00001 0.00003; energy -181670.329772
Co1 0.00281 0.00216 0.00191
Co2 -0.00301 -0.00073 -0.00017
Co3 -0.00042 0.00147 -0.00134
Co4 0.00179 -0.00107 0.00282
Ga1 0.00120 0.00222 -0.00163
Ga2 0.01629 0.01173 -0.02011
Ga3 -0.00056 0.00061 0.00025
Ga4 -0.00055 0.00052 -0.00031
Ga5 -0.00158 0.00218 -0.00122
Ga6 -0.07351 -0.00395 -0.01506
Ga7 0.00712 0.00141 0.01959
Ga8 0.00703 -0.01645 -0.00065
Ga9 0.00077 0.00129 0.00081
Ga10 -0.00057 -0.00075 0.00050
Ga11 0.00138 0.00053 -0.00151
Ga12 0.00076 -0.00108 -0.00087
Ga13 0.00024 0.00077 -0.00011
Ga14 0.00081 -0.00016 -0.00178
Ga15 -0.00079 -0.00579 -0.00760
Ga16 -0.00089 0.00029 -0.00028
Ga17 0.00179 0.00096 -0.00038
Ga18 -0.00162 0.01555 -0.00001
Ga19 0.00001 0.00087 -0.00144
Ga20 0.00042 -0.00067 0.00219
Ga21 -0.00207 0.00030 -0.00049
Ga22 -0.00045 0.00054 0.00022
Ga23 -0.00023 -0.00044 -0.00189
Ga24 0.00215 -0.00213 0.00137
Ga25 -0.00092 -0.00058 0.00078
Ga26 -0.00041 0.00045 0.00006
Ga27 0.00082 0.00143 -0.00067
Ga28 0.00061 -0.00095 0.00096
Ga29 0.00090 -0.00083 0.00076
Ga30 0.00128 -0.00003 -0.00050
Ga31 -0.00031 -0.00011 0.00054
Ga32 -0.00040 -0.00050 -0.00002
Zn1 -0.00122 -0.00074 0.00000
Zn2 0.02894 -0.00890 0.02043
Zn3 0.00509 -0.00234 0.00168
Zn4 -0.00086 0.00168 0.00027
Zn5 0.00178 -0.00155 0.00046
Zn6 0.00031 0.00157 -0.00395
Zn7 -0.00087 0.00038 0.00014
Zn8 0.00204 0.00018 -0.00003
Zn9 -0.00155 0.00063 0.00165
Zn10 0.00037 0.00011 0.00142
Zn11 0.00391 0.00072 0.00369
Zn12 0.00213 -0.00080 -0.00049

Ga6 moved by -0.01500 0.00001 -0.00003; energy -181670.329884
Co1 -0.00449 0.00198 -0.00356
Co2 -0.00317 0.00102 -0.00185
Co3 -0.00150 0.00098 -0.00206
Co4 0.00085 -0.00248 0.00289
Ga1 0.00097 0.00019 -0.00187
Ga2 -0.01950 -0.01081 0.02056
Ga3 -0.00129 -0.00031 0.00074
Ga4 -0.00011 -0.00244 -0.00024
Ga5 0.00019 0.00066 0.00055
Ga6 0.07236 0.00295 0.01534
Ga7 -0.00972 -0.00354 -0.02164
Ga8 -0.00234 0.01482 0.00226
Ga9 -0.00180 0.00009 0.00059
Ga10 -0.00012 -0.00051 0.00145
Ga11 0.00130 0.00032 -0.00136
Ga12 0.00033 -0.00038 0.00058
Ga13 0.00036 0.00085 0.00089
Ga14 -0.00113 -0.00125 0.00177
Ga15 -0.00168 0.00504 0.00502
Ga16 -0.00181 0.00037 0.00014
Ga17 0.00094 -0.00148 -0.00107
Ga18 0.00107 -0.01306 -0.00063
Ga19 0.00013 0.00167 -0.00025
Ga20 -0.00046 -0.00041 -0.00013
Ga21 -0.00129 -0.00014 -0.00142
Ga22 -0.00067 0.00073 0.00044
Ga23 -0.00112 0.00062 -0.00138
Ga24 0.00283 -0.00234 0.00148
Ga25 -0.00075 -0.00009 0.00070
Ga26 -0.00070 -0.00082 -0.00079
Ga27 0.00136 0.00136 -0.00085
Ga28 0.00087 -0.00099 0.00068
Ga29 0.00067 -0.00102 -0.00016
Ga30 0.00118 0.00005 0.00016
Ga31 0.00024 -0.00031 0.00002
Ga32 -0.00042 -0.00063 -0.00199
Zn1 0.00116 0.00020 -0.00007
Zn2 -0.02789 0.00781 -0.02307
Zn3 -0.00394 -0.00011 0.00041
Zn4 -0.00262 -0.00050 -0.00025
Zn5 0.00040 0.00068 0.00066
Zn6 0.00144 -0.00160 0.00286
Zn7 -0.00071 0.00014 0.00015
Zn8 0.00135 0.00074 -0.00069
Zn9 -0.00114 0.00254 0.00270
Zn10 0.00021 0.00055 0.00161
Zn11 -0.00145 -0.00135 0.00118
Zn12 0.00161 0.00017 -0.00049

Ga6 moved by 0.00071 0.01498 -0.00013; energy -181670.329759
Co1 -0.00271 0.00241 -0.00164
Co2 -0.00277 -0.00118 -0.00096
Co3 -0.00138 0.00199 -0.00250
Co4 0.00172 -0.00059 0.00075
Ga1 0.00082 0.00250 -0.00109
Ga2 0.01010 0.00256 -0.00979
Ga3 -0.00048 0.00099 -0.00010
Ga4 0.00122 0.00205 -0.00103
Ga5 -0.00094 0.00251 0.00230
Ga6 -0.00677 -0.07764 0.00292
Ga7 0.00282 -0.00294 0.01024
Ga8 -0.01215 0.02530 0.00214
Ga9 -0.00035 0.00063 0.00039
Ga10 -0.00034 -0.00028 0.00074
Ga11 0.00128 0.00080 -0.00121
Ga12 0.00127 -0.00069 0.00014
Ga13 0.00058 0.00055 0.00065
Ga14 -0.00007 -0.00109 -0.00079
Ga15 -0.00799 0.00186 0.01047
Ga16 -0.00148 0.00044 -0.00020
Ga17 0.00083 -0.00033 -0.00106
Ga18 0.01351 0.04020 -0.00183
Ga19 -0.00075 -0.00016 -0.00239
Ga20 0.00108 -0.00066 0.00135
Ga21 -0.00255 -0.00005 -0.00155
Ga22 -0.00071 0.00031 -0.00035
Ga23 -0.00126 0.00158 -0.00180
Ga24 0.00223 -0.00212 0.00167
Ga25 -0.00119 0.00014 0.00092
Ga26 -0.00129 -0.00024 0.00014
Ga27 0.00116 0.00105 -0.00111
Ga28 0.00077 -0.00062 0.00083
Ga29 0.00061 -0.00071 0.00013
Ga30 0.00133 0.00030 -0.00036
Ga31 -0.00015 -0.00031 0.00014
Ga32 -0.00040 -0.00097 -0.00050
Zn1 -0.00086 -0.00042 0.00034
Zn2 -0.00736 -0.00559 -0.00616
Zn3 0.00390 -0.00283 0.00145
Zn4 0.00156 0.00246 0.00063
Zn5 0.00134 -0.00015 0.00051
Zn6 0.00344 0.00261 -0.00736
Zn7 -0.00072 0.00034 0.00027
Zn8 0.00187 -0.00012 -0.00013
Zn9 -0.00167 0.00182 0.00182
Zn10 0.00066 0.00237 0.00072
Zn11 0.00294 0.00033 0.00361
Zn12 -0.00069 0.00162 -0.00137

Ga6 moved by -0.00071 -0.01498 0.00013; energy -181670.329803
Co1 0.00100 0.00172 -0.00009
Co2 -0.00339 0.00147 -0.00107
Co3 -0.00055 0.00042 -0.00091
Co4 0.00091 -0.00296 0.00491
Ga1 0.00135 -0.00010 -0.00239
Ga2 -0.01382 -0.00239 0.01109
Ga3 -0.00134 -0.00067 0.00109
Ga4 -0.00188 -0.00392 0.00047
Ga5 -0.00044 0.00031 -0.00295
Ga6 0.00686 0.07973 -0.00358
Ga7 -0.00540 0.00048 -0.01288
Ga8 0.01592 -0.02595 -0.00057
Ga9 -0.00066 0.00075 0.00101
Ga10 -0.00034 -0.00098 0.00120
Ga11 0.00139 0.00004 -0.00165
Ga12 -0.00016 -0.00077 -0.00045
Ga13 0.00003 0.00107 0.00014
Ga14 -0.00027 -0.00033 0.00078
Ga15 0.00577 -0.00269 -0.01342
Ga16 -0.00122 0.00025 0.00007
Ga17 0.00190 -0.00017 -0.00039
Ga18 -0.01519 -0.04003 0.00096
Ga19 0.00089 0.00276 0.00077
Ga20 -0.00112 -0.00043 0.00075
Ga21 -0.00079 0.00022 -0.00038
Ga22 -0.00041 0.00096 0.00100
Ga23 -0.00007 -0.00142 -0.00147
Ga24 0.00276 -0.00233 0.00117
Ga25 -0.00052 -0.00080 0.00055
Ga26 0.00016 -0.00011 -0.00087
Ga27 0.00103 0.00174 -0.00041
Ga28 0.00070 -0.00133 0.00082
Ga29 0.00097 -0.00114 0.00049
Ga30 0.00114 -0.00027 0.00002
Ga31 0.00008 -0.00011 0.00041
Ga32 -0.00042 -0.00016 -0.00148
Zn1 0.00082 -0.00012 -0.00042
Zn2 0.00968 0.00387 0.00476
Zn3 -0.00299 0.00047 0.00050
Zn4 -0.00493 -0.00129 -0.00059
Zn5 0.00081 -0.00076 0.00057
Zn6 -0.00180 -0.00262 0.00644
Zn7 -0.00086 0.00018 0.00002
Zn8 0.00154 0.00103 -0.00058
Zn9 -0.00105 0.00137 0.00252
Zn10 -0.00006 -0.00179 0.00236
Zn11 -0.00054 -0.00091 0.00128
Zn12 0.00449 -0.00229 0.00038

Ga6 moved by 0.00148 0.00497 0.01407; energy -181670.329689
Co1 -0.00185 0.00189 0.00208
Co2 -0.00213 -0.00034 -0.00071
Co3 -0.00089 0.00118 -0.00150
Co4 0.00082 -0.00264 -0.00074
Ga1 0.00029 0.00115 -0.00076
Ga2 -0.01710 -0.00828 0.00794
Ga3 -0.00106 0.00049 0.00039
Ga4 0.00045 -0.00048 0.00024
Ga5 -0.00155 0.00417 0.00171
Ga6 -0.02385 -0.02317 -0.08691
Ga7 0.02313 0.00688 0.04267
Ga8 -0.00078 0.00472 -0.00110
Ga9 -0.00038 0.00029 0.00248
Ga10 -0.00054 -0.00070 0.00129
Ga11 0.00194 0.00078 -0.00130
Ga12 0.00034 -0.00051 0.00157
Ga13 0.00070 0.00028 0.00022
Ga14 -0.00091 -0.00200 0.00342
Ga15 -0.00694 0.00925 0.01360
Ga16 -0.00110 0.00044 0.00025
Ga17 0.00091 -0.00045 -0.00125
Ga18 0.00531 0.01837 -0.00591
Ga19 0.00030 0.00058 -0.00072
Ga20 0.00067 -0.00085 0.00310
Ga21 -0.00142 0.00039 -0.00088
Ga22 -0.00037 0.00080 0.00027
Ga23 -0.00140 0.00003 -0.00183
Ga24 0.00249 -0.00225 0.00139
Ga25 -0.00114 0.00044 0.00087
Ga26 -0.00074 -0.00003 0.00061
Ga27 0.00083 0.00073 0.00026
Ga28 0.00055 -0.00042 0.00041
Ga29 0.00070 -0.00092 0.00033
Ga30 0.00131 -0.00020 -0.00028
Ga31 -0.00027 0.00010 -0.00031
Ga32 -0.00045 -0.00033 -0.00004
Zn1 0.00090 0.00023 -0.00058
Zn2 0.02008 -0.00778 0.00943
Zn3 0.00385 -0.00185 0.00082
Zn4 -0.00116 0.00097 0.00004
Zn5 0.00072 -0.00033 0.00111
Zn6 -0.00342 -0.00421 0.00345
Zn7 -0.00075 0.00033 0.00048
Zn8 0.00204 -0.00003 -0.00036
Zn9 -0.00170 0.00114 0.00213
Zn10 0.00021 0.00013 0.00192
Zn11 0.00317 0.00039 0.00252
Zn12 0.00019 0.00158 -0.00186

Ga6 moved by -0.00148 -0.00497 -0.01407; energy -181670.329708
Co1 0.00011 0.00225 -0.00378
Co2 -0.00403 0.00061 -0.00132
Co3 -0.00103 0.00124 -0.00192
Co4 0.00181 -0.00092 0.00635
Ga1 0.00186 0.00126 -0.00274
Ga2 0.01344 0.00879 -0.00636
Ga3 -0.00078 -0.00019 0.00060
Ga4 -0.00107 -0.00142 -0.00078
Ga5 0.00012 -0.00128 -0.00237
Ga6 0.02110 0.02361 0.08379
Ga7 -0.02405 -0.00862 -0.04261
Ga8 0.00542 -0.00669 0.00260
Ga9 -0.00063 0.00106 -0.00104
Ga10 -0.00012 -0.00055 0.00065
Ga11 0.00074 0.00007 -0.00156
Ga12 0.00071 -0.00095 -0.00186
Ga13 -0.00011 0.00133 0.00055
Ga14 0.00057 0.00058 -0.00350
Ga15 0.00493 -0.01064 -0.01691
Ga16 -0.00158 0.00026 -0.00038
Ga17 0.00182 -0.00007 -0.00018
Ga18 -0.00611 -0.01592 0.00546
Ga19 -0.00016 0.00197 -0.00095
Ga20 -0.00070 -0.00024 -0.00101
Ga21 -0.00192 -0.00020 -0.00107
Ga22 -0.00073 0.00046 0.00039
Ga23 0.00004 0.00014 -0.00145
Ga24 0.00249 -0.00221 0.00145
Ga25 -0.00055 -0.00111 0.00058
Ga26 -0.00035 -0.00033 -0.00134
Ga27 0.00133 0.00205 -0.00177
Ga28 0.00093 -0.00152 0.00124
Ga29 0.00087 -0.00094 0.00029
Ga30 0.00116 0.00023 -0.00007
Ga31 0.00020 -0.00052 0.00085
Ga32 -0.00043 -0.00078 -0.00190
Zn1 -0.00097 -0.00076 0.00047
Zn2 -0.01831 0.00642 -0.01101
Zn3 -0.00294 -0.00053 0.00113
Zn4 -0.00226 0.00017 -0.00003
Zn5 0.00144 -0.00057 -0.00001
Zn6 0.00504 0.00405 -0.00452
Zn7 -0.00082 0.00017 -0.00019
Zn8 0.00138 0.00095 -0.00036
Zn9 -0.00099 0.00204 0.00221
Zn10 0.00037 0.00050 0.00114
Zn11 -0.00079 -0.00100 0.00237
Zn12 0.00358 -0.00225 0.00085

Ga7 moved by 0.01500 -0.00001 0.00003; energy -181670.329548
Co1 0.03972 -0.01256 0.01538
Co2 -0.00284 0.00009 -0.00200
Co3 -0.00134 0.00120 -0.00151
Co4 0.00134 -0.00216 0.00132
Ga1 0.00129 0.00137 -0.00119
Ga2 -0.00160 0.00022 0.00016
Ga3 -0.00139 0.00030 0.00064
Ga4 -0.00020 -0.00069 0.00014
Ga5 0.01059 -0.03153 -0.00192
Ga6 0.00775 0.00405 0.02215
Ga7 -0.11093 0.04174 -0.02541
Ga8 0.00280 -0.00170 0.00246
Ga9 -0.00734 0.00000 0.00040
Ga10 -0.00050 -0.00052 0.00106
Ga11 0.00310 0.00028 -0.00124
Ga12 0.01508 0.00043 -0.00665
Ga13 0.00115 0.00318 0.00922
Ga14 -0.00069 -0.00154 -0.00067
Ga15 -0.00156 -0.00061 -0.00163
Ga16 -0.00112 0.00014 0.00021
Ga17 0.00098 -0.00044 -0.00077
Ga18 0.00043 0.00298 0.00077
Ga19 -0.00047 0.00065 -0.00089
Ga20 0.00034 -0.00011 0.00134
Ga21 -0.00199 -0.00397 -0.00156
Ga22 -0.00019 0.00171 0.00029
Ga23 -0.00052 -0.00017 -0.00164
Ga24 0.00364 -0.00193 0.00128
Ga25 -0.00132 0.00042 0.00186
Ga26 0.00019 -0.00081 -0.00119
Ga27 0.00112 0.00119 -0.00093
Ga28 0.00088 -0.00395 0.00388
Ga29 0.00121 0.00021 0.00104
Ga30 0.00158 -0.00011 -0.00020
Ga31 -0.00019 0.00015 0.00021
Ga32 -0.00074 -0.00105 -0.00094
Zn1 0.00007 -0.00033 -0.00030
Zn2 0.00019 -0.00064 -0.00158
Zn3 0.01056 -0.01174 -0.01472
Zn4 -0.00052 0.00097 -0.00069
Zn5 0.01964 0.01210 -0.00088
Zn6 0.00739 0.00120 -0.00081
Zn7 -0.00104 0.00010 -0.00020
Zn8 0.00239 0.00056 -0.00018
Zn9 -0.00150 0.00131 0.00198
Zn10 0.00118 0.00030 0.00098
Zn11 0.00160 0.00001 0.00298
Zn12 0.00176 -0.00029 -0.00005

Ga7 moved by -0.01500 0.00001 -0.00003; energy -181670.329573
Co1 -0.03929 0.01539 -0.01580
Co2 -0.00334 0.00019 -0.00001
Co3 -0.00060 0.00122 -0.00191
Co4 0.00130 -0.00139 0.00438
Ga1 0.00087 0.00104 -0.00230
Ga2 -0.00231 0.00010 0.00134
Ga3 -0.00045 0.00001 0.00036
Ga4 -0.00043 -0.00122 -0.00066
Ga5 -0.01200 0.03512 0.00126
Ga6 -0.00908 -0.00383 -0.02370
Ga7 0.10576 -0.04343 0.02208
Ga8 0.00183 -0.00021 -0.00086
Ga9 0.00639 0.00156 0.00086
Ga10 -0.00018 -0.00075 0.00087
Ga11 -0.00041 0.00057 -0.00162
Ga12 -0.01451 -0.00187 0.00682
Ga13 -0.00058 -0.00156 -0.00837
Ga14 0.00037 0.00013 0.00065
Ga15 -0.00079 -0.00014 -0.00093
Ga16 -0.00158 0.00053 -0.00034
Ga17 0.00176 -0.00009 -0.00067
Ga18 -0.00117 -0.00041 -0.00142
Ga19 0.00062 0.00192 -0.00076
Ga20 -0.00038 -0.00098 0.00077
Ga21 -0.00137 0.00417 -0.00038
Ga22 -0.00095 -0.00043 0.00037
Ga23 -0.00085 0.00034 -0.00165
Ga24 0.00135 -0.00254 0.00156
Ga25 -0.00038 -0.00107 -0.00037
Ga26 -0.00133 0.00045 0.00045
Ga27 0.00106 0.00160 -0.00059
Ga28 0.00062 0.00196 -0.00220
Ga29 0.00038 -0.00205 -0.00041
Ga30 0.00089 0.00014 -0.00015
Ga31 0.00012 -0.00056 0.00034
Ga32 -0.00008 -0.00007 -0.00106
Zn1 -0.00012 -0.00021 0.00021
Zn2 0.00208 -0.00094 0.00009
Zn3 -0.00925 0.00899 0.01614
Zn4 -0.00290 0.00018 0.00072
Zn5 -0.01671 -0.01242 0.00191
Zn6 -0.00584 -0.00144 -0.00036
Zn7 -0.00053 0.00040 0.00049
Zn8 0.00101 0.00035 -0.00051
Zn9 -0.00120 0.00186 0.00236
Zn10 -0.00060 0.00036 0.00207
Zn11 0.00081 -0.00059 0.00189
Zn12 0.00198 -0.00038 -0.00095

Ga7 moved by 0.00071 0.01498 -0.00013; energy -181670.329604
Co1 -0.02026 0.01176 -0.00774
Co2 -0.00387 0.00020 -0.00149
Co3 -0.00051 0.00099 -0.00277
Co4 0.00155 -0.00132 0.00310
Ga1 0.00117 0.00126 -0.00261
Ga2 -0.00188 -0.00017 0.00064
Ga3 -0.00063 -0.00018 0.00055
Ga4 -0.00064 -0.00155 -0.00010
Ga5 -0.02733 0.04792 0.00348
Ga6 0.00202 -0.00142 0.00883
Ga7 0.03698 -0.09938 0.00944
Ga8 0.00050 -0.00077 -0.00120
Ga9 0.00181 0.02981 -0.02285
Ga10 -0.00052 -0.00018 0.00083
Ga11 0.00113 -0.00021 -0.00038
Ga12 -0.00238 -0.00670 0.00195
Ga13 0.00003 -0.00147 0.00099
Ga14 -0.00036 -0.00062 0.00005
Ga15 -0.00141 -0.00019 -0.00121
Ga16 -0.00117 0.00020 0.00003
Ga17 0.00130 0.00014 -0.00071
Ga18 0.00110 0.00305 0.00037
Ga19 0.00009 0.00115 -0.00063
Ga20 0.00053 -0.00040 0.00140
Ga21 -0.00338 0.00474 -0.00087
Ga22 0.00055 0.00362 0.00068
Ga23 -0.00030 0.00042 -0.00178
Ga24 0.00252 -0.00109 0.00111
Ga25 -0.00007 -0.00049 -0.00029
Ga26 -0.00038 -0.00011 -0.00055
Ga27 0.00108 0.00092 -0.00056
Ga28 0.00022 0.00012 -0.00062
Ga29 0.00076 -0.00090 0.00070
Ga30 0.00171 0.00050 0.00026
Ga31 0.00000 -0.00099 0.00042
Ga32 -0.00090 -0.00029 -0.00095
Zn1 0.00013 0.00009 0.00011
Zn2 0.00070 -0.00011 -0.00160
Zn3 -0.00609 -0.00045 0.00772
Zn4 -0.00207 0.00106 -0.00160
Zn5 0.01148 0.00282 -0.00008
Zn6 0.00448 0.00330 0.00062
Zn7 -0.00069 0.00088 0.00041
Zn8 0.00145 0.00048 -0.00022
Zn9 -0.00122 0.00142 0.00283
Zn10 0.00022 0.00216 0.00162
Zn11 0.00141 -0.00008 0.00289
Zn12 0.00112 0.00009 -0.00024

Ga7 moved by -0.00071 -0.01498 0.00013; energy -181670.329708
Co1 0.01887 -0.00754 0.00614
Co2 -0.00231 0.00009 -0.00055
Co3 -0.00148 0.00156 -0.00063
Co4 0.00106 -0.00223 0.00260
Ga1 0.00099 0.00116 -0.00090
Ga2 -0.00201 0.00050 0.00083
Ga3 -0.00121 0.00048 0.00046
Ga4 0.00002 -0.00035 -0.00044
Ga5 0.02416 -0.04269 -0.00398
Ga6 -0.00334 0.00191 -0.00988
Ga7 -0.03811 0.09573 -0.01338
Ga8 0.00417 -0.00117 0.00284
Ga9 -0.00290 -0.02969 0.02553
Ga10 -0.00017 -0.00109 0.00110
Ga11 0.00155 0.00104 -0.00250
Ga12 0.00353 0.00531 -0.00231
Ga13 0.00054 0.00309 -0.00028
Ga14 0.00005 -0.00079 -0.00005
Ga15 -0.00095 -0.00056 -0.00134
Ga16 -0.00151 0.00049 -0.00016
Ga17 0.00142 -0.00069 -0.00075
Ga18 -0.00183 -0.00047 -0.00104
Ga19 0.00007 0.00141 -0.00103
Ga20 -0.00057 -0.00069 0.00071
Ga21 0.00004 -0.00461 -0.00108
Ga22 -0.00169 -0.00232 -0.00002
Ga23 -0.00107 -0.00025 -0.00151
Ga24 0.00250 -0.00337 0.00173
Ga25 -0.00160 -0.00015 0.00176
Ga26 -0.00072 -0.00025 -0.00019
Ga27 0.00110 0.00186 -0.00097
Ga28 0.00125 -0.00206 0.00227
Ga29 0.00079 -0.00092 -0.00006
Ga30 0.00076 -0.00048 -0.00061
Ga31 -0.00007 0.00057 0.00012
Ga32 0.00006 -0.00082 -0.00104
Zn1 -0.00019 -0.00063 -0.00019
Zn2 0.00157 -0.00147 0.00016
Zn3 0.00707 -0.00181 -0.00580
Zn4 -0.00136 0.00007 0.00161
Zn5 -0.00909 -0.00371 0.00115
Zn6 -0.00294 -0.00338 -0.00182
Zn7 -0.00089 -0.00037 -0.00012
Zn8 0.00194 0.00043 -0.00049
Zn9 -0.00149 0.00175 0.00152
Zn10 0.00037 -0.00159 0.00139
Zn11 0.00098 -0.00051 0.00198
Zn12 0.00263 -0.00077 -0.00076

Ga7 moved by 0.00148 0.00497 0.01407; energy -181670.329778
Co1 0.01181 -0.00186 0.00652
Co2 -0.00344 -0.00008 -0.00195
Co3 -0.00090 0.00348 -0.00149
Co4 0.00231 -0.00304 0.00102
Ga1 0.00112 0.00143 -0.00149
Ga2 -0.00286 -0.00121 0.00429
Ga3 -0.00092 0.00001 0.00066
Ga4 -0.00017 -0.00075 -0.00026
Ga5 -0.00871 0.01509 -0.00334
Ga6 0.01945 0.00993 0.04019
Ga7 -0.01948 -0.01828 -0.07375
Ga8 0.00384 -0.00356 0.00149
Ga9 -0.00351 -0.01306 0.00416
Ga10 -0.00023 -0.00028 0.00120
Ga11 0.00154 0.00024 -0.00119
Ga12 -0.00435 -0.00151 0.00498
Ga13 0.00469 0.00447 0.01126
Ga14 -0.00055 -0.00104 0.00071
Ga15 -0.00173 -0.00078 -0.00276
Ga16 -0.00133 0.00049 0.00020
Ga17 0.00128 0.00001 -0.00080
Ga18 0.00116 0.00210 0.00015
Ga19 -0.00034 0.00093 -0.00090
Ga20 0.00059 -0.00054 0.00079
Ga21 -0.00244 0.00071 -0.00151
Ga22 0.00000 0.00066 0.00023
Ga23 -0.00029 0.00006 -0.00168
Ga24 0.00230 -0.00228 0.00127
Ga25 -0.00018 -0.00090 0.00061
Ga26 -0.00141 0.00019 0.00114
Ga27 0.00093 0.00158 -0.00089
Ga28 0.00109 -0.00214 0.00269
Ga29 0.00077 -0.00200 0.00075
Ga30 0.00141 0.00001 -0.00013
Ga31 -0.00013 -0.00092 0.00028
Ga32 -0.00066 -0.00073 -0.00085
Zn1 -0.00007 -0.00006 0.00030
Zn2 -0.00072 0.00044 -0.00203
Zn3 -0.01213 0.00511 0.00793
Zn4 -0.00199 -0.00022 -0.00006
Zn5 0.00659 0.00143 -0.00215
Zn6 0.00446 0.00213 -0.00256
Zn7 -0.00082 0.00062 0.00025
Zn8 0.00157 0.00072 -0.00047
Zn9 -0.00126 0.00169 0.00259
Zn10 0.00037 0.00123 0.00152
Zn11 0.00198 0.00002 0.00330
Zn12 0.00135 0.00048 -0.00024

Ga7 moved by -0.00148 -0.00497 -0.01407; energy -181670.329813
Co1 -0.01345 0.00584 -0.00840
Co2 -0.00274 0.00037 -0.00009
Co3 -0.00104 -0.00104 -0.00193
Co4 0.00032 -0.00050 0.00471
Ga1 0.00104 0.00099 -0.00202
Ga2 -0.00101 0.00155 -0.00283
Ga3 -0.00092 0.00029 0.00034
Ga4 -0.00046 -0.00114 -0.00029
Ga5 0.00731 -0.01233 0.00243
Ga6 -0.02241 -0.01022 -0.04402
Ga7 0.01802 0.01711 0.07429
Ga8 0.00083 0.00161 0.00016
Ga9 0.00246 0.01441 -0.00295
Ga10 -0.00045 -0.00098 0.00073
Ga11 0.00114 0.00058 -0.00167
Ga12 0.00528 0.00001 -0.00533
Ga13 -0.00389 -0.00272 -0.01001
Ga14 0.00022 -0.00039 -0.00073
Ga15 -0.00065 0.00004 0.00018
Ga16 -0.00134 0.00020 -0.00034
Ga17 0.00145 -0.00055 -0.00065
Ga18 -0.00189 0.00049 -0.00081
Ga19 0.00048 0.00163 -0.00077
Ga20 -0.00062 -0.00056 0.00131
Ga21 -0.00092 -0.00051 -0.00041
Ga22 -0.00111 0.00061 0.00042
Ga23 -0.00108 0.00013 -0.00161
Ga24 0.00268 -0.00220 0.00157
Ga25 -0.00151 0.00024 0.00087
Ga26 0.00032 -0.00054 -0.00184
Ga27 0.00124 0.00121 -0.00064
Ga28 0.00040 0.00019 -0.00104
Ga29 0.00080 0.00015 -0.00012
Ga30 0.00107 0.00001 -0.00021
Ga31 0.00005 0.00049 0.00026
Ga32 -0.00019 -0.00040 -0.00115
Zn1 0.00003 -0.00048 -0.00040
Zn2 0.00299 -0.00202 0.00056
Zn3 0.01353 -0.00765 -0.00613
Zn4 -0.00144 0.00137 0.00010
Zn5 -0.00450 -0.00238 0.00315
Zn6 -0.00273 -0.00214 0.00140
Zn7 -0.00075 -0.00010 0.00005
Zn8 0.00183 0.00020 -0.00023
Zn9 -0.00143 0.00148 0.00175
Zn10 0.00020 -0.00060 0.00152
Zn11 0.00041 -0.00060 0.00157
Zn12 0.00240 -0.00117 -0.00077

Ga8 moved by 0.01500 -0.00001 0.00003; energy -181670.329796
Co1 -0.00076 0.00121 -0.00045
Co2 -0.00312 0.00073 -0.00194
Co3 -0.00004 0.00176 -0.00191
Co4 0.00171 -0.00138 0.00279
Ga1 -0.00116 -0.00228 0.00650
Ga2 0.00240 0.00127 0.00149
Ga3 -0.00168 -0.00072 0.00151
Ga4 0.01875 0.01223 -0.02454
Ga5 0.00303 0.00297 0.01773
Ga6 0.00395 -0.01425 0.00066
Ga7 -0.00078 -0.00298 0.00094
Ga8 -0.08227 -0.01823 -0.00937
Ga9 -0.00070 0.00046 0.00125
Ga10 0.00002 -0.00055 0.00125
Ga11 0.00138 0.00027 -0.00144
Ga12 0.00133 -0.00023 -0.00034
Ga13 0.00014 0.00062 0.00014
Ga14 -0.00048 -0.00041 -0.00051
Ga15 -0.00067 -0.00021 -0.00075
Ga16 -0.00130 0.00004 0.00071
Ga17 0.00061 0.00011 -0.00175
Ga18 0.00019 0.00234 -0.00010
Ga19 0.00092 0.00202 -0.00110
Ga20 0.00020 -0.00050 0.00136
Ga21 -0.00156 0.00032 -0.00072
Ga22 0.00265 -0.00083 -0.00143
Ga23 -0.00060 -0.00299 -0.00334
Ga24 0.00219 -0.00255 0.00104
Ga25 -0.00024 -0.00026 -0.00018
Ga26 -0.00023 -0.00099 -0.00042
Ga27 0.00129 0.00134 -0.00026
Ga28 0.00082 -0.00080 0.00057
Ga29 0.00065 -0.00067 0.00003
Ga30 0.00138 -0.00049 -0.00005
Ga31 -0.00021 0.00012 0.00070
Ga32 -0.00050 -0.00079 -0.00141
Zn1 0.00080 0.00073 0.00049
Zn2 0.00251 0.01482 0.01030
Zn3 0.00055 0.00077 0.00050
Zn4 0.03621 -0.00477 0.00195
Zn5 0.00544 0.00061 -0.00634
Zn6 0.00103 0.00044 -0.00066
Zn7 -0.00088 0.00017 -0.00020
Zn8 0.00166 0.00029 -0.00141
Zn9 0.00146 0.01157 0.00495
Zn10 0.00022 0.00093 0.00145
Zn11 0.00157 -0.00070 0.00274
Zn12 0.00211 -0.00055 -0.00046

Ga8 moved by -0.01500 0.00001 -0.00003; energy -181670.329669
Co1 -0.00098 0.00293 -0.00128
Co2 -0.00306 -0.00042 -0.00011
Co3 -0.00190 0.00070 -0.00148
Co4 0.00090 -0.00215 0.00292
Ga1 0.00339 0.00473 -0.01015
Ga2 -0.00632 -0.00098 -0.00005
Ga3 -0.00015 0.00100 -0.00049
Ga4 -0.01882 -0.01352 0.02298
Ga5 -0.00454 -0.00008 -0.01809
Ga6 -0.00542 0.01428 -0.00181
Ga7 -0.00176 0.00071 -0.00347
Ga8 0.08896 0.01555 0.01166
Ga9 -0.00034 0.00091 0.00018
Ga10 -0.00069 -0.00071 0.00068
Ga11 0.00131 0.00056 -0.00143
Ga12 -0.00021 -0.00123 0.00001
Ga13 0.00047 0.00101 0.00063
Ga14 0.00015 -0.00098 0.00046
Ga15 -0.00170 -0.00057 -0.00180
Ga16 -0.00138 0.00062 -0.00084
Ga17 0.00214 -0.00063 0.00029
Ga18 -0.00092 0.00025 -0.00055
Ga19 -0.00077 0.00055 -0.00057
Ga20 -0.00027 -0.00060 0.00076
Ga21 -0.00178 -0.00013 -0.00121
Ga22 -0.00377 0.00217 0.00217
Ga23 -0.00078 0.00323 0.00009
Ga24 0.00280 -0.00191 0.00181
Ga25 -0.00143 -0.00041 0.00164
Ga26 -0.00089 0.00063 -0.00032
Ga27 0.00090 0.00145 -0.00126
Ga28 0.00065 -0.00115 0.00107
Ga29 0.00091 -0.00117 0.00060
Ga30 0.00108 0.00052 -0.00028
Ga31 0.00015 -0.00054 -0.00016
Ga32 -0.00033 -0.00034 -0.00058
Zn1 -0.00084 -0.00126 -0.00061
Zn2 -0.00004 -0.01662 -0.01191
Zn3 0.00038 -0.00316 0.00149
Zn4 -0.04201 0.00639 -0.00212
Zn5 -0.00348 -0.00164 0.00785
Zn6 0.00074 -0.00042 -0.00051
Zn7 -0.00070 0.00035 0.00048
Zn8 0.00173 0.00064 0.00072
Zn9 -0.00420 -0.00826 -0.00056
Zn10 0.00035 -0.00029 0.00159
Zn11 0.00081 0.00008 0.00212
Zn12 0.00164 -0.00011 -0.00055

Ga8 moved by 0.00071 0.01498 -0.00013; energy -181670.329777
Co1 -0.00015 0.00360 -0.00139
Co2 -0.00394 0.00076 0.00046
Co3 0.00089 0.00413 0.00221
Co4 0.00222 -0.00185 0.00298
Ga1 -0.00132 0.00246 -0.01228
Ga2 -0.00124 0.00060 0.00187
Ga3 -0.00181 0.00057 0.00060
Ga4 0.01469 0.00369 -0.01430
Ga5 0.00280 0.00106 0.00855
Ga6 -0.01566 0.02515 -0.00211
Ga7 -0.00198 -0.00097 -0.00392
Ga8 -0.01899 -0.07897 -0.01382
Ga9 -0.00049 0.00113 0.00075
Ga10 -0.00020 -0.00085 0.00095
Ga11 0.00123 0.00026 -0.00133
Ga12 -0.00005 -0.00101 -0.00088
Ga13 0.00004 0.00089 0.00049
Ga14 -0.00026 -0.00025 0.00042
Ga15 -0.00148 -0.00090 -0.00164
Ga16 -0.00096 0.00081 0.00036
Ga17 0.00134 0.00135 -0.00058
Ga18 -0.00084 0.00054 -0.00125
Ga19 0.00042 0.00188 -0.00113
Ga20 0.00030 -0.00077 0.00056
Ga21 -0.00182 -0.00009 -0.00094
Ga22 -0.00207 0.00118 0.00080
Ga23 0.00120 0.00180 0.00055
Ga24 0.00268 -0.00163 0.00232
Ga25 0.00020 0.00000 0.00062
Ga26 -0.00021 0.00040 -0.00029
Ga27 0.00122 0.00167 -0.00060
Ga28 0.00051 -0.00098 0.00065
Ga29 0.00049 -0.00055 0.00051
Ga30 0.00141 -0.00023 -0.00055
Ga31 0.00039 -0.00061 0.00051
Ga32 -0.00036 -0.00056 -0.00059
Zn1 0.00012 -0.00022 0.00079
Zn2 0.01723 0.02539 0.02352
Zn3 0.00130 0.00001 0.00025
Zn4 -0.00710 -0.00313 0.00061
Zn5 0.00254 -0.00132 -0.00064
Zn6 0.00064 0.00023 -0.00056
Zn7 -0.00099 0.00031 -0.00005
Zn8 0.00192 0.00041 -0.00182
Zn9 0.00295 0.01482 0.00624
Zn10 0.00027 -0.00055 0.00155
Zn11 0.00115 -0.00102 0.00231
Zn12 0.00180 0.00139 -0.00076

Ga8 moved by -0.00071 -0.01498 0.00013; energy -181670.329774
Co1 -0.00157 0.00052 -0.00031
Co2 -0.00223 -0.00047 -0.00249
Co3 -0.00280 -0.00170 -0.00563
Co4 0.00040 -0.00168 0.00272
Ga1 0.00345 -0.00011 0.00862
Ga2 -0.00269 -0.00024 -0.00038
Ga3 -0.00002 -0.00028 0.00040
Ga4 -0.01505 -0.00572 0.01348
Ga5 -0.00427 0.00161 -0.00933
Ga6 0.01510 -0.02618 0.00090
Ga7 -0.00053 -0.00126 0.00140
Ga8 0.02269 0.07898 0.01696
Ga9 -0.00053 0.00026 0.00065
Ga10 -0.00048 -0.00042 0.00099
Ga11 0.00146 0.00059 -0.00154
Ga12 0.00114 -0.00047 0.00058
Ga13 0.00056 0.00073 0.00029
Ga14 -0.00005 -0.00114 -0.00047
Ga15 -0.00088 0.00013 -0.00091
Ga16 -0.00173 -0.00013 -0.00051
Ga17 0.00143 -0.00183 -0.00089
Ga18 0.00009 0.00203 0.00059
Ga19 -0.00031 0.00075 -0.00054
Ga20 -0.00036 -0.00033 0.00156
Ga21 -0.00152 0.00029 -0.00098
Ga22 0.00098 0.00006 -0.00015
Ga23 -0.00250 -0.00163 -0.00380
Ga24 0.00229 -0.00280 0.00054
Ga25 -0.00188 -0.00068 0.00084
Ga26 -0.00090 -0.00075 -0.00045
Ga27 0.00097 0.00112 -0.00091
Ga28 0.00096 -0.00096 0.00098
Ga29 0.00107 -0.00130 0.00012
Ga30 0.00107 0.00026 0.00021
Ga31 -0.00046 0.00018 0.00004
Ga32 -0.00047 -0.00056 -0.00139
Zn1 -0.00017 -0.00031 -0.00089
Zn2 -0.01568 -0.02805 -0.02618
Zn3 -0.00037 -0.00236 0.00173
Zn4 0.00386 0.00418 -0.00055
Zn5 -0.00034 0.00045 0.00169
Zn6 0.00113 -0.00023 -0.00059
Zn7 -0.00060 0.00021 0.00035
Zn8 0.00148 0.00050 0.00110
Zn9 -0.00525 -0.01080 -0.00165
Zn10 0.00031 0.00117 0.00149
Zn11 0.00123 0.00041 0.00254
Zn12 0.00197 -0.00206 -0.00024

Ga8 moved by 0.00148 0.00497 0.01407; energy -181670.329592
Co1 -0.00143 0.00229 -0.00023
Co2 -0.00435 0.00150 -0.00397
Co3 0.00085 0.00478 0.00260
Co4 0.00130 -0.00091 0.00256
Ga1 0.00645 -0.00421 0.00884
Ga2 -0.00070 0.00195 0.00115
Ga3 0.00079 0.00137 -0.00001
Ga4 -0.01641 -0.00947 0.00753
Ga5 0.01794 0.00773 0.03943
Ga6 -0.00678 0.00882 -0.00313
Ga7 0.00010 -0.00322 -0.00079
Ga8 -0.02174 -0.04295 -0.09284
Ga9 0.00018 0.00007 0.00104
Ga10 -0.00008 -0.00017 0.00121
Ga11 0.00094 -0.00009 -0.00070
Ga12 0.00095 -0.00113 0.00116
Ga13 0.00053 0.00020 -0.00009
Ga14 -0.00024 -0.00047 0.00073
Ga15 -0.00108 -0.00022 -0.00149
Ga16 -0.00181 0.00063 -0.00018
Ga17 0.00173 0.00040 -0.00133
Ga18 -0.00085 0.00133 -0.00042
Ga19 0.00046 0.00136 -0.00085
Ga20 0.00045 -0.00066 0.00064
Ga21 -0.00158 0.00046 -0.00059
Ga22 -0.00180 0.00213 0.00235
Ga23 0.00073 -0.00200 -0.00230
Ga24 0.00285 -0.00229 0.00180
Ga25 -0.00088 0.00113 0.00257
Ga26 -0.00081 -0.00068 0.00002
Ga27 0.00154 0.00171 -0.00077
Ga28 0.00054 -0.00121 0.00102
Ga29 0.00067 -0.00108 0.00046
Ga30 0.00133 -0.00009 0.00006
Ga31 -0.00026 -0.00058 0.00018
Ga32 -0.00063 -0.00062 -0.00114
Zn1 0.00053 0.00028 0.00185
Zn2 0.01698 0.03024 0.02098
Zn3 0.00007 -0.00058 0.00113
Zn4 0.00375 -0.00172 -0.00350
Zn5 -0.00588 -0.00284 0.00627
Zn6 0.00055 -0.00029 -0.00034
Zn7 -0.00122 0.00072 -0.00070
Zn8 0.00090 0.00072 0.00293
Zn9 0.00189 0.00989 0.00278
Zn10 0.00011 -0.00070 0.00179
Zn11 0.00131 -0.00115 0.00271
Zn12 0.00212 -0.00038 -0.00045

Ga8 moved by -0.00148 -0.00497 -0.01407; energy -181670.329601
Co1 -0.00030 0.00186 -0.00149
Co2 -0.00182 -0.00120 0.00189
Co3 -0.00277 -0.00234 -0.00599
Co4 0.00132 -0.00262 0.00314
Ga1 -0.00452 0.00694 -0.01269
Ga2 -0.00322 -0.00163 0.00035
Ga3 -0.00259 -0.00107 0.00102
Ga4 0.01601 0.00774 -0.00797
Ga5 -0.01801 -0.00466 -0.03766
Ga6 0.00537 -0.00848 0.00203
Ga7 -0.00262 0.00092 -0.00178
Ga8 0.02583 0.04183 0.09292
Ga9 -0.00121 0.00131 0.00037
Ga10 -0.00058 -0.00109 0.00073
Ga11 0.00174 0.00094 -0.00216
Ga12 0.00014 -0.00040 -0.00145
Ga13 0.00008 0.00142 0.00086
Ga14 -0.00006 -0.00094 -0.00078
Ga15 -0.00127 -0.00054 -0.00107
Ga16 -0.00087 0.00005 0.00004
Ga17 0.00101 -0.00093 -0.00014
Ga18 0.00011 0.00124 -0.00023
Ga19 -0.00032 0.00120 -0.00081
Ga20 -0.00050 -0.00047 0.00145
Ga21 -0.00177 -0.00026 -0.00133
Ga22 0.00071 -0.00085 -0.00168
Ga23 -0.00208 0.00213 -0.00100
Ga24 0.00213 -0.00216 0.00104
Ga25 -0.00083 -0.00176 -0.00106
Ga26 -0.00030 0.00033 -0.00074
Ga27 0.00063 0.00107 -0.00074
Ga28 0.00093 -0.00073 0.00063
Ga29 0.00088 -0.00075 0.00016
Ga30 0.00112 0.00015 -0.00040
Ga31 0.00017 0.00015 0.00037
Ga32 -0.00022 -0.00050 -0.00085
Zn1 -0.00058 -0.00081 -0.00197
Zn2 -0.01545 -0.03344 -0.02326
Zn3 0.00087 -0.00177 0.00084
Zn4 -0.00694 0.00289 0.00362
Zn5 0.00776 0.00179 -0.00503
Zn6 0.00121 0.00030 -0.00082
Zn7 -0.00037 -0.00022 0.00097
Zn8 0.00248 0.00019 -0.00366
Zn9 -0.00447 -0.00644 0.00147
Zn10 0.00045 0.00133 0.00125
Zn11 0.00106 0.00056 0.00216
Zn12 0.00164 -0.00029 -0.00056

Ga9 moved by 0.01500 -0.00001 0.00003; energy -181670.329726
Co1 0.02704 0.01370 -0.00412
Co2 -0.00075 0.00238 -0.00476
Co3 0.00005 0.00369 -0.00105
Co4 0.00186 -0.00206 0.00190
Ga1 0.00120 0.00148 -0.00150
Ga2 -0.00205 0.00013 0.00000
Ga3 -0.00107 0.00002 0.00161
Ga4 -0.00032 -0.00113 0.00034
Ga5 -0.00040 0.00136 -0.00038
Ga6 0.00059 0.00024 -0.00060
Ga7 -0.00814 0.00138 -0.00456
Ga8 0.00213 -0.00093 0.00155
Ga9 -0.09011 -0.01238 0.03750
Ga10 -0.00073 -0.00086 0.00112
Ga11 0.00676 0.00500 -0.02815
Ga12 0.00519 -0.00150 -0.00032
Ga13 0.00093 0.00588 0.00298
Ga14 -0.00019 -0.00054 0.00031
Ga15 -0.00082 -0.00018 -0.00132
Ga16 -0.00136 0.00026 0.00017
Ga17 0.00139 -0.00006 -0.00039
Ga18 0.00021 0.00205 0.00040
Ga19 0.00037 0.00121 -0.00048
Ga20 0.00012 -0.00109 0.00079
Ga21 0.01791 -0.01869 -0.02426
Ga22 -0.00049 0.00064 0.00003
Ga23 -0.00071 -0.00017 -0.00162
Ga24 0.00241 -0.00151 0.00178
Ga25 -0.00112 -0.00064 0.00120
Ga26 -0.00038 -0.00092 -0.00073
Ga27 0.00135 0.00145 -0.00088
Ga28 0.01053 -0.00203 0.00638
Ga29 0.00144 -0.00116 0.00134
Ga30 0.00145 0.00020 -0.00076
Ga31 -0.00001 0.00089 0.00016
Ga32 -0.00043 -0.00070 -0.00117
Zn1 -0.00017 -0.00057 -0.00012
Zn2 0.00107 -0.00080 -0.00044
Zn3 0.00017 -0.00079 -0.00122
Zn4 -0.00139 0.00056 0.00031
Zn5 0.00126 0.00085 -0.00040
Zn6 0.01884 -0.00008 0.01088
Zn7 -0.00088 0.00007 0.00034
Zn8 0.00267 0.00005 0.00026
Zn9 -0.00153 0.00112 0.00204
Zn10 0.00215 0.00418 0.00448
Zn11 0.00144 -0.00002 0.00214
Zn12 0.00254 -0.00001 -0.00074

Ga9 moved by -0.01500 0.00001 -0.00003; energy -181670.329696
Co1 -0.02709 -0.00843 0.00186
Co2 -0.00543 -0.00209 0.00277
Co3 -0.00197 -0.00124 -0.00235
Co4 0.00077 -0.00151 0.00378
Ga1 0.00096 0.00091 -0.00200
Ga2 -0.00183 0.00020 0.00147
Ga3 -0.00076 0.00027 -0.00062
Ga4 -0.00030 -0.00078 -0.00087
Ga5 -0.00098 0.00148 -0.00029
Ga6 -0.00198 0.00005 -0.00055
Ga7 0.00557 -0.00381 0.00215
Ga8 0.00248 -0.00099 0.00005
Ga9 0.08696 0.01328 -0.03395
Ga10 0.00004 -0.00040 0.00081
Ga11 -0.00370 -0.00414 0.02520
Ga12 -0.00405 0.00014 0.00002
Ga13 -0.00033 -0.00418 -0.00218
Ga14 -0.00013 -0.00086 -0.00033
Ga15 -0.00153 -0.00056 -0.00123
Ga16 -0.00133 0.00041 -0.00031
Ga17 0.00135 -0.00046 -0.00105
Ga18 -0.00095 0.00054 -0.00107
Ga19 -0.00022 0.00137 -0.00117
Ga20 -0.00017 0.00000 0.00133
Ga21 -0.02059 0.01819 0.02139
Ga22 -0.00062 0.00062 0.00062
Ga23 -0.00066 0.00035 -0.00165
Ga24 0.00258 -0.00295 0.00103
Ga25 -0.00058 -0.00002 0.00028
Ga26 -0.00075 0.00058 0.00000
Ga27 0.00083 0.00135 -0.00063
Ga28 -0.00876 -0.00001 -0.00448
Ga29 0.00016 -0.00067 -0.00071
Ga30 0.00102 -0.00018 0.00042
Ga31 -0.00007 -0.00130 0.00040
Ga32 -0.00041 -0.00042 -0.00082
Zn1 0.00012 0.00003 0.00003
Zn2 0.00121 -0.00079 -0.00100
Zn3 0.00076 -0.00158 0.00317
Zn4 -0.00203 0.00059 -0.00029
Zn5 0.00091 -0.00173 0.00147
Zn6 -0.01800 0.00023 -0.01295
Zn7 -0.00070 0.00045 -0.00004
Zn8 0.00074 0.00086 -0.00098
Zn9 -0.00117 0.00206 0.00230
Zn10 -0.00152 -0.00364 -0.00151
Zn11 0.00095 -0.00057 0.00273
Zn12 0.00121 -0.00067 -0.00025

Ga9 moved by 0.00071 0.01498 -0.00013; energy -181670.329911
Co1 0.01245 0.01017 -0.00201
Co2 -0.00173 0.00134 -0.00259
Co3 -0.00010 0.00378 -0.00136
Co4 0.00162 -0.00232 0.00184
Ga1 0.00125 0.00109 -0.00147
Ga2 -0.00204 0.00009 0.00030
Ga3 -0.00078 0.00060 0.00009
Ga4 -0.00042 -0.00081 -0.00039
Ga5 -0.00020 0.00074 0.00021
Ga6 -0.00004 0.00006 -0.00104
Ga7 -0.00227 0.02943 -0.02717
Ga8 0.00207 -0.00052 0.00005
Ga9 -0.01836 -0.06623 0.03075
Ga10 -0.00112 0.00028 -0.00017
Ga11 0.00655 0.00181 -0.02114
Ga12 0.00098 0.00196 0.00138
Ga13 0.00333 0.00617 0.00481
Ga14 0.00007 -0.00021 -0.00060
Ga15 -0.00069 -0.00032 -0.00117
Ga16 -0.00174 0.00025 0.00127
Ga17 0.00148 0.00006 -0.00019
Ga18 -0.00045 0.00172 0.00066
Ga19 -0.00015 0.00153 -0.00032
Ga20 -0.00028 -0.00027 0.00128
Ga21 -0.01438 0.00207 0.00833
Ga22 0.00019 0.00021 0.00009
Ga23 -0.00078 0.00039 -0.00147
Ga24 0.00281 -0.00251 0.00093
Ga25 -0.00111 -0.00001 0.00087
Ga26 -0.00071 -0.00004 0.00035
Ga27 0.00103 0.00215 -0.00087
Ga28 0.00146 -0.00352 0.00075
Ga29 0.00006 0.00258 -0.00162
Ga30 0.00230 0.00056 -0.00056
Ga31 -0.00017 0.00083 0.00126
Ga32 -0.00032 -0.00118 -0.00055
Zn1 -0.00010 -0.00007 -0.00023
Zn2 0.00131 -0.00069 -0.00066
Zn3 0.00034 -0.00063 -0.00015
Zn4 -0.00147 0.00096 -0.00022
Zn5 0.00106 0.00010 0.00045
Zn6 -0.00123 -0.00156 -0.00350
Zn7 -0.00081 0.00032 0.00017
Zn8 0.00185 0.00010 -0.00048
Zn9 -0.00138 0.00125 0.00191
Zn10 0.00720 0.00877 0.01010
Zn11 0.00106 -0.00048 0.00231
Zn12 0.00234 0.00004 -0.00022

Ga9 moved by -0.00071 -0.01498 0.00013; energy -181670.329829
Co1 -0.01343 -0.00582 0.00011
Co2 -0.00446 -0.00104 0.00058
Co3 -0.00187 -0.00138 -0.00206
Co4 0.00100 -0.00120 0.00384
Ga1 0.00091 0.00131 -0.00203
Ga2 -0.00185 0.00024 0.00117
Ga3 -0.00105 -0.00030 0.00089
Ga4 -0.00020 -0.00109 -0.00015
Ga5 -0.00117 0.00214 -0.00089
Ga6 -0.00135 0.00023 -0.00013
Ga7 -0.00019 -0.03038 0.02337
Ga8 0.00255 -0.00140 0.00156
Ga9 0.01643 0.06629 -0.02715
Ga10 0.00045 -0.00158 0.00213
Ga11 -0.00377 -0.00065 0.01796
Ga12 0.00008 -0.00334 -0.00169
Ga13 -0.00266 -0.00442 -0.00387
Ga14 -0.00039 -0.00120 0.00057
Ga15 -0.00167 -0.00041 -0.00139
Ga16 -0.00095 0.00043 -0.00140
Ga17 0.00125 -0.00058 -0.00126
Ga18 -0.00029 0.00089 -0.00132
Ga19 0.00031 0.00105 -0.00133
Ga20 0.00024 -0.00082 0.00083
Ga21 0.01119 -0.00174 -0.01035
Ga22 -0.00132 0.00108 0.00060
Ga23 -0.00059 -0.00020 -0.00181
Ga24 0.00219 -0.00196 0.00190
Ga25 -0.00057 -0.00067 0.00060
Ga26 -0.00038 -0.00032 -0.00107
Ga27 0.00115 0.00063 -0.00064
Ga28 -0.00004 0.00157 0.00085
Ga29 0.00160 -0.00469 0.00227
Ga30 0.00015 -0.00055 0.00023
Ga31 0.00009 -0.00124 -0.00071
Ga32 -0.00053 0.00007 -0.00144
Zn1 0.00005 -0.00046 0.00015
Zn2 0.00098 -0.00089 -0.00079
Zn3 0.00056 -0.00174 0.00212
Zn4 -0.00196 0.00019 0.00023
Zn5 0.00111 -0.00098 0.00063
Zn6 0.00311 0.00147 0.00240
Zn7 -0.00077 0.00020 0.00011
Zn8 0.00155 0.00078 -0.00020
Zn9 -0.00131 0.00193 0.00244
Zn10 -0.00695 -0.00861 -0.00763
Zn11 0.00133 -0.00010 0.00256
Zn12 0.00142 -0.00072 -0.00077

Ga9 moved by 0.00148 0.00497 0.01407; energy -181670.329525
Co1 -0.00408 0.00245 0.00537
Co2 -0.00038 0.00169 -0.00233
Co3 -0.00079 0.00042 -0.00121
Co4 0.00186 -0.00189 0.00376
Ga1 0.00119 0.00096 -0.00080
Ga2 -0.00217 0.00021 0.00141
Ga3 -0.00117 0.00036 0.00166
Ga4 -0.00011 -0.00080 -0.00055
Ga5 -0.00108 0.00194 -0.00005
Ga6 -0.00029 -0.00015 0.00110
Ga7 -0.00242 -0.01365 0.00174
Ga8 0.00272 -0.00079 0.00089
Ga9 0.02112 0.00323 -0.12517
Ga10 -0.00033 -0.00129 0.00019
Ga11 -0.02213 -0.01549 0.07249
Ga12 0.00187 -0.00122 -0.00003
Ga13 0.00192 0.00529 0.00128
Ga14 0.00024 -0.00037 -0.00009
Ga15 -0.00096 -0.00042 -0.00071
Ga16 -0.00125 0.00029 0.00181
Ga17 0.00102 -0.00027 -0.00035
Ga18 -0.00010 0.00174 0.00208
Ga19 0.00059 0.00127 -0.00048
Ga20 -0.00057 -0.00053 0.00137
Ga21 -0.02352 0.01149 0.01190
Ga22 -0.00092 0.00042 0.00062
Ga23 -0.00082 0.00010 -0.00156
Ga24 0.00374 -0.00331 0.00160
Ga25 -0.00057 -0.00022 0.00093
Ga26 -0.00107 0.00115 -0.00041
Ga27 0.00130 0.00170 -0.00096
Ga28 0.00364 -0.00327 0.00040
Ga29 0.00053 0.00168 -0.00107
Ga30 0.00053 -0.00107 -0.00087
Ga31 0.00057 -0.00012 -0.00003
Ga32 0.00005 -0.00034 -0.00117
Zn1 -0.00005 -0.00050 -0.00015
Zn2 0.00115 -0.00097 -0.00018
Zn3 -0.00141 -0.00140 0.00245
Zn4 -0.00204 0.00047 -0.00019
Zn5 0.00130 -0.00052 0.00096
Zn6 0.01398 -0.00231 0.00784
Zn7 -0.00090 0.00024 -0.00026
Zn8 0.00206 0.00141 -0.00095
Zn9 -0.00108 0.00126 0.00215
Zn10 0.00626 0.01164 0.01145
Zn11 0.00145 -0.00044 0.00283
Zn12 0.00111 -0.00009 0.00130

Ga9 moved by -0.00148 -0.00497 -0.01407; energy -181670.329507
Co1 0.00213 0.00153 -0.00701
Co2 -0.00577 -0.00140 0.00034
Co3 -0.00115 0.00205 -0.00221
Co4 0.00076 -0.00163 0.00194
Ga1 0.00098 0.00144 -0.00270
Ga2 -0.00172 0.00011 0.00008
Ga3 -0.00065 -0.00008 -0.00065
Ga4 -0.00052 -0.00111 0.00002
Ga5 -0.00033 0.00089 -0.00060
Ga6 -0.00113 0.00045 -0.00230
Ga7 -0.00009 0.01142 -0.00413
Ga8 0.00190 -0.00114 0.00071
Ga9 -0.02042 0.00035 0.12418
Ga10 -0.00035 0.00003 0.00175
Ga11 0.02351 0.01522 -0.07227
Ga12 -0.00077 -0.00026 -0.00028
Ga13 -0.00131 -0.00357 -0.00045
Ga14 -0.00056 -0.00103 0.00006
Ga15 -0.00140 -0.00030 -0.00184
Ga16 -0.00143 0.00042 -0.00191
Ga17 0.00172 -0.00025 -0.00107
Ga18 -0.00067 0.00084 -0.00279
Ga19 -0.00045 0.00131 -0.00118
Ga20 0.00053 -0.00056 0.00075
Ga21 0.02093 -0.01162 -0.01408
Ga22 -0.00019 0.00084 0.00003
Ga23 -0.00055 0.00010 -0.00170
Ga24 0.00122 -0.00115 0.00123
Ga25 -0.00113 -0.00047 0.00055
Ga26 -0.00002 -0.00152 -0.00033
Ga27 0.00087 0.00110 -0.00055
Ga28 -0.00212 0.00127 0.00124
Ga29 0.00105 -0.00354 0.00173
Ga30 0.00196 0.00112 0.00052
Ga31 -0.00064 -0.00031 0.00060
Ga32 -0.00089 -0.00077 -0.00082
Zn1 0.00000 -0.00004 0.00005
Zn2 0.00115 -0.00061 -0.00127
Zn3 0.00235 -0.00095 -0.00049
Zn4 -0.00139 0.00068 0.00021
Zn5 0.00084 -0.00038 0.00012
Zn6 -0.01282 0.00248 -0.00923
Zn7 -0.00068 0.00027 0.00055
Zn8 0.00134 -0.00051 0.00027
Zn9 -0.00162 0.00192 0.00221
Zn10 -0.00607 -0.01189 -0.00895
Zn11 0.00094 -0.00016 0.00204
Zn12 0.00267 -0.00060 -0.00236

Ga10 moved by 0.01500 -0.00001 0.00003; energy -181670.329580
Co1 -0.00026 0.00172 0.00043
Co2 0.03204 0.02032 0.00955
Co3 0.00221 0.00328 0.00182
Co4 0.00270 -0.00024 0.00206
Ga1 0.00199 0.00199 0.00222
Ga2 -0.00104 -0.00028 0.00082
Ga3 -0.00775 0.00025 0.00098
Ga4 -0.00004 -0.00057 -0.00099
Ga5 -0.00054 0.00117 -0.00032
Ga6 -0.00092 0.00015 -0.00080
Ga7 -0.00142 -0.00129 -0.00109
Ga8 0.00266 -0.00083 0.00099
Ga9 -0.00090 -0.00008 0.00102
Ga10 -0.09999 -0.02819 -0.05353
Ga11 0.00533 0.00056 -0.00057
Ga12 0.00121 -0.00075 -0.00004
Ga13 -0.00023 0.00026 0.00032
Ga14 0.00026 0.00969 -0.00577
Ga15 -0.00100 0.00020 -0.00113
Ga16 -0.00109 0.00110 0.00006
Ga17 0.00185 -0.00075 -0.00138
Ga18 -0.00014 0.00132 -0.00062
Ga19 -0.00045 0.00118 -0.00048
Ga20 -0.00056 -0.00214 0.00133
Ga21 -0.00159 0.00000 -0.00107
Ga22 0.00027 -0.00017 -0.00074
Ga23 -0.00039 -0.00028 -0.00186
Ga24 0.00320 -0.00199 0.00029
Ga25 -0.00062 -0.00060 0.00016
Ga26 -0.00076 -0.00059 -0.00113
Ga27 0.00148 0.00043 -0.00064
Ga28 0.00053 0.00575 -0.00193
Ga29 0.01345 0.00392 0.03995
Ga30 0.01887 -0.00214 -0.00626
Ga31 0.00054 0.00239 0.00092
Ga32 0.00018 -0.00026 -0.00081
Zn1 0.01396 -0.01406 0.02069
Zn2 0.00043 -0.00034 -0.00153
Zn3 0.00063 -0.00113 0.00044
Zn4 -0.00159 0.00099 0.00014
Zn5 0.00087 -0.00093 0.00041
Zn6 0.00110 -0.00022 -0.00053
Zn7 -0.00066 0.00093 0.00097
Zn8 0.01498 -0.00255 -0.00660
Zn9 -0.00159 0.00178 0.00193
Zn10 0.00006 0.00157 0.00076
Zn11 0.00106 -0.00031 0.00267
Zn12 0.00164 -0.00028 -0.00112

Ga10 moved by -0.01500 0.00001 -0.00003; energy -181670.329689
Co1 -0.00144 0.00241 -0.00214
Co2 -0.03628 -0.01833 -0.01059
Co3 -0.00416 -0.00086 -0.00527
Co4 -0.00009 -0.00333 0.00362
Ga1 0.00018 0.00040 -0.00569
Ga2 -0.00285 0.00062 0.00063
Ga3 0.00599 -0.00013 -0.00013
Ga4 -0.00057 -0.00134 0.00044
Ga5 -0.00085 0.00167 -0.00034
Ga6 -0.00047 0.00014 -0.00039
Ga7 -0.00110 -0.00096 -0.00147
Ga8 0.00195 -0.00108 0.00061
Ga9 -0.00013 0.00146 0.00038
Ga10 0.09676 0.02595 0.05418
Ga11 -0.00264 0.00033 -0.00231
Ga12 -0.00011 -0.00071 -0.00027
Ga13 0.00082 0.00135 0.00046
Ga14 -0.00057 -0.01127 0.00588
Ga15 -0.00136 -0.00095 -0.00140
Ga16 -0.00159 -0.00044 -0.00019
Ga17 0.00089 0.00023 -0.00006
Ga18 -0.00060 0.00128 -0.00004
Ga19 0.00059 0.00140 -0.00117
Ga20 0.00052 0.00102 0.00079
Ga21 -0.00176 0.00017 -0.00085
Ga22 -0.00139 0.00144 0.00140
Ga23 -0.00098 0.00046 -0.00142
Ga24 0.00178 -0.00247 0.00255
Ga25 -0.00107 -0.00008 0.00131
Ga26 -0.00038 0.00025 0.00038
Ga27 0.00070 0.00240 -0.00088
Ga28 0.00090 -0.00764 0.00358
Ga29 -0.01158 -0.00580 -0.03992
Ga30 -0.01584 0.00209 0.00561
Ga31 -0.00059 -0.00278 -0.00038
Ga32 -0.00100 -0.00085 -0.00117
Zn1 -0.01365 0.01307 -0.02005
Zn2 0.00187 -0.00123 0.00008
Zn3 0.00029 -0.00123 0.00153
Zn4 -0.00183 0.00016 -0.00012
Zn5 0.00128 0.00002 0.00067
Zn6 0.00065 0.00023 -0.00063
Zn7 -0.00091 -0.00042 -0.00067
Zn8 -0.01222 0.00356 0.00641
Zn9 -0.00110 0.00139 0.00242
Zn10 0.00051 -0.00094 0.00227
Zn11 0.00132 -0.00028 0.00220
Zn12 0.00212 -0.00039 0.00011

Ga10 moved by 0.00071 0.01498 -0.00013; energy -181670.329822
Co1 -0.00044 0.00063 0.00024
Co2 0.02090 0.01708 0.00513
Co3 0.00124 0.00360 0.00050
Co4 0.00108 -0.00256 0.00251
Ga1 0.00237 0.00114 0.00002
Ga2 -0.00155 -0.00004 0.00054
Ga3 -0.00550 0.02280 0.02338
Ga4 -0.00076 -0.00106 0.00004
Ga5 -0.00116 0.00132 -0.00021
Ga6 -0.00083 0.00050 -0.00079
Ga7 -0.00115 -0.00068 -0.00107
Ga8 0.00239 -0.00117 0.00137
Ga9 -0.00076 0.00160 -0.00029
Ga10 -0.03215 -0.06618 -0.02116
Ga11 0.00156 0.00295 -0.00293
Ga12 0.00079 0.00005 0.00032
Ga13 0.00070 0.00143 0.00077
Ga14 0.00793 0.01058 -0.00987
Ga15 -0.00110 -0.00044 -0.00107
Ga16 -0.00106 -0.00043 -0.00049
Ga17 0.00114 -0.00002 -0.00060
Ga18 0.00003 0.00158 0.00001
Ga19 0.00078 0.00131 -0.00154
Ga20 0.00019 -0.00094 0.00132
Ga21 -0.00134 0.00066 -0.00250
Ga22 0.00022 0.00035 0.00073
Ga23 -0.00049 -0.00024 -0.00165
Ga24 0.00191 -0.00237 0.00210
Ga25 -0.00174 -0.00029 0.00241
Ga26 -0.00139 0.00132 -0.00071
Ga27 0.00037 0.00700 0.00048
Ga28 0.00436 0.00869 -0.00554
Ga29 0.00600 -0.00407 0.01292
Ga30 0.00180 -0.00414 0.00014
Ga31 0.00017 0.00164 0.00110
Ga32 0.00014 -0.00068 -0.00200
Zn1 -0.01044 0.00076 -0.00964
Zn2 0.00137 -0.00060 -0.00068
Zn3 0.00024 -0.00139 0.00089
Zn4 -0.00155 0.00046 -0.00032
Zn5 0.00119 0.00013 0.00091
Zn6 0.00040 -0.00008 -0.00077
Zn7 0.00033 0.00109 0.00094
Zn8 0.00213 -0.00358 0.00071
Zn9 -0.00138 0.00142 0.00211
Zn10 0.00042 0.00074 0.00050
Zn11 0.00108 -0.00021 0.00256
Zn12 0.00155 0.00034 -0.00082

Ga10 moved by -0.00071 -0.01498 0.00013; energy -181670.329931
Co1 -0.00125 0.00353 -0.00196
Co2 -0.02587 -0.01635 -0.00672
Co3 -0.00320 -0.00115 -0.00391
Co4 0.00149 -0.00108 0.00321
Ga1 -0.00022 0.00126 -0.00348
Ga2 -0.00232 0.00037 0.00094
Ga3 0.00353 -0.02168 -0.02137
Ga4 0.00015 -0.00085 -0.00058
Ga5 -0.00022 0.00153 -0.00047
Ga6 -0.00057 -0.00021 -0.00038
Ga7 -0.00136 -0.00157 -0.00148
Ga8 0.00221 -0.00075 0.00024
Ga9 -0.00026 -0.00022 0.00169
Ga10 0.03028 0.06394 0.02074
Ga11 0.00111 -0.00202 0.00004
Ga12 0.00030 -0.00153 -0.00063
Ga13 -0.00009 0.00020 0.00002
Ga14 -0.00872 -0.01249 0.01038
Ga15 -0.00126 -0.00029 -0.00150
Ga16 -0.00164 0.00114 0.00036
Ga17 0.00160 -0.00051 -0.00086
Ga18 -0.00077 0.00101 -0.00067
Ga19 -0.00063 0.00127 -0.00010
Ga20 -0.00022 -0.00016 0.00080
Ga21 -0.00201 -0.00048 0.00057
Ga22 -0.00134 0.00090 -0.00009
Ga23 -0.00087 0.00043 -0.00163
Ga24 0.00307 -0.00209 0.00075
Ga25 0.00005 -0.00037 -0.00099
Ga26 0.00030 -0.00168 -0.00003
Ga27 0.00189 -0.00464 -0.00196
Ga28 -0.00276 -0.01032 0.00693
Ga29 -0.00417 0.00246 -0.01182
Ga30 0.00058 0.00416 -0.00044
Ga31 -0.00020 -0.00204 -0.00053
Ga32 -0.00099 -0.00039 0.00000
Zn1 0.01054 -0.00119 0.00969
Zn2 0.00092 -0.00098 -0.00076
Zn3 0.00068 -0.00097 0.00109
Zn4 -0.00187 0.00068 0.00034
Zn5 0.00096 -0.00104 0.00017
Zn6 0.00136 0.00008 -0.00039
Zn7 -0.00193 -0.00058 -0.00065
Zn8 0.00134 0.00443 -0.00143
Zn9 -0.00131 0.00176 0.00223
Zn10 0.00015 -0.00010 0.00255
Zn11 0.00130 -0.00039 0.00231
Zn12 0.00221 -0.00102 -0.00019

Ga10 moved by 0.00148 0.00497 0.01407; energy -181670.329206
Co1 -0.00130 0.00086 0.00032
Co2 0.02465 0.01507 0.01178
Co3 -0.00130 0.00207 0.00001
Co4 0.00209 0.00129 0.00245
Ga1 0.00469 0.00225 0.00186
Ga2 -0.00169 -0.00031 0.00259
Ga3 -0.00608 0.02850 0.02066
Ga4 -0.00127 -0.00023 0.00193
Ga5 -0.00113 0.00157 -0.00024
Ga6 -0.00120 0.00007 -0.00024
Ga7 -0.00115 -0.00112 -0.00092
Ga8 0.00263 -0.00105 0.00123
Ga9 -0.00048 -0.00018 0.00000
Ga10 -0.06857 -0.04350 -0.13636
Ga11 0.00149 0.00268 -0.00238
Ga12 0.00093 -0.00025 0.00018
Ga13 0.00029 0.00052 -0.00014
Ga14 -0.00190 -0.00696 0.00301
Ga15 -0.00103 -0.00014 -0.00087
Ga16 -0.00143 -0.00058 0.00002
Ga17 0.00111 -0.00142 -0.00088
Ga18 -0.00023 0.00169 0.00021
Ga19 0.00052 0.00106 -0.00101
Ga20 -0.00038 -0.00071 0.00113
Ga21 -0.00134 0.00001 -0.00007
Ga22 -0.00016 -0.00043 -0.00002
Ga23 0.00001 0.00012 -0.00133
Ga24 0.00159 -0.00233 0.00325
Ga25 -0.00182 0.00099 0.00100
Ga26 -0.00151 -0.00006 -0.00094
Ga27 0.00165 0.00161 -0.00096
Ga28 0.00102 -0.00108 -0.00205
Ga29 0.03975 0.00828 0.07986
Ga30 -0.00081 0.00015 -0.00211
Ga31 0.00024 0.00159 0.00156
Ga32 0.00047 -0.00067 -0.00124
Zn1 0.01447 -0.01252 0.01133
Zn2 0.00047 -0.00028 -0.00100
Zn3 0.00061 -0.00081 0.00060
Zn4 -0.00154 0.00048 -0.00038
Zn5 0.00101 -0.00057 0.00054
Zn6 0.00064 0.00003 -0.00066
Zn7 -0.00009 0.00074 -0.00022
Zn8 -0.00426 0.00149 0.00378
Zn9 -0.00154 0.00148 0.00195
Zn10 -0.00074 0.00112 0.00010
Zn11 0.00122 -0.00051 0.00296
Zn12 0.00140 -0.00002 -0.00028

Ga10 moved by -0.00148 -0.00497 -0.01407; energy -181670.329269
Co1 -0.00042 0.00328 -0.00205
Co2 -0.02984 -0.01428 -0.01379
Co3 -0.00064 0.00035 -0.00349
Co4 0.00052 -0.00483 0.00324
Ga1 -0.00248 0.00017 -0.00530
Ga2 -0.00218 0.00062 -0.00110
Ga3 0.00405 -0.02684 -0.01887
Ga4 0.00066 -0.00167 -0.00243
Ga5 -0.00023 0.00128 -0.00043
Ga6 -0.00019 0.00022 -0.00095
Ga7 -0.00137 -0.00113 -0.00164
Ga8 0.00197 -0.00086 0.00037
Ga9 -0.00054 0.00154 0.00141
Ga10 0.06941 0.04107 0.14220
Ga11 0.00119 -0.00179 -0.00052
Ga12 0.00017 -0.00123 -0.00048
Ga13 0.00033 0.00111 0.00092
Ga14 0.00159 0.00557 -0.00316
Ga15 -0.00132 -0.00060 -0.00166
Ga16 -0.00125 0.00125 -0.00018
Ga17 0.00163 0.00085 -0.00057
Ga18 -0.00050 0.00090 -0.00088
Ga19 -0.00039 0.00151 -0.00063
Ga20 0.00031 -0.00038 0.00095
Ga21 -0.00201 0.00020 -0.00186
Ga22 -0.00097 0.00167 0.00062
Ga23 -0.00137 0.00006 -0.00195
Ga24 0.00344 -0.00212 -0.00042
Ga25 0.00012 -0.00165 0.00047
Ga26 0.00037 -0.00031 0.00020
Ga27 0.00054 0.00120 -0.00054
Ga28 0.00040 -0.00094 0.00370
Ga29 -0.04065 -0.01038 -0.08391
Ga30 0.00322 -0.00011 0.00180
Ga31 -0.00030 -0.00198 -0.00101
Ga32 -0.00130 -0.00046 -0.00074
Zn1 -0.01415 0.01161 -0.01128
Zn2 0.00182 -0.00130 -0.00042
Zn3 0.00031 -0.00155 0.00137
Zn4 -0.00188 0.00068 0.00039
Zn5 0.00112 -0.00033 0.00054
Zn6 0.00112 -0.00003 -0.00049
Zn7 -0.00149 -0.00023 0.00052
Zn8 0.00750 -0.00062 -0.00450
Zn9 -0.00116 0.00170 0.00239
Zn10 0.00131 -0.00048 0.00293
Zn11 0.00115 -0.00008 0.00193
Zn12 0.00235 -0.00065 -0.00074

Ga11 moved by 0.01500 -0.00001 0.00003; energy -181670.329770
Co1 0.00174 0.00471 -0.00528
Co2 0.01893 0.00953 -0.00398
Co3 -0.00059 0.00092 -0.00294
Co4 0.00304 0.00026 0.00351
Ga1 0.00145 0.00129 -0.00415
Ga2 -0.00192 0.00020 0.00145
Ga3 0.01739 -0.00458 0.01233
Ga4 0.00003 -0.00185 -0.00020
Ga5 -0.00086 0.00159 -0.00042
Ga6 -0.00066 0.00009 0.00007
Ga7 0.00050 -0.00141 -0.00115
Ga8 0.00234 -0.00108 0.00042
Ga9 0.00453 0.00533 -0.02561
Ga10 0.00364 -0.00064 0.00069
Ga11 -0.08223 -0.00903 0.03651
Ga12 -0.00018 -0.00113 0.00042
Ga13 0.00057 0.00133 -0.00043
Ga14 0.00006 -0.00061 -0.00023
Ga15 -0.00112 -0.00022 -0.00133
Ga16 -0.00188 0.01001 0.00508
Ga17 0.00182 0.00018 -0.00228
Ga18 -0.00047 0.00145 -0.00040
Ga19 0.00043 0.00214 -0.00131
Ga20 0.00018 -0.00042 0.00075
Ga21 -0.00165 0.00139 -0.00096
Ga22 -0.00050 0.00026 0.00045
Ga23 -0.00107 -0.00047 -0.00207
Ga24 0.00253 -0.00229 0.00122
Ga25 -0.00065 -0.00032 0.00066
Ga26 0.00039 -0.00030 0.00063
Ga27 0.00116 0.00096 -0.00026
Ga28 0.01128 -0.00233 0.00590
Ga29 0.00081 -0.00198 -0.00051
Ga30 0.00171 0.00669 0.00277
Ga31 0.01988 -0.02151 -0.02391
Ga32 -0.00082 0.00012 -0.00087
Zn1 0.00022 0.00105 -0.00068
Zn2 0.00135 -0.00095 -0.00053
Zn3 0.00040 -0.00095 0.00121
Zn4 -0.00179 0.00085 -0.00022
Zn5 0.00111 -0.00057 0.00052
Zn6 0.00103 -0.00054 0.00061
Zn7 -0.00081 0.00013 0.00029
Zn8 -0.00381 0.00122 -0.00196
Zn9 -0.00082 0.00155 0.00180
Zn10 0.00015 0.00063 0.00228
Zn11 0.00120 -0.00046 0.00224
Zn12 0.00195 -0.00023 -0.00015

Ga11 moved by -0.01500 0.00001 -0.00003; energy -181670.329710
Co1 -0.00344 -0.00055 0.00354
Co2 -0.02671 -0.01029 0.00267
Co3 -0.00135 0.00155 -0.00045
Co4 -0.00044 -0.00377 0.00217
Ga1 0.00070 0.00112 0.00066
Ga2 -0.00197 0.00012 0.00002
Ga3 -0.01851 0.00478 -0.01059
Ga4 -0.00064 -0.00007 -0.00036
Ga5 -0.00053 0.00126 -0.00025
Ga6 -0.00073 0.00019 -0.00124
Ga7 -0.00301 -0.00083 -0.00141
Ga8 0.00226 -0.00084 0.00119
Ga9 -0.00593 -0.00399 0.02707
Ga10 -0.00434 -0.00070 0.00123
Ga11 0.08711 0.01008 -0.04155
Ga12 0.00129 -0.00035 -0.00073
Ga13 0.00003 0.00029 0.00122
Ga14 -0.00036 -0.00080 0.00021
Ga15 -0.00123 -0.00052 -0.00121
Ga16 -0.00083 -0.00924 -0.00515
Ga17 0.00093 -0.00067 0.00086
Ga18 -0.00026 0.00115 -0.00025
Ga19 -0.00030 0.00044 -0.00036
Ga20 -0.00023 -0.00067 0.00136
Ga21 -0.00168 -0.00121 -0.00098
Ga22 -0.00061 0.00100 0.00020
Ga23 -0.00030 0.00066 -0.00120
Ga24 0.00246 -0.00217 0.00163
Ga25 -0.00104 -0.00035 0.00081
Ga26 -0.00151 -0.00006 -0.00136
Ga27 0.00103 0.00182 -0.00126
Ga28 -0.01007 0.00046 -0.00448
Ga29 0.00077 0.00013 0.00112
Ga30 0.00080 -0.00674 -0.00312
Ga31 -0.02055 0.02183 0.02540
Ga32 -0.00004 -0.00126 -0.00109
Zn1 -0.00029 -0.00160 0.00059
Zn2 0.00094 -0.00063 -0.00091
Zn3 0.00052 -0.00142 0.00077
Zn4 -0.00164 0.00031 0.00024
Zn5 0.00104 -0.00033 0.00056
Zn6 0.00072 0.00056 -0.00179
Zn7 -0.00077 0.00039 0.00000
Zn8 0.00718 -0.00012 0.00111
Zn9 -0.00187 0.00163 0.00255
Zn10 0.00043 -0.00001 0.00077
Zn11 0.00119 -0.00012 0.00263
Zn12 0.00180 -0.00044 -0.00086

Ga11 moved by 0.00071 0.01498 -0.00013; energy -181670.329861
Co1 0.00088 0.00325 -0.00264
Co2 0.00813 0.00766 -0.00409
Co3 -0.00051 0.00077 -0.00293
Co4 0.00155 -0.00129 0.00392
Ga1 0.00133 0.00128 -0.00300
Ga2 -0.00237 0.00057 0.00032
Ga3 -0.00104 -0.00419 -0.00145
Ga4 -0.00044 -0.00111 -0.00104
Ga5 -0.00033 0.00174 -0.00102
Ga6 -0.00059 0.00051 -0.00032
Ga7 -0.00133 -0.00176 -0.00123
Ga8 0.00216 -0.00113 0.00030
Ga9 0.00451 0.00177 -0.01827
Ga10 -0.00003 0.00184 0.00244
Ga11 -0.01223 -0.06624 0.02304
Ga12 -0.00018 0.00021 -0.00127
Ga13 0.00116 0.00146 -0.00008
Ga14 0.00032 -0.00058 0.00032
Ga15 -0.00124 -0.00003 -0.00111
Ga16 0.00597 0.01249 0.00971
Ga17 0.00166 -0.00049 -0.00117
Ga18 -0.00014 0.00107 -0.00003
Ga19 0.00015 0.00184 -0.00037
Ga20 0.00024 -0.00021 0.00164
Ga21 -0.00145 0.00125 -0.00027
Ga22 -0.00053 0.00117 0.00052
Ga23 -0.00071 -0.00013 -0.00194
Ga24 0.00251 -0.00272 0.00188
Ga25 -0.00078 0.00041 0.00074
Ga26 -0.00095 0.00196 -0.00288
Ga27 0.00078 0.00205 -0.00086
Ga28 0.00128 -0.00368 0.00049
Ga29 0.00038 -0.00089 0.00137
Ga30 0.00522 0.00873 0.00577
Ga31 -0.01605 0.00399 0.01229
Ga32 0.00013 -0.00048 -0.00150
Zn1 0.00009 0.00079 -0.00034
Zn2 0.00149 -0.00057 -0.00084
Zn3 0.00043 -0.00105 0.00099
Zn4 -0.00155 0.00038 -0.00025
Zn5 0.00085 -0.00047 0.00027
Zn6 0.00108 0.00000 -0.00096
Zn7 -0.00068 0.00037 -0.00007
Zn8 -0.00084 0.02743 -0.02318
Zn9 -0.00102 0.00173 0.00205
Zn10 -0.00006 0.00067 0.00277
Zn11 0.00127 0.00006 0.00275
Zn12 0.00147 -0.00044 -0.00048

Ga11 moved by -0.00071 -0.01498 0.00013; energy -181670.329864
Co1 -0.00256 0.00090 0.00092
Co2 -0.01488 -0.00750 0.00227
Co3 -0.00144 0.00164 -0.00049
Co4 0.00110 -0.00217 0.00180
Ga1 0.00084 0.00113 -0.00050
Ga2 -0.00152 -0.00023 0.00114
Ga3 -0.00090 0.00459 0.00240
Ga4 -0.00018 -0.00080 0.00051
Ga5 -0.00105 0.00110 0.00035
Ga6 -0.00081 -0.00023 -0.00086
Ga7 -0.00119 -0.00047 -0.00134
Ga8 0.00245 -0.00079 0.00130
Ga9 -0.00565 -0.00071 0.01996
Ga10 -0.00062 -0.00317 -0.00051
Ga11 0.01570 0.06850 -0.02812
Ga12 0.00127 -0.00167 0.00094
Ga13 -0.00055 0.00017 0.00086
Ga14 -0.00062 -0.00088 -0.00033
Ga15 -0.00112 -0.00072 -0.00145
Ga16 -0.00827 -0.01135 -0.00932
Ga17 0.00109 -0.00003 -0.00024
Ga18 -0.00059 0.00152 -0.00062
Ga19 0.00000 0.00075 -0.00127
Ga20 -0.00027 -0.00089 0.00045
Ga21 -0.00189 -0.00106 -0.00166
Ga22 -0.00059 0.00010 0.00014
Ga23 -0.00066 0.00032 -0.00134
Ga24 0.00248 -0.00174 0.00096
Ga25 -0.00090 -0.00107 0.00074
Ga26 -0.00019 -0.00217 0.00212
Ga27 0.00138 0.00075 -0.00065
Ga28 0.00024 0.00174 0.00119
Ga29 0.00118 -0.00095 -0.00076
Ga30 -0.00291 -0.00901 -0.00634
Ga31 0.01568 -0.00454 -0.01155
Ga32 -0.00101 -0.00063 -0.00046
Zn1 -0.00017 -0.00135 0.00026
Zn2 0.00080 -0.00101 -0.00060
Zn3 0.00050 -0.00132 0.00100
Zn4 -0.00187 0.00077 0.00027
Zn5 0.00130 -0.00044 0.00080
Zn6 0.00068 0.00001 -0.00020
Zn7 -0.00091 0.00014 0.00038
Zn8 0.00427 -0.02775 0.02370
Zn9 -0.00168 0.00145 0.00230
Zn10 0.00064 -0.00005 0.00026
Zn11 0.00112 -0.00065 0.00213
Zn12 0.00229 -0.00023 -0.00053

Ga11 moved by 0.00148 0.00497 0.01407; energy -181670.329452
Co1 0.00181 0.00323 -0.00185
Co2 -0.00861 -0.00110 0.00568
Co3 -0.00052 0.00192 -0.00118
Co4 0.00144 -0.00375 0.00296
Ga1 0.00006 -0.00014 0.00082
Ga2 -0.00154 0.00035 0.00080
Ga3 0.01192 -0.00541 0.01137
Ga4 -0.00048 -0.00104 0.00153
Ga5 -0.00009 0.00159 -0.00031
Ga6 -0.00073 0.00047 -0.00038
Ga7 -0.00096 -0.00037 -0.00138
Ga8 0.00226 -0.00092 0.00129
Ga9 -0.02301 -0.01448 0.07172
Ga10 0.00091 -0.00124 0.00092
Ga11 0.02593 -0.00268 -0.13037
Ga12 0.00083 -0.00174 -0.00078
Ga13 -0.00005 0.00014 -0.00068
Ga14 -0.00066 0.00010 0.00035
Ga15 -0.00104 0.00026 -0.00070
Ga16 0.00390 0.01587 0.01275
Ga17 0.00116 -0.00079 -0.00164
Ga18 -0.00066 0.00149 0.00000
Ga19 -0.00039 0.00173 0.00068
Ga20 -0.00029 -0.00061 0.00175
Ga21 -0.00077 0.00006 -0.00119
Ga22 -0.00061 0.00082 0.00069
Ga23 -0.00081 -0.00047 -0.00121
Ga24 0.00263 -0.00208 0.00140
Ga25 -0.00093 -0.00013 0.00064
Ga26 -0.00072 0.00200 -0.00190
Ga27 0.00136 0.00148 -0.00083
Ga28 0.00319 -0.00298 0.00021
Ga29 0.00049 0.00055 0.00026
Ga30 0.00311 0.00681 0.00123
Ga31 -0.02375 0.01475 0.01574
Ga32 0.00120 -0.00138 -0.00102
Zn1 -0.00013 -0.00018 0.00054
Zn2 0.00104 -0.00081 -0.00096
Zn3 0.00046 -0.00113 0.00142
Zn4 -0.00149 0.00037 0.00032
Zn5 0.00098 -0.00052 0.00046
Zn6 0.00092 -0.00015 0.00056
Zn7 -0.00093 0.00008 -0.00042
Zn8 0.00143 -0.01166 0.00341
Zn9 -0.00118 0.00172 0.00194
Zn10 0.00019 0.00033 0.00320
Zn11 0.00122 0.00006 0.00266
Zn12 0.00192 -0.00039 -0.00051

Ga11 moved by -0.00148 -0.00497 -0.01407; energy -181670.329492
Co1 -0.00354 0.00092 0.00012
Co2 0.00264 0.00154 -0.00781
Co3 -0.00143 0.00048 -0.00224
Co4 0.00117 0.00017 0.00274
Ga1 0.00208 0.00252 -0.00430
Ga2 -0.00236 -0.00001 0.00067
Ga3 -0.01322 0.00555 -0.01012
Ga4 -0.00012 -0.00087 -0.00203
Ga5 -0.00128 0.00125 -0.00034
Ga6 -0.00066 -0.00019 -0.00079
Ga7 -0.00157 -0.00187 -0.00119
Ga8 0.00236 -0.00100 0.00030
Ga9 0.02331 0.01700 -0.07338
Ga10 -0.00158 -0.00002 0.00101
Ga11 -0.02476 0.00136 0.12973
Ga12 0.00027 0.00026 0.00046
Ga13 0.00064 0.00147 0.00145
Ga14 0.00036 -0.00149 -0.00039
Ga15 -0.00131 -0.00101 -0.00184
Ga16 -0.00616 -0.01437 -0.01235
Ga17 0.00161 0.00029 0.00022
Ga18 -0.00007 0.00111 -0.00064
Ga19 0.00052 0.00088 -0.00226
Ga20 0.00023 -0.00048 0.00036
Ga21 -0.00257 0.00013 -0.00077
Ga22 -0.00052 0.00044 -0.00004
Ga23 -0.00056 0.00066 -0.00205
Ga24 0.00236 -0.00238 0.00144
Ga25 -0.00075 -0.00054 0.00083
Ga26 -0.00039 -0.00233 0.00113
Ga27 0.00083 0.00132 -0.00068
Ga28 -0.00175 0.00107 0.00144
Ga29 0.00107 -0.00238 0.00038
Ga30 -0.00068 -0.00697 -0.00161
Ga31 0.02283 -0.01476 -0.01488
Ga32 -0.00202 0.00026 -0.00096
Zn1 0.00009 -0.00036 -0.00063
Zn2 0.00125 -0.00077 -0.00049
Zn3 0.00046 -0.00123 0.00056
Zn4 -0.00193 0.00078 -0.00029
Zn5 0.00116 -0.00039 0.00062
Zn6 0.00081 0.00018 -0.00175
Zn7 -0.00066 0.00044 0.00071
Zn8 0.00196 0.01254 -0.00427
Zn9 -0.00151 0.00145 0.00243
Zn10 0.00039 0.00026 -0.00020
Zn11 0.00116 -0.00065 0.00221
Zn12 0.00185 -0.00028 -0.00048

Ga12 moved by 0.01500 -0.00001 0.00003; energy -181670.329572
Co1 0.04099 0.02181 0.00853
Co2 -0.00236 -0.00051 -0.00004
Co3 0.00028 0.00263 -0.00208
Co4 0.00368 0.00038 0.00671
Ga1 0.00076 0.00113 -0.00225
Ga2 -0.00167 0.00045 0.00064
Ga3 -0.00039 0.00003 0.00020
Ga4 0.00006 -0.00093 -0.00046
Ga5 -0.00022 0.01340 -0.00653
Ga6 -0.00049 0.00084 -0.00105
Ga7 0.01383 -0.00486 -0.00689
Ga8 0.00307 -0.00159 0.00139
Ga9 0.00411 0.00088 0.00154
Ga10 0.00032 -0.00042 0.00123
Ga11 0.00061 -0.00026 -0.00081
Ga12 -0.10664 -0.03303 -0.05518
Ga13 0.01578 -0.00235 -0.00720
Ga14 0.00008 -0.00091 0.00020
Ga15 -0.00134 -0.00039 -0.00150
Ga16 -0.00148 0.00177 -0.00112
Ga17 0.00147 0.00012 -0.00059
Ga18 0.00053 0.00125 -0.00027
Ga19 -0.00004 0.00154 -0.00132
Ga20 0.00056 -0.00167 0.00026
Ga21 -0.00092 0.00337 -0.00053
Ga22 -0.00129 -0.00066 0.00049
Ga23 -0.00053 -0.00011 -0.00170
Ga24 0.00299 -0.00248 0.00139
Ga25 -0.00023 -0.00071 0.00097
Ga26 0.01352 0.00903 0.04116
Ga27 0.00120 0.00103 -0.00102
Ga28 0.00147 0.00672 -0.00169
Ga29 0.00042 -0.00188 -0.00027
Ga30 0.00070 -0.00009 -0.00021
Ga31 -0.00009 -0.00033 0.00013
Ga32 0.00030 -0.00037 -0.00200
Zn1 -0.00025 -0.00031 0.00019
Zn2 0.00115 -0.00027 -0.00035
Zn3 0.00164 -0.00043 0.00359
Zn4 -0.00201 0.00091 -0.00099
Zn5 0.01357 -0.01628 0.02134
Zn6 -0.00559 0.00128 0.00009
Zn7 -0.00046 0.00040 0.00101
Zn8 0.00135 0.00004 -0.00038
Zn9 -0.00139 0.00207 0.00231
Zn10 0.00010 0.00091 0.00164
Zn11 0.00101 -0.00065 0.00206
Zn12 0.00183 -0.00046 -0.00061

Ga12 moved by -0.01500 0.00001 -0.00003; energy -181670.329542
Co1 -0.04543 -0.01957 -0.01127
Co2 -0.00381 0.00082 -0.00199
Co3 -0.00222 -0.00017 -0.00132
Co4 -0.00102 -0.00389 -0.00096
Ga1 0.00141 0.00127 -0.00123
Ga2 -0.00221 -0.00012 0.00084
Ga3 -0.00145 0.00027 0.00080
Ga4 -0.00067 -0.00097 -0.00007
Ga5 -0.00117 -0.01034 0.00574
Ga6 -0.00091 -0.00056 -0.00013
Ga7 -0.01576 0.00254 0.00386
Ga8 0.00154 -0.00034 0.00024
Ga9 -0.00512 0.00040 -0.00012
Ga10 -0.00101 -0.00086 0.00071
Ga11 0.00208 0.00111 -0.00205
Ga12 0.11101 0.03260 0.05597
Ga13 -0.01572 0.00409 0.00836
Ga14 -0.00038 -0.00050 -0.00023
Ga15 -0.00102 -0.00034 -0.00105
Ga16 -0.00120 -0.00110 0.00098
Ga17 0.00127 -0.00065 -0.00085
Ga18 -0.00126 0.00134 -0.00040
Ga19 0.00018 0.00104 -0.00033
Ga20 -0.00060 0.00056 0.00184
Ga21 -0.00244 -0.00320 -0.00141
Ga22 0.00016 0.00194 0.00015
Ga23 -0.00083 0.00029 -0.00158
Ga24 0.00198 -0.00198 0.00144
Ga25 -0.00147 0.00003 0.00051
Ga26 -0.01489 -0.00927 -0.04125
Ga27 0.00098 0.00177 -0.00050
Ga28 0.00003 -0.00875 0.00333
Ga29 0.00118 0.00001 0.00090
Ga30 0.00177 0.00012 -0.00013
Ga31 0.00003 -0.00007 0.00039
Ga32 -0.00113 -0.00075 0.00001
Zn1 0.00019 -0.00024 -0.00027
Zn2 0.00113 -0.00131 -0.00109
Zn3 -0.00074 -0.00194 -0.00162
Zn4 -0.00143 0.00024 0.00102
Zn5 -0.01174 0.01584 -0.02097
Zn6 0.00729 -0.00108 -0.00110
Zn7 -0.00113 0.00012 -0.00072
Zn8 0.00206 0.00087 -0.00032
Zn9 -0.00130 0.00111 0.00203
Zn10 0.00048 -0.00026 0.00140
Zn11 0.00138 0.00006 0.00281
Zn12 0.00193 -0.00020 -0.00039

Ga12 moved by 0.00071 0.01498 -0.00013; energy -181670.329870
Co1 0.02302 0.01843 0.00466
Co2 -0.00284 -0.00130 0.00051
Co3 -0.00163 0.00120 -0.00222
Co4 0.00304 0.00008 0.00448
Ga1 0.00096 0.00105 -0.00191
Ga2 -0.00172 -0.00019 0.00082
Ga3 -0.00108 -0.00008 0.00013
Ga4 -0.00044 -0.00068 -0.00015
Ga5 0.00722 0.01431 -0.00975
Ga6 -0.00104 0.00023 -0.00037
Ga7 0.00063 -0.00735 -0.00036
Ga8 0.00284 -0.00127 0.00047
Ga9 -0.00108 0.00332 -0.00061
Ga10 -0.00033 0.00017 0.00122
Ga11 0.00092 0.00135 -0.00276
Ga12 -0.03637 -0.06872 -0.02729
Ga13 0.00071 -0.00307 0.00085
Ga14 -0.00051 -0.00069 0.00042
Ga15 -0.00125 -0.00035 -0.00160
Ga16 -0.00159 0.00092 -0.00103
Ga17 0.00171 -0.00007 -0.00015
Ga18 -0.00058 0.00119 -0.00101
Ga19 -0.00051 0.00187 -0.00143
Ga20 0.00094 -0.00112 0.00111
Ga21 -0.00079 0.00193 -0.00004
Ga22 0.00004 0.00054 0.00093
Ga23 -0.00059 0.00060 -0.00166
Ga24 0.00330 -0.00199 0.00005
Ga25 -0.00131 0.00267 0.00204
Ga26 0.00867 -0.00068 0.01976
Ga27 0.00018 0.00143 0.00055
Ga28 0.00514 0.00790 -0.00505
Ga29 0.00036 0.00044 -0.00003
Ga30 0.00160 0.00074 0.00011
Ga31 0.00026 0.00024 -0.00113
Ga32 -0.00087 -0.00070 -0.00027
Zn1 0.00011 0.00024 0.00023
Zn2 0.00133 -0.00097 -0.00097
Zn3 0.00157 -0.00123 0.00247
Zn4 -0.00174 0.00072 -0.00003
Zn5 -0.01066 0.00164 -0.01067
Zn6 -0.00220 0.02432 0.02323
Zn7 0.00025 0.00089 0.00084
Zn8 0.00167 0.00070 -0.00039
Zn9 -0.00131 0.00136 0.00250
Zn10 0.00035 0.00053 0.00143
Zn11 0.00154 -0.00030 0.00257
Zn12 0.00210 -0.00031 -0.00051

Ga12 moved by -0.00071 -0.01498 0.00013; energy -181670.329827
Co1 -0.02579 -0.01455 -0.00668
Co2 -0.00335 0.00157 -0.00251
Co3 -0.00027 0.00133 -0.00120
Co4 -0.00038 -0.00361 0.00124
Ga1 0.00120 0.00135 -0.00157
Ga2 -0.00216 0.00052 0.00065
Ga3 -0.00076 0.00038 0.00086
Ga4 -0.00018 -0.00124 -0.00040
Ga5 -0.00810 -0.01086 0.00855
Ga6 -0.00037 0.00005 -0.00079
Ga7 -0.00319 0.00514 -0.00218
Ga8 0.00176 -0.00063 0.00112
Ga9 0.00011 -0.00203 0.00204
Ga10 -0.00035 -0.00143 0.00071
Ga11 0.00177 -0.00050 -0.00010
Ga12 0.03846 0.06844 0.02923
Ga13 -0.00002 0.00470 -0.00013
Ga14 0.00019 -0.00072 -0.00043
Ga15 -0.00111 -0.00039 -0.00095
Ga16 -0.00111 -0.00025 0.00088
Ga17 0.00103 -0.00046 -0.00128
Ga18 -0.00017 0.00140 0.00036
Ga19 0.00066 0.00072 -0.00022
Ga20 -0.00099 0.00003 0.00102
Ga21 -0.00262 -0.00177 -0.00192
Ga22 -0.00118 0.00073 -0.00027
Ga23 -0.00078 -0.00042 -0.00162
Ga24 0.00170 -0.00249 0.00280
Ga25 -0.00041 -0.00316 -0.00057
Ga26 -0.00996 -0.00004 -0.02077
Ga27 0.00201 0.00135 -0.00205
Ga28 -0.00382 -0.01011 0.00691
Ga29 0.00118 -0.00227 0.00066
Ga30 0.00087 -0.00073 -0.00047
Ga31 -0.00032 -0.00064 0.00166
Ga32 0.00005 -0.00042 -0.00171
Zn1 -0.00016 -0.00079 -0.00033
Zn2 0.00095 -0.00061 -0.00047
Zn3 -0.00064 -0.00114 -0.00050
Zn4 -0.00169 0.00043 0.00005
Zn5 0.01258 -0.00265 0.01155
Zn6 0.00405 -0.02530 -0.02556
Zn7 -0.00182 -0.00037 -0.00054
Zn8 0.00173 0.00021 -0.00032
Zn9 -0.00138 0.00180 0.00187
Zn10 0.00025 0.00005 0.00159
Zn11 0.00085 -0.00030 0.00229
Zn12 0.00166 -0.00036 -0.00050

Ga12 moved by 0.00148 0.00497 0.01407; energy -181670.329177
Co1 0.02863 0.01692 0.01127
Co2 -0.00357 -0.00098 0.00017
Co3 -0.00072 0.00448 -0.00194
Co4 -0.00028 -0.00186 0.00277
Ga1 0.00122 0.00140 -0.00190
Ga2 -0.00177 -0.00011 0.00108
Ga3 -0.00112 0.00023 0.00007
Ga4 -0.00082 -0.00118 -0.00006
Ga5 -0.00146 -0.00347 0.00146
Ga6 -0.00148 0.00054 0.00112
Ga7 -0.00567 -0.00113 0.00361
Ga8 0.00237 -0.00177 0.00230
Ga9 -0.00049 0.00304 -0.00002
Ga10 -0.00018 0.00009 0.00123
Ga11 0.00168 -0.00039 -0.00213
Ga12 -0.07391 -0.05120 -0.14116
Ga13 -0.00306 0.00117 -0.00032
Ga14 -0.00046 -0.00057 0.00034
Ga15 -0.00139 -0.00051 -0.00145
Ga16 -0.00226 0.00069 -0.00151
Ga17 0.00158 -0.00025 0.00002
Ga18 -0.00071 0.00061 -0.00051
Ga19 -0.00044 0.00148 -0.00091
Ga20 0.00009 -0.00176 0.00051
Ga21 -0.00074 0.00210 0.00013
Ga22 -0.00135 0.00056 0.00060
Ga23 -0.00040 -0.00006 -0.00162
Ga24 0.00343 -0.00188 0.00109
Ga25 -0.00001 -0.00127 0.00054
Ga26 0.04348 0.01877 0.08466
Ga27 0.00028 0.00247 -0.00071
Ga28 0.00125 -0.00107 -0.00184
Ga29 -0.00009 -0.00075 -0.00008
Ga30 0.00132 -0.00008 -0.00042
Ga31 0.00007 -0.00068 0.00160
Ga32 -0.00138 -0.00080 0.00108
Zn1 -0.00006 -0.00017 -0.00005
Zn2 0.00131 -0.00079 -0.00071
Zn3 0.00312 0.00010 0.00377
Zn4 -0.00241 0.00076 -0.00019
Zn5 0.01477 -0.01474 0.01235
Zn6 -0.00281 0.02936 0.02007
Zn7 -0.00001 0.00082 -0.00012
Zn8 0.00164 0.00046 -0.00006
Zn9 -0.00130 0.00162 0.00250
Zn10 0.00068 0.00024 0.00125
Zn11 0.00171 -0.00028 0.00262
Zn12 0.00175 -0.00016 -0.00049

Ga12 moved by -0.00148 -0.00497 -0.01407; energy -181670.329256
Co1 -0.03113 -0.01311 -0.01288
Co2 -0.00259 0.00128 -0.00217
Co3 -0.00121 -0.00204 -0.00148
Co4 0.00293 -0.00165 0.00301
Ga1 0.00095 0.00100 -0.00157
Ga2 -0.00211 0.00043 0.00041
Ga3 -0.00073 0.00008 0.00091
Ga4 0.00020 -0.00072 -0.00047
Ga5 0.00006 0.00625 -0.00198
Ga6 0.00007 -0.00028 -0.00231
Ga7 0.00328 -0.00106 -0.00612
Ga8 0.00222 -0.00013 -0.00070
Ga9 -0.00055 -0.00168 0.00146
Ga10 -0.00051 -0.00136 0.00070
Ga11 0.00100 0.00125 -0.00075
Ga12 0.07318 0.05024 0.13672
Ga13 0.00369 0.00044 0.00107
Ga14 0.00012 -0.00086 -0.00036
Ga15 -0.00098 -0.00023 -0.00110
Ga16 -0.00040 -0.00001 0.00140
Ga17 0.00114 -0.00027 -0.00147
Ga18 -0.00003 0.00199 -0.00017
Ga19 0.00062 0.00110 -0.00072
Ga20 -0.00011 0.00070 0.00163
Ga21 -0.00262 -0.00194 -0.00206
Ga22 0.00025 0.00068 0.00007
Ga23 -0.00095 0.00024 -0.00167
Ga24 0.00156 -0.00257 0.00175
Ga25 -0.00168 0.00060 0.00094
Ga26 -0.04191 -0.01824 -0.08065
Ga27 0.00191 0.00031 -0.00081
Ga28 0.00027 -0.00080 0.00346
Ga29 0.00168 -0.00110 0.00070
Ga30 0.00113 0.00009 0.00007
Ga31 -0.00015 0.00025 -0.00106
Ga32 0.00050 -0.00032 -0.00305
Zn1 0.00003 -0.00038 -0.00005
Zn2 0.00097 -0.00080 -0.00073
Zn3 -0.00222 -0.00247 -0.00182
Zn4 -0.00100 0.00041 0.00018
Zn5 -0.01298 0.01424 -0.01140
Zn6 0.00472 -0.03086 -0.02208
Zn7 -0.00159 -0.00031 0.00041
Zn8 0.00176 0.00044 -0.00064
Zn9 -0.00139 0.00156 0.00183
Zn10 -0.00011 0.00039 0.00180
Zn11 0.00068 -0.00030 0.00226
Zn12 0.00202 -0.00051 -0.00051

Ga13 moved by 0.01500 -0.00001 0.00003; energy -181670.329945
Co1 0.01022 -0.01274 -0.01818
Co2 -0.00384 -0.00036 -0.00137
Co3 -0.00155 0.00044 -0.00199
Co4 0.01064 -0.01311 -0.01349
Ga1 0.00099 0.00133 -0.00168
Ga2 -0.00172 0.00026 0.00092
Ga3 -0.00122 0.00041 0.00084
Ga4 -0.00025 -0.00075 -0.00011
Ga5 -0.00049 0.00040 -0.00017
Ga6 -0.00077 0.00043 -0.00026
Ga7 -0.00035 -0.00138 0.00332
Ga8 0.00214 -0.00121 0.00115
Ga9 0.00014 0.00368 0.00132
Ga10 -0.00087 -0.00020 0.00085
Ga11 0.00162 0.00126 -0.00213
Ga12 0.01652 -0.00117 -0.00541
Ga13 -0.05885 0.03264 0.04487
Ga14 -0.00044 -0.00261 -0.00111
Ga15 -0.00134 -0.00093 -0.00313
Ga16 -0.00141 0.00292 -0.00504
Ga17 0.00112 -0.00055 -0.00076
Ga18 -0.00071 0.00083 -0.00040
Ga19 -0.00002 0.00105 -0.00052
Ga20 0.00027 -0.00072 0.00090
Ga21 -0.00206 -0.00163 -0.00191
Ga22 -0.00081 0.00075 0.00063
Ga23 -0.00062 0.00010 -0.00146
Ga24 0.00275 -0.00174 0.00142
Ga25 -0.00060 0.00061 -0.00061
Ga26 0.01858 0.00003 -0.00604
Ga27 0.00129 0.00511 0.00024
Ga28 0.00057 -0.00750 0.00108
Ga29 0.00048 -0.00066 0.00018
Ga30 0.00200 0.00071 -0.00031
Ga31 0.00023 -0.00130 0.00053
Ga32 0.00154 -0.00055 0.00450
Zn1 0.00044 0.00016 0.00045
Zn2 0.00107 -0.00116 -0.00101
Zn3 0.00067 -0.00133 0.00010
Zn4 -0.00153 0.00027 -0.00003
Zn5 0.00097 0.00119 -0.00324
Zn6 0.00118 -0.00036 -0.00037
Zn7 -0.00009 -0.00545 0.00126
Zn8 0.00185 0.00071 -0.00051
Zn9 -0.00146 0.00178 0.00215
Zn10 0.00056 0.00121 0.00200
Zn11 0.00119 -0.00051 0.00281
Zn12 0.00193 -0.00040 -0.00026

Ga13 moved by -0.01500 0.00001 -0.00003; energy -181670.329916
Co1 -0.01212 0.01647 0.01596
Co2 -0.00232 0.00064 -0.00063
Co3 -0.00039 0.00201 -0.00141
Co4 -0.00791 0.00995 0.01977
Ga1 0.00117 0.00107 -0.00181
Ga2 -0.00216 0.00006 0.00057
Ga3 -0.00062 -0.00011 0.00016
Ga4 -0.00036 -0.00116 -0.00043
Ga5 -0.00090 0.00246 -0.00052
Ga6 -0.00065 -0.00014 -0.00093
Ga7 -0.00209 -0.00086 -0.00586
Ga8 0.00247 -0.00071 0.00046
Ga9 -0.00112 -0.00228 0.00012
Ga10 0.00018 -0.00105 0.00109
Ga11 0.00107 -0.00042 -0.00074
Ga12 -0.01498 -0.00033 0.00481
Ga13 0.05970 -0.03103 -0.04425
Ga14 0.00011 0.00117 0.00109
Ga15 -0.00105 0.00019 0.00057
Ga16 -0.00123 -0.00223 0.00492
Ga17 0.00162 0.00002 -0.00067
Ga18 -0.00002 0.00177 -0.00024
Ga19 0.00016 0.00154 -0.00113
Ga20 -0.00026 -0.00040 0.00120
Ga21 -0.00127 0.00185 -0.00003
Ga22 -0.00031 0.00051 0.00003
Ga23 -0.00074 0.00009 -0.00182
Ga24 0.00224 -0.00272 0.00142
Ga25 -0.00109 -0.00127 0.00207
Ga26 -0.02030 -0.00036 0.00563
Ga27 0.00082 -0.00234 -0.00177
Ga28 0.00086 0.00550 0.00056
Ga29 0.00110 -0.00121 0.00043
Ga30 0.00046 -0.00067 -0.00004
Ga31 -0.00029 0.00087 0.00002
Ga32 -0.00244 -0.00059 -0.00648
Zn1 -0.00049 -0.00070 -0.00053
Zn2 0.00121 -0.00042 -0.00042
Zn3 0.00026 -0.00104 0.00190
Zn4 -0.00190 0.00088 0.00004
Zn5 0.00115 -0.00211 0.00429
Zn6 0.00054 0.00038 -0.00078
Zn7 -0.00148 0.00604 -0.00096
Zn8 0.00155 0.00020 -0.00020
Zn9 -0.00123 0.00140 0.00220
Zn10 0.00002 -0.00058 0.00102
Zn11 0.00120 -0.00009 0.00207
Zn12 0.00182 -0.00028 -0.00074

Ga13 moved by 0.00071 0.01498 -0.00013; energy -181670.329808
Co1 -0.01408 0.03421 0.02813
Co2 -0.00343 -0.00225 0.00033
Co3 -0.00172 0.00001 -0.00050
Co4 -0.01186 0.02399 0.03084
Ga1 0.00111 0.00157 -0.00165
Ga2 -0.00225 0.00009 0.00060
Ga3 -0.00143 0.00045 0.00020
Ga4 -0.00026 -0.00068 -0.00041
Ga5 -0.00112 0.00111 -0.00016
Ga6 -0.00074 -0.00011 -0.00103
Ga7 0.00109 -0.00348 0.00329
Ga8 0.00211 -0.00089 0.00016
Ga9 0.00446 0.00581 0.00309
Ga10 -0.00091 0.00001 0.00047
Ga11 0.00188 0.00107 -0.00243
Ga12 -0.00193 -0.00446 0.00166
Ga13 0.02887 -0.07959 -0.07272
Ga14 0.00025 0.00120 0.00113
Ga15 -0.00094 -0.00011 0.00070
Ga16 -0.00074 0.00013 -0.00278
Ga17 0.00120 -0.00024 -0.00080
Ga18 -0.00010 0.00131 -0.00064
Ga19 0.00035 0.00115 -0.00127
Ga20 -0.00168 0.00030 0.00271
Ga21 -0.00129 0.00240 -0.00050
Ga22 -0.00103 0.00098 -0.00003
Ga23 -0.00065 0.00049 -0.00203
Ga24 0.00258 -0.00165 0.00130
Ga25 -0.00030 0.00046 -0.00090
Ga26 -0.00247 -0.00456 0.00168
Ga27 0.00737 0.00872 0.00289
Ga28 -0.00475 0.00815 -0.00027
Ga29 0.00046 -0.00017 0.00008
Ga30 0.00189 0.00089 -0.00001
Ga31 -0.00030 -0.00046 0.00061
Ga32 0.00129 -0.00325 0.00289
Zn1 0.00015 -0.00010 0.00054
Zn2 0.00137 -0.00093 -0.00122
Zn3 0.00057 -0.00101 0.00263
Zn4 -0.00189 0.00064 -0.00012
Zn5 0.00094 -0.00111 -0.00061
Zn6 -0.00073 0.00040 0.00044
Zn7 -0.00530 0.00673 -0.00184
Zn8 0.00191 0.00077 -0.00044
Zn9 -0.00139 0.00169 0.00217
Zn10 0.00047 0.00090 0.00213
Zn11 0.00117 -0.00022 0.00215
Zn12 0.00180 -0.00036 -0.00045

Ga13 moved by -0.00071 -0.01498 0.00013; energy -181670.329762
Co1 0.01319 -0.03105 -0.03179
Co2 -0.00272 0.00251 -0.00234
Co3 -0.00024 0.00246 -0.00290
Co4 0.01390 -0.02710 -0.02374
Ga1 0.00106 0.00083 -0.00183
Ga2 -0.00163 0.00025 0.00088
Ga3 -0.00040 -0.00016 0.00081
Ga4 -0.00035 -0.00123 -0.00013
Ga5 -0.00027 0.00172 -0.00050
Ga6 -0.00066 0.00039 -0.00015
Ga7 -0.00355 0.00126 -0.00579
Ga8 0.00250 -0.00102 0.00143
Ga9 -0.00561 -0.00455 -0.00178
Ga10 0.00022 -0.00129 0.00144
Ga11 0.00079 -0.00024 -0.00043
Ga12 0.00290 0.00303 -0.00195
Ga13 -0.02859 0.08170 0.07396
Ga14 -0.00058 -0.00263 -0.00114
Ga15 -0.00143 -0.00063 -0.00325
Ga16 -0.00191 0.00062 0.00255
Ga17 0.00154 -0.00028 -0.00063
Ga18 -0.00063 0.00127 -0.00001
Ga19 -0.00021 0.00143 -0.00037
Ga20 0.00164 -0.00139 -0.00059
Ga21 -0.00205 -0.00221 -0.00143
Ga22 -0.00008 0.00029 0.00067
Ga23 -0.00071 -0.00031 -0.00124
Ga24 0.00241 -0.00281 0.00153
Ga25 -0.00139 -0.00112 0.00233
Ga26 0.00152 0.00416 -0.00245
Ga27 -0.00500 -0.00570 -0.00419
Ga28 0.00642 -0.01035 0.00194
Ga29 0.00111 -0.00167 0.00056
Ga30 0.00058 -0.00086 -0.00033
Ga31 0.00025 0.00006 -0.00008
Ga32 -0.00220 0.00212 -0.00495
Zn1 -0.00020 -0.00044 -0.00064
Zn2 0.00092 -0.00064 -0.00022
Zn3 0.00035 -0.00136 -0.00066
Zn4 -0.00154 0.00051 0.00014
Zn5 0.00117 0.00015 0.00177
Zn6 0.00249 -0.00040 -0.00161
Zn7 0.00353 -0.00600 0.00212
Zn8 0.00149 0.00014 -0.00026
Zn9 -0.00131 0.00148 0.00218
Zn10 0.00011 -0.00027 0.00091
Zn11 0.00122 -0.00037 0.00272
Zn12 0.00196 -0.00033 -0.00056

Ga13 moved by 0.00148 0.00497 0.01407; energy -181670.329115
Co1 -0.02096 0.04427 0.05328
Co2 -0.00343 -0.00177 0.00057
Co3 -0.00123 -0.00041 -0.00035
Co4 -0.02025 0.03429 0.05906
Ga1 0.00118 0.00135 -0.00192
Ga2 -0.00195 0.00007 0.00107
Ga3 -0.00101 -0.00005 0.00047
Ga4 -0.00058 -0.00088 -0.00054
Ga5 -0.00063 0.00143 -0.00039
Ga6 -0.00118 0.00034 -0.00089
Ga7 0.00769 -0.00167 0.01007
Ga8 0.00200 -0.00085 0.00013
Ga9 0.00360 0.00655 0.00076
Ga10 -0.00064 -0.00003 0.00015
Ga11 0.00078 0.00030 -0.00267
Ga12 -0.00628 -0.00120 -0.00015
Ga13 0.04704 -0.09529 -0.15046
Ga14 0.00055 0.00237 0.00198
Ga15 -0.00110 0.00010 0.00195
Ga16 -0.00577 -0.00445 0.00561
Ga17 0.00178 0.00023 -0.00081
Ga18 -0.00048 0.00102 -0.00059
Ga19 -0.00042 0.00108 -0.00093
Ga20 -0.00291 0.00076 0.00314
Ga21 -0.00130 0.00317 0.00072
Ga22 -0.00073 0.00043 0.00031
Ga23 -0.00090 0.00002 -0.00160
Ga24 0.00263 -0.00152 0.00133
Ga25 -0.00135 -0.00044 -0.00063
Ga26 -0.00771 -0.00117 -0.00079
Ga27 0.00649 0.01022 -0.00047
Ga28 -0.00152 0.00276 -0.00103
Ga29 0.00054 -0.00021 -0.00022
Ga30 0.00136 0.00068 -0.00024
Ga31 0.00005 0.00002 0.00070
Ga32 0.00956 -0.00170 0.01039
Zn1 0.00004 -0.00045 0.00051
Zn2 0.00133 -0.00096 -0.00085
Zn3 0.00044 -0.00107 0.00316
Zn4 -0.00170 0.00091 -0.00025
Zn5 -0.00207 -0.00431 0.00554
Zn6 -0.00136 0.00052 0.00076
Zn7 -0.00306 0.00328 -0.00161
Zn8 0.00181 0.00095 -0.00050
Zn9 -0.00143 0.00177 0.00214
Zn10 0.00031 0.00047 0.00221
Zn11 0.00098 -0.00030 0.00196
Zn12 0.00179 -0.00066 -0.00005

Ga13 moved by -0.00148 -0.00497 -0.01407; energy -181670.329103
Co1 0.02116 -0.04340 -0.05854
Co2 -0.00274 0.00209 -0.00257
Co3 -0.00070 0.00284 -0.00306
Co4 0.02097 -0.03518 -0.04959
Ga1 0.00098 0.00104 -0.00156
Ga2 -0.00193 0.00027 0.00040
Ga3 -0.00084 0.00035 0.00053
Ga4 -0.00004 -0.00103 -0.00001
Ga5 -0.00077 0.00142 -0.00027
Ga6 -0.00020 -0.00006 -0.00024
Ga7 -0.01051 -0.00064 -0.01310
Ga8 0.00262 -0.00107 0.00147
Ga9 -0.00470 -0.00531 0.00063
Ga10 -0.00005 -0.00124 0.00179
Ga11 0.00192 0.00055 -0.00021
Ga12 0.00733 -0.00026 -0.00007
Ga13 -0.04653 0.09742 0.15103
Ga14 -0.00087 -0.00374 -0.00199
Ga15 -0.00127 -0.00081 -0.00446
Ga16 0.00298 0.00504 -0.00565
Ga17 0.00096 -0.00075 -0.00063
Ga18 -0.00026 0.00157 -0.00007
Ga19 0.00058 0.00150 -0.00072
Ga20 0.00281 -0.00181 -0.00100
Ga21 -0.00204 -0.00301 -0.00268
Ga22 -0.00039 0.00083 0.00035
Ga23 -0.00046 0.00017 -0.00168
Ga24 0.00235 -0.00294 0.00151
Ga25 -0.00034 -0.00025 0.00212
Ga26 0.00668 0.00081 -0.00005
Ga27 -0.00419 -0.00721 -0.00101
Ga28 0.00297 -0.00463 0.00268
Ga29 0.00104 -0.00164 0.00084
Ga30 0.00111 -0.00065 -0.00010
Ga31 -0.00011 -0.00044 -0.00015
Ga32 -0.01011 0.00064 -0.01193
Zn1 -0.00010 -0.00010 -0.00060
Zn2 0.00097 -0.00062 -0.00060
Zn3 0.00048 -0.00131 -0.00121
Zn4 -0.00172 0.00023 0.00027
Zn5 0.00432 0.00348 -0.00458
Zn6 0.00316 -0.00054 -0.00195
Zn7 0.00149 -0.00283 0.00190
Zn8 0.00160 -0.00004 -0.00021
Zn9 -0.00126 0.00141 0.00221
Zn10 0.00027 0.00017 0.00083
Zn11 0.00140 -0.00030 0.00288
Zn12 0.00196 -0.00002 -0.00094

Ga14 moved by 0.01500 -0.00001 0.00003; energy -181670.329893
Co1 -0.00052 0.00195 -0.00125
Co2 -0.00248 -0.00181 -0.00143
Co3 -0.00058 0.00132 -0.00220
Co4 0.00118 0.00024 0.00525
Ga1 0.00121 0.00136 -0.00112
Ga2 0.00292 0.00393 0.01934
Ga3 -0.00024 0.00105 0.00098
Ga4 -0.00070 -0.00130 -0.00087
Ga5 -0.00044 0.00189 -0.00007
Ga6 0.00028 0.00019 -0.00149
Ga7 -0.00179 -0.00131 -0.00157
Ga8 0.00198 -0.00105 0.00077
Ga9 -0.00054 0.00093 0.00106
Ga10 0.00003 0.00773 -0.00390
Ga11 0.00155 0.00089 -0.00217
Ga12 0.00078 -0.00110 -0.00036
Ga13 0.00002 0.00126 0.00103
Ga14 -0.06196 0.01666 0.00344
Ga15 -0.00570 -0.00093 -0.00177
Ga16 -0.00089 0.00161 0.00002
Ga17 0.00159 -0.00019 -0.00089
Ga18 0.00005 0.00092 -0.00012
Ga19 -0.00006 0.00110 -0.00085
Ga20 0.01938 0.01019 -0.00228
Ga21 -0.00176 -0.00027 -0.00104
Ga22 -0.00051 0.00039 0.00017
Ga23 -0.00078 0.00052 -0.00144
Ga24 0.00251 -0.00226 0.00125
Ga25 -0.00093 -0.00030 0.00186
Ga26 -0.00030 0.00145 0.00014
Ga27 0.02294 -0.01487 -0.02218
Ga28 0.00112 -0.00067 0.00056
Ga29 0.00055 -0.00075 0.00047
Ga30 0.00139 -0.00072 0.00028
Ga31 -0.00058 -0.00050 0.00064
Ga32 0.00088 -0.00203 -0.00162
Zn1 0.00641 -0.00079 0.00104
Zn2 0.00382 -0.00066 -0.00167
Zn3 0.00027 -0.00124 0.00050
Zn4 -0.00176 -0.00038 -0.00124
Zn5 0.00096 -0.00041 0.00074
Zn6 0.00104 0.00016 -0.00043
Zn7 -0.00131 0.00104 0.00577
Zn8 0.00994 -0.02415 0.00034
Zn9 -0.00137 0.00152 0.00215
Zn10 0.00044 0.00037 0.00145
Zn11 0.00054 -0.00085 0.00313
Zn12 0.00139 -0.00014 -0.00042

Ga14 moved by -0.01500 0.00001 -0.00003; energy -181670.329931
Co1 -0.00117 0.00219 -0.00045
Co2 -0.00367 0.00211 -0.00058
Co3 -0.00136 0.00114 -0.00123
Co4 0.00155 -0.00358 0.00052
Ga1 0.00094 0.00106 -0.00234
Ga2 -0.00685 -0.00352 -0.01747
Ga3 -0.00160 -0.00074 0.00002
Ga4 0.00010 -0.00065 0.00030
Ga5 -0.00094 0.00096 -0.00059
Ga6 -0.00165 0.00010 0.00030
Ga7 -0.00072 -0.00095 -0.00099
Ga8 0.00261 -0.00087 0.00083
Ga9 -0.00048 0.00046 0.00036
Ga10 -0.00079 -0.00877 0.00572
Ga11 0.00113 -0.00002 -0.00071
Ga12 0.00032 -0.00038 0.00005
Ga13 0.00057 0.00038 -0.00023
Ga14 0.06112 -0.01816 -0.00298
Ga15 0.00330 0.00032 -0.00088
Ga16 -0.00181 -0.00091 -0.00017
Ga17 0.00114 -0.00035 -0.00055
Ga18 -0.00078 0.00168 -0.00053
Ga19 0.00020 0.00148 -0.00079
Ga20 -0.02016 -0.01197 0.00449
Ga21 -0.00160 0.00046 -0.00089
Ga22 -0.00061 0.00088 0.00049
Ga23 -0.00058 -0.00033 -0.00184
Ga24 0.00248 -0.00219 0.00159
Ga25 -0.00074 -0.00038 -0.00037
Ga26 -0.00081 -0.00179 -0.00086
Ga27 -0.02010 0.01694 0.01976
Ga28 0.00035 -0.00127 0.00108
Ga29 0.00103 -0.00110 0.00015
Ga30 0.00109 0.00074 -0.00064
Ga31 0.00052 0.00009 -0.00010
Ga32 -0.00168 0.00096 -0.00035
Zn1 -0.00613 0.00035 -0.00111
Zn2 -0.00148 -0.00094 0.00028
Zn3 0.00065 -0.00114 0.00149
Zn4 -0.00164 0.00155 0.00127
Zn5 0.00118 -0.00049 0.00034
Zn6 0.00072 -0.00015 -0.00074
Zn7 -0.00022 -0.00053 -0.00549
Zn8 -0.00641 0.02568 -0.00106
Zn9 -0.00132 0.00166 0.00220
Zn10 0.00014 0.00026 0.00158
Zn11 0.00183 0.00025 0.00173
Zn12 0.00237 -0.00052 -0.00059

Ga14 moved by 0.00071 0.01498 -0.00013; energy -181670.329286
Co1 -0.00115 0.00166 -0.00148
Co2 -0.00166 0.00366 -0.00151
Co3 -0.00048 0.00238 -0.00287
Co4 0.00443 0.04060 0.01604
Ga1 0.00063 0.00155 -0.00204
Ga2 0.00103 -0.00053 0.00889
Ga3 -0.00038 0.00288 0.00064
Ga4 0.00043 -0.00037 0.00088
Ga5 -0.00037 0.00236 0.00024
Ga6 -0.00009 -0.00027 -0.00196
Ga7 -0.00211 -0.00101 -0.00160
Ga8 0.00258 -0.00054 0.00085
Ga9 -0.00035 0.00119 0.00088
Ga10 0.01046 0.01101 -0.01124
Ga11 0.00144 0.00062 -0.00070
Ga12 0.00035 -0.00072 0.00001
Ga13 -0.00158 0.00281 0.00311
Ga14 0.01517 -0.14429 -0.01342
Ga15 -0.00556 0.01186 -0.01640
Ga16 -0.00011 0.00300 -0.00173
Ga17 0.00208 0.00085 -0.00029
Ga18 -0.00049 0.00055 0.00068
Ga19 0.00035 0.00152 -0.00050
Ga20 0.01545 0.00365 -0.00126
Ga21 -0.00189 0.00005 -0.00136
Ga22 -0.00084 0.00089 0.00047
Ga23 -0.00075 0.00015 -0.00146
Ga24 0.00253 -0.00263 0.00091
Ga25 0.00028 0.00067 0.00049
Ga26 0.00197 0.00204 0.00076
Ga27 -0.01686 0.00453 0.01305
Ga28 0.00099 -0.00107 0.00120
Ga29 0.00097 -0.00063 -0.00024
Ga30 0.00022 -0.00034 -0.00037
Ga31 -0.00071 -0.00016 -0.00010
Ga32 -0.00330 0.00401 -0.00206
Zn1 0.00015 0.00061 0.00027
Zn2 0.00165 -0.00048 -0.00027
Zn3 0.00049 -0.00121 0.00125
Zn4 -0.00230 0.00046 -0.00043
Zn5 0.00098 -0.00051 0.00084
Zn6 0.00085 0.00016 -0.00057
Zn7 0.00191 -0.00013 0.00698
Zn8 -0.02787 0.04783 -0.00189
Zn9 -0.00157 0.00247 0.00310
Zn10 0.00017 0.00000 0.00148
Zn11 0.00090 -0.00040 0.00282
Zn12 0.00196 -0.00072 -0.00007

Ga14 moved by -0.00071 -0.01498 0.00013; energy -181670.329315
Co1 -0.00056 0.00248 -0.00024
Co2 -0.00446 -0.00330 -0.00052
Co3 -0.00146 0.00006 -0.00053
Co4 -0.00216 -0.04754 -0.01152
Ga1 0.00153 0.00087 -0.00143
Ga2 -0.00505 0.00070 -0.00767
Ga3 -0.00143 -0.00252 0.00037
Ga4 -0.00104 -0.00158 -0.00143
Ga5 -0.00102 0.00048 -0.00090
Ga6 -0.00130 0.00055 0.00077
Ga7 -0.00041 -0.00124 -0.00096
Ga8 0.00203 -0.00138 0.00074
Ga9 -0.00066 0.00018 0.00053
Ga10 -0.01068 -0.01181 0.01262
Ga11 0.00122 0.00027 -0.00219
Ga12 0.00075 -0.00074 -0.00031
Ga13 0.00220 -0.00126 -0.00239
Ga14 -0.01367 0.14388 0.01503
Ga15 0.00329 -0.01309 0.01453
Ga16 -0.00260 -0.00239 0.00161
Ga17 0.00065 -0.00137 -0.00117
Ga18 -0.00023 0.00204 -0.00133
Ga19 -0.00021 0.00104 -0.00115
Ga20 -0.01592 -0.00476 0.00340
Ga21 -0.00146 0.00015 -0.00057
Ga22 -0.00027 0.00038 0.00018
Ga23 -0.00061 0.00004 -0.00181
Ga24 0.00246 -0.00183 0.00193
Ga25 -0.00197 -0.00133 0.00097
Ga26 -0.00314 -0.00245 -0.00153
Ga27 0.01926 -0.00161 -0.01472
Ga28 0.00048 -0.00089 0.00045
Ga29 0.00061 -0.00121 0.00085
Ga30 0.00223 0.00036 0.00003
Ga31 0.00066 -0.00027 0.00064
Ga32 0.00253 -0.00517 0.00011
Zn1 -0.00021 -0.00116 -0.00036
Zn2 0.00064 -0.00111 -0.00119
Zn3 0.00044 -0.00117 0.00074
Zn4 -0.00112 0.00072 0.00047
Zn5 0.00116 -0.00039 0.00023
Zn6 0.00091 -0.00016 -0.00060
Zn7 -0.00351 0.00071 -0.00671
Zn8 0.02956 -0.04440 0.00112
Zn9 -0.00113 0.00073 0.00125
Zn10 0.00041 0.00063 0.00155
Zn11 0.00148 -0.00020 0.00204
Zn12 0.00178 0.00005 -0.00095

Ga14 moved by 0.00148 0.00497 0.01407; energy -181670.329639
Co1 -0.00114 0.00292 -0.00199
Co2 -0.00076 0.00186 -0.00065
Co3 -0.00094 0.00202 -0.00190
Co4 0.00544 0.02159 0.01316
Ga1 0.00101 0.00144 -0.00140
Ga2 0.02029 0.00881 0.04073
Ga3 -0.00019 0.00118 0.00044
Ga4 -0.00095 0.00133 0.00106
Ga5 -0.00048 0.00192 -0.00096
Ga6 -0.00211 -0.00062 0.00276
Ga7 -0.00220 -0.00102 -0.00065
Ga8 0.00192 -0.00038 0.00147
Ga9 -0.00017 0.00031 0.00089
Ga10 -0.00231 -0.00538 0.00360
Ga11 0.00119 0.00083 -0.00097
Ga12 0.00070 -0.00037 0.00007
Ga13 -0.00138 0.00262 0.00304
Ga14 0.00167 -0.06044 -0.07965
Ga15 -0.00234 -0.01083 -0.00023
Ga16 -0.00068 0.00219 -0.00087
Ga17 0.00165 -0.00022 -0.00016
Ga18 -0.00062 0.00191 -0.00011
Ga19 0.00020 0.00099 -0.00041
Ga20 0.00572 0.00122 -0.00328
Ga21 -0.00182 -0.00042 -0.00060
Ga22 -0.00054 0.00076 0.00041
Ga23 -0.00062 0.00008 -0.00190
Ga24 0.00239 -0.00226 0.00140
Ga25 -0.00063 0.00069 0.00020
Ga26 0.00110 0.00257 0.00056
Ga27 -0.02498 0.01271 0.01467
Ga28 0.00052 -0.00170 0.00119
Ga29 0.00063 -0.00218 0.00196
Ga30 0.00073 0.00001 -0.00030
Ga31 0.00006 -0.00060 0.00000
Ga32 -0.00222 0.00066 -0.00177
Zn1 0.00027 0.00048 -0.00214
Zn2 0.00076 -0.00021 -0.00033
Zn3 -0.00013 -0.00119 0.00030
Zn4 -0.00198 -0.00046 -0.00100
Zn5 0.00094 -0.00007 0.00024
Zn6 0.00109 -0.00003 -0.00068
Zn7 0.00551 0.00228 0.01263
Zn8 -0.00699 0.01369 -0.00483
Zn9 -0.00150 0.00200 0.00253
Zn10 0.00038 0.00022 0.00154
Zn11 0.00113 -0.00060 0.00243
Zn12 0.00233 -0.00033 -0.00050

Ga14 moved by -0.00148 -0.00497 -0.01407; energy -181670.329700
Co1 -0.00057 0.00123 0.00028
Co2 -0.00538 -0.00159 -0.00137
Co3 -0.00101 0.00042 -0.00152
Co4 -0.00291 -0.02629 -0.00756
Ga1 0.00116 0.00097 -0.00207
Ga2 -0.02273 -0.00814 -0.03685
Ga3 -0.00165 -0.00088 0.00056
Ga4 0.00034 -0.00327 -0.00161
Ga5 -0.00089 0.00093 0.00030
Ga6 0.00069 0.00090 -0.00392
Ga7 -0.00031 -0.00123 -0.00190
Ga8 0.00269 -0.00154 0.00014
Ga9 -0.00087 0.00107 0.00053
Ga10 0.00161 0.00410 -0.00154
Ga11 0.00150 0.00001 -0.00191
Ga12 0.00040 -0.00110 -0.00039
Ga13 0.00200 -0.00107 -0.00228
Ga14 -0.00394 0.06066 0.07813
Ga15 -0.00005 0.00999 -0.00235
Ga16 -0.00202 -0.00153 0.00074
Ga17 0.00108 -0.00031 -0.00128
Ga18 -0.00010 0.00069 -0.00055
Ga19 -0.00005 0.00158 -0.00123
Ga20 -0.00567 -0.00223 0.00547
Ga21 -0.00153 0.00061 -0.00132
Ga22 -0.00059 0.00051 0.00025
Ga23 -0.00073 0.00011 -0.00136
Ga24 0.00259 -0.00219 0.00144
Ga25 -0.00103 -0.00138 0.00128
Ga26 -0.00224 -0.00296 -0.00130
Ga27 0.02800 -0.01024 -0.01644
Ga28 0.00096 -0.00024 0.00044
Ga29 0.00095 0.00035 -0.00135
Ga30 0.00173 0.00001 -0.00004
Ga31 -0.00013 0.00017 0.00056
Ga32 0.00137 -0.00176 -0.00021
Zn1 -0.00035 -0.00103 0.00205
Zn2 0.00153 -0.00137 -0.00112
Zn3 0.00104 -0.00117 0.00168
Zn4 -0.00145 0.00163 0.00104
Zn5 0.00122 -0.00083 0.00085
Zn6 0.00066 0.00003 -0.00047
Zn7 -0.00741 -0.00194 -0.01297
Zn8 0.01042 -0.01295 0.00393
Zn9 -0.00119 0.00120 0.00183
Zn10 0.00019 0.00041 0.00149
Zn11 0.00124 0.00000 0.00244
Zn12 0.00142 -0.00033 -0.00050

Ga15 moved by 0.01500 -0.00001 0.00003; energy -181670.329926
Co1 -0.00020 0.00199 -0.00028
Co2 -0.00320 0.00036 -0.00111
Co3 -0.00045 0.00148 -0.00229
Co4 0.00351 -0.00111 0.00443
Ga1 0.00104 0.00134 -0.00191
Ga2 0.00088 0.00509 0.00225
Ga3 -0.00098 -0.00006 0.00051
Ga4 -0.00039 -0.00097 -0.00066
Ga5 -0.00058 0.00123 -0.00048
Ga6 -0.00020 -0.00676 -0.00445
Ga7 -0.00165 -0.00134 -0.00174
Ga8 0.00283 -0.00127 0.00096
Ga9 -0.00016 0.00116 0.00075
Ga10 -0.00016 -0.00056 0.00108
Ga11 0.00140 0.00037 -0.00128
Ga12 0.00039 -0.00080 -0.00033
Ga13 0.00015 0.00107 0.00042
Ga14 -0.00465 -0.00500 0.00078
Ga15 -0.05082 0.00383 0.00976
Ga16 -0.00185 0.00550 0.00228
Ga17 -0.00057 0.00055 -0.00106
Ga18 0.00758 0.01016 -0.01401
Ga19 0.00125 0.00133 -0.00142
Ga20 0.00974 -0.00331 0.00490
Ga21 -0.00160 0.00004 -0.00165
Ga22 -0.00035 0.00040 0.00015
Ga23 -0.00063 0.00012 -0.00166
Ga24 0.00268 -0.00229 0.00165
Ga25 -0.00104 -0.00022 0.00096
Ga26 0.00074 0.00108 0.00183
Ga27 0.00171 0.00138 -0.00169
Ga28 0.00059 -0.00098 0.00076
Ga29 0.00051 -0.00100 0.00070
Ga30 0.00098 -0.00005 -0.00007
Ga31 -0.00014 -0.00026 0.00105
Ga32 0.01167 -0.00923 -0.01930
Zn1 -0.00051 0.00062 -0.00043
Zn2 0.00323 -0.00242 -0.00106
Zn3 0.00114 0.00038 0.00335
Zn4 -0.00117 -0.00038 -0.00028
Zn5 0.00097 -0.00069 0.00066
Zn6 0.00081 0.00013 0.00066
Zn7 -0.00045 -0.00032 0.00046
Zn8 0.00159 0.00050 -0.00026
Zn9 -0.00149 0.00177 0.00202
Zn10 0.00001 0.00023 0.00206
Zn11 0.01696 0.00088 0.00571
Zn12 0.00088 -0.00396 0.00725

Ga15 moved by -0.01500 0.00001 -0.00003; energy -181670.330091
Co1 -0.00149 0.00217 -0.00147
Co2 -0.00297 -0.00007 -0.00090
Co3 -0.00148 0.00097 -0.00113
Co4 -0.00066 -0.00244 0.00137
Ga1 0.00112 0.00106 -0.00159
Ga2 -0.00485 -0.00467 -0.00076
Ga3 -0.00087 0.00036 0.00049
Ga4 -0.00023 -0.00094 0.00012
Ga5 -0.00080 0.00160 -0.00018
Ga6 -0.00108 0.00707 0.00334
Ga7 -0.00088 -0.00091 -0.00081
Ga8 0.00179 -0.00063 0.00064
Ga9 -0.00087 0.00022 0.00068
Ga10 -0.00052 -0.00071 0.00086
Ga11 0.00129 0.00049 -0.00160
Ga12 0.00071 -0.00067 0.00002
Ga13 0.00045 0.00055 0.00038
Ga14 0.00436 0.00349 -0.00074
Ga15 0.04685 -0.00390 -0.01276
Ga16 -0.00077 -0.00481 -0.00241
Ga17 0.00333 -0.00102 -0.00037
Ga18 -0.00839 -0.00781 0.01389
Ga19 -0.00110 0.00120 -0.00024
Ga20 -0.00995 0.00236 -0.00303
Ga21 -0.00175 0.00013 -0.00028
Ga22 -0.00077 0.00085 0.00051
Ga23 -0.00073 0.00007 -0.00161
Ga24 0.00231 -0.00216 0.00120
Ga25 -0.00064 -0.00046 0.00052
Ga26 -0.00186 -0.00144 -0.00255
Ga27 0.00046 0.00141 0.00019
Ga28 0.00088 -0.00097 0.00087
Ga29 0.00106 -0.00084 -0.00008
Ga30 0.00150 0.00009 -0.00028
Ga31 0.00008 -0.00015 -0.00053
Ga32 -0.01214 0.00772 0.01665
Zn1 0.00046 -0.00115 0.00034
Zn2 -0.00089 0.00088 -0.00040
Zn3 -0.00022 -0.00274 -0.00134
Zn4 -0.00227 0.00155 0.00032
Zn5 0.00119 -0.00020 0.00043
Zn6 0.00096 -0.00012 -0.00183
Zn7 -0.00114 0.00083 -0.00015
Zn8 0.00182 0.00041 -0.00046
Zn9 -0.00119 0.00142 0.00234
Zn10 0.00057 0.00040 0.00099
Zn11 -0.01350 -0.00163 -0.00057
Zn12 0.00281 0.00318 -0.00807

Ga15 moved by 0.00071 0.01498 -0.00013; energy -181670.330026
Co1 -0.00042 0.00247 -0.00088
Co2 -0.00366 -0.00062 -0.00097
Co3 -0.00083 0.00159 -0.00204
Co4 0.00245 0.00036 0.00327
Ga1 0.00144 0.00160 -0.00219
Ga2 0.00869 0.01467 0.00419
Ga3 -0.00112 -0.00035 0.00034
Ga4 -0.00161 -0.00015 -0.00062
Ga5 -0.00058 0.00170 -0.00023
Ga6 -0.00611 0.00234 0.00951
Ga7 -0.00152 -0.00094 -0.00177
Ga8 0.00250 -0.00148 0.00115
Ga9 -0.00030 0.00075 0.00061
Ga10 0.00023 -0.00074 0.00121
Ga11 0.00150 0.00076 -0.00089
Ga12 0.00052 -0.00072 -0.00032
Ga13 -0.00026 0.00109 0.00082
Ga14 -0.00099 0.01185 -0.01572
Ga15 0.00008 -0.04550 0.00274
Ga16 0.00249 0.00879 0.00481
Ga17 0.00027 0.00163 -0.00061
Ga18 0.00627 0.00124 -0.00754
Ga19 0.00197 0.00312 -0.00202
Ga20 -0.00172 -0.00228 0.00027
Ga21 -0.00141 0.00026 -0.00008
Ga22 -0.00077 0.00027 0.00056
Ga23 -0.00005 0.00048 -0.00182
Ga24 0.00233 -0.00210 0.00130
Ga25 -0.00064 -0.00051 0.00074
Ga26 0.00048 -0.00020 0.00048
Ga27 0.00066 0.00182 -0.00235
Ga28 0.00088 -0.00078 0.00070
Ga29 0.00067 -0.00115 0.00059
Ga30 0.00131 0.00039 -0.00009
Ga31 0.00067 -0.00063 0.00014
Ga32 -0.01277 -0.00010 0.00814
Zn1 0.00016 0.00030 -0.00008
Zn2 0.00116 -0.00005 -0.00077
Zn3 0.00174 -0.00114 0.00234
Zn4 -0.00097 -0.00046 0.00055
Zn5 0.00123 -0.00026 0.00026
Zn6 0.00050 0.00006 -0.00020
Zn7 -0.00087 0.00023 -0.00009
Zn8 0.00165 -0.00041 -0.00009
Zn9 -0.00123 0.00036 0.00163
Zn10 0.00010 0.00039 0.00236
Zn11 -0.00004 -0.00153 0.00240
Zn12 -0.00408 0.00359 -0.00972

Ga15 moved by -0.00071 -0.01498 0.00013; energy -181670.330057
Co1 -0.00128 0.00166 -0.00083
Co2 -0.00248 0.00094 -0.00105
Co3 -0.00110 0.00087 -0.00137
Co4 0.00022 -0.00380 0.00256
Ga1 0.00072 0.00080 -0.00132
Ga2 -0.01215 -0.01338 -0.00245
Ga3 -0.00072 0.00066 0.00065
Ga4 0.00101 -0.00177 0.00005
Ga5 -0.00081 0.00115 -0.00042
Ga6 0.00460 -0.00202 -0.01036
Ga7 -0.00102 -0.00131 -0.00080
Ga8 0.00210 -0.00041 0.00046
Ga9 -0.00072 0.00064 0.00081
Ga10 -0.00093 -0.00054 0.00076
Ga11 0.00120 0.00008 -0.00197
Ga12 0.00058 -0.00075 0.00000
Ga13 0.00085 0.00053 -0.00001
Ga14 0.00060 -0.01276 0.01510
Ga15 -0.00276 0.04323 -0.00562
Ga16 -0.00529 -0.00839 -0.00521
Ga17 0.00252 -0.00219 -0.00082
Ga18 -0.00706 0.00151 0.00700
Ga19 -0.00189 -0.00054 0.00038
Ga20 0.00172 0.00115 0.00188
Ga21 -0.00194 -0.00007 -0.00185
Ga22 -0.00035 0.00099 0.00010
Ga23 -0.00130 -0.00033 -0.00145
Ga24 0.00266 -0.00236 0.00153
Ga25 -0.00105 -0.00017 0.00073
Ga26 -0.00157 -0.00015 -0.00119
Ga27 0.00150 0.00096 0.00086
Ga28 0.00059 -0.00115 0.00094
Ga29 0.00090 -0.00070 0.00004
Ga30 0.00115 -0.00037 -0.00026
Ga31 -0.00074 0.00021 0.00040
Ga32 0.01199 -0.00089 -0.01015
Zn1 -0.00018 -0.00082 -0.00003
Zn2 0.00115 -0.00154 -0.00069
Zn3 -0.00081 -0.00124 -0.00036
Zn4 -0.00246 0.00160 -0.00054
Zn5 0.00092 -0.00064 0.00082
Zn6 0.00126 -0.00004 -0.00095
Zn7 -0.00071 0.00028 0.00039
Zn8 0.00176 0.00132 -0.00064
Zn9 -0.00147 0.00283 0.00273
Zn10 0.00048 0.00023 0.00070
Zn11 0.00233 0.00095 0.00245
Zn12 0.00799 -0.00426 0.00901

Ga15 moved by 0.00148 0.00497 0.01407; energy -181670.329547
Co1 -0.00059 0.00179 -0.00095
Co2 -0.00381 -0.00058 -0.00061
Co3 -0.00090 0.00190 -0.00116
Co4 0.00806 0.00081 0.04104
Ga1 0.00168 0.00205 -0.00165
Ga2 0.00427 0.00916 0.00092
Ga3 -0.00099 -0.00018 0.00052
Ga4 -0.00124 -0.00156 -0.00011
Ga5 -0.00056 0.00289 0.00034
Ga6 -0.00859 0.01222 0.01454
Ga7 -0.00172 -0.00102 -0.00294
Ga8 0.00292 -0.00155 0.00079
Ga9 -0.00045 0.00086 0.00121
Ga10 -0.00002 -0.00047 0.00136
Ga11 0.00135 0.00071 -0.00073
Ga12 0.00032 -0.00103 -0.00027
Ga13 -0.00163 0.00287 0.00319
Ga14 -0.00122 -0.01141 0.00120
Ga15 0.00633 -0.01215 -0.11113
Ga16 0.00373 0.01194 0.00374
Ga17 0.00060 -0.00106 -0.00083
Ga18 -0.01239 -0.00575 0.01360
Ga19 0.00096 0.00076 -0.00128
Ga20 0.00650 -0.00392 0.00197
Ga21 -0.00257 -0.00043 -0.00160
Ga22 -0.00081 0.00056 0.00042
Ga23 -0.00070 0.00077 -0.00117
Ga24 0.00285 -0.00297 0.00196
Ga25 -0.00037 -0.00022 0.00145
Ga26 0.00329 0.00150 0.00208
Ga27 -0.00123 0.00013 0.00219
Ga28 0.00059 -0.00109 0.00072
Ga29 0.00039 -0.00114 0.00019
Ga30 0.00120 0.00027 -0.00015
Ga31 0.00119 -0.00145 0.00023
Ga32 -0.02262 0.00888 0.00949
Zn1 -0.00070 -0.00041 -0.00045
Zn2 0.00082 0.00069 0.00003
Zn3 0.00207 0.00002 0.00356
Zn4 -0.00146 -0.00045 0.00023
Zn5 0.00113 -0.00045 0.00080
Zn6 0.00101 0.00014 -0.00166
Zn7 -0.00005 -0.00136 0.00099
Zn8 0.00134 0.00070 -0.00012
Zn9 -0.00149 0.00104 0.00201
Zn10 0.00062 0.00031 0.00098
Zn11 0.00424 -0.00093 0.00310
Zn12 0.00867 -0.01138 0.01191

Ga15 moved by -0.00148 -0.00497 -0.01407; energy -181670.329584
Co1 -0.00114 0.00233 -0.00080
Co2 -0.00234 0.00087 -0.00141
Co3 -0.00104 0.00055 -0.00224
Co4 -0.00595 -0.00439 -0.03877
Ga1 0.00049 0.00036 -0.00183
Ga2 -0.00810 -0.00857 0.00048
Ga3 -0.00086 0.00048 0.00047
Ga4 0.00063 -0.00034 -0.00041
Ga5 -0.00083 -0.00004 -0.00097
Ga6 0.00682 -0.01136 -0.01504
Ga7 -0.00085 -0.00123 0.00038
Ga8 0.00171 -0.00041 0.00081
Ga9 -0.00056 0.00053 0.00021
Ga10 -0.00068 -0.00081 0.00057
Ga11 0.00135 0.00015 -0.00214
Ga12 0.00079 -0.00044 -0.00004
Ga13 0.00225 -0.00129 -0.00250
Ga14 0.00093 0.01011 -0.00116
Ga15 -0.00813 0.01175 0.11155
Ga16 -0.00658 -0.01169 -0.00402
Ga17 0.00213 0.00054 -0.00062
Ga18 0.01138 0.00813 -0.01401
Ga19 -0.00082 0.00183 -0.00038
Ga20 -0.00667 0.00287 0.00016
Ga21 -0.00077 0.00061 -0.00030
Ga22 -0.00031 0.00070 0.00023
Ga23 -0.00066 -0.00056 -0.00211
Ga24 0.00214 -0.00149 0.00088
Ga25 -0.00131 -0.00046 0.00002
Ga26 -0.00448 -0.00188 -0.00287
Ga27 0.00344 0.00268 -0.00372
Ga28 0.00088 -0.00084 0.00091
Ga29 0.00118 -0.00070 0.00042
Ga30 0.00127 -0.00025 -0.00021
Ga31 -0.00126 0.00106 0.00031
Ga32 0.02250 -0.01026 -0.01183
Zn1 0.00065 -0.00014 0.00035
Zn2 0.00148 -0.00227 -0.00148
Zn3 -0.00115 -0.00241 -0.00158
Zn4 -0.00197 0.00161 -0.00021
Zn5 0.00102 -0.00044 0.00028
Zn6 0.00074 -0.00012 0.00050
Zn7 -0.00155 0.00190 -0.00074
Zn8 0.00207 0.00021 -0.00059
Zn9 -0.00121 0.00213 0.00233
Zn10 -0.00006 0.00032 0.00208
Zn11 -0.00184 0.00032 0.00170
Zn12 -0.00475 0.01034 -0.01264

Ga16 moved by 0.01500 -0.00001 0.00003; energy -181670.329903
Co1 -0.00057 0.00247 0.00025
Co2 -0.00204 -0.00250 -0.00050
Co3 -0.00131 0.00083 -0.00165
Co4 0.00330 0.00318 -0.00104
Ga1 0.00084 0.00170 -0.00286
Ga2 -0.00178 0.00010 0.00055
Ga3 0.00875 -0.02002 -0.00289
Ga4 -0.00001 0.00004 -0.00084
Ga5 -0.00029 0.00168 -0.00036
Ga6 -0.00024 0.00001 -0.00033
Ga7 -0.00103 -0.00098 -0.00135
Ga8 0.00234 -0.00059 0.00017
Ga9 -0.00053 0.00030 0.00095
Ga10 -0.00009 -0.00036 0.00075
Ga11 0.00086 0.00753 0.00140
Ga12 0.00041 -0.00097 -0.00104
Ga13 0.00019 0.00134 -0.00444
Ga14 0.00032 0.00051 0.00022
Ga15 -0.00176 0.00358 0.00288
Ga16 -0.05720 0.01103 -0.01563
Ga17 0.00052 -0.00099 0.01073
Ga18 -0.00058 0.00176 -0.00056
Ga19 0.00421 0.00032 -0.01121
Ga20 0.00072 -0.00179 0.00062
Ga21 -0.00172 0.00042 -0.00116
Ga22 0.00016 0.00083 -0.00059
Ga23 -0.00228 -0.00045 -0.00001
Ga24 0.00275 -0.00218 0.00104
Ga25 -0.00093 -0.00063 0.00079
Ga26 0.00955 -0.01243 0.01647
Ga27 0.00175 0.00122 -0.00053
Ga28 0.00064 -0.00142 0.00089
Ga29 0.00049 -0.00095 0.00045
Ga30 0.00158 0.00043 -0.00020
Ga31 0.01599 0.00018 0.00267
Ga32 0.01253 0.00572 -0.00077
Zn1 -0.00005 -0.00099 -0.00013
Zn2 0.00086 -0.00089 -0.00056
Zn3 0.00056 -0.00111 0.00116
Zn4 -0.00162 0.00070 0.00051
Zn5 0.00057 -0.00051 0.00073
Zn6 0.00093 -0.00018 -0.00038
Zn7 -0.00087 0.00094 -0.00028
Zn8 0.00168 0.00093 -0.00041
Zn9 -0.00150 0.00219 0.00248
Zn10 0.00051 0.00027 0.00142
Zn11 0.00091 -0.00008 0.00224
Zn12 0.00250 -0.00021 0.00037

Ga16 moved by -0.01500 0.00001 -0.00003; energy -181670.329998
Co1 -0.00114 0.00166 -0.00197
Co2 -0.00414 0.00275 -0.00152
Co3 -0.00062 0.00162 -0.00176
Co4 -0.00094 -0.00676 0.00675
Ga1 0.00133 0.00067 -0.00062
Ga2 -0.00211 0.00023 0.00093
Ga3 -0.01068 0.01989 0.00388
Ga4 -0.00060 -0.00195 0.00031
Ga5 -0.00110 0.00117 -0.00033
Ga6 -0.00116 0.00030 -0.00085
Ga7 -0.00149 -0.00129 -0.00120
Ga8 0.00226 -0.00134 0.00145
Ga9 -0.00050 0.00108 0.00047
Ga10 -0.00059 -0.00091 0.00118
Ga11 0.00190 -0.00685 -0.00437
Ga12 0.00069 -0.00049 0.00075
Ga13 0.00037 0.00026 0.00521
Ga14 -0.00061 -0.00193 -0.00025
Ga15 -0.00067 -0.00434 -0.00543
Ga16 0.05600 -0.00983 0.01566
Ga17 0.00208 0.00045 -0.01212
Ga18 -0.00014 0.00082 -0.00009
Ga19 -0.00427 0.00219 0.01007
Ga20 -0.00076 0.00068 0.00149
Ga21 -0.00163 -0.00023 -0.00077
Ga22 -0.00127 0.00043 0.00126
Ga23 0.00095 0.00065 -0.00326
Ga24 0.00224 -0.00230 0.00179
Ga25 -0.00076 -0.00004 0.00068
Ga26 -0.01085 0.01247 -0.01776
Ga27 0.00042 0.00155 -0.00099
Ga28 0.00083 -0.00053 0.00073
Ga29 0.00108 -0.00089 0.00018
Ga30 0.00090 -0.00039 -0.00014
Ga31 -0.01700 -0.00095 -0.00223
Ga32 -0.01305 -0.00653 -0.00122
Zn1 -0.00001 0.00044 0.00004
Zn2 0.00145 -0.00068 -0.00088
Zn3 0.00035 -0.00125 0.00082
Zn4 -0.00180 0.00044 -0.00050
Zn5 0.00159 -0.00039 0.00035
Zn6 0.00083 0.00019 -0.00079
Zn7 -0.00072 -0.00042 0.00058
Zn8 0.00171 -0.00003 -0.00030
Zn9 -0.00120 0.00098 0.00188
Zn10 0.00006 0.00035 0.00162
Zn11 0.00148 -0.00049 0.00265
Zn12 0.00127 -0.00046 -0.00138

Ga16 moved by 0.00071 0.01498 -0.00013; energy -181670.329477
Co1 -0.00070 0.00331 0.00061
Co2 -0.00012 0.00128 -0.00109
Co3 -0.00087 0.00041 -0.00166
Co4 0.00587 0.03691 -0.01135
Ga1 0.00152 0.00161 -0.00216
Ga2 -0.00124 -0.00038 -0.00027
Ga3 -0.02306 0.03781 0.00111
Ga4 -0.00020 0.00108 -0.00099
Ga5 -0.00092 0.00106 -0.00050
Ga6 -0.00071 0.00023 -0.00052
Ga7 -0.00145 -0.00125 -0.00106
Ga8 0.00200 -0.00047 0.00094
Ga9 -0.00059 0.00057 0.00068
Ga10 0.00045 -0.00145 0.00020
Ga11 0.01068 0.01199 0.00933
Ga12 0.00199 -0.00022 -0.00015
Ga13 0.00293 0.00042 -0.00509
Ga14 0.00114 0.00204 0.00091
Ga15 0.00400 0.00838 0.00814
Ga16 0.00556 -0.12273 0.03021
Ga17 -0.00136 0.00179 -0.01644
Ga18 -0.00150 0.00149 -0.00028
Ga19 0.00021 0.00082 -0.00254
Ga20 -0.00376 0.00456 0.00159
Ga21 -0.00175 -0.00006 -0.00062
Ga22 -0.00016 0.00068 0.00004
Ga23 -0.00080 0.00075 -0.00034
Ga24 0.00249 -0.00196 0.00114
Ga25 -0.00122 -0.00027 0.00062
Ga26 -0.01659 0.00185 -0.01531
Ga27 0.00268 0.00285 -0.00153
Ga28 0.00023 -0.00112 0.00127
Ga29 0.00059 -0.00012 0.00041
Ga30 0.00202 0.00024 -0.00068
Ga31 0.00251 0.00300 0.00146
Ga32 0.00822 0.00096 -0.00113
Zn1 -0.00067 0.00001 0.00013
Zn2 0.00075 -0.00095 -0.00078
Zn3 0.00044 -0.00123 0.00078
Zn4 -0.00204 0.00083 0.00015
Zn5 0.00104 0.00016 0.00039
Zn6 0.00093 0.00036 -0.00036
Zn7 -0.00181 0.00153 -0.00101
Zn8 0.00163 0.00167 0.00003
Zn9 -0.00189 0.00178 0.00238
Zn10 0.00041 0.00009 0.00165
Zn11 -0.00009 0.00017 0.00205
Zn12 0.00324 -0.00046 -0.00036

Ga16 moved by -0.00071 -0.01498 0.00013; energy -181670.329435
Co1 -0.00101 0.00084 -0.00231
Co2 -0.00609 -0.00105 -0.00092
Co3 -0.00106 0.00203 -0.00177
Co4 -0.00266 -0.03759 0.01564
Ga1 0.00063 0.00077 -0.00133
Ga2 -0.00264 0.00067 0.00174
Ga3 0.02259 -0.03948 -0.00012
Ga4 -0.00043 -0.00306 0.00048
Ga5 -0.00047 0.00178 -0.00016
Ga6 -0.00068 0.00005 -0.00067
Ga7 -0.00107 -0.00100 -0.00149
Ga8 0.00259 -0.00146 0.00066
Ga9 -0.00043 0.00081 0.00074
Ga10 -0.00112 0.00017 0.00175
Ga11 -0.00838 -0.01165 -0.01278
Ga12 -0.00088 -0.00124 -0.00015
Ga13 -0.00232 0.00116 0.00585
Ga14 -0.00142 -0.00340 -0.00094
Ga15 -0.00619 -0.00877 -0.01033
Ga16 -0.00996 0.12276 -0.02844
Ga17 0.00415 -0.00219 0.01511
Ga18 0.00078 0.00109 -0.00040
Ga19 -0.00003 0.00175 0.00084
Ga20 0.00363 -0.00559 0.00053
Ga21 -0.00160 0.00025 -0.00131
Ga22 -0.00095 0.00059 0.00061
Ga23 -0.00058 -0.00059 -0.00293
Ga24 0.00251 -0.00250 0.00170
Ga25 -0.00047 -0.00041 0.00085
Ga26 0.01524 -0.00228 0.01429
Ga27 -0.00045 -0.00001 -0.00001
Ga28 0.00126 -0.00084 0.00037
Ga29 0.00097 -0.00173 0.00021
Ga30 0.00047 -0.00019 0.00034
Ga31 -0.00261 -0.00343 -0.00090
Ga32 -0.00885 -0.00207 -0.00085
Zn1 0.00061 -0.00055 -0.00023
Zn2 0.00155 -0.00063 -0.00067
Zn3 0.00048 -0.00113 0.00119
Zn4 -0.00140 0.00034 -0.00013
Zn5 0.00111 -0.00105 0.00069
Zn6 0.00083 -0.00035 -0.00079
Zn7 0.00022 -0.00097 0.00126
Zn8 0.00176 -0.00081 -0.00073
Zn9 -0.00080 0.00139 0.00197
Zn10 0.00017 0.00054 0.00140
Zn11 0.00247 -0.00075 0.00281
Zn12 0.00052 -0.00022 -0.00065

Ga16 moved by 0.00148 0.00497 0.01407; energy -181670.329867
Co1 -0.00030 0.00229 -0.00002
Co2 -0.00416 -0.00102 -0.00016
Co3 -0.00099 0.00047 -0.00246
Co4 -0.00164 -0.00015 0.00647
Ga1 0.00078 0.00160 -0.00242
Ga2 -0.00189 0.00038 0.00067
Ga3 -0.00799 0.00721 -0.00511
Ga4 0.00010 -0.00074 0.00009
Ga5 -0.00093 0.00117 0.00009
Ga6 -0.00087 0.00004 -0.00017
Ga7 -0.00105 -0.00108 -0.00099
Ga8 0.00293 -0.00039 0.00047
Ga9 -0.00031 0.00186 0.00209
Ga10 0.00006 -0.00129 0.00093
Ga11 0.00905 0.01335 0.01119
Ga12 0.00001 -0.00144 -0.00127
Ga13 -0.00350 -0.00148 0.00507
Ga14 0.00040 -0.00129 0.00005
Ga15 0.00273 0.00762 0.00424
Ga16 -0.01778 -0.01129 -0.06237
Ga17 0.01062 -0.01011 0.02036
Ga18 -0.00099 0.00300 0.00260
Ga19 -0.00986 0.00065 0.00750
Ga20 -0.00115 0.00061 0.00015
Ga21 -0.00137 0.00016 -0.00136
Ga22 -0.00054 -0.00004 0.00042
Ga23 -0.00045 0.00071 -0.00255
Ga24 0.00233 -0.00189 0.00149
Ga25 -0.00086 -0.00053 0.00069
Ga26 0.01482 -0.01215 0.01134
Ga27 0.00101 0.00152 -0.00017
Ga28 0.00029 -0.00106 0.00068
Ga29 0.00061 -0.00048 0.00002
Ga30 0.00213 0.00090 0.00008
Ga31 0.00253 0.00000 -0.00205
Ga32 0.00252 0.00048 -0.00293
Zn1 -0.00052 -0.00017 0.00003
Zn2 0.00100 -0.00081 -0.00080
Zn3 0.00055 -0.00155 0.00118
Zn4 -0.00151 0.00051 0.00031
Zn5 0.00104 -0.00036 0.00053
Zn6 0.00081 0.00022 -0.00059
Zn7 -0.00053 0.00065 0.00054
Zn8 0.00101 0.00033 -0.00032
Zn9 -0.00114 0.00252 0.00115
Zn10 0.00019 0.00046 0.00188
Zn11 0.00025 -0.00001 0.00220
Zn12 0.00257 0.00063 0.00123

Ga16 moved by -0.00148 -0.00497 -0.01407; energy -181670.329926
Co1 -0.00141 0.00184 -0.00173
Co2 -0.00201 0.00129 -0.00186
Co3 -0.00095 0.00198 -0.00096
Co4 0.00422 -0.00363 -0.00073
Ga1 0.00140 0.00080 -0.00107
Ga2 -0.00200 -0.00007 0.00081
Ga3 0.00616 -0.00680 0.00627
Ga4 -0.00073 -0.00119 -0.00062
Ga5 -0.00046 0.00169 -0.00076
Ga6 -0.00053 0.00023 -0.00101
Ga7 -0.00147 -0.00118 -0.00156
Ga8 0.00167 -0.00153 0.00112
Ga9 -0.00070 -0.00051 -0.00073
Ga10 -0.00074 0.00002 0.00101
Ga11 -0.00679 -0.01331 -0.01456
Ga12 0.00106 -0.00001 0.00097
Ga13 0.00418 0.00314 -0.00435
Ga14 -0.00071 -0.00014 -0.00008
Ga15 -0.00498 -0.00800 -0.00663
Ga16 0.01563 0.01303 0.06133
Ga17 -0.00744 0.00893 -0.02085
Ga18 0.00024 -0.00040 -0.00322
Ga19 0.00959 0.00179 -0.00888
Ga20 0.00111 -0.00173 0.00194
Ga21 -0.00197 0.00003 -0.00056
Ga22 -0.00056 0.00132 0.00025
Ga23 -0.00091 -0.00050 -0.00072
Ga24 0.00266 -0.00258 0.00135
Ga25 -0.00083 -0.00014 0.00079
Ga26 -0.01627 0.01216 -0.01223
Ga27 0.00116 0.00126 -0.00135
Ga28 0.00120 -0.00088 0.00096
Ga29 0.00095 -0.00137 0.00059
Ga30 0.00036 -0.00086 -0.00043
Ga31 -0.00257 -0.00043 0.00267
Ga32 -0.00337 -0.00161 0.00092
Zn1 0.00046 -0.00037 -0.00013
Zn2 0.00130 -0.00077 -0.00063
Zn3 0.00038 -0.00081 0.00080
Zn4 -0.00191 0.00065 -0.00029
Zn5 0.00111 -0.00054 0.00056
Zn6 0.00094 -0.00019 -0.00057
Zn7 -0.00105 -0.00014 -0.00025
Zn8 0.00239 0.00059 -0.00039
Zn9 -0.00155 0.00067 0.00320
Zn10 0.00039 0.00015 0.00115
Zn11 0.00214 -0.00056 0.00268
Zn12 0.00122 -0.00131 -0.00222

Ga17 moved by 0.01500 -0.00001 0.00003; energy -181670.329751
Co1 -0.00077 0.00189 -0.00090
Co2 -0.00163 0.00028 -0.00137
Co3 -0.00109 0.00123 -0.00116
Co4 0.00290 -0.00147 0.00318
Ga1 0.00315 0.00081 -0.00298
Ga2 -0.00170 0.00066 0.00027
Ga3 -0.00130 -0.00031 -0.00116
Ga4 -0.00013 0.01313 0.00146
Ga5 -0.00076 0.00144 -0.00049
Ga6 -0.00027 -0.00041 -0.00091
Ga7 -0.00165 -0.00117 -0.00130
Ga8 0.00153 -0.00094 0.00127
Ga9 -0.00048 0.00081 0.00029
Ga10 0.00014 -0.00090 0.00072
Ga11 0.00179 0.00068 -0.00183
Ga12 0.00065 -0.00040 -0.00005
Ga13 0.00005 0.00065 0.00090
Ga14 0.00007 0.00001 0.00002
Ga15 -0.00313 -0.00141 -0.00151
Ga16 -0.00204 -0.00232 0.01056
Ga17 -0.08949 -0.01728 -0.02580
Ga18 0.00152 -0.00243 -0.00102
Ga19 0.03717 -0.00666 0.00153
Ga20 -0.00014 -0.00014 0.00097
Ga21 -0.00169 -0.00007 -0.00091
Ga22 -0.00063 0.00079 0.00080
Ga23 0.03347 -0.01085 0.01926
Ga24 0.00211 -0.00234 0.00041
Ga25 -0.00080 -0.00031 0.00074
Ga26 -0.00071 -0.00015 -0.00115
Ga27 0.00143 0.00169 -0.00126
Ga28 0.00030 -0.00112 0.00110
Ga29 0.00090 -0.00078 0.00046
Ga30 0.00110 0.00018 -0.00001
Ga31 0.00248 -0.00070 -0.00060
Ga32 0.00069 -0.00038 -0.00102
Zn1 -0.00012 -0.00064 -0.00017
Zn2 0.00103 -0.00146 -0.00100
Zn3 0.00063 -0.00087 0.00102
Zn4 -0.00200 -0.00079 0.00098
Zn5 0.00100 -0.00050 0.00056
Zn6 0.00105 -0.00004 -0.00045
Zn7 -0.00068 0.00014 0.00029
Zn8 0.00272 0.00101 0.00029
Zn9 0.00624 0.00930 -0.01356
Zn10 0.00025 -0.00001 0.00069
Zn11 0.00089 0.00195 0.00198
Zn12 0.00597 0.02020 0.01089

Ga17 moved by -0.01500 0.00001 -0.00003; energy -181670.329628
Co1 -0.00092 0.00227 -0.00081
Co2 -0.00449 0.00002 -0.00062
Co3 -0.00082 0.00120 -0.00222
Co4 -0.00031 -0.00210 0.00253
Ga1 -0.00101 0.00154 -0.00054
Ga2 -0.00218 -0.00032 0.00119
Ga3 -0.00061 0.00069 0.00227
Ga4 -0.00032 -0.01507 -0.00197
Ga5 -0.00061 0.00140 -0.00017
Ga6 -0.00112 0.00070 -0.00026
Ga7 -0.00087 -0.00108 -0.00123
Ga8 0.00307 -0.00093 0.00035
Ga9 -0.00053 0.00059 0.00112
Ga10 -0.00082 -0.00039 0.00120
Ga11 0.00089 0.00017 -0.00106
Ga12 0.00045 -0.00107 -0.00026
Ga13 0.00056 0.00095 -0.00013
Ga14 -0.00038 -0.00140 -0.00004
Ga15 0.00077 0.00066 -0.00102
Ga16 -0.00049 0.00301 -0.01082
Ga17 0.09289 0.01667 0.02269
Ga18 -0.00229 0.00510 0.00038
Ga19 -0.03906 0.00980 -0.00340
Ga20 0.00008 -0.00096 0.00114
Ga21 -0.00165 0.00028 -0.00102
Ga22 -0.00051 0.00049 -0.00013
Ga23 -0.03339 0.01049 -0.02127
Ga24 0.00290 -0.00214 0.00243
Ga25 -0.00089 -0.00036 0.00073
Ga26 -0.00043 -0.00021 0.00040
Ga27 0.00075 0.00112 -0.00027
Ga28 0.00116 -0.00082 0.00053
Ga29 0.00068 -0.00108 0.00015
Ga30 0.00136 -0.00015 -0.00036
Ga31 -0.00259 0.00027 0.00110
Ga32 -0.00154 -0.00070 -0.00097
Zn1 0.00006 0.00009 0.00007
Zn2 0.00127 -0.00015 -0.00045
Zn3 0.00029 -0.00151 0.00097
Zn4 -0.00143 0.00193 -0.00094
Zn5 0.00116 -0.00041 0.00053
Zn6 0.00071 0.00006 -0.00071
Zn7 -0.00090 0.00038 0.00000
Zn8 0.00070 -0.00012 -0.00102
Zn9 -0.00904 -0.00638 0.01838
Zn10 0.00034 0.00062 0.00235
Zn11 0.00148 -0.00255 0.00289
Zn12 -0.00235 -0.02059 -0.01170

Ga17 moved by 0.00071 0.01498 -0.00013; energy -181670.329793
Co1 -0.00029 0.00228 -0.00052
Co2 -0.00210 0.00058 -0.00123
Co3 -0.00125 0.00150 -0.00089
Co4 0.00072 0.00027 0.00190
Ga1 -0.00225 0.00186 -0.00057
Ga2 -0.00083 -0.00052 0.00095
Ga3 -0.00324 0.00056 0.01136
Ga4 0.01371 0.03713 0.00164
Ga5 -0.00037 0.00054 0.00062
Ga6 0.00053 -0.00004 -0.00089
Ga7 -0.00147 -0.00069 -0.00111
Ga8 0.00264 0.00059 0.00094
Ga9 -0.00032 0.00100 0.00054
Ga10 -0.00080 -0.00039 -0.00028
Ga11 0.00180 0.00018 -0.00199
Ga12 0.00094 -0.00055 -0.00025
Ga13 0.00001 0.00084 0.00095
Ga14 -0.00005 0.00043 -0.00037
Ga15 -0.00049 0.00150 -0.00289
Ga16 -0.00221 0.00222 -0.01058
Ga17 -0.01959 -0.07734 -0.00589
Ga18 -0.00341 0.00293 0.00142
Ga19 -0.00630 -0.00259 -0.00099
Ga20 -0.00016 -0.00077 0.00094
Ga21 -0.00231 0.00087 -0.00206
Ga22 -0.00144 0.00099 -0.00065
Ga23 -0.00768 -0.00411 -0.00416
Ga24 0.00309 -0.00182 0.00164
Ga25 -0.00055 -0.00054 0.00057
Ga26 -0.00009 0.00043 -0.00011
Ga27 0.00121 0.00178 -0.00094
Ga28 0.00072 -0.00128 0.00107
Ga29 0.00123 -0.00125 0.00035
Ga30 0.00051 -0.00017 -0.00060
Ga31 -0.00021 -0.00007 0.00107
Ga32 -0.00022 0.00052 -0.00207
Zn1 -0.00016 -0.00012 -0.00037
Zn2 0.00080 -0.00009 -0.00080
Zn3 -0.00029 -0.00214 0.00050
Zn4 -0.00278 0.00344 -0.00077
Zn5 0.00115 -0.00037 0.00049
Zn6 0.00099 -0.00030 -0.00017
Zn7 -0.00085 0.00016 -0.00010
Zn8 0.00207 0.00095 -0.00155
Zn9 0.00773 0.00434 -0.00924
Zn10 0.00043 0.00019 0.00281
Zn11 0.00243 0.00117 0.00228
Zn12 0.01902 0.02592 0.02000

Ga17 moved by -0.00071 -0.01498 0.00013; energy -181670.329780
Co1 -0.00142 0.00186 -0.00120
Co2 -0.00404 -0.00028 -0.00077
Co3 -0.00068 0.00095 -0.00253
Co4 0.00188 -0.00379 0.00373
Ga1 0.00444 0.00055 -0.00293
Ga2 -0.00307 0.00081 0.00054
Ga3 0.00146 -0.00026 -0.01070
Ga4 -0.01515 -0.04133 -0.00239
Ga5 -0.00101 0.00231 -0.00128
Ga6 -0.00194 0.00029 -0.00031
Ga7 -0.00107 -0.00154 -0.00144
Ga8 0.00196 -0.00256 0.00066
Ga9 -0.00071 0.00038 0.00086
Ga10 0.00012 -0.00088 0.00223
Ga11 0.00087 0.00066 -0.00090
Ga12 0.00017 -0.00092 -0.00007
Ga13 0.00059 0.00078 -0.00017
Ga14 -0.00024 -0.00184 0.00034
Ga15 -0.00188 -0.00212 0.00032
Ga16 -0.00054 -0.00168 0.01034
Ga17 0.02264 0.07782 0.00390
Ga18 0.00257 -0.00024 -0.00201
Ga19 0.00658 0.00502 -0.00064
Ga20 0.00013 -0.00033 0.00116
Ga21 -0.00103 -0.00067 0.00016
Ga22 0.00032 0.00028 0.00134
Ga23 0.00618 0.00447 0.00077
Ga24 0.00190 -0.00265 0.00119
Ga25 -0.00112 -0.00015 0.00090
Ga26 -0.00101 -0.00078 -0.00063
Ga27 0.00097 0.00101 -0.00058
Ga28 0.00075 -0.00066 0.00056
Ga29 0.00034 -0.00060 0.00027
Ga30 0.00195 0.00019 0.00025
Ga31 0.00015 -0.00033 -0.00050
Ga32 -0.00062 -0.00162 0.00007
Zn1 0.00009 -0.00043 0.00028
Zn2 0.00148 -0.00149 -0.00065
Zn3 0.00121 -0.00023 0.00147
Zn4 -0.00066 -0.00230 0.00080
Zn5 0.00099 -0.00053 0.00060
Zn6 0.00078 0.00031 -0.00101
Zn7 -0.00073 0.00035 0.00039
Zn8 0.00131 -0.00006 0.00083
Zn9 -0.01058 -0.00106 0.01382
Zn10 0.00015 0.00044 0.00023
Zn11 -0.00005 -0.00174 0.00260
Zn12 -0.01442 -0.02545 -0.01990

Ga17 moved by 0.00148 0.00497 0.01407; energy -181670.329771
Co1 -0.00008 0.00235 -0.00110
Co2 -0.00229 0.00017 0.00010
Co3 -0.00141 0.00091 -0.00013
Co4 0.00113 -0.00117 0.00429
Ga1 -0.00033 0.00169 -0.00052
Ga2 -0.00126 -0.00116 0.00109
Ga3 -0.00674 0.01358 0.01983
Ga4 0.00661 0.01445 -0.00285
Ga5 -0.00074 0.00199 -0.00009
Ga6 0.00008 -0.00030 -0.00116
Ga7 -0.00141 -0.00097 -0.00129
Ga8 0.00140 -0.00024 0.00033
Ga9 -0.00014 0.00129 0.00076
Ga10 -0.00108 -0.00041 0.00040
Ga11 0.00004 -0.00002 -0.00233
Ga12 0.00081 -0.00013 0.00037
Ga13 0.00014 0.00073 0.00056
Ga14 -0.00026 0.00016 0.00030
Ga15 -0.00144 0.00025 -0.00194
Ga16 0.00879 -0.01407 0.02177
Ga17 -0.03634 -0.03184 -0.07907
Ga18 -0.00253 0.00264 -0.00103
Ga19 0.00302 0.00072 -0.00411
Ga20 -0.00013 -0.00027 0.00093
Ga21 -0.00194 0.00061 -0.00137
Ga22 -0.00015 0.00011 0.00195
Ga23 0.02091 -0.00775 0.00922
Ga24 0.00182 -0.00281 0.00086
Ga25 -0.00062 -0.00048 0.00102
Ga26 -0.00097 -0.00060 -0.00125
Ga27 0.00134 0.00142 -0.00106
Ga28 0.00056 -0.00118 0.00062
Ga29 0.00157 -0.00153 0.00043
Ga30 0.00055 -0.00040 -0.00067
Ga31 0.00020 0.00030 0.00037
Ga32 -0.00091 -0.00168 -0.00046
Zn1 0.00007 -0.00015 -0.00029
Zn2 0.00042 -0.00073 -0.00038
Zn3 0.00006 -0.00159 0.00060
Zn4 -0.00143 0.00020 -0.00046
Zn5 0.00152 -0.00030 0.00050
Zn6 0.00108 -0.00056 -0.00057
Zn7 -0.00100 0.00031 0.00005
Zn8 0.00237 0.00128 -0.00144
Zn9 -0.01065 -0.00608 0.01400
Zn10 -0.00027 -0.00025 0.00344
Zn11 0.00087 0.00078 0.00289
Zn12 0.01874 0.03075 0.01689

Ga17 moved by -0.00148 -0.00497 -0.01407; energy -181670.329655
Co1 -0.00162 0.00181 -0.00060
Co2 -0.00384 0.00011 -0.00214
Co3 -0.00053 0.00151 -0.00321
Co4 0.00149 -0.00240 0.00140
Ga1 0.00247 0.00073 -0.00296
Ga2 -0.00262 0.00148 0.00038
Ga3 0.00522 -0.01409 -0.02004
Ga4 -0.00730 -0.01659 0.00246
Ga5 -0.00064 0.00086 -0.00056
Ga6 -0.00146 0.00057 -0.00001
Ga7 -0.00112 -0.00128 -0.00124
Ga8 0.00322 -0.00165 0.00128
Ga9 -0.00089 0.00009 0.00063
Ga10 0.00039 -0.00082 0.00156
Ga11 0.00261 0.00084 -0.00062
Ga12 0.00030 -0.00137 -0.00068
Ga13 0.00046 0.00089 0.00022
Ga14 -0.00004 -0.00156 -0.00032
Ga15 -0.00093 -0.00100 -0.00061
Ga16 -0.01192 0.01540 -0.02285
Ga17 0.03816 0.03083 0.07884
Ga18 0.00178 0.00002 0.00041
Ga19 -0.00267 0.00179 0.00247
Ga20 0.00008 -0.00082 0.00118
Ga21 -0.00137 -0.00037 -0.00053
Ga22 -0.00099 0.00116 -0.00129
Ga23 -0.02181 0.00776 -0.01248
Ga24 0.00319 -0.00167 0.00199
Ga25 -0.00104 -0.00019 0.00046
Ga26 -0.00012 0.00022 0.00052
Ga27 0.00084 0.00138 -0.00045
Ga28 0.00092 -0.00076 0.00102
Ga29 0.00000 -0.00031 0.00019
Ga30 0.00192 0.00043 0.00030
Ga31 -0.00028 -0.00073 0.00016
Ga32 0.00007 0.00057 -0.00151
Zn1 -0.00013 -0.00038 0.00019
Zn2 0.00187 -0.00084 -0.00107
Zn3 0.00086 -0.00079 0.00139
Zn4 -0.00199 0.00095 0.00047
Zn5 0.00063 -0.00061 0.00057
Zn6 0.00068 0.00057 -0.00062
Zn7 -0.00059 0.00020 0.00024
Zn8 0.00100 -0.00040 0.00069
Zn9 0.00762 0.00899 -0.00944
Zn10 0.00085 0.00085 -0.00043
Zn11 0.00149 -0.00135 0.00198
Zn12 -0.01421 -0.03004 -0.01735

Ga18 moved by 0.01500 -0.00001 0.00003; energy -181670.329810
Co1 -0.00060 0.00184 -0.00159
Co2 -0.00300 -0.00093 -0.00171
Co3 -0.00042 0.00129 -0.00075
Co4 0.00131 -0.00200 0.00386
Ga1 0.00168 0.00235 -0.00129
Ga2 -0.00280 -0.00059 0.00160
Ga3 -0.00032 -0.00003 0.00056
Ga4 -0.00011 -0.00070 -0.00031
Ga5 -0.00044 0.00237 -0.00023
Ga6 -0.00211 0.01455 0.00051
Ga7 -0.00046 0.00032 -0.00023
Ga8 0.00285 -0.00145 0.00041
Ga9 0.00006 0.00059 0.00099
Ga10 -0.00011 -0.00024 0.00095
Ga11 0.00123 0.00065 -0.00182
Ga12 0.00144 -0.00098 -0.00052
Ga13 -0.00004 0.00109 0.00022
Ga14 0.00026 -0.00085 -0.00028
Ga15 0.00690 0.00591 -0.01720
Ga16 -0.00156 -0.00079 -0.00029
Ga17 0.00329 -0.00340 -0.00215
Ga18 -0.07216 -0.01651 -0.02102
Ga19 0.00336 0.02171 0.01231
Ga20 -0.00018 -0.00046 0.00198
Ga21 0.00252 0.00127 -0.00127
Ga22 -0.00077 0.00090 0.00010
Ga23 -0.00027 0.00242 -0.00277
Ga24 0.00365 -0.00186 0.00054
Ga25 -0.00039 0.00005 0.00005
Ga26 -0.00036 0.00004 -0.00040
Ga27 0.00109 0.00170 -0.00054
Ga28 0.00058 -0.00113 0.00148
Ga29 0.00001 -0.00042 -0.00068
Ga30 0.00120 0.00000 -0.00013
Ga31 0.00020 -0.00108 0.00036
Ga32 -0.00030 -0.00091 -0.00132
Zn1 -0.00042 -0.00015 -0.00006
Zn2 0.00086 -0.00131 0.00044
Zn3 0.00127 -0.00192 0.00001
Zn4 -0.00183 -0.00017 -0.00043
Zn5 0.00082 -0.00060 0.00054
Zn6 -0.00122 -0.00194 -0.00417
Zn7 -0.00096 -0.00004 0.00012
Zn8 0.00106 0.00052 -0.00011
Zn9 -0.00290 0.00072 0.00200
Zn10 0.00212 -0.00406 0.01156
Zn11 0.02442 -0.00842 0.02008
Zn12 0.03155 -0.00735 0.00059

Ga18 moved by -0.01500 0.00001 -0.00003; energy -181670.329868
Co1 -0.00112 0.00227 -0.00016
Co2 -0.00315 0.00121 -0.00033
Co3 -0.00149 0.00120 -0.00269
Co4 0.00129 -0.00154 0.00180
Ga1 0.00048 0.00008 -0.00219
Ga2 -0.00109 0.00093 -0.00015
Ga3 -0.00151 0.00032 0.00043
Ga4 -0.00049 -0.00123 -0.00023
Ga5 -0.00095 0.00047 -0.00042
Ga6 0.00059 -0.01426 -0.00173
Ga7 -0.00206 -0.00255 -0.00230
Ga8 0.00175 -0.00045 0.00120
Ga9 -0.00110 0.00079 0.00043
Ga10 -0.00057 -0.00102 0.00098
Ga11 0.00145 0.00020 -0.00106
Ga12 -0.00035 -0.00047 0.00021
Ga13 0.00065 0.00054 0.00057
Ga14 -0.00057 -0.00055 0.00026
Ga15 -0.00908 -0.00638 0.01410
Ga16 -0.00112 0.00148 0.00015
Ga17 -0.00053 0.00279 0.00067
Ga18 0.07038 0.01930 0.02211
Ga19 -0.00306 -0.01940 -0.01416
Ga20 0.00018 -0.00064 0.00014
Ga21 -0.00582 -0.00107 -0.00059
Ga22 -0.00035 0.00036 0.00056
Ga23 -0.00108 -0.00226 -0.00051
Ga24 0.00134 -0.00262 0.00229
Ga25 -0.00130 -0.00074 0.00143
Ga26 -0.00077 -0.00040 -0.00033
Ga27 0.00109 0.00108 -0.00099
Ga28 0.00091 -0.00081 0.00018
Ga29 0.00159 -0.00145 0.00133
Ga30 0.00126 0.00002 -0.00021
Ga31 -0.00027 0.00065 0.00018
Ga32 -0.00056 -0.00019 -0.00067
Zn1 0.00037 -0.00038 -0.00002
Zn2 0.00143 -0.00028 -0.00190
Zn3 -0.00032 -0.00037 0.00199
Zn4 -0.00160 0.00133 0.00045
Zn5 0.00135 -0.00029 0.00055
Zn6 0.00310 0.00186 0.00286
Zn7 -0.00062 0.00056 0.00017
Zn8 0.00234 0.00039 -0.00061
Zn9 0.00020 0.00245 0.00234
Zn10 -0.00168 0.00465 -0.00835
Zn11 -0.02305 0.00823 -0.01622
Zn12 -0.02606 0.00621 -0.00157

Ga18 moved by 0.00071 0.01498 -0.00013; energy -181670.329718
Co1 -0.00088 0.00224 -0.00132
Co2 -0.00326 -0.00060 -0.00175
Co3 -0.00140 0.00253 -0.00219
Co4 0.00039 -0.00156 0.00315
Ga1 0.00111 0.00151 -0.00273
Ga2 -0.00204 0.00049 0.00129
Ga3 -0.00090 0.00052 0.00112
Ga4 0.00047 -0.00139 -0.00062
Ga5 -0.00086 0.00265 0.00010
Ga6 0.01401 0.04149 0.00238
Ga7 0.00047 0.00063 -0.00115
Ga8 0.00338 -0.00174 0.00098
Ga9 0.00026 0.00105 0.00097
Ga10 -0.00031 -0.00034 0.00128
Ga11 0.00149 0.00020 -0.00119
Ga12 0.00055 -0.00085 -0.00085
Ga13 -0.00018 0.00087 0.00013
Ga14 -0.00052 -0.00144 0.00091
Ga15 0.00835 -0.00071 -0.01032
Ga16 -0.00088 0.00049 0.00158
Ga17 -0.00223 0.00130 0.00036
Ga18 -0.02160 -0.07930 -0.01480
Ga19 0.01804 0.03005 0.02497
Ga20 -0.00098 -0.00094 0.00014
Ga21 -0.00196 -0.00029 -0.00028
Ga22 -0.00040 0.00060 0.00026
Ga23 0.00041 0.00224 -0.00200
Ga24 0.00329 -0.00171 0.00025
Ga25 -0.00117 0.00018 0.00075
Ga26 -0.00017 -0.00014 -0.00049
Ga27 0.00104 0.00110 -0.00077
Ga28 0.00077 -0.00088 0.00148
Ga29 0.00127 -0.00058 0.00061
Ga30 0.00118 0.00016 0.00033
Ga31 -0.00112 -0.00127 -0.00147
Ga32 -0.00076 0.00023 -0.00087
Zn1 0.00022 -0.00025 -0.00013
Zn2 0.00039 0.00141 -0.00241
Zn3 -0.00215 -0.00076 0.00194
Zn4 -0.00221 0.00125 -0.00010
Zn5 0.00089 -0.00052 0.00042
Zn6 -0.00164 0.00269 0.01313
Zn7 -0.00066 0.00012 0.00000
Zn8 0.00174 0.00038 -0.00019
Zn9 -0.00127 0.00346 0.00047
Zn10 -0.00438 0.00357 -0.01087
Zn11 -0.00428 -0.00484 -0.00141
Zn12 -0.00153 -0.00331 -0.00110

Ga18 moved by -0.00071 -0.01498 0.00013; energy -181670.329817
Co1 -0.00083 0.00188 -0.00040
Co2 -0.00292 0.00088 -0.00027
Co3 -0.00052 -0.00011 -0.00118
Co4 0.00222 -0.00200 0.00253
Ga1 0.00108 0.00091 -0.00075
Ga2 -0.00187 -0.00010 0.00018
Ga3 -0.00095 -0.00020 -0.00011
Ga4 -0.00106 -0.00052 0.00009
Ga5 -0.00055 0.00021 -0.00075
Ga6 -0.01449 -0.03883 -0.00345
Ga7 -0.00297 -0.00286 -0.00140
Ga8 0.00125 -0.00014 0.00060
Ga9 -0.00129 0.00032 0.00045
Ga10 -0.00038 -0.00094 0.00066
Ga11 0.00119 0.00065 -0.00168
Ga12 0.00055 -0.00061 0.00056
Ga13 0.00079 0.00076 0.00066
Ga14 0.00021 0.00003 -0.00095
Ga15 -0.01063 -0.00014 0.00770
Ga16 -0.00180 0.00022 -0.00173
Ga17 0.00509 -0.00192 -0.00186
Ga18 0.02060 0.08077 0.01474
Ga19 -0.01876 -0.02856 -0.02790
Ga20 0.00095 -0.00017 0.00197
Ga21 -0.00140 0.00047 -0.00167
Ga22 -0.00072 0.00066 0.00041
Ga23 -0.00180 -0.00207 -0.00129
Ga24 0.00169 -0.00275 0.00261
Ga25 -0.00053 -0.00085 0.00073
Ga26 -0.00094 -0.00021 -0.00025
Ga27 0.00113 0.00170 -0.00075
Ga28 0.00070 -0.00106 0.00017
Ga29 0.00030 -0.00127 0.00002
Ga30 0.00130 -0.00014 -0.00068
Ga31 0.00105 0.00084 0.00202
Ga32 -0.00009 -0.00134 -0.00111
Zn1 -0.00026 -0.00030 0.00005
Zn2 0.00190 -0.00301 0.00097
Zn3 0.00305 -0.00161 0.00004
Zn4 -0.00122 -0.00013 0.00012
Zn5 0.00127 -0.00036 0.00066
Zn6 0.00333 -0.00273 -0.01396
Zn7 -0.00092 0.00041 0.00030
Zn8 0.00167 0.00053 -0.00052
Zn9 -0.00140 -0.00033 0.00388
Zn10 0.00505 -0.00285 0.01416
Zn11 0.00675 0.00414 0.00635
Zn12 0.00519 0.00274 0.00005

Ga18 moved by 0.00148 0.00497 0.01407; energy -181670.329490
Co1 -0.00105 0.00174 -0.00015
Co2 -0.00291 -0.00090 -0.00208
Co3 -0.00136 0.00197 -0.00056
Co4 0.00079 -0.00192 0.00453
Ga1 0.00097 0.00238 -0.00201
Ga2 -0.00254 0.00103 0.00086
Ga3 -0.00058 0.00052 0.00110
Ga4 0.00089 -0.00085 -0.00041
Ga5 -0.00094 0.00237 -0.00017
Ga6 0.00423 0.01334 -0.00486
Ga7 0.00043 0.00021 -0.00097
Ga8 0.00291 -0.00214 0.00102
Ga9 0.00051 0.00173 0.00290
Ga10 -0.00058 -0.00017 0.00153
Ga11 0.00130 0.00064 -0.00115
Ga12 0.00069 -0.00144 -0.00037
Ga13 0.00004 0.00057 0.00015
Ga14 -0.00005 -0.00003 0.00013
Ga15 -0.01035 -0.00592 0.01168
Ga16 -0.00144 0.00040 0.00335
Ga17 -0.00032 0.00161 -0.00171
Ga18 -0.03274 -0.04005 -0.09545
Ga19 0.01839 0.03687 0.02307
Ga20 -0.00036 -0.00110 0.00290
Ga21 -0.00252 0.00041 0.00057
Ga22 -0.00053 0.00063 0.00015
Ga23 -0.00069 0.00080 -0.00165
Ga24 0.00147 -0.00420 0.00146
Ga25 -0.00093 -0.00043 0.00041
Ga26 -0.00068 -0.00054 -0.00051
Ga27 0.00127 0.00127 -0.00032
Ga28 0.00085 -0.00107 0.00103
Ga29 -0.00030 -0.00046 0.00004
Ga30 0.00098 -0.00001 -0.00006
Ga31 -0.00149 -0.00106 -0.00108
Ga32 0.00090 -0.00142 -0.00150
Zn1 0.00057 0.00015 -0.00063
Zn2 0.00126 -0.00092 -0.00167
Zn3 -0.00021 -0.00074 0.00117
Zn4 -0.00214 0.00080 -0.00032
Zn5 0.00097 -0.00060 0.00058
Zn6 -0.00601 0.01714 0.02864
Zn7 -0.00091 0.00030 0.00016
Zn8 0.00148 0.00008 -0.00045
Zn9 -0.00189 0.00227 0.00125
Zn10 0.01115 -0.01381 0.02129
Zn11 0.01869 -0.00832 0.01212
Zn12 0.00278 -0.00115 -0.00401

Ga18 moved by -0.00148 -0.00497 -0.01407; energy -181670.329670
Co1 -0.00071 0.00237 -0.00159
Co2 -0.00327 0.00117 0.00004
Co3 -0.00058 0.00049 -0.00287
Co4 0.00182 -0.00161 0.00105
Ga1 0.00122 0.00006 -0.00149
Ga2 -0.00136 -0.00074 0.00062
Ga3 -0.00126 -0.00021 -0.00007
Ga4 -0.00152 -0.00104 -0.00014
Ga5 -0.00046 0.00047 -0.00050
Ga6 -0.00560 -0.01295 0.00351
Ga7 -0.00290 -0.00242 -0.00154
Ga8 0.00169 0.00023 0.00058
Ga9 -0.00148 -0.00032 -0.00141
Ga10 -0.00009 -0.00111 0.00041
Ga11 0.00136 0.00019 -0.00172
Ga12 0.00042 -0.00003 0.00006
Ga13 0.00057 0.00107 0.00065
Ga14 -0.00026 -0.00139 -0.00018
Ga15 0.00833 0.00540 -0.01449
Ga16 -0.00125 0.00031 -0.00354
Ga17 0.00310 -0.00222 0.00025
Ga18 0.03335 0.04347 0.09379
Ga19 -0.01924 -0.03599 -0.02563
Ga20 0.00032 0.00000 -0.00079
Ga21 -0.00082 -0.00023 -0.00249
Ga22 -0.00059 0.00062 0.00052
Ga23 -0.00065 -0.00060 -0.00162
Ga24 0.00351 -0.00026 0.00137
Ga25 -0.00077 -0.00024 0.00107
Ga26 -0.00044 0.00019 -0.00021
Ga27 0.00089 0.00151 -0.00120
Ga28 0.00064 -0.00088 0.00065
Ga29 0.00186 -0.00139 0.00058
Ga30 0.00149 0.00005 -0.00029
Ga31 0.00143 0.00059 0.00164
Ga32 -0.00178 0.00032 -0.00053
Zn1 -0.00061 -0.00070 0.00055
Zn2 0.00101 -0.00068 0.00023
Zn3 0.00115 -0.00162 0.00077
Zn4 -0.00128 0.00035 0.00035
Zn5 0.00119 -0.00029 0.00052
Zn6 0.00730 -0.01615 -0.02803
Zn7 -0.00066 0.00022 0.00014
Zn8 0.00192 0.00083 -0.00027
Zn9 -0.00079 0.00091 0.00310
Zn10 -0.01020 0.01379 -0.01751
Zn11 -0.01678 0.00791 -0.00733
Zn12 0.00077 0.00054 0.00298

Ga19 moved by 0.01500 -0.00001 0.00003; energy -181670.329781
Co1 -0.00059 0.00214 -0.00091
Co2 -0.00300 0.00094 -0.00052
Co3 -0.00112 0.00157 -0.00209
Co4 0.00116 -0.00254 0.00247
Ga1 0.00229 0.00612 -0.00002
Ga2 -0.00200 -0.00014 0.00090
Ga3 0.00021 0.00117 0.00060
Ga4 0.00072 -0.00508 -0.00189
Ga5 -0.00060 0.00160 0.00061
Ga6 -0.00075 -0.00068 -0.00004
Ga7 -0.00181 -0.00109 -0.00166
Ga8 0.00315 -0.00063 0.00101
Ga9 -0.00022 0.00045 0.00132
Ga10 -0.00086 0.00011 0.00125
Ga11 0.00171 0.00047 -0.00197
Ga12 0.00045 -0.00132 -0.00050
Ga13 0.00021 0.00108 -0.00023
Ga14 -0.00029 -0.00041 0.00003
Ga15 -0.00003 0.00154 -0.00112
Ga16 0.00300 0.00019 -0.01104
Ga17 0.04053 -0.00881 0.00132
Ga18 0.00277 0.01985 0.01301
Ga19 -0.07569 -0.02180 -0.00635
Ga20 0.00010 -0.00048 0.00125
Ga21 -0.00150 0.00034 -0.00078
Ga22 -0.00188 0.00023 0.00168
Ga23 0.01599 0.01529 -0.02421
Ga24 0.00244 -0.00204 0.00057
Ga25 -0.00096 -0.00040 0.00058
Ga26 0.00070 0.00058 -0.00104
Ga27 0.00118 0.00072 -0.00001
Ga28 0.00067 -0.00118 0.00010
Ga29 0.00111 -0.00069 0.00006
Ga30 0.00146 -0.00022 -0.00012
Ga31 0.00302 0.00366 0.01857
Ga32 -0.00041 -0.00258 0.00132
Zn1 0.00003 -0.00004 -0.00018
Zn2 0.00199 -0.00028 -0.00091
Zn3 0.00071 -0.00139 0.00095
Zn4 -0.00228 0.00022 -0.00029
Zn5 0.00141 -0.00033 0.00075
Zn6 0.00112 -0.00019 -0.00111
Zn7 -0.00067 0.00031 -0.00006
Zn8 0.00155 0.00007 -0.00102
Zn9 -0.00249 -0.00065 0.00609
Zn10 0.00063 0.00141 0.00254
Zn11 0.00343 -0.00734 0.00134
Zn12 0.00342 0.00024 -0.00026

Ga19 moved by -0.01500 0.00001 -0.00003; energy -181670.329844
Co1 -0.00111 0.00200 -0.00082
Co2 -0.00314 -0.00068 -0.00153
Co3 -0.00082 0.00087 -0.00130
Co4 0.00151 -0.00101 0.00322
Ga1 -0.00008 -0.00370 -0.00349
Ga2 -0.00190 0.00048 0.00057
Ga3 -0.00203 -0.00091 0.00033
Ga4 -0.00130 0.00312 0.00132
Ga5 -0.00079 0.00124 -0.00127
Ga6 -0.00062 0.00096 -0.00112
Ga7 -0.00072 -0.00116 -0.00089
Ga8 0.00147 -0.00128 0.00059
Ga9 -0.00081 0.00093 0.00010
Ga10 0.00017 -0.00137 0.00069
Ga11 0.00097 0.00036 -0.00089
Ga12 0.00066 -0.00015 0.00019
Ga13 0.00039 0.00053 0.00102
Ga14 -0.00002 -0.00099 -0.00006
Ga15 -0.00238 -0.00221 -0.00144
Ga16 -0.00548 0.00055 0.01042
Ga17 -0.03570 0.00768 -0.00253
Ga18 -0.00365 -0.01698 -0.01345
Ga19 0.07390 0.02538 0.00404
Ga20 -0.00017 -0.00062 0.00086
Ga21 -0.00186 -0.00015 -0.00114
Ga22 0.00075 0.00105 -0.00104
Ga23 -0.01789 -0.01582 0.02186
Ga24 0.00256 -0.00243 0.00222
Ga25 -0.00073 -0.00027 0.00089
Ga26 -0.00183 -0.00095 0.00032
Ga27 0.00101 0.00209 -0.00151
Ga28 0.00081 -0.00077 0.00156
Ga29 0.00045 -0.00117 0.00057
Ga30 0.00101 0.00024 -0.00023
Ga31 -0.00291 -0.00417 -0.01823
Ga32 -0.00043 0.00148 -0.00332
Zn1 -0.00008 -0.00051 0.00008
Zn2 0.00030 -0.00131 -0.00055
Zn3 0.00021 -0.00096 0.00104
Zn4 -0.00118 0.00094 0.00032
Zn5 0.00074 -0.00056 0.00034
Zn6 0.00066 0.00020 -0.00007
Zn7 -0.00091 0.00021 0.00035
Zn8 0.00186 0.00085 0.00030
Zn9 -0.00022 0.00378 -0.00164
Zn10 -0.00005 -0.00078 0.00050
Zn11 -0.00100 0.00686 0.00352
Zn12 0.00039 -0.00087 -0.00071

Ga19 moved by 0.00071 0.01498 -0.00013; energy -181670.329924
Co1 -0.00047 0.00198 -0.00031
Co2 -0.00158 0.00380 0.00285
Co3 -0.00139 0.00143 -0.00086
Co4 0.00309 -0.00039 0.00253
Ga1 0.00094 0.00490 0.00072
Ga2 -0.00265 0.00238 0.00024
Ga3 -0.00321 0.00066 0.00096
Ga4 0.00005 0.00180 0.00093
Ga5 -0.00046 0.00130 -0.00034
Ga6 -0.00110 -0.00133 -0.00075
Ga7 -0.00192 -0.00121 -0.00157
Ga8 0.00309 -0.00043 0.00064
Ga9 -0.00058 0.00093 0.00064
Ga10 -0.00047 -0.00058 0.00074
Ga11 0.00221 0.00093 -0.00129
Ga12 0.00080 -0.00019 -0.00020
Ga13 0.00004 0.00069 0.00020
Ga14 -0.00035 -0.00044 -0.00039
Ga15 -0.00105 0.00155 -0.00248
Ga16 -0.00201 -0.00008 -0.00099
Ga17 -0.00513 -0.00398 0.00088
Ga18 0.02058 0.03111 0.02733
Ga19 -0.02684 -0.06967 -0.01800
Ga20 0.00004 0.00067 0.00047
Ga21 -0.00195 0.00005 -0.00084
Ga22 -0.00132 0.00084 0.00049
Ga23 0.01756 0.00935 -0.01882
Ga24 0.00270 -0.00223 -0.00069
Ga25 -0.00087 -0.00067 0.00090
Ga26 -0.00063 -0.00040 -0.00094
Ga27 0.00132 0.00191 -0.00076
Ga28 0.00052 -0.00099 -0.00001
Ga29 0.00131 -0.00108 0.00028
Ga30 0.00132 -0.00050 -0.00016
Ga31 0.00443 0.00057 0.01058
Ga32 -0.00098 -0.00092 -0.00290
Zn1 -0.00009 -0.00039 0.00020
Zn2 0.00094 -0.00053 -0.00127
Zn3 0.00063 -0.00120 0.00116
Zn4 -0.00255 0.00019 0.00024
Zn5 0.00108 -0.00040 0.00053
Zn6 0.00091 -0.00089 -0.00129
Zn7 -0.00097 0.00028 -0.00002
Zn8 0.00247 0.00043 0.00024
Zn9 -0.00245 0.00359 -0.00283
Zn10 0.00015 0.00017 0.00270
Zn11 -0.00827 0.01764 0.00096
Zn12 0.00310 -0.00064 0.00030

Ga19 moved by -0.00071 -0.01498 0.00013; energy -181670.329758
Co1 -0.00124 0.00214 -0.00142
Co2 -0.00463 -0.00350 -0.00490
Co3 -0.00054 0.00104 -0.00255
Co4 -0.00046 -0.00313 0.00314
Ga1 0.00116 -0.00280 -0.00431
Ga2 -0.00124 -0.00211 0.00124
Ga3 0.00136 -0.00038 0.00004
Ga4 -0.00072 -0.00368 -0.00149
Ga5 -0.00092 0.00155 -0.00032
Ga6 -0.00030 0.00160 -0.00041
Ga7 -0.00060 -0.00101 -0.00099
Ga8 0.00154 -0.00153 0.00098
Ga9 -0.00044 0.00047 0.00077
Ga10 -0.00020 -0.00070 0.00119
Ga11 0.00047 -0.00008 -0.00157
Ga12 0.00031 -0.00128 -0.00011
Ga13 0.00055 0.00092 0.00057
Ga14 0.00004 -0.00095 0.00037
Ga15 -0.00131 -0.00228 -0.00005
Ga16 -0.00074 0.00076 0.00092
Ga17 0.00775 0.00360 -0.00237
Ga18 -0.02049 -0.02730 -0.02671
Ga19 0.02728 0.07016 0.01444
Ga20 -0.00009 -0.00175 0.00162
Ga21 -0.00140 0.00013 -0.00106
Ga22 0.00021 0.00042 0.00016
Ga23 -0.01938 -0.00916 0.01606
Ga24 0.00229 -0.00223 0.00354
Ga25 -0.00082 -0.00001 0.00056
Ga26 -0.00046 0.00004 0.00020
Ga27 0.00086 0.00088 -0.00075
Ga28 0.00095 -0.00097 0.00165
Ga29 0.00027 -0.00077 0.00033
Ga30 0.00115 0.00053 -0.00019
Ga31 -0.00445 -0.00080 -0.00995
Ga32 0.00015 -0.00023 0.00090
Zn1 0.00004 -0.00012 -0.00028
Zn2 0.00135 -0.00101 -0.00017
Zn3 0.00029 -0.00112 0.00083
Zn4 -0.00089 0.00094 -0.00020
Zn5 0.00106 -0.00050 0.00056
Zn6 0.00087 0.00090 0.00011
Zn7 -0.00061 0.00024 0.00030
Zn8 0.00093 0.00046 -0.00097
Zn9 -0.00020 -0.00046 0.00733
Zn10 0.00042 0.00045 0.00036
Zn11 0.01013 -0.01730 0.00392
Zn12 0.00070 -0.00006 -0.00132

Ga19 moved by 0.00148 0.00497 0.01407; energy -181670.329629
Co1 -0.00120 0.00231 -0.00116
Co2 -0.00150 0.00305 0.00249
Co3 -0.00153 0.00185 -0.00350
Co4 0.00056 -0.00207 0.00355
Ga1 0.00190 0.00234 -0.00116
Ga2 -0.00211 0.00068 0.00077
Ga3 -0.00209 0.00048 0.00157
Ga4 -0.00020 -0.00236 -0.00095
Ga5 -0.00069 0.00159 -0.00045
Ga6 -0.00140 -0.00188 0.00010
Ga7 -0.00158 -0.00096 -0.00152
Ga8 0.00238 -0.00101 0.00086
Ga9 -0.00018 0.00122 0.00089
Ga10 -0.00010 -0.00125 0.00093
Ga11 0.00123 0.00103 -0.00009
Ga12 0.00016 -0.00116 -0.00006
Ga13 0.00049 0.00036 0.00030
Ga14 -0.00026 -0.00029 0.00016
Ga15 -0.00160 -0.00069 -0.00166
Ga16 -0.01107 -0.00080 0.00825
Ga17 0.00460 -0.00252 -0.00351
Ga18 0.01960 0.03783 0.02464
Ga19 -0.01971 -0.04017 -0.09467
Ga20 -0.00053 -0.00051 0.00116
Ga21 -0.00174 0.00041 -0.00025
Ga22 0.00088 0.00138 -0.00064
Ga23 -0.01427 -0.00901 0.00386
Ga24 0.00252 -0.00174 0.00457
Ga25 -0.00131 -0.00112 0.00184
Ga26 -0.00006 0.00007 0.00055
Ga27 0.00193 0.00099 -0.00069
Ga28 0.00037 -0.00048 0.00002
Ga29 0.00067 -0.00061 0.00077
Ga30 0.00129 -0.00045 0.00027
Ga31 0.01877 0.01107 0.04316
Ga32 0.00083 -0.00294 0.00045
Zn1 0.00024 -0.00105 0.00002
Zn2 0.00073 -0.00059 -0.00080
Zn3 0.00082 -0.00063 0.00122
Zn4 -0.00119 0.00118 0.00010
Zn5 0.00067 -0.00017 0.00041
Zn6 0.00127 -0.00062 -0.00142
Zn7 -0.00101 0.00027 0.00025
Zn8 0.00185 0.00051 0.00022
Zn9 0.00121 -0.00167 0.00591
Zn10 0.00102 0.00081 0.00413
Zn11 -0.00391 0.00670 -0.00053
Zn12 0.00323 0.00060 -0.00035

Ga19 moved by -0.00148 -0.00497 -0.01407; energy -181670.329549
Co1 -0.00053 0.00180 -0.00060
Co2 -0.00467 -0.00278 -0.00456
Co3 -0.00038 0.00059 0.00016
Co4 0.00208 -0.00148 0.00212
Ga1 0.00025 -0.00003 -0.00229
Ga2 -0.00179 -0.00037 0.00071
Ga3 0.00025 -0.00019 -0.00061
Ga4 -0.00044 0.00049 0.00043
Ga5 -0.00068 0.00128 -0.00021
Ga6 -0.00001 0.00215 -0.00125
Ga7 -0.00094 -0.00128 -0.00101
Ga8 0.00223 -0.00089 0.00074
Ga9 -0.00083 0.00017 0.00053
Ga10 -0.00057 -0.00002 0.00100
Ga11 0.00149 -0.00023 -0.00282
Ga12 0.00094 -0.00032 -0.00028
Ga13 0.00010 0.00126 0.00049
Ga14 -0.00005 -0.00112 -0.00020
Ga15 -0.00077 -0.00006 -0.00088
Ga16 0.00871 0.00158 -0.00860
Ga17 -0.00212 0.00198 0.00196
Ga18 -0.01944 -0.03349 -0.02444
Ga19 0.02019 0.04181 0.09541
Ga20 0.00049 -0.00060 0.00095
Ga21 -0.00163 -0.00021 -0.00167
Ga22 -0.00203 -0.00013 0.00129
Ga23 0.01283 0.00910 -0.00730
Ga24 0.00252 -0.00274 -0.00171
Ga25 -0.00037 0.00044 -0.00038
Ga26 -0.00102 -0.00039 -0.00131
Ga27 0.00024 0.00180 -0.00082
Ga28 0.00111 -0.00145 0.00166
Ga29 0.00087 -0.00125 -0.00014
Ga30 0.00118 0.00048 -0.00062
Ga31 -0.02020 -0.01207 -0.04546
Ga32 -0.00170 0.00189 -0.00241
Zn1 -0.00029 0.00053 -0.00011
Zn2 0.00156 -0.00099 -0.00064
Zn3 0.00010 -0.00171 0.00076
Zn4 -0.00223 -0.00002 -0.00005
Zn5 0.00148 -0.00072 0.00067
Zn6 0.00050 0.00065 0.00027
Zn7 -0.00057 0.00025 0.00003
Zn8 0.00156 0.00040 -0.00093
Zn9 -0.00380 0.00469 -0.00146
Zn10 -0.00045 -0.00019 -0.00105
Zn11 0.00628 -0.00732 0.00533
Zn12 0.00055 -0.00128 -0.00069

Ga20 moved by 0.01500 -0.00001 0.00003; energy -181670.329687
Co1 -0.00020 0.00240 0.00018
Co2 -0.00245 0.00003 -0.00169
Co3 -0.00080 0.00093 -0.00131
Co4 0.02823 -0.01232 -0.00760
Ga1 0.00091 0.00097 -0.00166
Ga2 0.00066 -0.00212 -0.00096
Ga3 -0.00029 -0.00012 0.00062
Ga4 -0.00026 -0.00092 -0.00014
Ga5 -0.00049 0.00091 -0.00033
Ga6 -0.00025 0.00122 -0.00027
Ga7 -0.00090 -0.00059 -0.00086
Ga8 0.00255 -0.00064 0.00116
Ga9 -0.00037 0.00042 0.00020
Ga10 -0.00089 -0.00041 0.00058
Ga11 0.00155 0.00067 -0.00182
Ga12 0.00113 0.00020 -0.00044
Ga13 0.00058 -0.00090 -0.00211
Ga14 0.02001 0.01439 -0.00131
Ga15 0.00879 -0.00257 0.00561
Ga16 -0.00060 -0.00340 -0.00003
Ga17 0.00125 -0.00040 -0.00077
Ga18 -0.00055 0.00034 -0.00033
Ga19 0.00021 0.00134 -0.00141
Ga20 -0.09302 0.01461 0.02074
Ga21 -0.00124 0.00054 -0.00092
Ga22 -0.00087 0.00076 0.00030
Ga23 -0.00003 0.00031 -0.00191
Ga24 0.00239 -0.00231 0.00132
Ga25 -0.00075 -0.00017 0.00021
Ga26 -0.00731 -0.00309 -0.00253
Ga27 0.01291 -0.00063 0.00760
Ga28 0.00093 -0.00027 0.00117
Ga29 0.00110 -0.00136 -0.00011
Ga30 0.00092 -0.00077 -0.00016
Ga31 0.00023 0.00005 0.00074
Ga32 0.01246 0.00893 0.00108
Zn1 0.00555 -0.01934 0.00175
Zn2 0.00027 -0.00361 -0.00550
Zn3 0.00061 -0.00110 0.00108
Zn4 -0.00157 0.00063 0.00042
Zn5 0.00125 -0.00034 0.00019
Zn6 0.00109 -0.00001 -0.00048
Zn7 -0.00017 0.00198 -0.00493
Zn8 0.00197 0.00099 -0.00050
Zn9 -0.00138 0.00130 0.00201
Zn10 0.00006 -0.00007 0.00216
Zn11 0.00605 0.00476 -0.00964
Zn12 0.00073 -0.00122 0.00063

Ga20 moved by -0.01500 0.00001 -0.00003; energy -181670.329679
Co1 -0.00150 0.00173 -0.00191
Co2 -0.00371 0.00022 -0.00031
Co3 -0.00112 0.00152 -0.00211
Co4 -0.02390 0.00775 0.01227
Ga1 0.00126 0.00143 -0.00182
Ga2 -0.00454 0.00246 0.00245
Ga3 -0.00155 0.00041 0.00039
Ga4 -0.00035 -0.00097 -0.00040
Ga5 -0.00090 0.00193 -0.00032
Ga6 -0.00114 -0.00094 -0.00089
Ga7 -0.00162 -0.00166 -0.00169
Ga8 0.00207 -0.00128 0.00043
Ga9 -0.00066 0.00097 0.00121
Ga10 0.00019 -0.00087 0.00136
Ga11 0.00114 0.00019 -0.00106
Ga12 -0.00003 -0.00167 0.00013
Ga13 0.00005 0.00248 0.00284
Ga14 -0.01953 -0.01510 0.00115
Ga15 -0.01089 0.00170 -0.00787
Ga16 -0.00208 0.00407 -0.00011
Ga17 0.00148 -0.00012 -0.00067
Ga18 -0.00020 0.00225 -0.00033
Ga19 -0.00006 0.00124 -0.00026
Ga20 0.09126 -0.01511 -0.01744
Ga21 -0.00210 -0.00034 -0.00103
Ga22 -0.00026 0.00051 0.00036
Ga23 -0.00133 -0.00012 -0.00137
Ga24 0.00260 -0.00215 0.00152
Ga25 -0.00094 -0.00050 0.00127
Ga26 0.00617 0.00291 0.00195
Ga27 -0.01129 0.00350 -0.00967
Ga28 0.00054 -0.00167 0.00046
Ga29 0.00047 -0.00049 0.00073
Ga30 0.00156 0.00079 -0.00019
Ga31 -0.00028 -0.00047 -0.00019
Ga32 -0.01382 -0.01061 -0.00315
Zn1 -0.00561 0.01925 -0.00181
Zn2 0.00211 0.00196 0.00394
Zn3 0.00032 -0.00127 0.00090
Zn4 -0.00185 0.00052 -0.00039
Zn5 0.00090 -0.00056 0.00089
Zn6 0.00067 0.00002 -0.00067
Zn7 -0.00142 -0.00145 0.00519
Zn8 0.00144 -0.00008 -0.00021
Zn9 -0.00131 0.00188 0.00234
Zn10 0.00051 0.00070 0.00088
Zn11 -0.00372 -0.00549 0.01483
Zn12 0.00301 0.00055 -0.00163

Ga20 moved by 0.00071 0.01498 -0.00013; energy -181670.329680
Co1 -0.00085 0.00204 -0.00022
Co2 -0.00319 0.00007 -0.00007
Co3 -0.00096 0.00150 -0.00184
Co4 -0.00851 0.00442 0.00377
Ga1 0.00042 0.00156 -0.00152
Ga2 -0.00365 0.00092 0.00192
Ga3 -0.00078 0.00127 0.00072
Ga4 -0.00028 -0.00167 -0.00019
Ga5 -0.00079 0.00172 -0.00021
Ga6 -0.00083 0.00007 -0.00085
Ga7 -0.00081 -0.00098 -0.00133
Ga8 0.00238 -0.00116 0.00079
Ga9 -0.00105 0.00097 0.00065
Ga10 -0.00195 -0.00093 0.00106
Ga11 0.00148 0.00077 -0.00167
Ga12 -0.00052 -0.00123 -0.00116
Ga13 0.00015 0.00157 0.00134
Ga14 0.01204 0.00370 -0.00068
Ga15 -0.00359 -0.00204 -0.00371
Ga16 -0.00252 0.00525 -0.00049
Ga17 0.00177 -0.00050 -0.00039
Ga18 -0.00029 0.00087 -0.00079
Ga19 0.00015 0.00249 -0.00124
Ga20 0.01103 -0.08967 -0.02113
Ga21 -0.00118 0.00049 -0.00126
Ga22 -0.00048 0.00055 0.00075
Ga23 -0.00056 0.00014 -0.00212
Ga24 0.00269 -0.00230 0.00134
Ga25 -0.00102 0.00006 0.00092
Ga26 -0.00005 0.01958 0.02219
Ga27 0.00038 -0.00121 -0.00180
Ga28 0.00091 -0.00057 0.00036
Ga29 0.00048 -0.00081 0.00031
Ga30 0.00137 0.00031 -0.00078
Ga31 0.00167 0.00095 0.00063
Ga32 0.00791 0.01013 0.00112
Zn1 -0.01737 0.03379 -0.00456
Zn2 -0.00107 0.00323 0.01356
Zn3 0.00071 -0.00084 0.00139
Zn4 -0.00151 0.00030 -0.00019
Zn5 0.00087 -0.00021 0.00103
Zn6 0.00092 -0.00014 -0.00080
Zn7 -0.00138 -0.00118 -0.00065
Zn8 0.00240 0.00285 -0.00104
Zn9 -0.00144 0.00149 0.00235
Zn10 -0.00001 0.00038 0.00146
Zn11 0.00551 0.00245 -0.00722
Zn12 0.00142 -0.00046 0.00025

Ga20 moved by -0.00071 -0.01498 0.00013; energy -181670.329752
Co1 -0.00087 0.00210 -0.00150
Co2 -0.00300 0.00026 -0.00196
Co3 -0.00097 0.00096 -0.00158
Co4 0.01130 -0.00794 0.00186
Ga1 0.00173 0.00086 -0.00195
Ga2 -0.00024 -0.00060 -0.00044
Ga3 -0.00103 -0.00098 0.00029
Ga4 -0.00035 -0.00023 -0.00034
Ga5 -0.00061 0.00113 -0.00045
Ga6 -0.00059 0.00020 -0.00031
Ga7 -0.00171 -0.00127 -0.00123
Ga8 0.00226 -0.00075 0.00081
Ga9 0.00003 0.00041 0.00077
Ga10 0.00127 -0.00033 0.00089
Ga11 0.00120 0.00009 -0.00122
Ga12 0.00163 -0.00025 0.00086
Ga13 0.00045 0.00004 -0.00056
Ga14 -0.01202 -0.00508 0.00063
Ga15 0.00121 0.00136 0.00115
Ga16 -0.00014 -0.00464 0.00037
Ga17 0.00096 -0.00001 -0.00105
Ga18 -0.00044 0.00173 0.00016
Ga19 0.00000 0.00007 -0.00041
Ga20 -0.00964 0.08749 0.02378
Ga21 -0.00216 -0.00029 -0.00067
Ga22 -0.00063 0.00071 -0.00010
Ga23 -0.00080 0.00004 -0.00116
Ga24 0.00230 -0.00216 0.00149
Ga25 -0.00065 -0.00074 0.00055
Ga26 -0.00100 -0.02058 -0.02391
Ga27 0.00182 0.00402 0.00033
Ga28 0.00056 -0.00136 0.00128
Ga29 0.00109 -0.00105 0.00031
Ga30 0.00108 -0.00029 0.00043
Ga31 -0.00175 -0.00145 -0.00007
Ga32 -0.00931 -0.01153 -0.00316
Zn1 0.01612 -0.03251 0.00432
Zn2 0.00329 -0.00469 -0.01459
Zn3 0.00021 -0.00152 0.00060
Zn4 -0.00191 0.00084 0.00020
Zn5 0.00128 -0.00070 0.00006
Zn6 0.00084 0.00016 -0.00037
Zn7 -0.00022 0.00168 0.00097
Zn8 0.00098 -0.00194 0.00033
Zn9 -0.00126 0.00168 0.00200
Zn10 0.00059 0.00025 0.00158
Zn11 -0.00322 -0.00298 0.01227
Zn12 0.00233 -0.00023 -0.00125

Ga20 moved by 0.00148 0.00497 0.01407; energy -181670.329751
Co1 -0.00039 0.00186 -0.00084
Co2 -0.00374 -0.00001 -0.00008
Co3 -0.00140 0.00176 -0.00213
Co4 -0.01180 0.00093 0.00948
Ga1 0.00084 0.00168 -0.00157
Ga2 -0.00391 0.00070 0.00265
Ga3 -0.00097 0.00057 0.00061
Ga4 -0.00049 -0.00177 -0.00021
Ga5 -0.00094 0.00111 0.00003
Ga6 0.00038 0.00045 0.00120
Ga7 -0.00080 -0.00072 -0.00165
Ga8 0.00263 -0.00147 0.00057
Ga9 -0.00094 0.00099 0.00090
Ga10 -0.00066 -0.00049 0.00095
Ga11 0.00112 0.00114 -0.00102
Ga12 -0.00049 -0.00077 -0.00103
Ga13 0.00013 0.00248 0.00203
Ga14 0.00224 -0.00013 -0.00365
Ga15 0.00259 -0.00205 -0.00069
Ga16 -0.00209 0.00218 -0.00124
Ga17 0.00141 -0.00046 -0.00069
Ga18 0.00051 0.00019 0.00160
Ga19 0.00029 0.00114 -0.00073
Ga20 0.01413 -0.05084 -0.07353
Ga21 -0.00156 0.00012 -0.00091
Ga22 -0.00092 0.00081 0.00087
Ga23 -0.00058 -0.00012 -0.00182
Ga24 0.00267 -0.00203 0.00130
Ga25 0.00036 -0.00083 0.00174
Ga26 -0.00007 0.02858 0.02246
Ga27 0.00896 -0.00283 0.00907
Ga28 0.00106 -0.00076 0.00090
Ga29 0.00084 -0.00102 0.00030
Ga30 0.00137 -0.00019 -0.00010
Ga31 0.00128 0.00027 0.00051
Ga32 0.00289 0.00699 -0.00410
Zn1 -0.00562 0.00876 -0.00581
Zn2 -0.00277 0.01241 0.02076
Zn3 0.00043 -0.00068 0.00117
Zn4 -0.00164 0.00016 -0.00046
Zn5 0.00100 -0.00017 0.00122
Zn6 0.00091 -0.00049 -0.00083
Zn7 -0.00208 -0.00261 0.00466
Zn8 0.00181 0.00139 -0.00065
Zn9 -0.00144 0.00179 0.00219
Zn10 0.00005 0.00039 0.00175
Zn11 -0.00697 -0.00846 0.01553
Zn12 0.00237 0.00003 -0.00076

Ga20 moved by -0.00148 -0.00497 -0.01407; energy -181670.329719
Co1 -0.00133 0.00229 -0.00086
Co2 -0.00241 0.00029 -0.00194
Co3 -0.00053 0.00070 -0.00128
Co4 0.01478 -0.00455 -0.00384
Ga1 0.00132 0.00074 -0.00191
Ga2 0.00004 -0.00037 -0.00116
Ga3 -0.00087 -0.00027 0.00038
Ga4 -0.00013 -0.00015 -0.00033
Ga5 -0.00045 0.00174 -0.00069
Ga6 -0.00179 -0.00018 -0.00238
Ga7 -0.00170 -0.00152 -0.00088
Ga8 0.00199 -0.00041 0.00105
Ga9 -0.00009 0.00039 0.00051
Ga10 -0.00001 -0.00079 0.00100
Ga11 0.00157 -0.00028 -0.00186
Ga12 0.00161 -0.00074 0.00071
Ga13 0.00047 -0.00089 -0.00126
Ga14 -0.00267 -0.00136 0.00363
Ga15 -0.00490 0.00129 -0.00188
Ga16 -0.00061 -0.00150 0.00110
Ga17 0.00133 -0.00007 -0.00075
Ga18 -0.00124 0.00240 -0.00223
Ga19 -0.00015 0.00143 -0.00092
Ga20 -0.01359 0.05069 0.07512
Ga21 -0.00178 0.00008 -0.00103
Ga22 -0.00021 0.00045 -0.00022
Ga23 -0.00077 0.00031 -0.00146
Ga24 0.00231 -0.00244 0.00152
Ga25 -0.00206 0.00018 -0.00031
Ga26 -0.00091 -0.03037 -0.02424
Ga27 -0.00714 0.00576 -0.01074
Ga28 0.00041 -0.00117 0.00075
Ga29 0.00074 -0.00084 0.00031
Ga30 0.00110 0.00021 -0.00025
Ga31 -0.00135 -0.00070 0.00003
Ga32 -0.00377 -0.00812 0.00226
Zn1 0.00560 -0.00945 0.00565
Zn2 0.00470 -0.01300 -0.02084
Zn3 0.00049 -0.00168 0.00084
Zn4 -0.00178 0.00100 0.00047
Zn5 0.00116 -0.00074 -0.00013
Zn6 0.00084 0.00050 -0.00035
Zn7 0.00055 0.00320 -0.00448
Zn8 0.00159 -0.00048 -0.00006
Zn9 -0.00125 0.00138 0.00216
Zn10 0.00053 0.00023 0.00129
Zn11 0.00894 0.00750 -0.01029
Zn12 0.00137 -0.00070 -0.00023

Ga21 moved by 0.01500 -0.00001 0.00003; energy -181670.329819
Co1 0.00120 0.00536 0.00138
Co2 -0.00264 0.00050 -0.00137
Co3 0.00024 -0.00075 -0.00237
Co4 0.00152 -0.00165 0.00220
Ga1 0.00105 0.00116 -0.00175
Ga2 -0.00232 -0.00003 0.00108
Ga3 -0.00091 0.00002 0.00044
Ga4 -0.00053 -0.00057 0.00005
Ga5 -0.00088 0.00054 0.00019
Ga6 -0.00108 -0.00072 0.00003
Ga7 -0.00158 -0.00284 -0.00145
Ga8 0.00241 -0.00111 0.00095
Ga9 0.01842 -0.01284 -0.01963
Ga10 -0.00026 -0.00030 0.00121
Ga11 0.00135 0.00066 -0.00057
Ga12 0.00132 0.00014 0.00045
Ga13 -0.00008 0.00120 0.00068
Ga14 -0.00024 -0.00091 -0.00009
Ga15 -0.00110 -0.00010 -0.00234
Ga16 -0.00139 0.00027 0.00028
Ga17 0.00134 -0.00092 -0.00080
Ga18 0.00378 0.00083 -0.00151
Ga19 0.00027 0.00101 -0.00080
Ga20 0.00040 -0.00008 0.00096
Ga21 -0.07046 0.01885 -0.00572
Ga22 -0.00018 0.00204 0.00056
Ga23 -0.00094 -0.00023 -0.00234
Ga24 0.01540 -0.03210 0.00289
Ga25 -0.00010 0.00010 0.00026
Ga26 -0.00047 -0.00052 -0.00091
Ga27 0.00093 0.00163 -0.00016
Ga28 0.00006 -0.00078 0.00632
Ga29 0.00008 0.00496 -0.00281
Ga30 0.00131 -0.00039 -0.00016
Ga31 0.00030 0.00009 0.00048
Ga32 -0.00055 -0.00082 -0.00084
Zn1 0.00030 -0.00008 0.00000
Zn2 0.00096 -0.00054 -0.00072
Zn3 -0.00346 0.00096 -0.00119
Zn4 -0.00172 0.00066 -0.00033
Zn5 0.00180 0.00063 0.00041
Zn6 0.01893 0.00773 -0.00074
Zn7 -0.00057 0.00050 -0.00011
Zn8 0.00167 0.00053 -0.00044
Zn9 -0.00155 0.00239 0.00295
Zn10 0.00957 0.00231 0.00377
Zn11 0.00117 -0.00011 0.00255
Zn12 0.00723 0.00333 0.01907

Ga21 moved by -0.01500 0.00001 -0.00003; energy -181670.329890
Co1 -0.00304 -0.00146 -0.00322
Co2 -0.00350 -0.00021 -0.00061
Co3 -0.00216 0.00319 -0.00104
Co4 0.00109 -0.00190 0.00349
Ga1 0.00111 0.00123 -0.00174
Ga2 -0.00159 0.00036 0.00041
Ga3 -0.00094 0.00027 0.00055
Ga4 -0.00007 -0.00134 -0.00060
Ga5 -0.00051 0.00230 -0.00087
Ga6 -0.00031 0.00100 -0.00119
Ga7 -0.00096 0.00057 -0.00110
Ga8 0.00220 -0.00081 0.00065
Ga9 -0.02008 0.01491 0.02197
Ga10 -0.00042 -0.00096 0.00073
Ga11 0.00132 0.00020 -0.00232
Ga12 -0.00020 -0.00163 -0.00077
Ga13 0.00071 0.00039 0.00009
Ga14 -0.00008 -0.00048 0.00006
Ga15 -0.00125 -0.00061 -0.00022
Ga16 -0.00129 0.00040 -0.00041
Ga17 0.00138 0.00037 -0.00065
Ga18 -0.00456 0.00180 0.00082
Ga19 -0.00010 0.00157 -0.00085
Ga20 -0.00046 -0.00102 0.00115
Ga21 0.06781 -0.01803 0.00324
Ga22 -0.00095 -0.00081 0.00009
Ga23 -0.00042 0.00044 -0.00091
Ga24 -0.01045 0.02676 -0.00002
Ga25 -0.00159 -0.00079 0.00121
Ga26 -0.00065 0.00017 0.00017
Ga27 0.00125 0.00116 -0.00136
Ga28 0.00136 -0.00118 -0.00469
Ga29 0.00158 -0.00701 0.00352
Ga30 0.00115 0.00042 -0.00016
Ga31 -0.00039 -0.00051 0.00005
Ga32 -0.00028 -0.00029 -0.00114
Zn1 -0.00035 -0.00046 -0.00009
Zn2 0.00133 -0.00105 -0.00072
Zn3 0.00433 -0.00347 0.00328
Zn4 -0.00171 0.00050 0.00034
Zn5 0.00037 -0.00155 0.00068
Zn6 -0.01645 -0.00715 -0.00045
Zn7 -0.00101 0.00002 0.00040
Zn8 0.00174 0.00038 -0.00028
Zn9 -0.00114 0.00077 0.00139
Zn10 -0.00968 -0.00195 -0.00079
Zn11 0.00119 -0.00049 0.00233
Zn12 -0.00335 -0.00408 -0.02040

Ga21 moved by 0.00071 0.01498 -0.00013; energy -181670.329318
Co1 0.00428 0.04164 0.01600
Co2 -0.00275 0.00125 -0.00260
Co3 0.00263 0.00353 -0.00243
Co4 0.00070 -0.00185 0.00231
Ga1 0.00111 0.00138 -0.00056
Ga2 -0.00155 -0.00002 0.00102
Ga3 -0.00147 0.00030 0.00051
Ga4 -0.00027 -0.00079 -0.00030
Ga5 -0.00135 0.00163 -0.00062
Ga6 -0.00050 -0.00003 -0.00022
Ga7 -0.00536 0.00368 -0.00193
Ga8 0.00254 -0.00117 0.00123
Ga9 -0.01794 0.00279 0.01291
Ga10 -0.00042 -0.00004 0.00067
Ga11 0.00264 0.00152 -0.00195
Ga12 0.00390 0.00104 0.00109
Ga13 -0.00146 0.00327 0.00304
Ga14 -0.00053 -0.00075 -0.00052
Ga15 -0.00121 -0.00020 -0.00192
Ga16 -0.00102 0.00017 0.00004
Ga17 0.00119 0.00048 -0.00047
Ga18 0.00101 0.00084 -0.00001
Ga19 0.00032 0.00123 -0.00050
Ga20 0.00043 -0.00015 0.00090
Ga21 0.01239 -0.13583 -0.02153
Ga22 -0.00025 0.00206 0.00046
Ga23 -0.00014 0.00106 -0.00025
Ga24 -0.03089 0.04304 -0.00039
Ga25 -0.00057 -0.00074 0.00133
Ga26 -0.00077 0.00006 -0.00056
Ga27 0.00100 0.00169 -0.00066
Ga28 0.00330 -0.00145 0.00834
Ga29 0.00915 0.00668 -0.00813
Ga30 0.00056 -0.00041 0.00015
Ga31 0.00018 0.00067 0.00083
Ga32 -0.00134 -0.00039 -0.00100
Zn1 0.00012 -0.00046 0.00012
Zn2 0.00087 -0.00094 -0.00020
Zn3 -0.00004 0.01598 -0.01722
Zn4 -0.00100 0.00097 0.00039
Zn5 0.00199 0.00141 -0.00023
Zn6 0.01278 0.00383 -0.00103
Zn7 -0.00046 0.00018 0.00040
Zn8 0.00213 0.00033 -0.00080
Zn9 -0.00106 0.00153 0.00168
Zn10 0.00128 0.00212 0.00226
Zn11 0.00097 -0.00034 0.00213
Zn12 0.00489 -0.00079 0.00822

Ga21 moved by -0.00071 -0.01498 0.00013; energy -181670.329412
Co1 -0.00559 -0.03475 -0.01633
Co2 -0.00340 -0.00094 0.00057
Co3 -0.00461 -0.00116 -0.00096
Co4 0.00191 -0.00169 0.00339
Ga1 0.00106 0.00099 -0.00294
Ga2 -0.00233 0.00035 0.00046
Ga3 -0.00037 0.00000 0.00050
Ga4 -0.00034 -0.00112 -0.00025
Ga5 -0.00005 0.00122 -0.00003
Ga6 -0.00089 0.00033 -0.00095
Ga7 0.00278 -0.00588 -0.00064
Ga8 0.00208 -0.00076 0.00037
Ga9 0.01673 -0.00150 -0.01134
Ga10 -0.00027 -0.00124 0.00127
Ga11 0.00005 -0.00067 -0.00091
Ga12 -0.00273 -0.00244 -0.00137
Ga13 0.00205 -0.00158 -0.00220
Ga14 0.00021 -0.00066 0.00049
Ga15 -0.00115 -0.00053 -0.00062
Ga16 -0.00166 0.00051 -0.00018
Ga17 0.00155 -0.00103 -0.00099
Ga18 -0.00173 0.00176 -0.00062
Ga19 -0.00018 0.00135 -0.00114
Ga20 -0.00048 -0.00094 0.00122
Ga21 -0.01794 0.13510 0.01801
Ga22 -0.00090 -0.00083 0.00020
Ga23 -0.00123 -0.00085 -0.00303
Ga24 0.03774 -0.04984 0.00335
Ga25 -0.00110 0.00004 0.00014
Ga26 -0.00034 -0.00042 -0.00019
Ga27 0.00118 0.00109 -0.00085
Ga28 -0.00183 -0.00056 -0.00669
Ga29 -0.00788 -0.00888 0.00912
Ga30 0.00192 0.00043 -0.00052
Ga31 -0.00025 -0.00107 -0.00028
Ga32 0.00050 -0.00073 -0.00099
Zn1 -0.00017 -0.00008 -0.00020
Zn2 0.00142 -0.00064 -0.00127
Zn3 0.00103 -0.01754 0.01836
Zn4 -0.00242 0.00017 -0.00035
Zn5 0.00017 -0.00228 0.00131
Zn6 -0.01069 -0.00383 -0.00014
Zn7 -0.00112 0.00034 -0.00012
Zn8 0.00127 0.00059 0.00009
Zn9 -0.00164 0.00163 0.00267
Zn10 -0.00075 -0.00147 0.00078
Zn11 0.00141 -0.00025 0.00276
Zn12 -0.00100 0.00026 -0.00895

Ga21 moved by 0.00148 0.00497 0.01407; energy -181670.329463
Co1 0.00499 0.03043 0.01264
Co2 -0.00344 0.00145 -0.00135
Co3 0.00159 0.00158 -0.00147
Co4 0.00059 -0.00122 0.00141
Ga1 0.00113 0.00112 -0.00128
Ga2 -0.00172 0.00034 0.00049
Ga3 -0.00121 0.00045 0.00049
Ga4 -0.00020 -0.00112 -0.00037
Ga5 -0.00071 0.00132 -0.00051
Ga6 -0.00022 -0.00056 -0.00016
Ga7 -0.00318 0.00044 -0.00205
Ga8 0.00262 -0.00103 0.00129
Ga9 -0.02655 0.01031 0.01491
Ga10 -0.00047 -0.00183 0.00231
Ga11 0.00177 0.00147 -0.00198
Ga12 0.00213 0.00080 0.00106
Ga13 -0.00120 0.00217 0.00293
Ga14 -0.00036 -0.00111 0.00031
Ga15 -0.00183 0.00057 -0.00248
Ga16 -0.00143 0.00061 -0.00051
Ga17 0.00135 -0.00114 -0.00072
Ga18 0.00012 0.00179 0.00102
Ga19 0.00036 0.00134 -0.00006
Ga20 0.00022 -0.00065 0.00114
Ga21 -0.00550 -0.06348 -0.09195
Ga22 -0.00043 0.00158 0.00051
Ga23 -0.00134 0.00254 -0.00023
Ga24 -0.00683 0.01010 -0.00221
Ga25 -0.00097 -0.00005 0.00106
Ga26 -0.00046 -0.00034 -0.00029
Ga27 0.00106 0.00113 -0.00032
Ga28 0.00784 0.00067 0.01481
Ga29 -0.00041 -0.00353 0.00268
Ga30 0.00118 0.00007 -0.00010
Ga31 0.00024 0.00065 -0.00034
Ga32 -0.00108 -0.00051 -0.00037
Zn1 -0.00003 -0.00026 -0.00002
Zn2 0.00131 0.00006 -0.00096
Zn3 -0.00153 -0.01049 0.00245
Zn4 -0.00149 0.00049 0.00010
Zn5 0.00144 0.00043 -0.00007
Zn6 0.00770 0.00240 -0.00287
Zn7 -0.00079 -0.00010 0.00030
Zn8 0.00169 0.00046 -0.00035
Zn9 -0.00068 0.00144 0.00230
Zn10 0.00220 0.00193 -0.00008
Zn11 -0.00076 -0.00064 0.00534
Zn12 0.02325 0.00792 0.04357

Ga21 moved by -0.00148 -0.00497 -0.01407; energy -181670.329673
Co1 -0.00658 -0.02468 -0.01403
Co2 -0.00271 -0.00114 -0.00062
Co3 -0.00355 0.00092 -0.00193
Co4 0.00201 -0.00233 0.00427
Ga1 0.00103 0.00125 -0.00222
Ga2 -0.00215 -0.00001 0.00099
Ga3 -0.00063 -0.00016 0.00048
Ga4 -0.00041 -0.00080 -0.00017
Ga5 -0.00069 0.00153 -0.00017
Ga6 -0.00117 0.00084 -0.00101
Ga7 0.00067 -0.00270 -0.00052
Ga8 0.00199 -0.00089 0.00030
Ga9 0.02474 -0.00865 -0.01326
Ga10 -0.00021 0.00056 -0.00036
Ga11 0.00088 -0.00060 -0.00090
Ga12 -0.00102 -0.00224 -0.00136
Ga13 0.00180 -0.00051 -0.00211
Ga14 0.00004 -0.00031 -0.00033
Ga15 -0.00054 -0.00129 -0.00010
Ga16 -0.00127 0.00007 0.00035
Ga17 0.00138 0.00057 -0.00076
Ga18 -0.00083 0.00081 -0.00164
Ga19 -0.00018 0.00123 -0.00160
Ga20 -0.00026 -0.00043 0.00096
Ga21 0.00410 0.06169 0.09172
Ga22 -0.00068 -0.00032 0.00014
Ga23 -0.00004 -0.00232 -0.00304
Ga24 0.01173 -0.01434 0.00519
Ga25 -0.00074 -0.00062 0.00041
Ga26 -0.00065 -0.00002 -0.00044
Ga27 0.00112 0.00167 -0.00119
Ga28 -0.00607 -0.00253 -0.01253
Ga29 0.00201 0.00171 -0.00215
Ga30 0.00129 -0.00003 -0.00023
Ga31 -0.00031 -0.00106 0.00085
Ga32 0.00023 -0.00060 -0.00159
Zn1 -0.00002 -0.00028 -0.00007
Zn2 0.00098 -0.00164 -0.00049
Zn3 0.00247 0.00821 -0.00040
Zn4 -0.00193 0.00066 -0.00008
Zn5 0.00073 -0.00131 0.00114
Zn6 -0.00599 -0.00243 0.00161
Zn7 -0.00079 0.00061 0.00001
Zn8 0.00171 0.00044 -0.00037
Zn9 -0.00201 0.00172 0.00203
Zn10 -0.00165 -0.00129 0.00314
Zn11 0.00313 0.00005 -0.00045
Zn12 -0.02096 -0.00898 -0.04747

Ga22 moved by 0.01500 -0.00001 0.00003; energy -181670.329755
Co1 -0.00035 0.00104 -0.00130
Co2 -0.00246 0.00058 0.00025
Co3 0.02505 -0.00928 -0.01049
Co4 0.00173 -0.00259 0.00360
Ga1 0.00114 0.00045 -0.00148
Ga2 -0.00181 0.00043 0.00070
Ga3 -0.00079 -0.00055 0.00061
Ga4 0.00010 -0.00016 -0.00032
Ga5 0.01955 0.01546 -0.00066
Ga6 -0.00059 -0.00002 -0.00035
Ga7 -0.00089 -0.00002 -0.00111
Ga8 0.00552 -0.00265 -0.00029
Ga9 -0.00045 0.00144 0.00005
Ga10 0.00049 0.00011 0.00105
Ga11 0.00140 0.00045 -0.00150
Ga12 -0.00016 -0.00010 -0.00115
Ga13 0.00005 0.00035 0.00040
Ga14 -0.00011 -0.00098 0.00010
Ga15 -0.00097 -0.00059 -0.00148
Ga16 -0.00064 0.00069 -0.00026
Ga17 0.00131 -0.00114 0.00006
Ga18 -0.00057 0.00146 -0.00034
Ga19 -0.00124 0.00060 0.00110
Ga20 -0.00033 -0.00046 0.00068
Ga21 -0.00130 0.00040 -0.00099
Ga22 -0.09057 0.02472 0.00907
Ga23 -0.00010 0.00465 -0.01036
Ga24 0.01097 0.00077 0.00355
Ga25 0.01902 -0.00263 0.01426
Ga26 -0.00047 -0.00045 -0.00036
Ga27 0.00125 0.00157 -0.00111
Ga28 0.00076 -0.00059 0.00100
Ga29 -0.00713 -0.00409 -0.00233
Ga30 0.00177 -0.00194 -0.00295
Ga31 0.00004 -0.00026 0.00074
Ga32 -0.00073 -0.00036 -0.00104
Zn1 0.00001 -0.00024 -0.00036
Zn2 0.00137 -0.00083 -0.00066
Zn3 0.00008 -0.00125 0.00125
Zn4 -0.00296 -0.00310 -0.00551
Zn5 0.00790 -0.01874 0.00076
Zn6 0.00139 0.00004 -0.00074
Zn7 -0.00039 0.00177 -0.00483
Zn8 0.00187 0.00089 0.00015
Zn9 0.00752 -0.00091 0.00946
Zn10 0.00082 -0.00293 0.00168
Zn11 0.00175 -0.00029 0.00203
Zn12 0.00216 -0.00069 -0.00061

Ga22 moved by -0.01500 0.00001 -0.00003; energy -181670.329630
Co1 -0.00135 0.00314 -0.00043
Co2 -0.00370 -0.00028 -0.00225
Co3 -0.02873 0.01276 0.00816
Co4 0.00088 -0.00096 0.00209
Ga1 0.00103 0.00196 -0.00201
Ga2 -0.00207 -0.00009 0.00079
Ga3 -0.00105 0.00086 0.00039
Ga4 -0.00071 -0.00175 -0.00023
Ga5 -0.02176 -0.01329 0.00011
Ga6 -0.00081 0.00029 -0.00082
Ga7 -0.00163 -0.00224 -0.00143
Ga8 -0.00091 0.00072 0.00186
Ga9 -0.00058 -0.00006 0.00138
Ga10 -0.00118 -0.00138 0.00088
Ga11 0.00129 0.00040 -0.00138
Ga12 0.00128 -0.00137 0.00085
Ga13 0.00055 0.00127 0.00038
Ga14 -0.00021 -0.00041 -0.00014
Ga15 -0.00139 -0.00015 -0.00106
Ga16 -0.00207 -0.00002 0.00012
Ga17 0.00144 0.00061 -0.00147
Ga18 -0.00015 0.00112 -0.00032
Ga19 0.00140 0.00197 -0.00276
Ga20 0.00028 -0.00064 0.00143
Ga21 -0.00206 -0.00021 -0.00095
Ga22 0.09113 -0.02359 -0.00998
Ga23 -0.00118 -0.00438 0.00685
Ga24 -0.00577 -0.00500 -0.00066
Ga25 -0.01981 0.00186 -0.01194
Ga26 -0.00065 0.00010 -0.00038
Ga27 0.00093 0.00122 -0.00042
Ga28 0.00071 -0.00136 0.00064
Ga29 0.00871 0.00204 0.00280
Ga30 0.00067 0.00200 0.00265
Ga31 -0.00010 -0.00015 -0.00019
Ga32 -0.00010 -0.00075 -0.00095
Zn1 -0.00006 -0.00029 0.00027
Zn2 0.00092 -0.00075 -0.00080
Zn3 0.00084 -0.00112 0.00072
Zn4 -0.00056 0.00433 0.00567
Zn5 -0.00568 0.01735 0.00028
Zn6 0.00037 -0.00003 -0.00043
Zn7 -0.00119 -0.00126 0.00515
Zn8 0.00154 0.00001 -0.00087
Zn9 -0.01052 0.00425 -0.00542
Zn10 -0.00025 0.00356 0.00136
Zn11 0.00064 -0.00030 0.00284
Zn12 0.00159 0.00001 -0.00038

Ga22 moved by 0.00071 0.01498 -0.00013; energy -181670.329778
Co1 -0.00118 0.00222 -0.00026
Co2 -0.00337 0.00017 -0.00039
Co3 -0.01265 0.00749 0.00005
Co4 0.00147 -0.00132 0.00288
Ga1 0.00135 0.00092 -0.00149
Ga2 -0.00229 0.00025 0.00089
Ga3 -0.00145 0.00019 0.00020
Ga4 -0.00014 -0.00083 -0.00072
Ga5 0.01077 0.00584 -0.00087
Ga6 -0.00078 -0.00018 -0.00028
Ga7 -0.00015 0.00182 -0.00238
Ga8 0.00098 -0.00038 0.00224
Ga9 -0.00049 0.00028 0.00061
Ga10 -0.00111 -0.00085 0.00003
Ga11 0.00097 0.00098 -0.00140
Ga12 -0.00078 -0.00075 -0.00012
Ga13 0.00042 0.00113 0.00005
Ga14 -0.00039 -0.00045 0.00006
Ga15 -0.00139 -0.00073 -0.00121
Ga16 -0.00110 0.00038 -0.00083
Ga17 0.00151 0.00004 -0.00140
Ga18 -0.00010 0.00126 -0.00034
Ga19 -0.00041 0.00150 0.00003
Ga20 0.00008 -0.00063 0.00125
Ga21 -0.00023 0.00153 -0.00060
Ga22 0.01876 -0.08057 -0.02655
Ga23 0.00189 0.00345 -0.00970
Ga24 0.00429 0.00371 0.00274
Ga25 -0.00158 -0.00353 -0.00139
Ga26 -0.00066 -0.00030 -0.00007
Ga27 0.00045 0.00167 -0.00043
Ga28 0.00089 -0.00069 0.00054
Ga29 0.00208 0.02498 0.02448
Ga30 0.00054 0.00076 0.00049
Ga31 0.00022 0.00007 0.00038
Ga32 -0.00046 -0.00066 -0.00100
Zn1 -0.00010 -0.00022 0.00036
Zn2 0.00130 -0.00101 -0.00106
Zn3 0.00025 -0.00129 0.00116
Zn4 -0.00388 0.00345 0.01481
Zn5 -0.01368 0.02610 -0.00145
Zn6 0.00088 0.00077 -0.00057
Zn7 -0.00110 -0.00114 -0.00086
Zn8 0.00212 0.00061 -0.00058
Zn9 -0.00441 -0.00020 0.00025
Zn10 -0.00069 0.00433 0.00127
Zn11 0.00125 -0.00024 0.00214
Zn12 0.00212 0.00007 -0.00097

Ga22 moved by -0.00071 -0.01498 0.00013; energy -181670.329766
Co1 -0.00049 0.00189 -0.00144
Co2 -0.00279 0.00012 -0.00161
Co3 0.01048 -0.00506 -0.00336
Co4 0.00114 -0.00224 0.00281
Ga1 0.00081 0.00146 -0.00200
Ga2 -0.00161 0.00007 0.00058
Ga3 -0.00039 0.00010 0.00080
Ga4 -0.00045 -0.00107 0.00017
Ga5 -0.01245 -0.00301 0.00023
Ga6 -0.00061 0.00045 -0.00091
Ga7 -0.00233 -0.00410 -0.00017
Ga8 0.00364 -0.00151 -0.00065
Ga9 -0.00052 0.00108 0.00081
Ga10 0.00040 -0.00041 0.00190
Ga11 0.00171 -0.00013 -0.00148
Ga12 0.00189 -0.00074 -0.00019
Ga13 0.00021 0.00049 0.00074
Ga14 0.00009 -0.00096 -0.00008
Ga15 -0.00096 0.00000 -0.00134
Ga16 -0.00159 0.00029 0.00069
Ga17 0.00122 -0.00057 -0.00005
Ga18 -0.00063 0.00133 -0.00032
Ga19 0.00056 0.00109 -0.00169
Ga20 -0.00014 -0.00046 0.00087
Ga21 -0.00311 -0.00126 -0.00134
Ga22 -0.02077 0.08239 0.02666
Ga23 -0.00317 -0.00330 0.00623
Ga24 0.00092 -0.00803 0.00012
Ga25 -0.00018 0.00285 0.00281
Ga26 -0.00046 -0.00005 -0.00066
Ga27 0.00173 0.00112 -0.00108
Ga28 0.00058 -0.00126 0.00110
Ga29 -0.00058 -0.02588 -0.02276
Ga30 0.00192 -0.00074 -0.00083
Ga31 -0.00030 -0.00048 0.00017
Ga32 -0.00037 -0.00046 -0.00097
Zn1 0.00004 -0.00032 -0.00046
Zn2 0.00099 -0.00056 -0.00038
Zn3 0.00067 -0.00109 0.00081
Zn4 0.00053 -0.00236 -0.01519
Zn5 0.01688 -0.02847 0.00255
Zn6 0.00086 -0.00076 -0.00061
Zn7 -0.00047 0.00167 0.00112
Zn8 0.00129 0.00030 -0.00012
Zn9 0.00175 0.00332 0.00410
Zn10 0.00126 -0.00366 0.00174
Zn11 0.00113 -0.00035 0.00272
Zn12 0.00164 -0.00073 -0.00004

Ga22 moved by 0.00148 0.00497 0.01407; energy -181670.329748
Co1 -0.00127 0.00125 0.00002
Co2 -0.00245 0.00012 -0.00132
Co3 -0.01420 0.00366 0.00621
Co4 0.00101 -0.00118 0.00251
Ga1 0.00146 0.00149 -0.00240
Ga2 -0.00197 0.00035 0.00073
Ga3 -0.00100 0.00016 -0.00009
Ga4 0.00096 -0.00023 0.00096
Ga5 0.00197 0.00216 -0.00405
Ga6 -0.00082 -0.00061 -0.00029
Ga7 -0.00090 0.00028 -0.00184
Ga8 0.00042 -0.00037 0.00319
Ga9 -0.00078 0.00038 0.00103
Ga10 -0.00153 -0.00019 0.00030
Ga11 0.00134 0.00079 -0.00114
Ga12 0.00020 -0.00013 -0.00017
Ga13 0.00060 0.00053 0.00035
Ga14 -0.00038 -0.00050 0.00007
Ga15 -0.00140 -0.00028 -0.00124
Ga16 -0.00209 0.00016 -0.00008
Ga17 0.00183 -0.00117 0.00102
Ga18 -0.00052 0.00124 -0.00047
Ga19 0.00108 0.00138 -0.00151
Ga20 -0.00004 -0.00017 0.00150
Ga21 -0.00095 0.00070 -0.00072
Ga22 0.00721 -0.05084 -0.07210
Ga23 -0.00616 -0.00726 0.00648
Ga24 0.00256 0.00166 -0.00105
Ga25 0.01192 -0.00435 0.01182
Ga26 -0.00069 -0.00051 -0.00045
Ga27 0.00207 0.00131 0.00070
Ga28 0.00095 -0.00084 0.00089
Ga29 0.00165 0.03143 0.02168
Ga30 0.00061 0.00200 0.00158
Ga31 0.00039 -0.00007 0.00001
Ga32 -0.00054 -0.00068 -0.00102
Zn1 -0.00004 0.00003 0.00029
Zn2 0.00167 -0.00102 -0.00129
Zn3 0.00037 -0.00105 0.00142
Zn4 -0.00521 0.01395 0.02262
Zn5 -0.00468 0.00779 -0.00393
Zn6 0.00110 0.00008 -0.00061
Zn7 -0.00221 -0.00242 0.00505
Zn8 0.00202 0.00048 -0.00069
Zn9 0.00284 -0.00065 0.00337
Zn10 0.00009 0.00197 0.00093
Zn11 0.00158 -0.00044 0.00225
Zn12 0.00195 -0.00044 -0.00050

Ga22 moved by -0.00148 -0.00497 -0.01407; energy -181670.329734
Co1 -0.00044 0.00291 -0.00173
Co2 -0.00370 0.00017 -0.00072
Co3 0.01188 -0.00114 -0.00954
Co4 0.00160 -0.00238 0.00319
Ga1 0.00070 0.00090 -0.00112
Ga2 -0.00193 -0.00004 0.00071
Ga3 -0.00082 0.00014 0.00110
Ga4 -0.00156 -0.00168 -0.00151
Ga5 -0.00323 0.00077 0.00338
Ga6 -0.00057 0.00089 -0.00089
Ga7 -0.00161 -0.00253 -0.00072
Ga8 0.00418 -0.00155 -0.00161
Ga9 -0.00024 0.00097 0.00039
Ga10 0.00084 -0.00103 0.00166
Ga11 0.00134 0.00007 -0.00174
Ga12 0.00089 -0.00135 -0.00013
Ga13 0.00001 0.00108 0.00043
Ga14 0.00007 -0.00091 -0.00008
Ga15 -0.00095 -0.00045 -0.00131
Ga16 -0.00062 0.00052 -0.00005
Ga17 0.00089 0.00065 -0.00248
Ga18 -0.00022 0.00135 -0.00018
Ga19 -0.00094 0.00119 -0.00015
Ga20 -0.00001 -0.00093 0.00062
Ga21 -0.00241 -0.00050 -0.00121
Ga22 -0.00897 0.05133 0.07341
Ga23 0.00508 0.00768 -0.00998
Ga24 0.00246 -0.00609 0.00380
Ga25 -0.01309 0.00351 -0.01018
Ga26 -0.00043 0.00015 -0.00029
Ga27 0.00011 0.00146 -0.00218
Ga28 0.00052 -0.00111 0.00074
Ga29 -0.00020 -0.03180 -0.02025
Ga30 0.00185 -0.00195 -0.00191
Ga31 -0.00045 -0.00034 0.00052
Ga32 -0.00030 -0.00044 -0.00096
Zn1 -0.00001 -0.00056 -0.00039
Zn2 0.00062 -0.00056 -0.00016
Zn3 0.00055 -0.00134 0.00056
Zn4 0.00219 -0.01377 -0.02412
Zn5 0.00683 -0.00863 0.00510
Zn6 0.00067 -0.00007 -0.00056
Zn7 0.00057 0.00286 -0.00465
Zn8 0.00136 0.00042 -0.00003
Zn9 -0.00561 0.00387 0.00098
Zn10 0.00050 -0.00135 0.00211
Zn11 0.00080 -0.00016 0.00262
Zn12 0.00181 -0.00023 -0.00050

Ga23 moved by 0.01500 -0.00001 0.00003; energy -181670.329725
Co1 -0.00093 0.00196 -0.00074
Co2 -0.00204 0.00081 -0.00127
Co3 0.00327 0.00176 0.00093
Co4 0.00086 -0.00206 0.00338
Ga1 0.00118 -0.00274 -0.00719
Ga2 -0.00177 0.00038 0.00088
Ga3 -0.00012 0.00026 0.00206
Ga4 0.00282 0.00014 0.00126
Ga5 -0.00135 0.00118 0.00019
Ga6 -0.00024 -0.00048 -0.00119
Ga7 -0.00109 -0.00075 -0.00100
Ga8 0.00239 0.00094 0.00165
Ga9 -0.00053 0.00060 0.00060
Ga10 -0.00005 -0.00045 0.00160
Ga11 0.00096 0.00042 -0.00153
Ga12 0.00070 -0.00065 0.00008
Ga13 0.00036 0.00083 0.00014
Ga14 -0.00026 -0.00077 0.00008
Ga15 -0.00113 0.00026 -0.00152
Ga16 -0.00296 0.00030 0.00037
Ga17 0.03407 -0.00829 0.02090
Ga18 0.00001 0.00239 -0.00078
Ga19 0.01729 0.01910 -0.02368
Ga20 0.00063 -0.00046 0.00105
Ga21 -0.00193 0.00065 -0.00182
Ga22 -0.00005 0.00303 -0.00647
Ga23 -0.07736 -0.01725 -0.00739
Ga24 0.00764 -0.00012 0.01508
Ga25 0.00043 -0.00022 0.00076
Ga26 -0.00066 -0.00051 -0.00072
Ga27 0.00111 0.00139 -0.00051
Ga28 0.00074 -0.00076 0.00070
Ga29 0.00059 -0.00126 -0.00043
Ga30 0.00133 0.00006 -0.00062
Ga31 -0.00036 -0.00015 -0.00203
Ga32 0.00010 -0.00055 -0.00070
Zn1 0.00002 -0.00006 0.00010
Zn2 0.00102 -0.00018 -0.00056
Zn3 0.00048 -0.00187 0.00086
Zn4 -0.00127 0.01357 0.00162
Zn5 0.00130 -0.00050 0.00032
Zn6 0.00078 0.00020 -0.00042
Zn7 -0.00092 -0.00006 -0.00017
Zn8 0.00187 0.00091 0.00059
Zn9 0.00737 -0.00080 0.00405
Zn10 0.00087 -0.00081 0.00140
Zn11 0.00089 0.00064 0.00221
Zn12 0.00394 -0.01003 -0.00210

Ga23 moved by -0.01500 0.00001 -0.00003; energy -181670.329869
Co1 -0.00077 0.00220 -0.00098
Co2 -0.00410 -0.00051 -0.00071
Co3 -0.00522 0.00068 -0.00427
Co4 0.00174 -0.00150 0.00231
Ga1 0.00086 0.00516 0.00373
Ga2 -0.00211 -0.00007 0.00058
Ga3 -0.00171 0.00007 -0.00111
Ga4 -0.00336 -0.00213 -0.00180
Ga5 -0.00003 0.00163 -0.00082
Ga6 -0.00114 0.00077 0.00000
Ga7 -0.00142 -0.00151 -0.00154
Ga8 0.00221 -0.00278 -0.00002
Ga9 -0.00048 0.00078 0.00082
Ga10 -0.00064 -0.00082 0.00033
Ga11 0.00173 0.00044 -0.00135
Ga12 0.00040 -0.00082 -0.00041
Ga13 0.00024 0.00078 0.00064
Ga14 -0.00006 -0.00064 -0.00010
Ga15 -0.00123 -0.00098 -0.00104
Ga16 0.00026 0.00036 -0.00048
Ga17 -0.03278 0.00839 -0.02356
Ga18 -0.00080 0.00022 0.00012
Ga19 -0.01659 -0.01583 0.02108
Ga20 -0.00067 -0.00064 0.00105
Ga21 -0.00141 -0.00046 -0.00011
Ga22 -0.00111 -0.00183 0.00729
Ga23 0.07631 0.01615 0.00554
Ga24 -0.00275 -0.00424 -0.01194
Ga25 -0.00212 -0.00044 0.00070
Ga26 -0.00045 0.00015 -0.00001
Ga27 0.00107 0.00141 -0.00100
Ga28 0.00074 -0.00118 0.00094
Ga29 0.00098 -0.00059 0.00107
Ga30 0.00114 -0.00004 0.00026
Ga31 0.00031 -0.00024 0.00259
Ga32 -0.00095 -0.00056 -0.00129
Zn1 -0.00007 -0.00049 -0.00019
Zn2 0.00128 -0.00141 -0.00091
Zn3 0.00045 -0.00050 0.00112
Zn4 -0.00200 -0.01252 -0.00158
Zn5 0.00086 -0.00039 0.00074
Zn6 0.00098 -0.00019 -0.00075
Zn7 -0.00065 0.00058 0.00046
Zn8 0.00154 -0.00002 -0.00134
Zn9 -0.00955 0.00386 0.00048
Zn10 -0.00027 0.00147 0.00167
Zn11 0.00148 -0.00124 0.00265
Zn12 -0.00013 0.00946 0.00111

Ga23 moved by 0.00071 0.01498 -0.00013; energy -181670.329824
Co1 -0.00140 0.00286 -0.00161
Co2 -0.00189 0.00102 -0.00246
Co3 -0.00277 0.00167 -0.00246
Co4 0.00124 -0.00259 0.00358
Ga1 -0.00297 0.00368 0.00998
Ga2 -0.00202 -0.00028 0.00019
Ga3 -0.00003 -0.00013 0.00159
Ga4 0.00151 -0.00090 0.00056
Ga5 -0.00208 0.00146 -0.00066
Ga6 -0.00119 0.00165 -0.00115
Ga7 -0.00151 -0.00076 -0.00139
Ga8 -0.00075 0.00096 -0.00167
Ga9 -0.00078 0.00100 0.00062
Ga10 -0.00070 -0.00094 0.00118
Ga11 0.00077 0.00022 -0.00192
Ga12 0.00036 -0.00022 -0.00046
Ga13 0.00031 0.00121 0.00016
Ga14 0.00027 -0.00068 -0.00008
Ga15 -0.00115 0.00009 -0.00073
Ga16 -0.00198 0.00103 0.00043
Ga17 -0.00784 -0.00451 -0.00551
Ga18 0.00202 0.00341 -0.00057
Ga19 0.01687 0.01064 -0.01649
Ga20 0.00023 -0.00051 0.00079
Ga21 -0.00201 0.00110 0.00126
Ga22 0.00400 0.00390 -0.00949
Ga23 -0.02064 -0.06896 0.01168
Ga24 0.00519 -0.00190 0.01101
Ga25 -0.00112 -0.00062 0.00096
Ga26 -0.00088 0.00024 -0.00087
Ga27 0.00137 0.00151 -0.00068
Ga28 0.00086 -0.00095 0.00094
Ga29 0.00154 -0.00085 0.00051
Ga30 0.00121 -0.00004 -0.00036
Ga31 -0.00008 -0.00029 -0.00084
Ga32 0.00021 -0.00089 -0.00107
Zn1 -0.00015 -0.00049 -0.00019
Zn2 0.00145 -0.00119 -0.00081
Zn3 0.00031 -0.00082 0.00045
Zn4 0.01019 0.03411 0.00098
Zn5 0.00154 0.00179 -0.00120
Zn6 0.00085 -0.00027 -0.00098
Zn7 -0.00071 0.00029 -0.00015
Zn8 0.00177 0.00047 0.00062
Zn9 0.00340 -0.00037 0.00323
Zn10 -0.00010 0.00071 0.00206
Zn11 0.00242 0.00106 0.00221
Zn12 -0.00514 0.01309 -0.00119

Ga23 moved by -0.00071 -0.01498 0.00013; energy -181670.329858
Co1 -0.00032 0.00126 -0.00012
Co2 -0.00426 -0.00074 0.00042
Co3 0.00083 0.00077 -0.00096
Co4 0.00137 -0.00098 0.00210
Ga1 0.00522 -0.00139 -0.01385
Ga2 -0.00186 0.00060 0.00128
Ga3 -0.00180 0.00043 -0.00060
Ga4 -0.00210 -0.00103 -0.00109
Ga5 0.00069 0.00136 0.00000
Ga6 -0.00018 -0.00133 -0.00002
Ga7 -0.00101 -0.00149 -0.00115
Ga8 0.00541 -0.00286 0.00328
Ga9 -0.00026 0.00039 0.00079
Ga10 0.00001 -0.00033 0.00076
Ga11 0.00192 0.00062 -0.00095
Ga12 0.00075 -0.00126 0.00015
Ga13 0.00030 0.00041 0.00062
Ga14 -0.00058 -0.00074 0.00005
Ga15 -0.00121 -0.00079 -0.00182
Ga16 -0.00070 -0.00035 -0.00056
Ga17 0.01064 0.00389 0.00413
Ga18 -0.00272 -0.00078 -0.00008
Ga19 -0.01627 -0.00809 0.01437
Ga20 -0.00027 -0.00059 0.00132
Ga21 -0.00133 -0.00092 -0.00318
Ga22 -0.00527 -0.00261 0.01040
Ga23 0.02001 0.07101 -0.01426
Ga24 -0.00022 -0.00273 -0.00813
Ga25 -0.00056 -0.00007 0.00050
Ga26 -0.00023 -0.00059 0.00014
Ga27 0.00081 0.00129 -0.00083
Ga28 0.00062 -0.00100 0.00069
Ga29 0.00005 -0.00099 0.00011
Ga30 0.00126 0.00007 0.00001
Ga31 -0.00001 -0.00014 0.00140
Ga32 -0.00104 -0.00022 -0.00093
Zn1 0.00009 -0.00006 0.00012
Zn2 0.00083 -0.00040 -0.00065
Zn3 0.00061 -0.00152 0.00153
Zn4 -0.01444 -0.03502 -0.00110
Zn5 0.00064 -0.00274 0.00234
Zn6 0.00090 0.00027 -0.00019
Zn7 -0.00087 0.00022 0.00044
Zn8 0.00164 0.00043 -0.00134
Zn9 -0.00617 0.00353 0.00109
Zn10 0.00068 -0.00007 0.00099
Zn11 -0.00004 -0.00163 0.00266
Zn12 0.00844 -0.01311 0.00011

Ga23 moved by 0.00148 0.00497 0.01407; energy -181670.329789
Co1 -0.00110 0.00248 -0.00097
Co2 -0.00248 -0.00026 -0.00256
Co3 -0.00007 0.00082 0.00154
Co4 0.00186 -0.00196 0.00294
Ga1 -0.00254 0.01012 0.01349
Ga2 -0.00167 -0.00033 0.00085
Ga3 0.00013 -0.00008 0.00233
Ga4 0.00221 -0.00054 -0.00030
Ga5 -0.00038 0.00196 -0.00006
Ga6 -0.00107 0.00045 -0.00094
Ga7 -0.00132 -0.00111 -0.00128
Ga8 -0.00032 0.00195 -0.00118
Ga9 -0.00059 0.00095 0.00067
Ga10 -0.00063 -0.00072 0.00143
Ga11 0.00070 0.00009 -0.00105
Ga12 0.00044 -0.00058 -0.00020
Ga13 0.00048 0.00056 0.00044
Ga14 0.00016 -0.00055 -0.00038
Ga15 -0.00119 -0.00033 -0.00058
Ga16 -0.00016 0.00170 -0.00135
Ga17 0.01991 -0.00538 0.00949
Ga18 -0.00062 0.00180 -0.00025
Ga19 -0.01466 -0.00937 0.00555
Ga20 -0.00014 -0.00097 0.00097
Ga21 -0.00250 0.00185 0.00070
Ga22 -0.00723 -0.00523 0.00813
Ga23 -0.02012 -0.01255 -0.07578
Ga24 0.01924 0.00638 0.03103
Ga25 -0.00099 -0.00071 0.00234
Ga26 -0.00090 -0.00024 -0.00014
Ga27 0.00178 0.00141 -0.00060
Ga28 0.00084 -0.00098 0.00098
Ga29 0.00083 -0.00070 0.00217
Ga30 0.00164 -0.00041 -0.00082
Ga31 -0.00082 -0.00124 0.00341
Ga32 -0.00023 -0.00087 -0.00089
Zn1 -0.00013 -0.00075 -0.00011
Zn2 0.00101 -0.00157 -0.00098
Zn3 0.00039 -0.00103 0.00081
Zn4 0.00344 0.01381 -0.00414
Zn5 0.00085 -0.00025 0.00083
Zn6 0.00082 -0.00006 -0.00061
Zn7 -0.00119 0.00074 -0.00002
Zn8 0.00267 0.00055 0.00033
Zn9 0.00210 0.00102 0.00269
Zn10 -0.00027 0.00023 0.00243
Zn11 0.00148 0.00003 0.00267
Zn12 0.00030 -0.00017 -0.00303

Ga23 moved by -0.00148 -0.00497 -0.01407; energy -181670.329834
Co1 -0.00061 0.00165 -0.00076
Co2 -0.00366 0.00053 0.00046
Co3 -0.00189 0.00162 -0.00491
Co4 0.00076 -0.00161 0.00273
Ga1 0.00500 -0.00840 -0.01781
Ga2 -0.00221 0.00065 0.00061
Ga3 -0.00195 0.00038 -0.00136
Ga4 -0.00284 -0.00139 -0.00022
Ga5 -0.00100 0.00089 -0.00062
Ga6 -0.00033 -0.00015 -0.00023
Ga7 -0.00120 -0.00115 -0.00127
Ga8 0.00492 -0.00385 0.00278
Ga9 -0.00044 0.00044 0.00072
Ga10 -0.00003 -0.00055 0.00052
Ga11 0.00196 0.00074 -0.00183
Ga12 0.00066 -0.00091 -0.00011
Ga13 0.00013 0.00105 0.00034
Ga14 -0.00048 -0.00087 0.00034
Ga15 -0.00117 -0.00040 -0.00197
Ga16 -0.00254 -0.00102 0.00121
Ga17 -0.01759 0.00508 -0.01097
Ga18 -0.00013 0.00079 -0.00040
Ga19 0.01493 0.01209 -0.00705
Ga20 0.00009 -0.00014 0.00114
Ga21 -0.00089 -0.00161 -0.00263
Ga22 0.00585 0.00624 -0.00731
Ga23 0.01801 0.01301 0.07115
Ga24 -0.01311 -0.01027 -0.02630
Ga25 -0.00068 0.00000 -0.00084
Ga26 -0.00020 -0.00011 -0.00058
Ga27 0.00039 0.00138 -0.00089
Ga28 0.00065 -0.00099 0.00067
Ga29 0.00070 -0.00113 -0.00153
Ga30 0.00081 0.00044 0.00046
Ga31 0.00072 0.00079 -0.00289
Ga32 -0.00061 -0.00023 -0.00110
Zn1 0.00009 0.00023 0.00003
Zn2 0.00127 -0.00002 -0.00048
Zn3 0.00052 -0.00133 0.00116
Zn4 -0.00691 -0.01279 0.00436
Zn5 0.00131 -0.00065 0.00026
Zn6 0.00095 0.00006 -0.00055
Zn7 -0.00039 -0.00022 0.00031
Zn8 0.00070 0.00036 -0.00102
Zn9 -0.00479 0.00214 0.00160
Zn10 0.00085 0.00040 0.00063
Zn11 0.00091 -0.00062 0.00220
Zn12 0.00347 -0.00056 0.00197

Ga24 moved by 0.01500 -0.00001 0.00003; energy -181670.329570
Co1 -0.00103 0.00234 -0.00084
Co2 -0.00301 -0.00049 -0.00245
Co3 0.03742 -0.01502 0.01421
Co4 0.00137 -0.00185 0.00191
Ga1 0.00078 0.00130 -0.00155
Ga2 -0.00180 -0.00003 0.00081
Ga3 -0.00065 0.00059 0.00052
Ga4 0.00004 -0.00084 0.00051
Ga5 0.00035 -0.00171 -0.00139
Ga6 -0.00104 -0.00011 -0.00046
Ga7 -0.00011 -0.00118 -0.00158
Ga8 0.00200 -0.00074 0.00115
Ga9 -0.00061 0.00102 0.00196
Ga10 0.00035 -0.00126 0.00013
Ga11 0.00138 0.00044 -0.00131
Ga12 0.00106 0.00004 0.00052
Ga13 0.00056 0.00088 0.00049
Ga14 -0.00014 -0.00067 -0.00013
Ga15 -0.00100 -0.00053 -0.00085
Ga16 -0.00109 0.00031 -0.00026
Ga17 0.00096 0.00035 -0.00164
Ga18 0.00080 0.00203 -0.00180
Ga19 0.00001 0.00148 -0.00087
Ga20 -0.00013 -0.00034 0.00119
Ga21 0.01123 -0.03446 0.00011
Ga22 0.00772 0.00180 -0.00096
Ga23 0.00454 0.00269 0.01406
Ga24 -0.10396 0.04823 -0.01318
Ga25 -0.00813 -0.00106 0.00033
Ga26 -0.00074 -0.00032 -0.00038
Ga27 0.00235 0.00145 -0.00067
Ga28 0.00030 -0.00131 0.00045
Ga29 0.01552 -0.00001 -0.00571
Ga30 0.00236 0.00136 0.00822
Ga31 -0.00053 -0.00090 -0.00015
Ga32 0.00007 -0.00044 -0.00115
Zn1 0.00017 -0.00047 0.00023
Zn2 0.00070 -0.00069 -0.00091
Zn3 0.00067 -0.00145 0.00067
Zn4 -0.00122 0.00129 0.00060
Zn5 0.00127 -0.00102 0.00012
Zn6 0.00140 0.00000 -0.00015
Zn7 -0.00065 -0.00135 0.00230
Zn8 0.00143 0.00011 -0.00046
Zn9 0.00718 -0.01030 -0.01484
Zn10 0.01865 0.01223 -0.00026
Zn11 0.00105 -0.00025 0.00298
Zn12 0.00214 -0.00113 0.00052

Ga24 moved by -0.01500 0.00001 -0.00003; energy -181670.329601
Co1 -0.00068 0.00177 -0.00087
Co2 -0.00315 0.00077 0.00043
Co3 -0.03721 0.01602 -0.01642
Co4 0.00123 -0.00171 0.00379
Ga1 0.00137 0.00108 -0.00195
Ga2 -0.00208 0.00036 0.00066
Ga3 -0.00121 -0.00029 0.00048
Ga4 -0.00063 -0.00105 -0.00104
Ga5 -0.00173 0.00456 0.00072
Ga6 -0.00036 0.00038 -0.00071
Ga7 -0.00241 -0.00109 -0.00097
Ga8 0.00261 -0.00116 0.00046
Ga9 -0.00043 0.00038 -0.00053
Ga10 -0.00106 -0.00001 0.00181
Ga11 0.00131 0.00041 -0.00157
Ga12 0.00005 -0.00151 -0.00082
Ga13 0.00005 0.00074 0.00029
Ga14 -0.00017 -0.00074 0.00010
Ga15 -0.00137 -0.00020 -0.00169
Ga16 -0.00159 0.00036 0.00013
Ga17 0.00175 -0.00087 0.00016
Ga18 -0.00152 0.00056 0.00114
Ga19 0.00013 0.00108 -0.00076
Ga20 0.00008 -0.00075 0.00092
Ga21 -0.01462 0.03549 -0.00208
Ga22 -0.00903 -0.00076 0.00161
Ga23 -0.00584 -0.00255 -0.01756
Ga24 0.10638 -0.05205 0.01533
Ga25 0.00652 0.00056 0.00102
Ga26 -0.00038 -0.00003 -0.00036
Ga27 -0.00017 0.00134 -0.00084
Ga28 0.00117 -0.00064 0.00119
Ga29 -0.01447 -0.00181 0.00678
Ga30 0.00008 -0.00134 -0.00850
Ga31 0.00047 0.00050 0.00071
Ga32 -0.00092 -0.00068 -0.00083
Zn1 -0.00022 -0.00008 -0.00031
Zn2 0.00158 -0.00089 -0.00054
Zn3 0.00024 -0.00092 0.00130
Zn4 -0.00221 -0.00016 -0.00059
Zn5 0.00089 0.00013 0.00096
Zn6 0.00035 0.00001 -0.00102
Zn7 -0.00091 0.00184 -0.00197
Zn8 0.00198 0.00080 -0.00026
Zn9 -0.00955 0.01308 0.01864
Zn10 -0.01729 -0.01106 0.00321
Zn11 0.00133 -0.00034 0.00190
Zn12 0.00163 0.00046 -0.00154

Ga24 moved by 0.00071 0.01498 -0.00013; energy -181670.329563
Co1 -0.00123 0.00266 -0.00167
Co2 -0.00286 0.00087 -0.00053
Co3 -0.02359 0.01368 -0.00894
Co4 0.00076 -0.00171 0.00256
Ga1 0.00058 0.00141 -0.00206
Ga2 -0.00169 -0.00016 0.00077
Ga3 -0.00062 0.00031 0.00033
Ga4 0.00005 -0.00107 0.00021
Ga5 -0.00151 0.00630 -0.00072
Ga6 -0.00061 0.00022 -0.00064
Ga7 -0.00089 -0.00002 -0.00176
Ga8 0.00197 -0.00037 0.00057
Ga9 0.00021 0.00041 -0.00035
Ga10 -0.00005 -0.00083 0.00083
Ga11 0.00128 -0.00007 -0.00109
Ga12 0.00032 -0.00042 0.00017
Ga13 0.00081 0.00137 0.00090
Ga14 -0.00019 -0.00110 0.00008
Ga15 -0.00123 -0.00024 -0.00209
Ga16 -0.00127 0.00061 0.00019
Ga17 0.00124 0.00018 -0.00150
Ga18 0.00008 0.00182 -0.00272
Ga19 0.00027 0.00131 -0.00034
Ga20 -0.00011 -0.00060 0.00132
Ga21 -0.03140 0.04746 -0.00170
Ga22 0.00258 0.00637 0.00206
Ga23 0.00150 0.00059 0.00738
Ga24 0.04835 -0.10655 0.01543
Ga25 0.00154 0.02754 -0.02039
Ga26 -0.00071 -0.00012 -0.00046
Ga27 0.00078 0.00082 0.00008
Ga28 0.00084 -0.00007 0.00152
Ga29 -0.00156 -0.00633 0.00185
Ga30 0.00081 -0.00238 -0.00056
Ga31 0.00004 0.00009 0.00032
Ga32 -0.00020 -0.00034 -0.00083
Zn1 -0.00002 -0.00038 -0.00034
Zn2 0.00107 -0.00071 -0.00087
Zn3 0.00065 -0.00148 0.00161
Zn4 -0.00129 0.00139 0.00000
Zn5 0.00116 0.00002 0.00038
Zn6 0.00180 0.00182 -0.00021
Zn7 -0.00107 0.00102 -0.00060
Zn8 0.00128 0.00044 -0.00052
Zn9 -0.00886 0.00390 0.01085
Zn10 0.00949 0.00310 0.00055
Zn11 0.00110 -0.00058 0.00218
Zn12 0.00039 -0.00020 -0.00125

Ga24 moved by -0.00071 -0.01498 0.00013; energy -181670.329661
Co1 -0.00053 0.00156 -0.00005
Co2 -0.00330 -0.00056 -0.00147
Co3 0.02209 -0.01117 0.00568
Co4 0.00186 -0.00185 0.00313
Ga1 0.00158 0.00096 -0.00144
Ga2 -0.00219 0.00048 0.00071
Ga3 -0.00121 -0.00001 0.00066
Ga4 -0.00065 -0.00084 -0.00076
Ga5 0.00012 -0.00351 0.00005
Ga6 -0.00079 0.00005 -0.00053
Ga7 -0.00161 -0.00226 -0.00079
Ga8 0.00263 -0.00157 0.00103
Ga9 -0.00122 0.00101 0.00177
Ga10 -0.00063 -0.00045 0.00109
Ga11 0.00140 0.00091 -0.00179
Ga12 0.00076 -0.00105 -0.00048
Ga13 -0.00020 0.00024 -0.00013
Ga14 -0.00012 -0.00031 -0.00011
Ga15 -0.00112 -0.00048 -0.00046
Ga16 -0.00142 0.00006 -0.00032
Ga17 0.00147 -0.00070 0.00006
Ga18 -0.00082 0.00076 0.00205
Ga19 -0.00013 0.00126 -0.00129
Ga20 0.00005 -0.00049 0.00080
Ga21 0.02619 -0.04491 -0.00029
Ga22 -0.00393 -0.00523 -0.00146
Ga23 -0.00285 -0.00027 -0.01068
Ga24 -0.04196 0.10082 -0.01348
Ga25 -0.00328 -0.02943 0.02303
Ga26 -0.00040 -0.00023 -0.00028
Ga27 0.00141 0.00197 -0.00162
Ga28 0.00062 -0.00188 0.00012
Ga29 0.00322 0.00457 -0.00128
Ga30 0.00161 0.00241 0.00016
Ga31 -0.00011 -0.00051 0.00024
Ga32 -0.00064 -0.00077 -0.00115
Zn1 -0.00003 -0.00016 0.00025
Zn2 0.00122 -0.00088 -0.00059
Zn3 0.00026 -0.00088 0.00037
Zn4 -0.00215 -0.00025 0.00001
Zn5 0.00101 -0.00099 0.00068
Zn6 -0.00005 -0.00180 -0.00095
Zn7 -0.00051 -0.00050 0.00090
Zn8 0.00212 0.00047 -0.00019
Zn9 0.00628 -0.00062 -0.00661
Zn10 -0.00874 -0.00248 0.00249
Zn11 0.00129 0.00000 0.00268
Zn12 0.00341 -0.00050 0.00026

Ga24 moved by 0.00148 0.00497 0.01407; energy -181670.329947
Co1 -0.00124 0.00502 -0.00070
Co2 -0.00252 -0.00125 -0.00255
Co3 0.00835 -0.00093 0.00433
Co4 0.00133 -0.00196 0.00273
Ga1 -0.00020 0.00118 -0.00333
Ga2 -0.00218 0.00022 0.00061
Ga3 -0.00073 0.00015 -0.00019
Ga4 0.00034 -0.00068 0.00046
Ga5 -0.00147 0.00191 -0.00095
Ga6 -0.00075 0.00039 -0.00071
Ga7 -0.00118 -0.00105 -0.00150
Ga8 0.00180 0.00011 0.00087
Ga9 0.00007 0.00015 0.00078
Ga10 -0.00125 -0.00005 0.00257
Ga11 0.00113 0.00071 -0.00147
Ga12 0.00049 -0.00187 0.00014
Ga13 0.00049 0.00089 0.00052
Ga14 -0.00033 -0.00131 0.00017
Ga15 -0.00097 -0.00045 -0.00095
Ga16 -0.00164 0.00019 0.00019
Ga17 0.00034 0.00018 -0.00162
Ga18 -0.00095 0.00046 -0.00072
Ga19 -0.00063 -0.00060 0.00322
Ga20 -0.00016 -0.00062 0.00108
Ga21 -0.00873 0.01056 -0.00438
Ga22 0.00318 0.00376 -0.00222
Ga23 0.01262 0.00878 0.02609
Ga24 -0.00433 -0.01812 -0.05496
Ga25 -0.00399 -0.01317 0.00417
Ga26 -0.00048 -0.00017 -0.00006
Ga27 0.00134 0.00113 -0.00085
Ga28 0.00082 -0.00055 0.00108
Ga29 -0.00276 -0.00155 0.00445
Ga30 0.00581 0.00226 0.01041
Ga31 0.00006 -0.00003 0.00124
Ga32 -0.00018 -0.00054 -0.00114
Zn1 0.00012 -0.00023 -0.00015
Zn2 0.00151 -0.00099 -0.00105
Zn3 0.00118 -0.00096 0.00157
Zn4 -0.00123 0.00057 -0.00048
Zn5 0.00143 0.00003 0.00065
Zn6 0.00135 -0.00015 -0.00056
Zn7 -0.00065 -0.00026 0.00140
Zn8 0.00126 0.00020 -0.00047
Zn9 -0.01573 0.01005 0.01089
Zn10 0.00443 0.00163 -0.00102
Zn11 0.00168 -0.00044 0.00198
Zn12 0.00313 -0.00258 0.00044

Ga24 moved by -0.00148 -0.00497 -0.01407; energy -181670.329899
Co1 -0.00046 -0.00086 -0.00104
Co2 -0.00364 0.00157 0.00059
Co3 -0.01029 0.00329 -0.00790
Co4 0.00127 -0.00160 0.00296
Ga1 0.00235 0.00122 -0.00016
Ga2 -0.00171 0.00011 0.00086
Ga3 -0.00110 0.00015 0.00118
Ga4 -0.00094 -0.00122 -0.00100
Ga5 0.00007 0.00096 0.00028
Ga6 -0.00065 -0.00010 -0.00047
Ga7 -0.00134 -0.00122 -0.00105
Ga8 0.00280 -0.00205 0.00073
Ga9 -0.00109 0.00124 0.00064
Ga10 0.00058 -0.00122 -0.00060
Ga11 0.00155 0.00014 -0.00141
Ga12 0.00061 0.00039 -0.00045
Ga13 0.00011 0.00073 0.00026
Ga14 0.00001 -0.00011 -0.00020
Ga15 -0.00139 -0.00027 -0.00160
Ga16 -0.00103 0.00049 -0.00033
Ga17 0.00238 -0.00072 0.00015
Ga18 0.00021 0.00212 0.00009
Ga19 0.00081 0.00320 -0.00491
Ga20 0.00011 -0.00048 0.00104
Ga21 0.00547 -0.01057 0.00230
Ga22 -0.00435 -0.00253 0.00289
Ga23 -0.01505 -0.00921 -0.03127
Ga24 0.00978 0.01494 0.06016
Ga25 0.00228 0.01249 -0.00288
Ga26 -0.00063 -0.00018 -0.00068
Ga27 0.00083 0.00165 -0.00066
Ga28 0.00067 -0.00138 0.00056
Ga29 0.00419 -0.00033 -0.00387
Ga30 -0.00315 -0.00218 -0.01034
Ga31 -0.00014 -0.00039 -0.00070
Ga32 -0.00066 -0.00057 -0.00083
Zn1 -0.00016 -0.00030 0.00005
Zn2 0.00078 -0.00059 -0.00041
Zn3 -0.00026 -0.00141 0.00041
Zn4 -0.00221 0.00057 0.00051
Zn5 0.00072 -0.00095 0.00042
Zn6 0.00041 0.00017 -0.00061
Zn7 -0.00094 0.00079 -0.00110
Zn8 0.00212 0.00070 -0.00026
Zn9 0.01365 -0.00715 -0.00680
Zn10 -0.00394 -0.00107 0.00401
Zn11 0.00069 -0.00015 0.00288
Zn12 0.00067 0.00188 -0.00143

Ga25 moved by 0.01500 -0.00001 0.00003; energy -181670.329672
Co1 -0.00005 0.00438 -0.00060
Co2 -0.00271 -0.00023 -0.00226
Co3 0.02384 0.01223 -0.00488
Co4 0.00325 0.00048 -0.00085
Ga1 0.00149 0.00136 -0.00196
Ga2 -0.00168 0.00029 0.00112
Ga3 -0.00091 -0.00030 0.00062
Ga4 -0.00027 -0.00089 -0.00056
Ga5 0.02359 -0.02175 -0.02615
Ga6 -0.00079 -0.00019 -0.00077
Ga7 -0.00173 -0.00034 -0.00081
Ga8 0.00289 0.00005 0.00037
Ga9 -0.00078 0.00044 0.00112
Ga10 -0.00013 -0.00155 0.00023
Ga11 0.00154 0.00048 -0.00157
Ga12 0.00117 -0.00120 0.00083
Ga13 0.00055 0.00133 -0.00036
Ga14 -0.00026 0.00042 -0.00018
Ga15 -0.00138 -0.00015 -0.00083
Ga16 -0.00143 -0.00003 0.00005
Ga17 0.00141 0.00002 -0.00060
Ga18 0.00009 0.00095 -0.00034
Ga19 -0.00004 0.00127 -0.00131
Ga20 0.00007 -0.00073 0.00241
Ga21 -0.00093 0.00032 -0.00125
Ga22 0.01842 -0.00083 0.01175
Ga23 0.00060 -0.00025 -0.00181
Ga24 -0.00484 0.00035 -0.00201
Ga25 -0.08829 -0.00987 0.04240
Ga26 -0.00096 -0.00092 -0.00009
Ga27 0.00599 0.00568 -0.02763
Ga28 0.00074 -0.00113 0.00107
Ga29 0.00566 -0.00159 -0.00038
Ga30 0.00216 0.00615 0.00352
Ga31 -0.00030 0.00012 0.00035
Ga32 0.00090 -0.00120 -0.00055
Zn1 0.00003 0.00006 0.00050
Zn2 0.00112 -0.00055 -0.00060
Zn3 0.00052 -0.00156 0.00086
Zn4 -0.00126 0.00117 -0.00019
Zn5 0.00213 0.00605 0.00444
Zn6 0.00092 0.00003 -0.00055
Zn7 0.00597 -0.00100 0.00402
Zn8 0.00166 0.00020 -0.00075
Zn9 -0.00118 0.00151 0.00021
Zn10 0.00024 0.00154 0.00089
Zn11 0.00121 -0.00033 0.00321
Zn12 0.00173 -0.00033 -0.00014

Ga25 moved by -0.01500 0.00001 -0.00003; energy -181670.329781
Co1 -0.00164 -0.00024 -0.00112
Co2 -0.00345 0.00050 0.00023
Co3 -0.02422 -0.00871 0.00087
Co4 -0.00066 -0.00404 0.00656
Ga1 0.00068 0.00103 -0.00153
Ga2 -0.00219 0.00004 0.00035
Ga3 -0.00094 0.00061 0.00038
Ga4 -0.00034 -0.00102 0.00002
Ga5 -0.02414 0.02372 0.02444
Ga6 -0.00061 0.00048 -0.00039
Ga7 -0.00079 -0.00191 -0.00177
Ga8 0.00171 -0.00196 0.00125
Ga9 -0.00025 0.00095 0.00029
Ga10 -0.00057 0.00027 0.00171
Ga11 0.00115 0.00037 -0.00130
Ga12 -0.00006 -0.00026 -0.00115
Ga13 0.00006 0.00028 0.00114
Ga14 -0.00007 -0.00183 0.00017
Ga15 -0.00098 -0.00059 -0.00172
Ga16 -0.00126 0.00071 -0.00019
Ga17 0.00132 -0.00054 -0.00084
Ga18 -0.00082 0.00164 -0.00032
Ga19 0.00019 0.00132 -0.00035
Ga20 -0.00011 -0.00038 -0.00029
Ga21 -0.00242 -0.00013 -0.00069
Ga22 -0.02041 0.00222 -0.01195
Ga23 -0.00196 0.00043 -0.00146
Ga24 0.00980 -0.00499 0.00499
Ga25 0.08449 0.00902 -0.03857
Ga26 -0.00016 0.00057 -0.00065
Ga27 -0.00344 -0.00287 0.02604
Ga28 0.00073 -0.00081 0.00057
Ga29 -0.00405 -0.00015 0.00100
Ga30 0.00031 -0.00602 -0.00383
Ga31 0.00023 -0.00053 0.00020
Ga32 -0.00174 0.00008 -0.00144
Zn1 -0.00009 -0.00060 -0.00060
Zn2 0.00116 -0.00104 -0.00085
Zn3 0.00039 -0.00082 0.00111
Zn4 -0.00216 -0.00002 0.00019
Zn5 0.00006 -0.00706 -0.00344
Zn6 0.00085 -0.00002 -0.00062
Zn7 -0.00739 0.00145 -0.00356
Zn8 0.00174 0.00071 0.00003
Zn9 -0.00149 0.00166 0.00414
Zn10 0.00036 -0.00089 0.00215
Zn11 0.00117 -0.00027 0.00166
Zn12 0.00202 -0.00034 -0.00087

Ga25 moved by 0.00071 0.01498 -0.00013; energy -181670.329864
Co1 -0.00001 0.00445 -0.00068
Co2 -0.00266 -0.00080 -0.00246
Co3 0.01209 0.00876 -0.00434
Co4 0.00286 -0.00068 0.00110
Ga1 0.00158 0.00157 -0.00173
Ga2 -0.00219 0.00044 0.00122
Ga3 -0.00092 0.00083 0.00062
Ga4 -0.00020 -0.00124 -0.00062
Ga5 -0.01719 0.00489 0.01119
Ga6 -0.00095 0.00061 0.00008
Ga7 -0.00054 -0.00130 -0.00188
Ga8 0.00241 -0.00056 0.00217
Ga9 -0.00083 0.00102 0.00077
Ga10 -0.00058 -0.00063 0.00235
Ga11 0.00136 0.00117 -0.00149
Ga12 0.00024 0.00206 -0.00208
Ga13 0.00126 0.00159 -0.00010
Ga14 -0.00014 0.00036 0.00073
Ga15 -0.00107 -0.00053 -0.00109
Ga16 -0.00164 0.00041 -0.00026
Ga17 0.00139 -0.00044 -0.00080
Ga18 0.00006 0.00177 -0.00065
Ga19 0.00001 0.00096 -0.00157
Ga20 0.00016 -0.00018 0.00041
Ga21 -0.00118 -0.00030 -0.00059
Ga22 -0.00193 -0.00257 -0.00202
Ga23 -0.00051 -0.00021 -0.00195
Ga24 0.00142 0.02701 -0.02301
Ga25 -0.01529 -0.06522 0.02518
Ga26 -0.00141 0.00051 -0.00116
Ga27 0.00577 0.00171 -0.01845
Ga28 0.00084 -0.00074 0.00076
Ga29 0.00071 0.00213 0.00181
Ga30 0.00515 0.00639 0.00624
Ga31 0.00031 0.00008 -0.00003
Ga32 -0.00016 -0.00093 -0.00109
Zn1 -0.00018 -0.00020 0.00133
Zn2 0.00110 -0.00081 -0.00036
Zn3 0.00050 -0.00163 0.00083
Zn4 -0.00158 0.00081 0.00026
Zn5 0.00765 0.00847 0.00856
Zn6 0.00154 0.00005 -0.00067
Zn7 -0.00038 -0.00175 0.00001
Zn8 0.00166 0.00005 -0.00005
Zn9 -0.00159 0.00184 0.00079
Zn10 0.00020 0.00107 0.00153
Zn11 0.00116 -0.00038 0.00224
Zn12 0.00169 0.00009 -0.00105

Ga25 moved by -0.00071 -0.01498 0.00013; energy -181670.329909
Co1 -0.00173 -0.00038 -0.00105
Co2 -0.00348 0.00112 0.00045
Co3 -0.01333 -0.00613 0.00073
Co4 -0.00028 -0.00287 0.00461
Ga1 0.00058 0.00082 -0.00176
Ga2 -0.00169 -0.00011 0.00026
Ga3 -0.00092 -0.00052 0.00038
Ga4 -0.00041 -0.00067 0.00008
Ga5 0.01609 -0.00190 -0.01202
Ga6 -0.00045 -0.00033 -0.00125
Ga7 -0.00197 -0.00097 -0.00069
Ga8 0.00220 -0.00135 -0.00057
Ga9 -0.00018 0.00035 0.00064
Ga10 -0.00008 -0.00065 -0.00040
Ga11 0.00132 -0.00032 -0.00139
Ga12 0.00091 -0.00371 0.00179
Ga13 -0.00066 0.00003 0.00088
Ga14 -0.00018 -0.00176 -0.00075
Ga15 -0.00129 -0.00020 -0.00147
Ga16 -0.00105 0.00027 0.00014
Ga17 0.00134 -0.00008 -0.00063
Ga18 -0.00078 0.00082 -0.00001
Ga19 0.00014 0.00163 -0.00009
Ga20 -0.00020 -0.00093 0.00169
Ga21 -0.00215 0.00051 -0.00136
Ga22 0.00093 0.00375 0.00275
Ga23 -0.00085 0.00039 -0.00133
Ga24 0.00361 -0.03024 0.02471
Ga25 0.01260 0.06327 -0.02161
Ga26 0.00030 -0.00088 0.00044
Ga27 -0.00347 0.00136 0.01660
Ga28 0.00062 -0.00120 0.00086
Ga29 0.00084 -0.00392 -0.00120
Ga30 -0.00257 -0.00619 -0.00638
Ga31 -0.00038 -0.00049 0.00057
Ga32 -0.00068 -0.00021 -0.00087
Zn1 0.00013 -0.00034 -0.00141
Zn2 0.00119 -0.00077 -0.00109
Zn3 0.00041 -0.00073 0.00116
Zn4 -0.00185 0.00034 -0.00026
Zn5 -0.00586 -0.00984 -0.00799
Zn6 0.00022 -0.00003 -0.00048
Zn7 -0.00123 0.00226 0.00025
Zn8 0.00174 0.00085 -0.00066
Zn9 -0.00111 0.00134 0.00357
Zn10 0.00038 -0.00042 0.00150
Zn11 0.00123 -0.00022 0.00263
Zn12 0.00207 -0.00077 0.00005

Ga25 moved by 0.00148 0.00497 0.01407; energy -181670.329482
Co1 -0.00051 0.00134 -0.00053
Co2 -0.00255 0.00022 -0.00039
Co3 -0.00633 0.00080 0.00492
Co4 0.00407 -0.00037 0.00101
Ga1 0.00123 0.00102 -0.00136
Ga2 -0.00150 0.00022 0.00098
Ga3 -0.00114 0.00037 0.00072
Ga4 -0.00010 -0.00117 0.00053
Ga5 -0.02458 0.01527 0.01232
Ga6 -0.00075 0.00045 -0.00030
Ga7 -0.00002 -0.00213 -0.00132
Ga8 0.00154 -0.00079 0.00311
Ga9 -0.00021 0.00088 0.00087
Ga10 -0.00094 0.00091 0.00111
Ga11 0.00129 0.00068 -0.00155
Ga12 0.00071 0.00138 -0.00136
Ga13 -0.00060 -0.00033 -0.00057
Ga14 0.00089 -0.00054 -0.00032
Ga15 -0.00096 -0.00041 -0.00048
Ga16 -0.00139 0.00022 -0.00014
Ga17 0.00139 -0.00045 -0.00040
Ga18 -0.00084 0.00146 -0.00071
Ga19 -0.00011 0.00135 -0.00005
Ga20 -0.00045 -0.00025 0.00198
Ga21 -0.00191 0.00056 -0.00069
Ga22 0.01258 -0.00292 0.01101
Ga23 -0.00050 0.00020 -0.00026
Ga24 0.00116 -0.01285 0.00404
Ga25 0.02656 -0.00236 -0.12625
Ga26 -0.00061 -0.00127 -0.00089
Ga27 -0.02269 -0.01357 0.07398
Ga28 0.00063 -0.00102 0.00031
Ga29 0.00225 -0.00155 0.00012
Ga30 0.00375 0.00596 0.00172
Ga31 0.00052 -0.00020 0.00023
Ga32 -0.00003 0.00017 -0.00123
Zn1 -0.00024 -0.00033 0.00173
Zn2 0.00076 -0.00084 -0.00031
Zn3 0.00048 -0.00142 0.00095
Zn4 -0.00127 0.00035 0.00098
Zn5 0.00560 0.01167 0.00959
Zn6 0.00071 0.00001 -0.00035
Zn7 0.00068 -0.00150 0.00011
Zn8 0.00185 0.00034 -0.00049
Zn9 -0.00244 0.00062 0.00409
Zn10 0.00047 0.00027 0.00211
Zn11 0.00125 -0.00022 0.00203
Zn12 0.00228 -0.00023 -0.00058

Ga25 moved by -0.00148 -0.00497 -0.01407; energy -181670.329521
Co1 -0.00120 0.00282 -0.00119
Co2 -0.00360 0.00011 -0.00162
Co3 0.00416 0.00149 -0.00821
Co4 -0.00146 -0.00318 0.00471
Ga1 0.00093 0.00140 -0.00215
Ga2 -0.00239 0.00010 0.00049
Ga3 -0.00069 -0.00006 0.00029
Ga4 -0.00051 -0.00074 -0.00109
Ga5 0.02399 -0.01277 -0.01315
Ga6 -0.00065 -0.00015 -0.00087
Ga7 -0.00252 -0.00013 -0.00124
Ga8 0.00309 -0.00114 -0.00158
Ga9 -0.00082 0.00049 0.00054
Ga10 0.00027 -0.00219 0.00082
Ga11 0.00138 0.00017 -0.00132
Ga12 0.00039 -0.00288 0.00107
Ga13 0.00124 0.00199 0.00135
Ga14 -0.00121 -0.00087 0.00032
Ga15 -0.00140 -0.00034 -0.00207
Ga16 -0.00129 0.00047 0.00001
Ga17 0.00135 -0.00007 -0.00104
Ga18 0.00010 0.00113 0.00006
Ga19 0.00024 0.00123 -0.00161
Ga20 0.00043 -0.00088 0.00016
Ga21 -0.00146 -0.00037 -0.00124
Ga22 -0.01431 0.00437 -0.01059
Ga23 -0.00088 0.00000 -0.00305
Ga24 0.00383 0.00837 -0.00106
Ga25 -0.02657 0.00374 0.12514
Ga26 -0.00051 0.00093 0.00015
Ga27 0.02352 0.01524 -0.07232
Ga28 0.00084 -0.00093 0.00133
Ga29 -0.00068 -0.00031 0.00049
Ga30 -0.00123 -0.00577 -0.00200
Ga31 -0.00060 -0.00021 0.00031
Ga32 -0.00080 -0.00129 -0.00072
Zn1 0.00019 -0.00017 -0.00178
Zn2 0.00153 -0.00074 -0.00112
Zn3 0.00044 -0.00094 0.00103
Zn4 -0.00219 0.00079 -0.00101
Zn5 -0.00382 -0.01337 -0.00895
Zn6 0.00105 0.00000 -0.00083
Zn7 -0.00223 0.00198 0.00018
Zn8 0.00155 0.00056 -0.00022
Zn9 -0.00023 0.00257 0.00024
Zn10 0.00010 0.00036 0.00093
Zn11 0.00113 -0.00038 0.00284
Zn12 0.00148 -0.00045 -0.00042

Ga26 moved by 0.01500 -0.00001 0.00003; energy -181670.329614
Co1 0.00248 0.00431 0.00289
Co2 -0.00154 0.00163 -0.00158
Co3 -0.00053 0.00098 -0.00061
Co4 0.04071 0.01802 0.01798
Ga1 0.00112 0.00194 -0.00153
Ga2 -0.00184 -0.00018 0.00075
Ga3 -0.00166 -0.00056 0.00035
Ga4 -0.00016 -0.00082 -0.00068
Ga5 -0.00093 0.00115 -0.00019
Ga6 -0.00056 -0.00059 -0.00055
Ga7 -0.00051 -0.00100 -0.00232
Ga8 0.00264 -0.00064 0.00038
Ga9 -0.00033 0.00051 0.00019
Ga10 -0.00054 -0.00147 0.00028
Ga11 0.00230 -0.00001 -0.00157
Ga12 0.01490 0.00826 0.04046
Ga13 0.02010 -0.00222 -0.00848
Ga14 0.00010 0.00186 0.00084
Ga15 0.00013 0.00063 0.00239
Ga16 0.00895 -0.01612 0.02151
Ga17 0.00123 0.00021 -0.00133
Ga18 -0.00015 0.00167 -0.00061
Ga19 0.00134 0.00115 -0.00041
Ga20 -0.00673 0.00020 0.00186
Ga21 -0.00158 -0.00012 -0.00080
Ga22 -0.00047 0.00053 0.00022
Ga23 -0.00079 -0.00023 -0.00189
Ga24 0.00231 -0.00237 0.00157
Ga25 -0.00125 -0.00117 0.00101
Ga26 -0.10812 -0.02648 -0.05943
Ga27 0.00518 0.00113 0.00004
Ga28 0.00096 -0.00086 0.00169
Ga29 0.00129 -0.00078 0.00060
Ga30 0.00100 -0.00062 -0.00044
Ga31 -0.00123 0.00769 -0.00341
Ga32 0.01573 -0.00408 -0.00946
Zn1 0.00024 0.00021 0.00010
Zn2 0.00160 -0.00126 -0.00145
Zn3 0.00028 -0.00113 0.00079
Zn4 -0.00154 0.00088 -0.00029
Zn5 0.00079 0.00077 -0.00007
Zn6 0.00152 -0.00067 -0.00143
Zn7 -0.00067 0.00770 -0.00281
Zn8 0.00195 0.00047 -0.00029
Zn9 -0.00156 0.00134 0.00208
Zn10 0.00019 -0.00007 0.00160
Zn11 0.00145 0.00020 0.00262
Zn12 0.00220 0.00000 -0.00057

Ga26 moved by -0.01500 0.00001 -0.00003; energy -181670.329541
Co1 -0.00422 -0.00020 -0.00464
Co2 -0.00463 -0.00135 -0.00043
Co3 -0.00141 0.00145 -0.00277
Co4 -0.03571 -0.02000 -0.01086
Ga1 0.00104 0.00045 -0.00195
Ga2 -0.00205 0.00051 0.00073
Ga3 -0.00017 0.00085 0.00067
Ga4 -0.00045 -0.00108 0.00014
Ga5 -0.00047 0.00167 -0.00045
Ga6 -0.00084 0.00088 -0.00063
Ga7 -0.00202 -0.00125 -0.00023
Ga8 0.00198 -0.00129 0.00122
Ga9 -0.00070 0.00086 0.00123
Ga10 -0.00016 0.00021 0.00165
Ga11 0.00041 0.00085 -0.00131
Ga12 -0.01351 -0.00983 -0.04142
Ga13 -0.01879 0.00375 0.00886
Ga14 -0.00041 -0.00325 -0.00086
Ga15 -0.00247 -0.00136 -0.00493
Ga16 -0.01144 0.01641 -0.02104
Ga17 0.00150 -0.00072 -0.00013
Ga18 -0.00057 0.00092 -0.00004
Ga19 -0.00119 0.00143 -0.00126
Ga20 0.00675 -0.00148 0.00007
Ga21 -0.00176 0.00032 -0.00113
Ga22 -0.00065 0.00073 0.00044
Ga23 -0.00058 0.00042 -0.00140
Ga24 0.00267 -0.00208 0.00126
Ga25 -0.00045 0.00049 0.00044
Ga26 0.10404 0.02529 0.05727
Ga27 -0.00301 0.00171 -0.00154
Ga28 0.00051 -0.00110 -0.00007
Ga29 0.00028 -0.00105 0.00001
Ga30 0.00147 0.00064 0.00009
Ga31 0.00117 -0.00828 0.00404
Ga32 -0.01722 0.00312 0.00807
Zn1 -0.00028 -0.00077 -0.00018
Zn2 0.00069 -0.00031 0.00000
Zn3 0.00064 -0.00124 0.00120
Zn4 -0.00188 0.00026 0.00031
Zn5 0.00136 -0.00168 0.00115
Zn6 0.00024 0.00069 0.00027
Zn7 -0.00095 -0.00709 0.00309
Zn8 0.00146 0.00043 -0.00042
Zn9 -0.00112 0.00183 0.00226
Zn10 0.00039 0.00070 0.00144
Zn11 0.00095 -0.00080 0.00223
Zn12 0.00155 -0.00068 -0.00043

Ga26 moved by 0.00071 0.01498 -0.00013; energy -181670.329949
Co1 0.00068 0.00426 0.00142
Co2 -0.00351 -0.00067 -0.00127
Co3 -0.00049 0.00045 -0.00066
Co4 0.02203 0.01214 0.00979
Ga1 0.00109 0.00138 -0.00216
Ga2 -0.00175 0.00033 0.00036
Ga3 0.00022 -0.00065 0.00051
Ga4 -0.00038 -0.00116 -0.00001
Ga5 -0.00050 0.00196 -0.00142
Ga6 -0.00006 0.00001 -0.00046
Ga7 -0.00185 -0.00101 -0.00092
Ga8 0.00152 -0.00034 0.00011
Ga9 -0.00126 0.00087 0.00210
Ga10 -0.00075 0.00083 0.00057
Ga11 0.00126 0.00243 0.00015
Ga12 0.01005 -0.00088 0.02019
Ga13 0.00141 -0.00372 0.00048
Ga14 0.00149 0.00161 0.00205
Ga15 0.00011 -0.00040 0.00059
Ga16 -0.01329 0.00230 -0.01163
Ga17 0.00140 0.00035 -0.00139
Ga18 -0.00013 0.00133 -0.00076
Ga19 0.00091 0.00103 -0.00056
Ga20 -0.00341 0.02006 0.02592
Ga21 -0.00200 0.00035 -0.00119
Ga22 -0.00083 0.00051 0.00005
Ga23 -0.00101 0.00051 -0.00184
Ga24 0.00234 -0.00218 0.00142
Ga25 -0.00161 0.00035 -0.00060
Ga26 -0.03137 -0.05669 -0.03369
Ga27 0.00095 0.00410 -0.00239
Ga28 0.00156 -0.00050 0.00173
Ga29 0.00097 -0.00071 0.00091
Ga30 0.00167 0.00085 0.00042
Ga31 0.00551 0.00670 -0.00566
Ga32 0.00007 -0.00740 0.00030
Zn1 -0.00046 -0.00021 -0.00032
Zn2 0.00086 -0.00133 -0.00104
Zn3 0.00051 -0.00126 0.00081
Zn4 -0.00152 0.00111 0.00035
Zn5 0.00104 0.00032 -0.00016
Zn6 0.00136 -0.00012 -0.00044
Zn7 0.00299 0.01014 -0.00620
Zn8 0.00223 0.00086 -0.00121
Zn9 -0.00123 0.00160 0.00188
Zn10 0.00031 0.00083 0.00187
Zn11 0.00087 0.00000 0.00229
Zn12 0.00202 -0.00033 -0.00029

Ga26 moved by -0.00071 -0.01498 0.00013; energy -181670.329944
Co1 -0.00242 -0.00014 -0.00315
Co2 -0.00269 0.00090 -0.00071
Co3 -0.00143 0.00201 -0.00275
Co4 -0.01860 -0.01554 -0.00375
Ga1 0.00107 0.00104 -0.00134
Ga2 -0.00214 0.00000 0.00113
Ga3 -0.00205 0.00095 0.00050
Ga4 -0.00022 -0.00074 -0.00052
Ga5 -0.00090 0.00086 0.00075
Ga6 -0.00134 0.00028 -0.00071
Ga7 -0.00068 -0.00124 -0.00163
Ga8 0.00310 -0.00158 0.00149
Ga9 0.00022 0.00053 -0.00072
Ga10 0.00009 -0.00212 0.00135
Ga11 0.00144 -0.00174 -0.00301
Ga12 -0.00878 -0.00022 -0.02024
Ga13 -0.00092 0.00532 0.00036
Ga14 -0.00176 -0.00299 -0.00203
Ga15 -0.00248 -0.00034 -0.00311
Ga16 0.01085 -0.00152 0.01170
Ga17 0.00133 -0.00088 -0.00004
Ga18 -0.00059 0.00126 0.00010
Ga19 -0.00075 0.00155 -0.00109
Ga20 0.00326 -0.02049 -0.02282
Ga21 -0.00134 -0.00015 -0.00076
Ga22 -0.00029 0.00076 0.00061
Ga23 -0.00035 -0.00033 -0.00143
Ga24 0.00264 -0.00229 0.00142
Ga25 -0.00009 -0.00102 0.00206
Ga26 0.02929 0.05525 0.03103
Ga27 0.00120 -0.00124 0.00086
Ga28 -0.00010 -0.00147 -0.00010
Ga29 0.00061 -0.00115 -0.00029
Ga30 0.00079 -0.00081 -0.00076
Ga31 -0.00588 -0.00748 0.00654
Ga32 -0.00084 0.00626 -0.00231
Zn1 0.00040 -0.00029 0.00024
Zn2 0.00145 -0.00026 -0.00043
Zn3 0.00040 -0.00110 0.00117
Zn4 -0.00190 0.00003 -0.00034
Zn5 0.00111 -0.00122 0.00125
Zn6 0.00041 0.00011 -0.00075
Zn7 -0.00437 -0.00926 0.00625
Zn8 0.00116 0.00006 0.00049
Zn9 -0.00146 0.00158 0.00246
Zn10 0.00026 -0.00020 0.00117
Zn11 0.00152 -0.00060 0.00258
Zn12 0.00174 -0.00035 -0.00072

Ga26 moved by 0.00148 0.00497 0.01407; energy -181670.329187
Co1 -0.00154 0.00327 0.00117
Co2 -0.00267 0.00259 -0.00153
Co3 -0.00135 0.00004 -0.00077
Co4 0.03578 0.01473 0.01907
Ga1 0.00130 0.00092 -0.00130
Ga2 -0.00182 0.00040 0.00086
Ga3 -0.00207 -0.00019 0.00057
Ga4 -0.00035 -0.00092 -0.00027
Ga5 -0.00069 0.00051 0.00165
Ga6 -0.00008 0.00049 0.00023
Ga7 -0.00214 -0.00120 0.00036
Ga8 0.00202 -0.00064 0.00088
Ga9 -0.00110 0.00143 0.00089
Ga10 -0.00122 -0.00051 0.00039
Ga11 0.00233 -0.00132 -0.00169
Ga12 0.04218 0.01736 0.08010
Ga13 -0.00321 0.00126 -0.00086
Ga14 0.00087 0.00135 0.00125
Ga15 0.00144 0.00043 0.00169
Ga16 0.01173 -0.01517 0.01319
Ga17 0.00063 0.00025 -0.00191
Ga18 -0.00030 0.00124 -0.00061
Ga19 -0.00017 0.00068 0.00049
Ga20 -0.00391 0.02895 0.02563
Ga21 -0.00227 0.00002 -0.00085
Ga22 -0.00062 0.00085 0.00005
Ga23 -0.00113 -0.00025 -0.00132
Ga24 0.00242 -0.00230 0.00177
Ga25 -0.00087 -0.00095 0.00005
Ga26 -0.07337 -0.05027 -0.14934
Ga27 0.00054 0.00433 -0.00230
Ga28 0.00123 -0.00088 0.00049
Ga29 0.00117 -0.00041 0.00079
Ga30 0.00141 0.00001 -0.00049
Ga31 -0.00110 -0.00333 0.00340
Ga32 -0.00782 -0.00206 0.00579
Zn1 -0.00017 -0.00093 -0.00020
Zn2 0.00094 -0.00228 -0.00122
Zn3 0.00059 -0.00124 0.00101
Zn4 -0.00167 0.00089 0.00038
Zn5 0.00023 0.00057 -0.00065
Zn6 0.00103 -0.00102 -0.00107
Zn7 -0.00044 0.00019 -0.00240
Zn8 0.00254 0.00090 -0.00058
Zn9 -0.00143 0.00185 0.00183
Zn10 0.00029 0.00028 0.00179
Zn11 0.00061 0.00015 0.00385
Zn12 0.00223 -0.00007 -0.00028

Ga26 moved by -0.00148 -0.00497 -0.01407; energy -181670.329086
Co1 -0.00017 0.00083 -0.00296
Co2 -0.00350 -0.00227 -0.00048
Co3 -0.00059 0.00239 -0.00265
Co4 -0.03190 -0.01776 -0.01320
Ga1 0.00087 0.00148 -0.00217
Ga2 -0.00207 -0.00008 0.00063
Ga3 0.00022 0.00050 0.00042
Ga4 -0.00028 -0.00099 -0.00027
Ga5 -0.00069 0.00236 -0.00230
Ga6 -0.00133 -0.00023 -0.00140
Ga7 -0.00033 -0.00105 -0.00293
Ga8 0.00258 -0.00127 0.00070
Ga9 0.00005 -0.00003 0.00052
Ga10 0.00052 -0.00077 0.00154
Ga11 0.00036 0.00218 -0.00118
Ga12 -0.04375 -0.01971 -0.08513
Ga13 0.00375 0.00036 0.00169
Ga14 -0.00119 -0.00273 -0.00126
Ga15 -0.00375 -0.00114 -0.00418
Ga16 -0.01408 0.01542 -0.01315
Ga17 0.00209 -0.00078 0.00045
Ga18 -0.00042 0.00137 -0.00006
Ga19 0.00035 0.00187 -0.00211
Ga20 0.00369 -0.02856 -0.02247
Ga21 -0.00105 0.00018 -0.00110
Ga22 -0.00048 0.00040 0.00062
Ga23 -0.00023 0.00043 -0.00197
Ga24 0.00256 -0.00215 0.00107
Ga25 -0.00083 0.00027 0.00143
Ga26 0.07375 0.04933 0.15203
Ga27 0.00165 -0.00150 0.00074
Ga28 0.00024 -0.00106 0.00114
Ga29 0.00042 -0.00145 -0.00016
Ga30 0.00107 0.00002 0.00015
Ga31 0.00102 0.00295 -0.00294
Ga32 0.00676 0.00084 -0.00778
Zn1 0.00013 0.00038 0.00011
Zn2 0.00135 0.00067 -0.00024
Zn3 0.00033 -0.00112 0.00097
Zn4 -0.00174 0.00026 -0.00037
Zn5 0.00191 -0.00147 0.00172
Zn6 0.00071 0.00100 -0.00014
Zn7 -0.00119 0.00024 0.00272
Zn8 0.00086 0.00000 -0.00013
Zn9 -0.00127 0.00134 0.00250
Zn10 0.00027 0.00036 0.00125
Zn11 0.00177 -0.00072 0.00108
Zn12 0.00153 -0.00060 -0.00072

Ga27 moved by 0.01500 -0.00001 0.00003; energy -181670.329862
Co1 -0.00053 0.00193 -0.00199
Co2 -0.00167 0.00243 -0.00011
Co3 0.00164 0.00356 -0.00545
Co4 0.01741 0.00589 0.00069
Ga1 0.00094 0.00039 -0.00207
Ga2 -0.00156 0.00092 0.00046
Ga3 -0.00080 0.00020 -0.00001
Ga4 -0.00035 -0.00136 -0.00039
Ga5 -0.00072 0.00263 -0.00091
Ga6 -0.00097 0.00022 -0.00085
Ga7 -0.00123 -0.00114 -0.00143
Ga8 0.00250 -0.00084 0.00122
Ga9 -0.00025 0.00062 0.00093
Ga10 0.00005 -0.00142 0.00179
Ga11 0.00141 0.00012 -0.00105
Ga12 0.00066 -0.00166 -0.00071
Ga13 0.00054 0.00698 0.00386
Ga14 0.02100 -0.01963 -0.02319
Ga15 -0.00057 -0.00084 -0.00366
Ga16 -0.00068 0.00186 -0.00076
Ga17 0.00171 -0.00015 -0.00052
Ga18 -0.00037 0.00126 -0.00010
Ga19 0.00016 0.00152 -0.00001
Ga20 0.01237 -0.00183 0.00909
Ga21 -0.00183 0.00002 -0.00095
Ga22 -0.00041 0.00000 0.00159
Ga23 -0.00066 0.00038 -0.00100
Ga24 0.00375 -0.00260 0.00169
Ga25 0.00368 0.00379 -0.02565
Ga26 0.00353 -0.00055 -0.00128
Ga27 -0.07009 -0.00585 0.03803
Ga28 0.00043 -0.00147 0.00102
Ga29 0.00062 -0.00139 0.00094
Ga30 0.00130 0.00082 -0.00082
Ga31 0.00068 -0.00024 -0.00034
Ga32 -0.00789 -0.00136 -0.00187
Zn1 0.00179 0.00699 0.00428
Zn2 0.00173 -0.00056 -0.00127
Zn3 0.00079 -0.00117 0.00076
Zn4 -0.00175 0.00075 0.00035
Zn5 0.00090 -0.00005 0.00092
Zn6 0.00073 -0.00040 -0.00063
Zn7 0.00749 -0.00124 0.00443
Zn8 0.00147 0.00104 -0.00010
Zn9 -0.00139 0.00178 0.00238
Zn10 0.00038 0.00026 0.00133
Zn11 0.00196 -0.00030 0.00197
Zn12 0.00209 -0.00031 -0.00063

Ga27 moved by -0.01500 0.00001 -0.00003; energy -181670.329805
Co1 -0.00118 0.00223 0.00029
Co2 -0.00451 -0.00212 -0.00192
Co3 -0.00356 -0.00110 0.00203
Co4 -0.01592 -0.01031 0.00559
Ga1 0.00123 0.00201 -0.00141
Ga2 -0.00232 -0.00059 0.00099
Ga3 -0.00105 0.00011 0.00101
Ga4 -0.00026 -0.00056 -0.00016
Ga5 -0.00065 0.00020 0.00023
Ga6 -0.00043 0.00007 -0.00033
Ga7 -0.00129 -0.00111 -0.00111
Ga8 0.00211 -0.00108 0.00038
Ga9 -0.00077 0.00076 0.00048
Ga10 -0.00073 0.00012 0.00014
Ga11 0.00129 0.00072 -0.00182
Ga12 0.00044 0.00019 0.00039
Ga13 0.00008 -0.00545 -0.00309
Ga14 -0.02205 0.01892 0.02414
Ga15 -0.00182 0.00011 0.00111
Ga16 -0.00202 -0.00120 0.00062
Ga17 0.00103 -0.00037 -0.00091
Ga18 -0.00036 0.00134 -0.00054
Ga19 -0.00001 0.00106 -0.00164
Ga20 -0.01184 0.00063 -0.00644
Ga21 -0.00151 0.00018 -0.00098
Ga22 -0.00072 0.00128 -0.00093
Ga23 -0.00070 -0.00019 -0.00228
Ga24 0.00123 -0.00185 0.00115
Ga25 -0.00575 -0.00449 0.02718
Ga26 -0.00466 0.00012 0.00054
Ga27 0.07425 0.00867 -0.04152
Ga28 0.00104 -0.00046 0.00060
Ga29 0.00097 -0.00046 -0.00032
Ga30 0.00116 -0.00078 0.00048
Ga31 -0.00075 -0.00017 0.00089
Ga32 0.00700 0.00045 -0.00027
Zn1 -0.00184 -0.00738 -0.00425
Zn2 0.00056 -0.00101 -0.00016
Zn3 0.00013 -0.00121 0.00122
Zn4 -0.00167 0.00040 -0.00031
Zn5 0.00126 -0.00085 0.00017
Zn6 0.00103 0.00041 -0.00054
Zn7 -0.00934 0.00180 -0.00432
Zn8 0.00192 -0.00012 -0.00059
Zn9 -0.00130 0.00140 0.00197
Zn10 0.00020 0.00037 0.00171
Zn11 0.00042 -0.00030 0.00289
Zn12 0.00167 -0.00036 -0.00038

Ga27 moved by 0.00071 0.01498 -0.00013; energy -181670.329904
Co1 -0.00030 0.00146 -0.00201
Co2 -0.00220 0.00277 -0.00052
Co3 0.00088 0.00229 -0.00366
Co4 0.01251 0.00494 0.00019
Ga1 0.00099 0.00065 -0.00220
Ga2 -0.00186 0.00066 0.00150
Ga3 -0.00020 -0.00029 0.00043
Ga4 -0.00037 -0.00066 0.00018
Ga5 -0.00063 0.00262 0.00035
Ga6 -0.00068 -0.00020 -0.00119
Ga7 -0.00146 -0.00159 -0.00090
Ga8 0.00225 -0.00068 0.00107
Ga9 -0.00045 0.00145 0.00077
Ga10 -0.00136 0.00538 -0.00074
Ga11 0.00091 0.00108 -0.00153
Ga12 0.00018 -0.00072 0.00098
Ga13 0.00395 0.00803 0.00683
Ga14 -0.01496 0.00211 0.01131
Ga15 -0.00116 0.00004 -0.00293
Ga16 -0.00149 0.00184 -0.00046
Ga17 0.00167 0.00011 -0.00084
Ga18 -0.00006 0.00098 -0.00036
Ga19 -0.00060 0.00184 -0.00134
Ga20 -0.00161 -0.00311 -0.00213
Ga21 -0.00145 0.00038 -0.00138
Ga22 -0.00038 0.00087 0.00019
Ga23 -0.00069 0.00022 -0.00163
Ga24 0.00261 -0.00282 0.00135
Ga25 0.00386 -0.00031 -0.01681
Ga26 -0.00065 0.00250 0.00177
Ga27 -0.00965 -0.06649 0.02254
Ga28 0.00075 -0.00109 0.00070
Ga29 -0.00012 0.00007 -0.00103
Ga30 0.00236 0.00094 -0.00061
Ga31 0.00032 -0.00154 0.00068
Ga32 -0.00410 0.02795 -0.02539
Zn1 0.00818 0.01011 0.00996
Zn2 0.00129 -0.00056 -0.00078
Zn3 0.00067 -0.00093 0.00112
Zn4 -0.00166 0.00030 0.00033
Zn5 0.00066 -0.00018 0.00151
Zn6 0.00080 0.00036 -0.00043
Zn7 -0.00043 -0.00189 -0.00006
Zn8 0.00190 -0.00023 -0.00053
Zn9 -0.00124 0.00146 0.00255
Zn10 0.00006 0.00044 0.00127
Zn11 0.00105 -0.00038 0.00268
Zn12 0.00192 -0.00017 -0.00079

Ga27 moved by -0.00071 -0.01498 0.00013; energy -181670.329806
Co1 -0.00143 0.00265 0.00028
Co2 -0.00393 -0.00241 -0.00147
Co3 -0.00277 0.00016 0.00025
Co4 -0.01054 -0.00872 0.00575
Ga1 0.00117 0.00176 -0.00130
Ga2 -0.00203 -0.00033 -0.00003
Ga3 -0.00162 0.00057 0.00055
Ga4 -0.00024 -0.00125 -0.00072
Ga5 -0.00075 0.00023 -0.00101
Ga6 -0.00072 0.00048 0.00002
Ga7 -0.00105 -0.00067 -0.00165
Ga8 0.00236 -0.00124 0.00053
Ga9 -0.00057 -0.00006 0.00064
Ga10 0.00057 -0.00623 0.00266
Ga11 0.00176 -0.00023 -0.00135
Ga12 0.00090 -0.00075 -0.00130
Ga13 -0.00348 -0.00667 -0.00628
Ga14 0.01445 -0.00368 -0.01122
Ga15 -0.00120 -0.00077 0.00037
Ga16 -0.00122 -0.00118 0.00032
Ga17 0.00106 -0.00064 -0.00059
Ga18 -0.00067 0.00161 -0.00028
Ga19 0.00076 0.00074 -0.00032
Ga20 0.00150 0.00208 0.00421
Ga21 -0.00189 -0.00018 -0.00055
Ga22 -0.00075 0.00041 0.00048
Ga23 -0.00067 -0.00003 -0.00165
Ga24 0.00238 -0.00162 0.00147
Ga25 -0.00566 -0.00064 0.01861
Ga26 -0.00043 -0.00291 -0.00252
Ga27 0.01253 0.07050 -0.02627
Ga28 0.00072 -0.00086 0.00095
Ga29 0.00168 -0.00190 0.00162
Ga30 0.00012 -0.00090 0.00026
Ga31 -0.00041 0.00110 -0.00013
Ga32 0.00338 -0.03028 0.02461
Zn1 -0.00782 -0.01020 -0.00951
Zn2 0.00101 -0.00102 -0.00065
Zn3 0.00024 -0.00143 0.00087
Zn4 -0.00177 0.00085 -0.00031
Zn5 0.00149 -0.00073 -0.00043
Zn6 0.00095 -0.00035 -0.00074
Zn7 -0.00111 0.00241 0.00039
Zn8 0.00149 0.00115 -0.00016
Zn9 -0.00145 0.00172 0.00181
Zn10 0.00051 0.00019 0.00176
Zn11 0.00134 -0.00021 0.00219
Zn12 0.00183 -0.00051 -0.00021

Ga27 moved by 0.00148 0.00497 0.01407; energy -181670.329463
Co1 -0.00023 0.00257 -0.00016
Co2 -0.00258 -0.00063 -0.00099
Co3 0.00162 0.00215 -0.00243
Co4 -0.00370 -0.00221 0.00926
Ga1 0.00127 0.00064 -0.00197
Ga2 -0.00300 0.00054 0.00261
Ga3 -0.00103 0.00029 0.00076
Ga4 -0.00040 -0.00088 -0.00038
Ga5 0.00022 0.00140 -0.00052
Ga6 -0.00064 -0.00029 0.00032
Ga7 -0.00148 -0.00108 -0.00134
Ga8 0.00278 -0.00073 0.00082
Ga9 -0.00058 0.00083 0.00058
Ga10 -0.00051 0.00236 -0.00017
Ga11 0.00168 0.00050 -0.00151
Ga12 0.00018 0.00044 -0.00017
Ga13 0.00248 0.00696 0.00184
Ga14 -0.02340 0.01295 0.01457
Ga15 -0.00203 -0.00173 0.00155
Ga16 -0.00112 0.00024 0.00056
Ga17 0.00103 -0.00028 -0.00095
Ga18 -0.00006 0.00117 0.00011
Ga19 0.00056 0.00146 -0.00093
Ga20 0.00879 -0.00288 0.01028
Ga21 -0.00105 0.00025 -0.00075
Ga22 -0.00083 0.00101 0.00174
Ga23 -0.00045 0.00021 -0.00149
Ga24 0.00272 -0.00167 0.00102
Ga25 -0.02363 -0.01400 0.07226
Ga26 0.00049 -0.00088 -0.00078
Ga27 0.02837 -0.00294 -0.12754
Ga28 0.00059 -0.00119 0.00017
Ga29 0.00085 -0.00190 -0.00061
Ga30 0.00073 -0.00043 -0.00144
Ga31 -0.00046 0.00038 0.00068
Ga32 -0.00105 -0.01375 0.00280
Zn1 0.00662 0.01370 0.01128
Zn2 0.00175 -0.00099 -0.00034
Zn3 0.00050 -0.00103 0.00142
Zn4 -0.00198 0.00062 0.00046
Zn5 0.00090 -0.00062 0.00209
Zn6 0.00096 0.00006 -0.00036
Zn7 0.00143 -0.00144 -0.00034
Zn8 0.00212 -0.00089 -0.00018
Zn9 -0.00144 0.00173 0.00279
Zn10 -0.00014 0.00045 0.00159
Zn11 0.00147 -0.00035 0.00383
Zn12 0.00165 -0.00016 -0.00003

Ga27 moved by -0.00148 -0.00497 -0.01407; energy -181670.329506
Co1 -0.00149 0.00151 -0.00157
Co2 -0.00358 0.00090 -0.00103
Co3 -0.00357 0.00031 -0.00100
Co4 0.00648 -0.00120 -0.00367
Ga1 0.00090 0.00176 -0.00151
Ga2 -0.00090 -0.00019 -0.00107
Ga3 -0.00082 0.00003 0.00025
Ga4 -0.00020 -0.00105 -0.00018
Ga5 -0.00159 0.00145 -0.00018
Ga6 -0.00077 0.00058 -0.00148
Ga7 -0.00103 -0.00117 -0.00121
Ga8 0.00185 -0.00118 0.00078
Ga9 -0.00043 0.00054 0.00082
Ga10 -0.00016 -0.00364 0.00207
Ga11 0.00101 0.00036 -0.00136
Ga12 0.00090 -0.00189 -0.00012
Ga13 -0.00192 -0.00551 -0.00112
Ga14 0.02228 -0.01402 -0.01435
Ga15 -0.00036 0.00097 -0.00408
Ga16 -0.00157 0.00043 -0.00071
Ga17 0.00170 -0.00025 -0.00049
Ga18 -0.00068 0.00142 -0.00075
Ga19 -0.00042 0.00113 -0.00073
Ga20 -0.00840 0.00165 -0.00798
Ga21 -0.00230 -0.00005 -0.00118
Ga22 -0.00032 0.00030 -0.00110
Ga23 -0.00090 -0.00003 -0.00180
Ga24 0.00227 -0.00279 0.00179
Ga25 0.02329 0.01445 -0.07398
Ga26 -0.00161 0.00053 0.00004
Ga27 -0.02769 0.00371 0.12863
Ga28 0.00088 -0.00074 0.00146
Ga29 0.00072 0.00004 0.00123
Ga30 0.00171 0.00043 0.00109
Ga31 0.00042 -0.00080 -0.00014
Ga32 0.00021 0.01260 -0.00495
Zn1 -0.00621 -0.01340 -0.01088
Zn2 0.00057 -0.00058 -0.00107
Zn3 0.00042 -0.00135 0.00057
Zn4 -0.00144 0.00054 -0.00043
Zn5 0.00125 -0.00032 -0.00104
Zn6 0.00079 -0.00006 -0.00081
Zn7 -0.00305 0.00198 0.00064
Zn8 0.00130 0.00180 -0.00053
Zn9 -0.00126 0.00145 0.00156
Zn10 0.00071 0.00017 0.00146
Zn11 0.00093 -0.00026 0.00107
Zn12 0.00210 -0.00052 -0.00098

Ga28 moved by 0.01500 -0.00001 0.00003; energy -181670.330028
Co1 0.01028 -0.01368 0.01538
Co2 0.00833 -0.01265 0.01368
Co3 -0.00129 0.00051 -0.00146
Co4 0.00072 -0.00210 0.00321
Ga1 0.00157 0.00090 -0.00067
Ga2 -0.00193 -0.00008 0.00074
Ga3 0.00015 -0.00022 -0.00294
Ga4 -0.00015 -0.00069 -0.00105
Ga5 -0.00024 0.00184 -0.00063
Ga6 -0.00083 0.00018 -0.00079
Ga7 -0.00109 -0.00164 -0.00074
Ga8 0.00239 -0.00119 0.00067
Ga9 0.00902 0.00100 0.00255
Ga10 -0.00049 0.00293 0.00005
Ga11 0.01213 0.00044 0.00017
Ga12 0.00122 0.00369 -0.00127
Ga13 0.00019 -0.00475 -0.00002
Ga14 0.00023 -0.00047 -0.00037
Ga15 -0.00132 -0.00022 -0.00146
Ga16 -0.00144 -0.00016 -0.00035
Ga17 0.00094 -0.00025 -0.00087
Ga18 -0.00053 0.00134 -0.00022
Ga19 0.00001 0.00108 -0.00114
Ga20 0.00017 -0.00038 0.00132
Ga21 -0.00229 0.00278 0.00557
Ga22 -0.00054 0.00078 0.00050
Ga23 -0.00069 0.00021 -0.00158
Ga24 0.00205 -0.00210 0.00150
Ga25 -0.00084 -0.00022 0.00059
Ga26 -0.00034 0.00066 -0.00015
Ga27 0.00079 0.00142 -0.00089
Ga28 -0.04487 0.02645 -0.04042
Ga29 0.00097 0.00016 0.00097
Ga30 0.00227 -0.00486 -0.00032
Ga31 -0.00034 0.00322 0.00695
Ga32 -0.00064 -0.00035 -0.00099
Zn1 0.00007 -0.00136 0.00064
Zn2 0.00122 -0.00066 -0.00102
Zn3 0.00086 -0.00145 0.00156
Zn4 -0.00165 0.00045 0.00000
Zn5 0.00112 -0.00167 0.00135
Zn6 0.00234 -0.00073 -0.00309
Zn7 -0.00032 0.00055 0.00013
Zn8 0.00166 0.00026 -0.00029
Zn9 -0.00145 0.00171 0.00223
Zn10 -0.00012 0.00030 0.00136
Zn11 0.00100 -0.00048 0.00251
Zn12 0.00172 -0.00048 -0.00087

Ga28 moved by -0.01500 0.00001 -0.00003; energy -181670.330035
Co1 -0.01189 0.01826 -0.01762
Co2 -0.01454 0.01254 -0.01511
Co3 -0.00063 0.00194 -0.00195
Co4 0.00189 -0.00145 0.00249
Ga1 0.00059 0.00148 -0.00284
Ga2 -0.00194 0.00042 0.00074
Ga3 -0.00191 0.00052 0.00389
Ga4 -0.00047 -0.00123 0.00052
Ga5 -0.00115 0.00102 -0.00004
Ga6 -0.00058 0.00011 -0.00038
Ga7 -0.00137 -0.00061 -0.00181
Ga8 0.00222 -0.00072 0.00093
Ga9 -0.01028 0.00037 -0.00134
Ga10 -0.00012 -0.00416 0.00186
Ga11 -0.00923 0.00038 -0.00283
Ga12 -0.00021 -0.00516 0.00098
Ga13 0.00047 0.00643 0.00080
Ga14 -0.00054 -0.00094 0.00035
Ga15 -0.00104 -0.00052 -0.00108
Ga16 -0.00125 0.00086 0.00024
Ga17 0.00180 -0.00026 -0.00056
Ga18 -0.00020 0.00125 -0.00044
Ga19 0.00015 0.00151 -0.00051
Ga20 -0.00022 -0.00072 0.00079
Ga21 -0.00099 -0.00257 -0.00755
Ga22 -0.00058 0.00048 0.00015
Ga23 -0.00069 -0.00003 -0.00170
Ga24 0.00292 -0.00236 0.00134
Ga25 -0.00086 -0.00044 0.00089
Ga26 -0.00079 -0.00098 -0.00057
Ga27 0.00140 0.00137 -0.00063
Ga28 0.04627 -0.02844 0.04201
Ga29 0.00063 -0.00203 -0.00035
Ga30 0.00016 0.00481 -0.00002
Ga31 0.00021 -0.00363 -0.00635
Ga32 -0.00019 -0.00076 -0.00099
Zn1 -0.00011 0.00083 -0.00073
Zn2 0.00107 -0.00093 -0.00042
Zn3 0.00006 -0.00091 0.00043
Zn4 -0.00178 0.00071 0.00002
Zn5 0.00103 0.00075 -0.00027
Zn6 -0.00064 0.00072 0.00194
Zn7 -0.00126 -0.00004 0.00017
Zn8 0.00171 0.00065 -0.00042
Zn9 -0.00124 0.00146 0.00212
Zn10 0.00070 0.00032 0.00167
Zn11 0.00139 -0.00011 0.00236
Zn12 0.00202 -0.00019 -0.00014

Ga28 moved by 0.00071 0.01498 -0.00013; energy -181670.329697
Co1 -0.01417 0.03504 -0.03137
Co2 -0.01442 0.02702 -0.02589
Co3 -0.00146 -0.00015 -0.00252
Co4 0.00098 -0.00344 0.00202
Ga1 0.00040 0.00133 -0.00418
Ga2 -0.00191 -0.00003 0.00072
Ga3 0.00103 -0.00195 -0.00275
Ga4 -0.00055 -0.00059 0.00003
Ga5 -0.00029 0.00102 -0.00078
Ga6 -0.00069 0.00050 -0.00014
Ga7 -0.00423 0.00009 -0.00264
Ga8 0.00250 -0.00099 0.00053
Ga9 -0.00107 -0.00181 -0.00060
Ga10 0.00628 0.00861 -0.00299
Ga11 0.00037 -0.00221 -0.00245
Ga12 0.00845 0.00825 -0.00430
Ga13 -0.00630 0.01026 0.00164
Ga14 0.00016 -0.00080 -0.00080
Ga15 -0.00119 -0.00018 -0.00148
Ga16 -0.00180 0.00019 -0.00009
Ga17 0.00119 -0.00057 -0.00082
Ga18 -0.00053 0.00139 -0.00044
Ga19 -0.00012 0.00129 -0.00029
Ga20 0.00068 -0.00017 0.00109
Ga21 -0.00153 -0.00022 0.00115
Ga22 -0.00017 0.00091 0.00034
Ga23 -0.00047 0.00011 -0.00166
Ga24 0.00215 -0.00131 0.00156
Ga25 -0.00101 -0.00010 0.00063
Ga26 -0.00042 0.00034 -0.00043
Ga27 0.00057 0.00131 -0.00092
Ga28 0.02625 -0.09158 0.07361
Ga29 0.00112 -0.00025 0.00073
Ga30 -0.00461 0.00690 0.00018
Ga31 0.00058 -0.00038 0.00308
Ga32 -0.00105 0.00002 -0.00117
Zn1 0.00035 0.00113 -0.00016
Zn2 0.00110 -0.00096 -0.00057
Zn3 -0.00017 -0.00125 -0.00077
Zn4 -0.00164 0.00038 0.00023
Zn5 0.00163 0.00106 0.00018
Zn6 0.00251 -0.00143 -0.00313
Zn7 -0.00041 0.00094 0.00005
Zn8 0.00032 0.00113 -0.00090
Zn9 -0.00138 0.00161 0.00207
Zn10 -0.00004 0.00011 0.00158
Zn11 0.00132 -0.00029 0.00269
Zn12 0.00166 -0.00028 0.00012

Ga28 moved by -0.00071 -0.01498 0.00013; energy -181670.329706
Co1 0.01160 -0.02989 0.02767
Co2 0.00896 -0.02738 0.02551
Co3 -0.00046 0.00256 -0.00087
Co4 0.00163 -0.00007 0.00366
Ga1 0.00175 0.00107 0.00068
Ga2 -0.00199 0.00037 0.00074
Ga3 -0.00282 0.00228 0.00371
Ga4 -0.00005 -0.00132 -0.00057
Ga5 -0.00110 0.00181 0.00012
Ga6 -0.00071 -0.00021 -0.00104
Ga7 0.00171 -0.00233 0.00007
Ga8 0.00213 -0.00093 0.00109
Ga9 0.00013 0.00317 0.00205
Ga10 -0.00715 -0.01014 0.00512
Ga11 0.00223 0.00309 -0.00046
Ga12 -0.00714 -0.00948 0.00380
Ga13 0.00670 -0.00838 -0.00083
Ga14 -0.00047 -0.00059 0.00077
Ga15 -0.00118 -0.00056 -0.00107
Ga16 -0.00090 0.00049 -0.00006
Ga17 0.00154 0.00004 -0.00061
Ga18 -0.00019 0.00120 -0.00020
Ga19 0.00028 0.00130 -0.00134
Ga20 -0.00073 -0.00092 0.00103
Ga21 -0.00176 0.00052 -0.00295
Ga22 -0.00094 0.00036 0.00031
Ga23 -0.00089 0.00007 -0.00162
Ga24 0.00285 -0.00316 0.00126
Ga25 -0.00068 -0.00058 0.00086
Ga26 -0.00067 -0.00068 -0.00030
Ga27 0.00161 0.00149 -0.00062
Ga28 -0.02461 0.08915 -0.07163
Ga29 0.00043 -0.00159 -0.00013
Ga30 0.00724 -0.00704 -0.00053
Ga31 -0.00073 -0.00014 -0.00266
Ga32 0.00020 -0.00113 -0.00080
Zn1 -0.00039 -0.00166 0.00007
Zn2 0.00119 -0.00062 -0.00089
Zn3 0.00109 -0.00111 0.00275
Zn4 -0.00179 0.00077 -0.00020
Zn5 0.00051 -0.00196 0.00090
Zn6 -0.00079 0.00143 0.00199
Zn7 -0.00117 -0.00042 0.00024
Zn8 0.00307 -0.00023 0.00019
Zn9 -0.00131 0.00157 0.00229
Zn10 0.00062 0.00051 0.00147
Zn11 0.00106 -0.00031 0.00218
Zn12 0.00209 -0.00041 -0.00116

Ga28 moved by 0.00148 0.00497 0.01407; energy -181670.329735
Co1 0.01031 -0.02284 0.03585
Co2 0.00759 -0.02063 0.03461
Co3 -0.00089 0.00186 -0.00120
Co4 0.00167 -0.00113 0.00334
Ga1 0.00165 0.00057 0.00002
Ga2 -0.00224 0.00009 0.00084
Ga3 -0.00728 -0.00190 0.00666
Ga4 -0.00042 -0.00133 -0.00047
Ga5 -0.00065 0.00164 -0.00045
Ga6 -0.00058 0.00026 -0.00088
Ga7 0.00064 -0.00225 0.00041
Ga8 0.00215 -0.00113 0.00097
Ga9 0.00518 -0.00039 -0.00040
Ga10 -0.00069 -0.00293 -0.00105
Ga11 0.00682 -0.00104 -0.00260
Ga12 0.00079 -0.00299 -0.00203
Ga13 -0.00159 0.00230 -0.00076
Ga14 -0.00026 -0.00035 -0.00003
Ga15 -0.00125 -0.00040 -0.00141
Ga16 -0.00142 0.00067 -0.00041
Ga17 0.00154 -0.00014 -0.00108
Ga18 0.00017 0.00192 -0.00044
Ga19 -0.00071 0.00051 -0.00117
Ga20 0.00057 -0.00086 0.00128
Ga21 0.00336 0.00703 0.01072
Ga22 -0.00027 0.00047 0.00051
Ga23 -0.00073 0.00024 -0.00152
Ga24 0.00201 -0.00126 0.00154
Ga25 -0.00065 -0.00030 0.00017
Ga26 0.00034 0.00088 -0.00108
Ga27 0.00108 0.00123 -0.00144
Ga28 -0.03315 0.04048 -0.10163
Ga29 0.00174 0.00023 -0.00039
Ga30 0.00025 0.00026 -0.00125
Ga31 0.00618 0.00693 0.01177
Ga32 -0.00092 0.00012 -0.00110
Zn1 0.00001 -0.00148 0.00104
Zn2 0.00124 -0.00106 -0.00068
Zn3 0.00053 -0.00183 0.00202
Zn4 -0.00167 0.00008 0.00003
Zn5 0.00081 -0.00164 0.00153
Zn6 -0.00438 -0.00110 0.00390
Zn7 -0.00071 0.00045 0.00019
Zn8 0.00294 0.00003 0.00046
Zn9 -0.00142 0.00137 0.00218
Zn10 0.00017 0.00017 0.00135
Zn11 0.00095 -0.00032 0.00300
Zn12 0.00122 -0.00050 -0.00091

Ga28 moved by -0.00148 -0.00497 -0.01407; energy -181670.329728
Co1 -0.01259 0.02851 -0.03865
Co2 -0.01309 0.01942 -0.03527
Co3 -0.00104 0.00059 -0.00224
Co4 0.00094 -0.00242 0.00239
Ga1 0.00051 0.00181 -0.00355
Ga2 -0.00164 0.00025 0.00065
Ga3 0.00532 0.00212 -0.00557
Ga4 -0.00018 -0.00059 -0.00007
Ga5 -0.00075 0.00122 -0.00022
Ga6 -0.00083 0.00004 -0.00029
Ga7 -0.00313 -0.00001 -0.00297
Ga8 0.00247 -0.00079 0.00063
Ga9 -0.00625 0.00181 0.00186
Ga10 0.00008 0.00176 0.00294
Ga11 -0.00410 0.00185 -0.00033
Ga12 0.00022 0.00143 0.00175
Ga13 0.00226 -0.00082 0.00151
Ga14 -0.00005 -0.00106 0.00001
Ga15 -0.00112 -0.00033 -0.00114
Ga16 -0.00126 0.00001 0.00026
Ga17 0.00119 -0.00039 -0.00036
Ga18 -0.00091 0.00067 -0.00021
Ga19 0.00081 0.00206 -0.00050
Ga20 -0.00060 -0.00024 0.00082
Ga21 -0.00694 -0.00702 -0.01317
Ga22 -0.00086 0.00080 0.00016
Ga23 -0.00064 -0.00005 -0.00176
Ga24 0.00300 -0.00324 0.00131
Ga25 -0.00102 -0.00036 0.00130
Ga26 -0.00143 -0.00122 0.00033
Ga27 0.00109 0.00155 -0.00007
Ga28 0.03458 -0.04245 0.10310
Ga29 -0.00020 -0.00209 0.00104
Ga30 0.00213 -0.00010 0.00090
Ga31 -0.00600 -0.00715 -0.01078
Ga32 0.00007 -0.00121 -0.00088
Zn1 -0.00005 0.00094 -0.00113
Zn2 0.00106 -0.00052 -0.00077
Zn3 0.00039 -0.00051 -0.00002
Zn4 -0.00176 0.00107 0.00000
Zn5 0.00133 0.00074 -0.00045
Zn6 0.00625 0.00117 -0.00515
Zn7 -0.00087 0.00007 0.00010
Zn8 0.00045 0.00088 -0.00117
Zn9 -0.00126 0.00180 0.00217
Zn10 0.00040 0.00046 0.00169
Zn11 0.00145 -0.00026 0.00187
Zn12 0.00256 -0.00018 -0.00006

Ga29 moved by 0.01500 -0.00001 0.00003; energy -181670.329677
Co1 0.00079 0.00389 -0.00137
Co2 -0.00035 0.00238 0.00335
Co3 0.03822 0.02092 0.00949
Co4 0.00224 -0.00213 0.00376
Ga1 0.00102 0.00116 -0.00238
Ga2 -0.00198 0.00044 0.00034
Ga3 -0.00026 -0.00070 -0.00050
Ga4 -0.00022 -0.00123 -0.00031
Ga5 -0.00002 0.00443 0.00069
Ga6 -0.00058 -0.00004 -0.00063
Ga7 -0.00086 -0.00115 -0.00133
Ga8 0.00217 -0.00124 0.00080
Ga9 0.00012 -0.00012 0.00065
Ga10 0.01203 0.00426 0.04122
Ga11 0.00136 0.00002 -0.00160
Ga12 0.00018 -0.00114 -0.00091
Ga13 -0.00001 0.00050 0.00027
Ga14 -0.00039 -0.00050 -0.00023
Ga15 -0.00145 -0.00048 -0.00162
Ga16 -0.00164 0.00015 -0.00015
Ga17 0.00147 0.00019 -0.00005
Ga18 -0.00116 0.00180 -0.00157
Ga19 0.00041 0.00179 -0.00115
Ga20 0.00028 -0.00087 0.00119
Ga21 -0.00242 0.00868 -0.00523
Ga22 -0.00852 0.00248 0.00164
Ga23 -0.00087 0.00085 -0.00181
Ga24 0.01776 -0.00541 -0.00297
Ga25 0.00400 -0.00066 0.00188
Ga26 -0.00006 -0.00003 -0.00008
Ga27 0.00092 0.00051 -0.00036
Ga28 0.00090 -0.00063 0.00172
Ga29 -0.09969 -0.02581 -0.05909
Ga30 0.01721 -0.00196 -0.00930
Ga31 0.00027 -0.00023 0.00020
Ga32 -0.00056 -0.00076 -0.00084
Zn1 -0.00050 0.00070 -0.00070
Zn2 0.00143 -0.00098 -0.00082
Zn3 0.00051 -0.00070 0.00138
Zn4 -0.00111 0.00029 -0.00055
Zn5 0.00134 0.00018 0.00088
Zn6 0.00059 -0.00143 -0.00055
Zn7 -0.00106 0.00517 -0.00193
Zn8 0.00256 0.00072 -0.00130
Zn9 -0.00006 0.00233 0.00484
Zn10 0.01192 -0.01467 0.02344
Zn11 0.00165 -0.00013 0.00162
Zn12 0.00239 -0.00082 -0.00005

Ga29 moved by -0.01500 0.00001 -0.00003; energy -181670.329538
Co1 -0.00249 0.00025 -0.00034
Co2 -0.00579 -0.00206 -0.00533
Co3 -0.04256 -0.02030 -0.01399
Co4 0.00037 -0.00141 0.00192
Ga1 0.00115 0.00124 -0.00112
Ga2 -0.00192 -0.00011 0.00114
Ga3 -0.00158 0.00100 0.00149
Ga4 -0.00039 -0.00067 -0.00023
Ga5 -0.00138 -0.00162 -0.00136
Ga6 -0.00081 0.00033 -0.00055
Ga7 -0.00169 -0.00109 -0.00123
Ga8 0.00244 -0.00067 0.00079
Ga9 -0.00116 0.00149 0.00077
Ga10 -0.01301 -0.00548 -0.03868
Ga11 0.00133 0.00083 -0.00127
Ga12 0.00094 -0.00035 0.00061
Ga13 0.00062 0.00112 0.00052
Ga14 0.00009 -0.00088 0.00018
Ga15 -0.00090 -0.00026 -0.00092
Ga16 -0.00105 0.00052 0.00002
Ga17 0.00126 -0.00071 -0.00139
Ga18 0.00041 0.00077 0.00093
Ga19 -0.00026 0.00079 -0.00051
Ga20 -0.00034 -0.00023 0.00092
Ga21 -0.00093 -0.00832 0.00319
Ga22 0.00733 -0.00101 -0.00082
Ga23 -0.00049 -0.00066 -0.00146
Ga24 -0.01221 0.00085 0.00537
Ga25 -0.00569 -0.00009 -0.00041
Ga26 -0.00107 -0.00034 -0.00066
Ga27 0.00127 0.00229 -0.00115
Ga28 0.00056 -0.00131 -0.00008
Ga29 0.10430 0.02510 0.06081
Ga30 -0.01535 0.00206 0.00939
Ga31 -0.00034 -0.00018 0.00034
Ga32 -0.00026 -0.00036 -0.00114
Zn1 0.00046 -0.00124 0.00061
Zn2 0.00086 -0.00060 -0.00063
Zn3 0.00041 -0.00166 0.00059
Zn4 -0.00232 0.00086 0.00056
Zn5 0.00080 -0.00107 0.00019
Zn6 0.00116 0.00145 -0.00064
Zn7 -0.00050 -0.00471 0.00223
Zn8 0.00086 0.00019 0.00058
Zn9 -0.00265 0.00086 -0.00049
Zn10 -0.01161 0.01572 -0.02112
Zn11 0.00074 -0.00046 0.00325
Zn12 0.00136 0.00013 -0.00093

Ga29 moved by 0.00071 0.01498 -0.00013; energy -181670.329903
Co1 -0.00131 0.00262 -0.00151
Co2 -0.00063 0.00259 0.00144
Co3 0.02289 0.01823 0.00416
Co4 0.00161 -0.00287 0.00397
Ga1 0.00095 0.00112 -0.00190
Ga2 -0.00239 0.00054 0.00026
Ga3 -0.00011 -0.00023 0.00096
Ga4 0.00026 -0.00085 -0.00038
Ga5 0.00014 0.00390 0.00136
Ga6 -0.00060 0.00035 -0.00066
Ga7 -0.00011 -0.00120 -0.00252
Ga8 0.00256 -0.00061 0.00046
Ga9 -0.00077 0.00447 0.00222
Ga10 0.00461 -0.00403 0.01256
Ga11 0.00029 0.00048 0.00022
Ga12 -0.00042 0.00065 -0.00039
Ga13 0.00056 0.00153 0.00085
Ga14 0.00001 -0.00041 -0.00150
Ga15 -0.00127 -0.00060 -0.00143
Ga16 -0.00139 0.00114 0.00012
Ga17 0.00152 -0.00058 -0.00123
Ga18 0.00012 0.00164 -0.00005
Ga19 0.00033 0.00115 -0.00047
Ga20 -0.00044 -0.00043 0.00096
Ga21 0.00449 0.00822 -0.00748
Ga22 -0.00397 0.02582 0.02456
Ga23 -0.00102 0.00021 -0.00143
Ga24 0.00413 -0.00785 0.00238
Ga25 -0.00130 0.00265 -0.00086
Ga26 -0.00040 0.00004 0.00010
Ga27 0.00062 0.00236 -0.00206
Ga28 0.00184 -0.00033 0.00177
Ga29 -0.02834 -0.06136 -0.02279
Ga30 0.00287 -0.00440 -0.00038
Ga31 -0.00033 -0.00003 0.00029
Ga32 -0.00051 -0.00038 -0.00102
Zn1 0.00009 0.00005 -0.00058
Zn2 0.00124 -0.00082 -0.00042
Zn3 0.00043 -0.00153 0.00114
Zn4 -0.00179 0.00028 -0.00026
Zn5 0.00101 -0.00103 -0.00015
Zn6 0.00096 -0.00024 -0.00038
Zn7 0.00119 0.00646 -0.00443
Zn8 0.00124 0.00042 0.00034
Zn9 -0.00032 0.00166 0.00354
Zn10 -0.01167 0.00161 -0.01084
Zn11 0.00129 0.00004 0.00203
Zn12 0.00185 -0.00051 -0.00058

Ga29 moved by -0.00071 -0.01498 0.00013; energy -181670.329913
Co1 -0.00036 0.00159 -0.00022
Co2 -0.00551 -0.00229 -0.00344
Co3 -0.02593 -0.01610 -0.00790
Co4 0.00100 -0.00069 0.00172
Ga1 0.00122 0.00127 -0.00158
Ga2 -0.00149 -0.00021 0.00122
Ga3 -0.00174 0.00054 0.00007
Ga4 -0.00087 -0.00106 -0.00016
Ga5 -0.00158 -0.00109 -0.00208
Ga6 -0.00080 -0.00006 -0.00051
Ga7 -0.00240 -0.00108 -0.00003
Ga8 0.00207 -0.00130 0.00113
Ga9 -0.00032 -0.00280 -0.00082
Ga10 -0.00555 0.00251 -0.01110
Ga11 0.00239 0.00035 -0.00305
Ga12 0.00150 -0.00211 0.00010
Ga13 0.00004 0.00008 -0.00008
Ga14 -0.00032 -0.00098 0.00147
Ga15 -0.00108 -0.00015 -0.00111
Ga16 -0.00130 -0.00046 -0.00026
Ga17 0.00121 0.00005 -0.00021
Ga18 -0.00086 0.00095 -0.00060
Ga19 -0.00018 0.00143 -0.00118
Ga20 0.00039 -0.00067 0.00115
Ga21 -0.00748 -0.00762 0.00513
Ga22 0.00295 -0.02551 -0.02505
Ga23 -0.00035 -0.00003 -0.00185
Ga24 0.00081 0.00345 0.00047
Ga25 -0.00036 -0.00339 0.00235
Ga26 -0.00071 -0.00040 -0.00084
Ga27 0.00157 0.00043 0.00056
Ga28 -0.00035 -0.00161 -0.00013
Ga29 0.03109 0.06063 0.02580
Ga30 -0.00031 0.00445 -0.00002
Ga31 0.00026 -0.00038 0.00027
Ga32 -0.00032 -0.00074 -0.00096
Zn1 -0.00014 -0.00060 0.00049
Zn2 0.00105 -0.00076 -0.00101
Zn3 0.00049 -0.00085 0.00084
Zn4 -0.00164 0.00088 0.00030
Zn5 0.00114 0.00008 0.00121
Zn6 0.00078 0.00025 -0.00080
Zn7 -0.00286 -0.00615 0.00489
Zn8 0.00217 0.00048 -0.00105
Zn9 -0.00236 0.00151 0.00078
Zn10 0.01204 -0.00109 0.01367
Zn11 0.00109 -0.00064 0.00284
Zn12 0.00189 -0.00016 -0.00043

Ga29 moved by 0.00148 0.00497 0.01407; energy -181670.329214
Co1 0.00023 0.00511 -0.00138
Co2 -0.00341 0.00067 0.00045
Co3 0.02929 0.01659 0.01163
Co4 0.00086 -0.00286 0.00373
Ga1 0.00091 0.00093 -0.00212
Ga2 -0.00243 0.00008 0.00103
Ga3 -0.00058 -0.00076 0.00025
Ga4 0.00042 -0.00090 0.00004
Ga5 -0.00026 0.00321 0.00116
Ga6 -0.00022 0.00000 -0.00058
Ga7 -0.00017 -0.00081 -0.00145
Ga8 0.00212 -0.00066 0.00080
Ga9 0.00042 -0.00006 0.00036
Ga10 0.04109 0.00933 0.08500
Ga11 0.00022 0.00145 -0.00126
Ga12 -0.00034 -0.00061 -0.00052
Ga13 0.00024 0.00080 0.00010
Ga14 0.00002 -0.00111 0.00130
Ga15 -0.00086 -0.00021 -0.00159
Ga16 -0.00125 0.00067 -0.00035
Ga17 0.00157 -0.00031 -0.00074
Ga18 -0.00122 0.00178 -0.00064
Ga19 -0.00006 0.00127 -0.00025
Ga20 -0.00054 -0.00052 0.00105
Ga21 -0.00274 -0.00452 0.00218
Ga22 -0.00471 0.03104 0.02158
Ga23 -0.00151 0.00042 0.00025
Ga24 -0.00154 -0.00254 0.00557
Ga25 -0.00125 0.00207 -0.00031
Ga26 -0.00019 0.00046 0.00006
Ga27 0.00151 0.00037 -0.00169
Ga28 0.00173 -0.00037 0.00030
Ga29 -0.07442 -0.04407 -0.14481
Ga30 -0.00254 0.00040 -0.00090
Ga31 -0.00043 0.00000 0.00036
Ga32 -0.00044 -0.00055 -0.00077
Zn1 -0.00090 0.00043 -0.00143
Zn2 0.00117 -0.00113 -0.00046
Zn3 0.00057 -0.00120 0.00121
Zn4 -0.00180 -0.00067 -0.00032
Zn5 0.00113 -0.00086 0.00017
Zn6 0.00027 0.00014 -0.00071
Zn7 -0.00060 -0.00013 -0.00166
Zn8 0.00114 0.00042 0.00121
Zn9 0.00125 0.00312 0.00485
Zn10 0.01554 -0.01486 0.01628
Zn11 0.00090 -0.00028 0.00221
Zn12 0.00183 -0.00080 0.00082

Ga29 moved by -0.00148 -0.00497 -0.01407; energy -181670.329190
Co1 -0.00194 -0.00097 -0.00035
Co2 -0.00272 -0.00034 -0.00240
Co3 -0.03218 -0.01457 -0.01499
Co4 0.00176 -0.00067 0.00195
Ga1 0.00126 0.00147 -0.00137
Ga2 -0.00144 0.00025 0.00046
Ga3 -0.00123 0.00109 0.00080
Ga4 -0.00102 -0.00100 -0.00058
Ga5 -0.00112 -0.00039 -0.00184
Ga6 -0.00117 0.00028 -0.00060
Ga7 -0.00236 -0.00143 -0.00111
Ga8 0.00251 -0.00124 0.00080
Ga9 -0.00146 0.00143 0.00104
Ga10 -0.03929 -0.01034 -0.07842
Ga11 0.00246 -0.00060 -0.00162
Ga12 0.00146 -0.00086 0.00022
Ga13 0.00036 0.00081 0.00069
Ga14 -0.00034 -0.00032 -0.00132
Ga15 -0.00149 -0.00052 -0.00094
Ga16 -0.00142 0.00000 0.00020
Ga17 0.00116 -0.00023 -0.00070
Ga18 0.00048 0.00082 -0.00004
Ga19 0.00020 0.00130 -0.00140
Ga20 0.00048 -0.00058 0.00103
Ga21 -0.00061 0.00468 -0.00401
Ga22 0.00376 -0.03125 -0.02177
Ga23 0.00016 -0.00026 -0.00356
Ga24 0.00664 -0.00184 -0.00270
Ga25 -0.00045 -0.00277 0.00182
Ga26 -0.00093 -0.00082 -0.00080
Ga27 0.00067 0.00244 0.00018
Ga28 -0.00027 -0.00158 0.00133
Ga29 0.07463 0.04334 0.14169
Ga30 0.00504 -0.00038 0.00050
Ga31 0.00034 -0.00042 0.00020
Ga32 -0.00039 -0.00058 -0.00120
Zn1 0.00086 -0.00097 0.00135
Zn2 0.00111 -0.00044 -0.00097
Zn3 0.00035 -0.00116 0.00075
Zn4 -0.00164 0.00184 0.00035
Zn5 0.00101 -0.00004 0.00091
Zn6 0.00151 -0.00015 -0.00043
Zn7 -0.00096 0.00069 0.00194
Zn8 0.00223 0.00049 -0.00191
Zn9 -0.00397 0.00004 -0.00055
Zn10 -0.01540 0.01597 -0.01348
Zn11 0.00147 -0.00032 0.00267
Zn12 0.00192 0.00013 -0.00184

Ga30 moved by 0.01500 -0.00001 0.00003; energy -181670.329981
Co1 -0.00182 0.00155 -0.00147
Co2 0.00623 -0.01110 -0.01228
Co3 0.00781 -0.01003 -0.01782
Co4 0.00042 -0.00238 0.00256
Ga1 0.00093 0.00088 -0.00341
Ga2 -0.00223 -0.00015 0.00154
Ga3 0.00012 0.00011 0.00079
Ga4 -0.00057 -0.00099 -0.00054
Ga5 -0.00107 -0.00034 -0.00135
Ga6 -0.00065 0.00024 -0.00055
Ga7 -0.00091 -0.00067 -0.00130
Ga8 0.00245 -0.00079 0.00083
Ga9 -0.00029 0.00176 -0.00045
Ga10 0.01677 -0.00087 -0.00280
Ga11 0.00176 0.00448 -0.00091
Ga12 0.00001 -0.00035 -0.00014
Ga13 0.00108 0.00142 0.00022
Ga14 -0.00001 -0.00173 -0.00019
Ga15 -0.00144 -0.00028 -0.00131
Ga16 -0.00101 0.00111 0.00056
Ga17 0.00124 -0.00098 -0.00118
Ga18 -0.00040 0.00124 -0.00058
Ga19 0.00030 0.00136 -0.00081
Ga20 -0.00034 -0.00039 0.00118
Ga21 -0.00160 -0.00057 -0.00079
Ga22 -0.00004 -0.00007 -0.00012
Ga23 -0.00060 0.00007 -0.00120
Ga24 0.00367 -0.00264 0.00624
Ga25 0.00011 0.00351 0.00194
Ga26 -0.00079 0.00028 -0.00032
Ga27 0.00117 0.00250 -0.00168
Ga28 0.00180 -0.00691 0.00181
Ga29 0.01731 -0.00015 -0.00591
Ga30 -0.05479 0.02560 0.03673
Ga31 -0.00048 -0.00229 -0.00054
Ga32 -0.00041 -0.00004 -0.00124
Zn1 -0.00048 0.00226 -0.00535
Zn2 0.00133 -0.00088 -0.00069
Zn3 0.00029 -0.00104 0.00109
Zn4 -0.00194 0.00023 -0.00038
Zn5 0.00144 0.00029 0.00112
Zn6 0.00073 0.00017 -0.00009
Zn7 -0.00023 -0.00560 0.00142
Zn8 0.00303 0.00027 0.00492
Zn9 -0.00121 0.00119 0.00102
Zn10 0.00021 0.00168 -0.00099
Zn11 0.00122 -0.00049 0.00269
Zn12 0.00186 -0.00042 -0.00029

Ga30 moved by -0.01500 0.00001 -0.00003; energy -181670.329927
Co1 0.00011 0.00260 -0.00026
Co2 -0.01244 0.01197 0.01091
Co3 -0.00990 0.01214 0.01394
Co4 0.00221 -0.00117 0.00314
Ga1 0.00121 0.00151 -0.00012
Ga2 -0.00166 0.00049 -0.00006
Ga3 -0.00191 0.00019 0.00020
Ga4 -0.00004 -0.00093 0.00000
Ga5 -0.00029 0.00322 0.00069
Ga6 -0.00075 0.00005 -0.00063
Ga7 -0.00161 -0.00158 -0.00127
Ga8 0.00215 -0.00112 0.00076
Ga9 -0.00073 -0.00036 0.00186
Ga10 -0.01793 -0.00039 0.00499
Ga11 0.00085 -0.00364 -0.00198
Ga12 0.00109 -0.00113 -0.00018
Ga13 -0.00047 0.00019 0.00056
Ga14 -0.00031 0.00030 0.00018
Ga15 -0.00092 -0.00046 -0.00123
Ga16 -0.00169 -0.00043 -0.00070
Ga17 0.00150 0.00046 -0.00026
Ga18 -0.00034 0.00136 -0.00008
Ga19 -0.00015 0.00122 -0.00083
Ga20 0.00029 -0.00071 0.00093
Ga21 -0.00176 0.00079 -0.00115
Ga22 -0.00113 0.00137 0.00080
Ga23 -0.00079 0.00012 -0.00208
Ga24 0.00138 -0.00181 -0.00339
Ga25 -0.00175 -0.00417 -0.00046
Ga26 -0.00032 -0.00063 -0.00041
Ga27 0.00103 0.00028 0.00017
Ga28 -0.00030 0.00503 -0.00017
Ga29 -0.01524 -0.00170 0.00616
Ga30 0.05740 -0.02580 -0.03721
Ga31 0.00039 0.00186 0.00108
Ga32 -0.00044 -0.00108 -0.00073
Zn1 0.00047 -0.00280 0.00530
Zn2 0.00097 -0.00071 -0.00075
Zn3 0.00063 -0.00132 0.00089
Zn4 -0.00148 0.00092 0.00040
Zn5 0.00071 -0.00120 -0.00005
Zn6 0.00104 -0.00016 -0.00108
Zn7 -0.00137 0.00603 -0.00113
Zn8 0.00033 0.00064 -0.00559
Zn9 -0.00146 0.00200 0.00334
Zn10 0.00034 -0.00107 0.00402
Zn11 0.00118 -0.00010 0.00217
Zn12 0.00191 -0.00026 -0.00072

Ga30 moved by 0.00071 0.01498 -0.00013; energy -181670.329808
Co1 -0.00169 0.00017 0.00063
Co2 -0.01575 0.02463 0.01876
Co3 -0.01128 0.02646 0.02387
Co4 0.00053 -0.00350 0.00357
Ga1 0.00162 0.00163 0.00023
Ga2 -0.00171 0.00012 0.00043
Ga3 -0.00308 0.00093 0.00206
Ga4 -0.00024 -0.00090 -0.00064
Ga5 -0.00016 0.00375 0.00132
Ga6 -0.00073 0.00043 -0.00091
Ga7 -0.00137 -0.00062 -0.00144
Ga8 0.00181 -0.00117 0.00080
Ga9 -0.00031 0.00128 -0.00074
Ga10 -0.00152 -0.00470 0.00258
Ga11 0.00815 0.00929 0.00230
Ga12 0.00042 0.00002 -0.00048
Ga13 0.00103 0.00168 0.00072
Ga14 -0.00088 -0.00106 0.00016
Ga15 -0.00126 0.00002 -0.00112
Ga16 -0.00092 0.00058 0.00077
Ga17 0.00153 -0.00049 -0.00112
Ga18 -0.00038 0.00144 -0.00043
Ga19 -0.00015 0.00079 -0.00112
Ga20 -0.00082 -0.00020 0.00081
Ga21 -0.00208 -0.00034 -0.00072
Ga22 -0.00248 0.00145 0.00229
Ga23 -0.00063 0.00003 -0.00206
Ga24 0.00385 -0.00467 0.00469
Ga25 0.00516 0.00575 0.00418
Ga26 -0.00119 0.00069 -0.00061
Ga27 0.00190 0.00233 -0.00163
Ga28 -0.00411 0.00600 -0.00098
Ga29 -0.00045 -0.00519 0.00220
Ga30 0.02409 -0.07433 -0.06343
Ga31 0.00039 0.00185 0.00082
Ga32 0.00007 0.00016 -0.00117
Zn1 -0.00005 -0.00080 -0.00158
Zn2 0.00104 -0.00084 -0.00073
Zn3 0.00034 -0.00115 0.00100
Zn4 -0.00152 0.00040 -0.00043
Zn5 0.00127 -0.00006 0.00104
Zn6 0.00070 0.00026 -0.00065
Zn7 -0.00541 0.00738 -0.00236
Zn8 0.00409 -0.00116 0.00467
Zn9 -0.00124 0.00187 0.00347
Zn10 0.00032 0.00016 -0.00016
Zn11 0.00125 -0.00009 0.00209
Zn12 0.00185 -0.00030 -0.00096

Ga30 moved by -0.00071 -0.01498 0.00013; energy -181670.329854
Co1 -0.00003 0.00399 -0.00234
Co2 0.00878 -0.02345 -0.01929
Co3 0.00990 -0.02453 -0.02873
Co4 0.00210 -0.00010 0.00212
Ga1 0.00054 0.00076 -0.00374
Ga2 -0.00218 0.00021 0.00107
Ga3 0.00124 -0.00062 -0.00105
Ga4 -0.00037 -0.00101 0.00011
Ga5 -0.00122 -0.00089 -0.00200
Ga6 -0.00066 -0.00014 -0.00027
Ga7 -0.00115 -0.00163 -0.00112
Ga8 0.00280 -0.00075 0.00079
Ga9 -0.00072 0.00011 0.00211
Ga10 0.00097 0.00340 -0.00065
Ga11 -0.00525 -0.00816 -0.00496
Ga12 0.00067 -0.00149 0.00019
Ga13 -0.00042 -0.00006 0.00006
Ga14 0.00058 -0.00033 -0.00020
Ga15 -0.00109 -0.00075 -0.00142
Ga16 -0.00177 0.00009 -0.00092
Ga17 0.00121 -0.00004 -0.00031
Ga18 -0.00036 0.00115 -0.00023
Ga19 0.00029 0.00180 -0.00053
Ga20 0.00078 -0.00090 0.00131
Ga21 -0.00128 0.00053 -0.00121
Ga22 0.00136 -0.00019 -0.00164
Ga23 -0.00074 0.00015 -0.00123
Ga24 0.00121 0.00022 -0.00176
Ga25 -0.00701 -0.00657 -0.00289
Ga26 0.00007 -0.00105 -0.00014
Ga27 0.00028 0.00046 0.00014
Ga28 0.00543 -0.00779 0.00258
Ga29 0.00188 0.00336 -0.00154
Ga30 -0.02150 0.07398 0.06304
Ga31 -0.00047 -0.00228 -0.00026
Ga32 -0.00090 -0.00127 -0.00081
Zn1 0.00003 0.00033 0.00139
Zn2 0.00125 -0.00075 -0.00072
Zn3 0.00058 -0.00121 0.00098
Zn4 -0.00191 0.00074 0.00045
Zn5 0.00088 -0.00084 0.00004
Zn6 0.00106 -0.00025 -0.00052
Zn7 0.00404 -0.00713 0.00268
Zn8 -0.00074 0.00204 -0.00543
Zn9 -0.00144 0.00131 0.00088
Zn10 0.00022 0.00044 0.00325
Zn11 0.00114 -0.00051 0.00278
Zn12 0.00191 -0.00038 -0.00005

Ga30 moved by 0.00148 0.00497 0.01407; energy -181670.329257
Co1 -0.00096 0.00038 0.00038
Co2 -0.02288 0.03351 0.03966
Co3 -0.01718 0.03300 0.04799
Co4 0.00076 -0.00306 0.00407
Ga1 0.00064 0.00204 0.00154
Ga2 -0.00204 0.00033 0.00025
Ga3 -0.00352 0.00140 0.00261
Ga4 -0.00101 -0.00112 -0.00142
Ga5 0.00029 0.00462 0.00205
Ga6 -0.00101 0.00008 -0.00071
Ga7 -0.00130 -0.00051 -0.00144
Ga8 0.00226 -0.00137 0.00115
Ga9 -0.00099 0.00061 -0.00037
Ga10 -0.00484 -0.00148 -0.00041
Ga11 0.00642 0.00931 -0.00101
Ga12 0.00043 -0.00018 -0.00061
Ga13 0.00048 0.00131 0.00038
Ga14 0.00005 -0.00112 -0.00007
Ga15 -0.00113 -0.00016 -0.00123
Ga16 -0.00121 0.00000 0.00069
Ga17 0.00158 -0.00080 -0.00125
Ga18 -0.00034 0.00180 -0.00043
Ga19 0.00007 0.00115 -0.00049
Ga20 -0.00031 -0.00099 0.00126
Ga21 -0.00180 0.00021 -0.00092
Ga22 -0.00377 0.00159 0.00269
Ga23 -0.00106 -0.00009 -0.00227
Ga24 0.01074 -0.00371 0.01248
Ga25 0.00466 0.00770 0.00145
Ga26 -0.00104 0.00071 -0.00093
Ga27 0.00075 0.00141 -0.00220
Ga28 -0.00088 0.00111 -0.00086
Ga29 -0.00705 -0.00203 0.00061
Ga30 0.03903 -0.08450 -0.13105
Ga31 0.00049 0.00228 0.00177
Ga32 -0.00009 0.00007 -0.00108
Zn1 -0.00338 -0.00498 0.00654
Zn2 0.00121 -0.00033 -0.00111
Zn3 0.00051 -0.00098 0.00094
Zn4 -0.00162 0.00045 -0.00023
Zn5 0.00106 -0.00052 0.00103
Zn6 0.00062 -0.00010 -0.00063
Zn7 -0.00337 0.00377 -0.00211
Zn8 0.01117 0.00091 0.01232
Zn9 -0.00105 0.00181 0.00438
Zn10 -0.00206 -0.00285 0.00495
Zn11 0.00114 -0.00049 0.00236
Zn12 0.00154 -0.00024 -0.00070

Ga30 moved by -0.00148 -0.00497 -0.01407; energy -181670.329279
Co1 -0.00073 0.00375 -0.00210
Co2 0.01511 -0.03091 -0.03930
Co3 0.01697 -0.03329 -0.05513
Co4 0.00183 -0.00046 0.00162
Ga1 0.00151 0.00039 -0.00500
Ga2 -0.00183 0.00000 0.00122
Ga3 0.00165 -0.00106 -0.00156
Ga4 0.00039 -0.00078 0.00087
Ga5 -0.00167 -0.00182 -0.00272
Ga6 -0.00038 0.00020 -0.00047
Ga7 -0.00123 -0.00175 -0.00112
Ga8 0.00235 -0.00054 0.00045
Ga9 -0.00004 0.00076 0.00180
Ga10 0.00426 0.00020 0.00227
Ga11 -0.00364 -0.00828 -0.00185
Ga12 0.00067 -0.00129 0.00030
Ga13 0.00013 0.00031 0.00040
Ga14 -0.00035 -0.00029 0.00005
Ga15 -0.00123 -0.00058 -0.00131
Ga16 -0.00149 0.00066 -0.00083
Ga17 0.00116 0.00029 -0.00019
Ga18 -0.00040 0.00078 -0.00021
Ga19 0.00008 0.00144 -0.00117
Ga20 0.00025 -0.00011 0.00086
Ga21 -0.00155 -0.00001 -0.00101
Ga22 0.00270 -0.00036 -0.00206
Ga23 -0.00029 0.00027 -0.00097
Ga24 -0.00603 -0.00076 -0.01007
Ga25 -0.00646 -0.00858 -0.00002
Ga26 -0.00008 -0.00107 0.00020
Ga27 0.00143 0.00139 0.00068
Ga28 0.00238 -0.00313 0.00251
Ga29 0.00860 0.00019 0.00010
Ga30 -0.03678 0.08490 0.13168
Ga31 -0.00056 -0.00266 -0.00121
Ga32 -0.00075 -0.00118 -0.00090
Zn1 0.00321 0.00434 -0.00645
Zn2 0.00108 -0.00125 -0.00034
Zn3 0.00040 -0.00139 0.00104
Zn4 -0.00181 0.00071 0.00025
Zn5 0.00110 -0.00037 0.00005
Zn6 0.00114 0.00011 -0.00054
Zn7 0.00177 -0.00320 0.00240
Zn8 -0.00738 0.00010 -0.01240
Zn9 -0.00164 0.00135 -0.00007
Zn10 0.00268 0.00352 -0.00196
Zn11 0.00125 -0.00010 0.00251
Zn12 0.00222 -0.00044 -0.00031

Ga31 moved by 0.01500 -0.00001 0.00003; energy -181670.329903
Co1 -0.00061 0.00263 -0.00135
Co2 -0.00130 0.00557 0.00245
Co3 -0.00079 0.00111 -0.00190
Co4 0.00266 -0.00546 0.00259
Ga1 -0.00349 0.00286 -0.00331
Ga2 -0.00198 0.00012 0.00114
Ga3 0.01194 0.00583 -0.00228
Ga4 -0.00066 -0.00179 0.00020
Ga5 -0.00074 0.00098 -0.00015
Ga6 -0.00097 0.00004 -0.00077
Ga7 -0.00142 -0.00108 -0.00138
Ga8 0.00213 -0.00053 0.00044
Ga9 -0.00048 0.00057 0.00140
Ga10 0.00023 -0.00047 0.00114
Ga11 0.02185 -0.01695 -0.02281
Ga12 0.00049 -0.00045 -0.00013
Ga13 0.00057 0.00052 0.00054
Ga14 -0.00070 -0.00135 0.00039
Ga15 -0.00130 0.00036 -0.00020
Ga16 0.01561 0.00231 0.00032
Ga17 0.00394 -0.00056 -0.00058
Ga18 -0.00012 0.00020 -0.00152
Ga19 0.00295 0.00581 0.01825
Ga20 0.00024 0.00118 0.00183
Ga21 -0.00132 0.00030 -0.00078
Ga22 -0.00049 0.00089 0.00068
Ga23 -0.00102 0.00007 -0.00240
Ga24 0.00199 -0.00214 0.00154
Ga25 -0.00111 0.00002 0.00123
Ga26 -0.00180 0.00563 -0.00343
Ga27 0.00180 0.00173 -0.00142
Ga28 0.00048 -0.00024 0.00709
Ga29 0.00109 -0.00124 -0.00002
Ga30 0.00080 0.00047 0.00028
Ga31 -0.06772 0.02278 0.00038
Ga32 0.01230 -0.02949 -0.00106
Zn1 0.00064 0.00096 -0.00006
Zn2 0.00127 -0.00084 -0.00094
Zn3 0.00043 -0.00126 0.00086
Zn4 -0.00183 0.00050 0.00008
Zn5 0.00140 -0.00043 0.00032
Zn6 0.00093 -0.00004 -0.00065
Zn7 -0.00041 0.00045 -0.00025
Zn8 0.00243 -0.00019 -0.00079
Zn9 -0.00097 0.00126 0.00210
Zn10 0.00022 0.00030 0.00147
Zn11 0.00093 -0.00074 0.00201
Zn12 0.00189 -0.00015 -0.00052

Ga31 moved by -0.01500 0.00001 -0.00003; energy -181670.329842
Co1 -0.00110 0.00152 -0.00039
Co2 -0.00458 -0.00508 -0.00439
Co3 -0.00114 0.00134 -0.00150
Co4 -0.00006 0.00193 0.00310
Ga1 0.00567 -0.00035 -0.00024
Ga2 -0.00190 0.00022 0.00033
Ga3 -0.01415 -0.00590 0.00333
Ga4 0.00005 -0.00013 -0.00073
Ga5 -0.00065 0.00186 -0.00051
Ga6 -0.00042 0.00025 -0.00040
Ga7 -0.00111 -0.00117 -0.00118
Ga8 0.00249 -0.00138 0.00115
Ga9 -0.00053 0.00081 0.00003
Ga10 -0.00090 -0.00079 0.00079
Ga11 -0.01858 0.01705 0.01905
Ga12 0.00061 -0.00102 -0.00018
Ga13 0.00004 0.00110 0.00022
Ga14 0.00040 -0.00004 -0.00040
Ga15 -0.00107 -0.00108 -0.00233
Ga16 -0.01739 -0.00128 -0.00037
Ga17 -0.00113 0.00004 -0.00077
Ga18 -0.00059 0.00242 0.00086
Ga19 -0.00298 -0.00317 -0.01963
Ga20 -0.00027 -0.00224 0.00029
Ga21 -0.00201 -0.00010 -0.00115
Ga22 -0.00063 0.00037 -0.00002
Ga23 -0.00034 0.00012 -0.00088
Ga24 0.00299 -0.00233 0.00128
Ga25 -0.00058 -0.00070 0.00024
Ga26 0.00061 -0.00580 0.00259
Ga27 0.00038 0.00108 -0.00011
Ga28 0.00103 -0.00170 -0.00547
Ga29 0.00048 -0.00062 0.00064
Ga30 0.00167 -0.00044 -0.00062
Ga31 0.06614 -0.02379 0.00068
Ga32 -0.01296 0.02910 -0.00091
Zn1 -0.00071 -0.00149 -0.00003
Zn2 0.00101 -0.00075 -0.00050
Zn3 0.00048 -0.00111 0.00112
Zn4 -0.00160 0.00066 -0.00007
Zn5 0.00075 -0.00047 0.00077
Zn6 0.00083 0.00004 -0.00052
Zn7 -0.00118 0.00007 0.00054
Zn8 0.00098 0.00111 0.00009
Zn9 -0.00173 0.00191 0.00227
Zn10 0.00035 0.00033 0.00157
Zn11 0.00146 0.00013 0.00284
Zn12 0.00186 -0.00053 -0.00048

Ga31 moved by 0.00071 0.01498 -0.00013; energy -181670.329268
Co1 -0.00042 0.00333 -0.00193
Co2 0.00416 0.04638 0.01501
Co3 -0.00122 0.00071 -0.00211
Co4 0.00582 0.00163 0.00237
Ga1 -0.00097 0.01214 -0.01388
Ga2 -0.00184 0.00048 0.00105
Ga3 0.00859 0.00308 -0.00029
Ga4 -0.00026 -0.00079 -0.00012
Ga5 -0.00092 0.00150 -0.00104
Ga6 -0.00062 0.00004 -0.00023
Ga7 -0.00092 -0.00193 -0.00179
Ga8 0.00262 -0.00135 0.00050
Ga9 0.00058 0.00165 0.00039
Ga10 0.00223 0.00107 0.00197
Ga11 -0.01901 0.00496 0.01338
Ga12 0.00043 -0.00026 -0.00081
Ga13 -0.00078 0.00059 0.00083
Ga14 -0.00047 -0.00067 -0.00040
Ga15 -0.00124 -0.00075 -0.00240
Ga16 -0.00001 0.00360 -0.00098
Ga17 0.00100 -0.00014 -0.00019
Ga18 -0.00122 0.00027 -0.00079
Ga19 0.00390 0.00193 0.01130
Ga20 0.00027 0.00075 0.00116
Ga21 -0.00136 0.00096 -0.00038
Ga22 -0.00062 0.00092 0.00040
Ga23 -0.00062 0.00001 -0.00277
Ga24 0.00177 -0.00189 0.00156
Ga25 -0.00054 -0.00005 0.00064
Ga26 0.00754 0.00695 -0.00726
Ga27 0.00109 0.00011 0.00030
Ga28 0.00407 -0.00115 0.00823
Ga29 0.00078 -0.00075 0.00047
Ga30 -0.00084 0.00218 0.00190
Ga31 0.02126 -0.15251 -0.03102
Ga32 -0.03692 0.06088 -0.00078
Zn1 0.00057 0.00121 -0.00116
Zn2 0.00160 -0.00006 -0.00060
Zn3 0.00020 -0.00051 0.00173
Zn4 -0.00162 -0.00018 0.00071
Zn5 0.00110 -0.00101 0.00041
Zn6 0.00054 0.00006 -0.00070
Zn7 -0.00069 -0.00009 0.00068
Zn8 -0.00034 0.00374 -0.00076
Zn9 -0.00089 0.00142 0.00223
Zn10 0.00046 0.00041 0.00148
Zn11 0.00157 0.00116 0.00344
Zn12 0.00219 -0.00005 0.00023

Ga31 moved by -0.00071 -0.01498 0.00013; energy -181670.329213
Co1 -0.00130 0.00080 0.00023
Co2 -0.01099 -0.04949 -0.01850
Co3 -0.00070 0.00174 -0.00130
Co4 -0.00317 -0.00511 0.00331
Ga1 0.00316 -0.01024 0.01096
Ga2 -0.00205 -0.00015 0.00043
Ga3 -0.01069 -0.00281 0.00133
Ga4 -0.00034 -0.00112 -0.00044
Ga5 -0.00046 0.00134 0.00037
Ga6 -0.00078 0.00026 -0.00093
Ga7 -0.00161 -0.00033 -0.00077
Ga8 0.00199 -0.00057 0.00109
Ga9 -0.00161 -0.00027 0.00103
Ga10 -0.00298 -0.00239 -0.00006
Ga11 0.02200 -0.00406 -0.01653
Ga12 0.00069 -0.00120 0.00049
Ga13 0.00137 0.00103 -0.00004
Ga14 0.00016 -0.00073 0.00037
Ga15 -0.00112 0.00004 -0.00014
Ga16 -0.00266 -0.00290 0.00085
Ga17 0.00171 -0.00040 -0.00128
Ga18 0.00049 0.00237 0.00016
Ga19 -0.00384 0.00048 -0.01315
Ga20 -0.00028 -0.00179 0.00095
Ga21 -0.00199 -0.00077 -0.00156
Ga22 -0.00051 0.00034 0.00026
Ga23 -0.00073 0.00018 -0.00053
Ga24 0.00322 -0.00257 0.00127
Ga25 -0.00115 -0.00062 0.00084
Ga26 -0.00840 -0.00700 0.00620
Ga27 0.00108 0.00271 -0.00182
Ga28 -0.00260 -0.00074 -0.00662
Ga29 0.00079 -0.00108 0.00016
Ga30 0.00334 -0.00222 -0.00229
Ga31 -0.01892 0.15262 0.03335
Ga32 0.03405 -0.05889 -0.00117
Zn1 -0.00064 -0.00176 0.00109
Zn2 0.00069 -0.00151 -0.00085
Zn3 0.00072 -0.00184 0.00025
Zn4 -0.00179 0.00133 -0.00070
Zn5 0.00106 0.00011 0.00066
Zn6 0.00122 -0.00005 -0.00048
Zn7 -0.00090 0.00059 -0.00038
Zn8 0.00378 -0.00287 0.00006
Zn9 -0.00179 0.00173 0.00212
Zn10 0.00010 0.00022 0.00156
Zn11 0.00082 -0.00178 0.00143
Zn12 0.00156 -0.00062 -0.00125

Ga31 moved by 0.00148 0.00497 0.01407; energy -181670.329607
Co1 -0.00088 0.00297 -0.00089
Co2 0.00428 0.02964 0.01145
Co3 -0.00158 0.00171 -0.00250
Co4 0.00438 0.00000 0.00304
Ga1 -0.00034 -0.00470 -0.00268
Ga2 -0.00157 0.00019 0.00121
Ga3 0.00383 0.00162 -0.00254
Ga4 0.00012 -0.00170 0.00024
Ga5 -0.00073 0.00114 0.00026
Ga6 -0.00045 -0.00005 -0.00103
Ga7 -0.00122 -0.00124 -0.00149
Ga8 0.00280 -0.00085 0.00047
Ga9 -0.00024 0.00192 0.00003
Ga10 0.00117 0.00069 0.00227
Ga11 -0.02654 0.01275 0.01504
Ga12 0.00037 -0.00184 0.00143
Ga13 0.00020 0.00102 0.00083
Ga14 0.00004 -0.00112 -0.00029
Ga15 -0.00047 -0.00060 -0.00161
Ga16 0.00279 0.00253 -0.00330
Ga17 0.00066 0.00053 -0.00062
Ga18 -0.00055 -0.00079 -0.00136
Ga19 0.01957 0.01140 0.04561
Ga20 0.00053 0.00033 0.00125
Ga21 -0.00133 0.00090 -0.00154
Ga22 -0.00014 0.00082 0.00006
Ga23 -0.00288 -0.00087 0.00166
Ga24 0.00181 -0.00204 0.00247
Ga25 -0.00070 -0.00050 0.00080
Ga26 -0.00153 -0.00291 0.00269
Ga27 0.00058 0.00141 -0.00013
Ga28 0.00791 0.00146 0.01330
Ga29 0.00074 -0.00087 0.00041
Ga30 -0.00026 0.00132 0.00193
Ga31 0.00015 -0.07898 -0.08695
Ga32 -0.01248 0.01865 -0.00656
Zn1 0.00004 0.00127 -0.00030
Zn2 0.00111 -0.00063 -0.00063
Zn3 0.00015 -0.00107 0.00131
Zn4 -0.00195 0.00116 0.00007
Zn5 0.00113 -0.00068 0.00086
Zn6 0.00063 0.00017 -0.00063
Zn7 -0.00068 -0.00024 0.00049
Zn8 0.00034 0.00121 -0.00078
Zn9 -0.00128 0.00184 0.00125
Zn10 0.00019 0.00052 0.00082
Zn11 0.00072 0.00235 0.00400
Zn12 0.00156 0.00017 0.00060

Ga31 moved by -0.00148 -0.00497 -0.01407; energy -181670.329531
Co1 -0.00086 0.00117 -0.00086
Co2 -0.01066 -0.03088 -0.01360
Co3 -0.00036 0.00074 -0.00091
Co4 -0.00176 -0.00358 0.00263
Ga1 0.00248 0.00706 -0.00088
Ga2 -0.00232 0.00014 0.00028
Ga3 -0.00563 -0.00128 0.00359
Ga4 -0.00073 -0.00021 -0.00078
Ga5 -0.00066 0.00171 -0.00091
Ga6 -0.00095 0.00033 -0.00013
Ga7 -0.00130 -0.00100 -0.00106
Ga8 0.00181 -0.00106 0.00114
Ga9 -0.00075 -0.00056 0.00139
Ga10 -0.00187 -0.00197 -0.00036
Ga11 0.03014 -0.01232 -0.01821
Ga12 0.00072 0.00038 -0.00176
Ga13 0.00039 0.00059 -0.00006
Ga14 -0.00035 -0.00029 0.00027
Ga15 -0.00190 -0.00013 -0.00091
Ga16 -0.00546 -0.00188 0.00316
Ga17 0.00208 -0.00106 -0.00082
Ga18 -0.00020 0.00340 0.00073
Ga19 -0.01801 -0.00822 -0.04440
Ga20 -0.00056 -0.00142 0.00087
Ga21 -0.00201 -0.00071 -0.00037
Ga22 -0.00099 0.00043 0.00062
Ga23 0.00151 0.00103 -0.00490
Ga24 0.00319 -0.00242 0.00036
Ga25 -0.00099 -0.00018 0.00068
Ga26 0.00041 0.00256 -0.00335
Ga27 0.00162 0.00139 -0.00139
Ga28 -0.00674 -0.00352 -0.01221
Ga29 0.00083 -0.00097 0.00021
Ga30 0.00273 -0.00133 -0.00229
Ga31 -0.00200 0.08032 0.08573
Ga32 0.01161 -0.01993 0.00433
Zn1 -0.00010 -0.00183 0.00022
Zn2 0.00118 -0.00096 -0.00082
Zn3 0.00078 -0.00129 0.00067
Zn4 -0.00147 0.00001 -0.00004
Zn5 0.00102 -0.00022 0.00023
Zn6 0.00112 -0.00016 -0.00054
Zn7 -0.00089 0.00077 -0.00022
Zn8 0.00305 -0.00029 0.00008
Zn9 -0.00141 0.00135 0.00309
Zn10 0.00039 0.00010 0.00224
Zn11 0.00168 -0.00296 0.00087
Zn12 0.00218 -0.00084 -0.00160

Ga32 moved by 0.01500 -0.00001 0.00003; energy -181670.329531
Co1 -0.00116 0.00188 -0.00206
Co2 -0.00340 0.00047 -0.00060
Co3 -0.00049 0.00123 -0.00220
Co4 0.04019 -0.01321 0.01671
Ga1 0.00110 0.00092 -0.00205
Ga2 -0.00258 0.00060 0.00090
Ga3 -0.00109 0.00127 0.00027
Ga4 -0.00027 -0.00067 -0.00015
Ga5 -0.00101 0.00214 -0.00042
Ga6 -0.00070 0.00014 -0.00062
Ga7 -0.00159 -0.00159 -0.00132
Ga8 0.00222 -0.00090 0.00057
Ga9 -0.00052 0.00081 0.00118
Ga10 0.00024 -0.00010 0.00165
Ga11 0.00097 0.00102 0.00010
Ga12 0.00127 -0.00123 -0.00105
Ga13 0.00229 0.00255 0.01000
Ga14 0.00111 -0.00369 -0.00100
Ga15 0.01054 -0.01326 -0.02155
Ga16 0.01125 0.00807 -0.00107
Ga17 0.00247 -0.00012 -0.00141
Ga18 -0.00022 0.00097 0.00122
Ga19 0.00009 0.00073 0.00072
Ga20 0.01338 0.00775 0.00041
Ga21 -0.00181 -0.00082 -0.00132
Ga22 -0.00088 0.00060 0.00025
Ga23 -0.00015 0.00070 -0.00171
Ga24 0.00300 -0.00203 0.00154
Ga25 0.00047 -0.00014 0.00094
Ga26 0.01621 -0.00061 -0.01004
Ga27 -0.00635 -0.00213 0.00065
Ga28 0.00051 -0.00158 0.00053
Ga29 0.00064 -0.00101 0.00033
Ga30 0.00125 0.00049 0.00001
Ga31 0.01253 -0.03667 -0.00114
Ga32 -0.10891 0.04458 -0.00869
Zn1 0.00036 -0.00087 -0.00036
Zn2 0.00177 0.00082 -0.00016
Zn3 0.00070 -0.00174 0.00102
Zn4 -0.00210 0.00080 -0.00010
Zn5 0.00124 -0.00082 0.00072
Zn6 0.00085 0.00011 -0.00050
Zn7 -0.00072 -0.00104 0.00171
Zn8 0.00258 0.00083 -0.00051
Zn9 -0.00122 0.00140 0.00261
Zn10 0.00044 0.00043 0.00083
Zn11 0.00358 0.00290 0.01586
Zn12 0.00193 -0.00003 -0.00071

Ga32 moved by -0.01500 0.00001 -0.00003; energy -181670.329573
Co1 -0.00056 0.00225 0.00034
Co2 -0.00274 -0.00013 -0.00140
Co3 -0.00143 0.00123 -0.00120
Co4 -0.04000 0.01094 -0.01213
Ga1 0.00108 0.00148 -0.00142
Ga2 -0.00130 -0.00028 0.00056
Ga3 -0.00073 -0.00098 0.00073
Ga4 -0.00035 -0.00123 -0.00037
Ga5 -0.00038 0.00070 -0.00024
Ga6 -0.00072 0.00013 -0.00059
Ga7 -0.00093 -0.00066 -0.00122
Ga8 0.00239 -0.00101 0.00103
Ga9 -0.00050 0.00058 0.00025
Ga10 -0.00093 -0.00119 0.00028
Ga11 0.00175 -0.00018 -0.00299
Ga12 -0.00016 -0.00023 0.00074
Ga13 -0.00168 -0.00094 -0.00935
Ga14 -0.00145 0.00229 0.00099
Ga15 -0.01328 0.01298 0.01975
Ga16 -0.01433 -0.00779 0.00096
Ga17 0.00025 -0.00040 -0.00003
Ga18 -0.00048 0.00162 -0.00184
Ga19 0.00006 0.00185 -0.00238
Ga20 -0.01292 -0.00823 0.00174
Ga21 -0.00154 0.00102 -0.00061
Ga22 -0.00025 0.00066 0.00041
Ga23 -0.00120 -0.00051 -0.00158
Ga24 0.00200 -0.00243 0.00129
Ga25 -0.00216 -0.00054 0.00053
Ga26 -0.01674 0.00019 0.00867
Ga27 0.00855 0.00477 -0.00204
Ga28 0.00096 -0.00035 0.00110
Ga29 0.00094 -0.00083 0.00029
Ga30 0.00122 -0.00047 -0.00036
Ga31 -0.01273 0.03562 0.00170
Ga32 0.11036 -0.04691 0.00749
Zn1 -0.00043 0.00030 0.00027
Zn2 0.00051 -0.00238 -0.00128
Zn3 0.00022 -0.00062 0.00097
Zn4 -0.00133 0.00035 0.00011
Zn5 0.00093 -0.00008 0.00036
Zn6 0.00091 -0.00010 -0.00069
Zn7 -0.00088 0.00158 -0.00145
Zn8 0.00081 0.00009 -0.00019
Zn9 -0.00147 0.00176 0.00175
Zn10 0.00014 0.00019 0.00220
Zn11 -0.00129 -0.00347 -0.01085
Zn12 0.00182 -0.00063 -0.00030

Ga32 moved by 0.00071 0.01498 -0.00013; energy -181670.329524
Co1 -0.00049 0.00301 -0.00042
Co2 -0.00338 -0.00001 -0.00188
Co3 -0.00110 0.00111 -0.00175
Co4 -0.01843 0.00652 -0.00154
Ga1 0.00105 0.00106 -0.00096
Ga2 -0.00194 0.00065 0.00097
Ga3 0.00025 0.00265 0.00053
Ga4 -0.00018 -0.00115 -0.00049
Ga5 -0.00073 0.00110 -0.00023
Ga6 -0.00064 -0.00025 -0.00022
Ga7 -0.00176 -0.00087 -0.00151
Ga8 0.00208 -0.00095 0.00075
Ga9 -0.00065 0.00008 0.00119
Ga10 -0.00001 -0.00077 0.00091
Ga11 0.00202 0.00048 -0.00232
Ga12 0.00078 -0.00092 -0.00044
Ga13 0.00039 -0.00184 0.00049
Ga14 -0.00158 0.00385 -0.00025
Ga15 -0.00897 -0.00026 0.00846
Ga16 0.00534 0.00195 -0.00007
Ga17 0.00159 0.00080 -0.00234
Ga18 -0.00071 0.00207 -0.00142
Ga19 -0.00200 0.00102 -0.00305
Ga20 0.01062 0.01033 0.00444
Ga21 -0.00195 0.00023 -0.00098
Ga22 -0.00037 0.00052 0.00021
Ga23 -0.00065 -0.00022 -0.00186
Ga24 0.00264 -0.00201 0.00135
Ga25 -0.00143 -0.00065 0.00171
Ga26 -0.00337 -0.00690 0.00036
Ga27 -0.00015 0.03099 -0.02558
Ga28 0.00093 -0.00043 0.00128
Ga29 0.00058 -0.00074 0.00028
Ga30 0.00176 0.00073 0.00020
Ga31 -0.02768 0.05780 0.00219
Ga32 0.03903 -0.11591 0.00627
Zn1 0.00038 0.00166 0.00036
Zn2 0.00140 0.00059 -0.00041
Zn3 0.00052 -0.00121 0.00062
Zn4 -0.00153 0.00120 -0.00012
Zn5 0.00115 -0.00044 0.00029
Zn6 0.00133 0.00018 -0.00056
Zn7 -0.00067 0.00099 -0.00073
Zn8 0.00172 0.00176 -0.00049
Zn9 -0.00155 0.00163 0.00189
Zn10 0.00043 0.00051 0.00179
Zn11 0.00399 0.00068 0.01328
Zn12 0.00196 -0.00068 -0.00022

Ga32 moved by -0.00071 -0.01498 0.00013; energy -181670.329506
Co1 -0.00121 0.00113 -0.00131
Co2 -0.00272 0.00024 -0.00014
Co3 -0.00083 0.00133 -0.00164
Co4 0.02088 -0.01020 0.00721
Ga1 0.00112 0.00135 -0.00253
Ga2 -0.00193 -0.00030 0.00050
Ga3 -0.00207 -0.00239 0.00048
Ga4 -0.00043 -0.00075 -0.00005
Ga5 -0.00065 0.00175 -0.00044
Ga6 -0.00076 0.00056 -0.00095
Ga7 -0.00075 -0.00139 -0.00105
Ga8 0.00253 -0.00097 0.00085
Ga9 -0.00037 0.00131 0.00023
Ga10 -0.00065 -0.00053 0.00102
Ga11 0.00067 0.00034 -0.00055
Ga12 0.00031 -0.00055 0.00013
Ga13 0.00026 0.00344 0.00035
Ga14 0.00126 -0.00520 0.00024
Ga15 0.00656 -0.00062 -0.01095
Ga16 -0.00811 -0.00126 -0.00007
Ga17 0.00115 -0.00133 0.00092
Ga18 -0.00001 0.00052 0.00076
Ga19 0.00209 0.00158 0.00137
Ga20 -0.01010 -0.01119 -0.00225
Ga21 -0.00140 -0.00004 -0.00096
Ga22 -0.00075 0.00075 0.00044
Ga23 -0.00071 0.00040 -0.00141
Ga24 0.00235 -0.00245 0.00148
Ga25 -0.00027 -0.00002 -0.00023
Ga26 0.00211 0.00647 -0.00099
Ga27 0.00222 -0.02701 0.02286
Ga28 0.00054 -0.00151 0.00034
Ga29 0.00100 -0.00111 0.00034
Ga30 0.00071 -0.00070 -0.00055
Ga31 0.02964 -0.06136 -0.00172
Ga32 -0.04199 0.11692 -0.00736
Zn1 -0.00046 -0.00212 -0.00041
Zn2 0.00090 -0.00216 -0.00103
Zn3 0.00039 -0.00115 0.00136
Zn4 -0.00189 -0.00004 0.00015
Zn5 0.00100 -0.00047 0.00079
Zn6 0.00043 -0.00017 -0.00060
Zn7 -0.00091 -0.00047 0.00102
Zn8 0.00166 -0.00085 -0.00022
Zn9 -0.00115 0.00152 0.00247
Zn10 0.00015 0.00012 0.00125
Zn11 -0.00160 -0.00143 -0.00836
Zn12 0.00179 0.00000 -0.00079

Ga32 moved by 0.00148 0.00497 0.01407; energy -181670.329819
Co1 0.00025 0.00153 -0.00192
Co2 -0.00332 0.00212 -0.00057
Co3 -0.00096 0.00092 -0.00181
Co4 0.00944 -0.00358 0.00775
Ga1 0.00123 0.00168 -0.00148
Ga2 -0.00199 0.00104 0.00124
Ga3 -0.00055 0.00016 0.00018
Ga4 -0.00033 -0.00113 -0.00030
Ga5 -0.00065 0.00101 -0.00039
Ga6 0.00025 0.00042 0.00021
Ga7 -0.00139 -0.00103 -0.00122
Ga8 0.00184 -0.00055 0.00053
Ga9 -0.00072 0.00092 0.00060
Ga10 -0.00002 -0.00157 0.00108
Ga11 0.00164 0.00000 -0.00147
Ga12 -0.00027 -0.00010 0.00156
Ga13 0.00553 0.00356 0.01041
Ga14 -0.00112 -0.00046 -0.00054
Ga15 -0.02006 0.00824 0.00953
Ga16 0.00219 0.00139 -0.00203
Ga17 0.00151 -0.00090 -0.00044
Ga18 -0.00075 0.00166 -0.00104
Ga19 0.00154 -0.00072 0.00041
Ga20 0.00656 0.00562 -0.00199
Ga21 -0.00163 0.00007 -0.00040
Ga22 -0.00057 0.00058 0.00027
Ga23 -0.00035 -0.00004 -0.00162
Ga24 0.00244 -0.00199 0.00121
Ga25 -0.00051 -0.00054 0.00081
Ga26 -0.00822 -0.00073 0.00616
Ga27 -0.00069 -0.01264 0.00364
Ga28 0.00078 -0.00102 0.00090
Ga29 0.00085 -0.00090 0.00051
Ga30 0.00117 0.00013 -0.00004
Ga31 -0.00855 0.01675 -0.00456
Ga32 -0.00383 -0.02986 -0.06665
Zn1 0.00050 0.00020 0.00007
Zn2 0.00178 -0.00031 -0.00072
Zn3 0.00039 -0.00230 -0.00022
Zn4 -0.00157 0.00080 -0.00048
Zn5 0.00105 -0.00052 0.00050
Zn6 0.00150 0.00000 -0.00056
Zn7 -0.00069 -0.00011 0.00096
Zn8 0.00161 0.00089 -0.00039
Zn9 -0.00125 0.00165 0.00254
Zn10 -0.00010 0.00034 0.00170
Zn11 0.01472 0.01117 0.03545
Zn12 0.00134 -0.00185 0.00260

Ga32 moved by -0.00148 -0.00497 -0.01407; energy -181670.329877
Co1 -0.00197 0.00259 0.00014
Co2 -0.00285 -0.00183 -0.00144
Co3 -0.00097 0.00153 -0.00158
Co4 -0.00677 0.00008 -0.00190
Ga1 0.00093 0.00073 -0.00199
Ga2 -0.00188 -0.00068 0.00024
Ga3 -0.00128 0.00014 0.00083
Ga4 -0.00028 -0.00078 -0.00023
Ga5 -0.00073 0.00184 -0.00027
Ga6 -0.00164 -0.00017 -0.00140
Ga7 -0.00111 -0.00121 -0.00132
Ga8 0.00278 -0.00136 0.00108
Ga9 -0.00030 0.00047 0.00082
Ga10 -0.00066 0.00031 0.00086
Ga11 0.00105 0.00084 -0.00141
Ga12 0.00135 -0.00138 -0.00192
Ga13 -0.00515 -0.00203 -0.01005
Ga14 0.00081 -0.00097 0.00052
Ga15 0.01697 -0.00869 -0.01173
Ga16 -0.00483 -0.00067 0.00192
Ga17 0.00124 0.00037 -0.00100
Ga18 0.00007 0.00096 0.00042
Ga19 -0.00146 0.00331 -0.00211
Ga20 -0.00650 -0.00662 0.00403
Ga21 -0.00171 0.00014 -0.00153
Ga22 -0.00055 0.00069 0.00040
Ga23 -0.00100 0.00022 -0.00166
Ga24 0.00255 -0.00248 0.00162
Ga25 -0.00117 -0.00012 0.00065
Ga26 0.00737 0.00042 -0.00690
Ga27 0.00291 0.01548 -0.00497
Ga28 0.00068 -0.00093 0.00073
Ga29 0.00072 -0.00095 0.00010
Ga30 0.00130 -0.00011 -0.00030
Ga31 0.00847 -0.01704 0.00538
Ga32 0.00248 0.02741 0.06206
Zn1 -0.00054 -0.00074 -0.00016
Zn2 0.00050 -0.00125 -0.00072
Zn3 0.00053 -0.00005 0.00222
Zn4 -0.00185 0.00036 0.00050
Zn5 0.00110 -0.00038 0.00059
Zn6 0.00025 0.00000 -0.00062
Zn7 -0.00089 0.00062 -0.00067
Zn8 0.00179 0.00003 -0.00032
Zn9 -0.00144 0.00151 0.00181
Zn10 0.00067 0.00028 0.00135
Zn11 -0.01135 -0.01106 -0.02847
Zn12 0.00240 0.00115 -0.00359

Zn1 moved by 0.01500 -0.00001 0.00003; energy -181670.330064
Co1 -0.00117 0.00176 -0.00084
Co2 -0.00276 0.00251 -0.00335
Co3 -0.00081 0.00147 -0.00136
Co4 0.00224 -0.00229 0.00379
Ga1 -0.00069 0.00448 0.00175
Ga2 0.00048 0.00096 -0.00422
Ga3 -0.00068 -0.00179 0.00024
Ga4 0.00026 -0.00033 -0.00001
Ga5 -0.00068 0.00126 -0.00058
Ga6 -0.00188 -0.00063 0.00080
Ga7 -0.00117 -0.00097 -0.00140
Ga8 0.00312 -0.00085 0.00126
Ga9 -0.00066 0.00062 0.00072
Ga10 0.01329 -0.01143 0.01834
Ga11 0.00160 0.00054 -0.00162
Ga12 0.00033 -0.00059 -0.00023
Ga13 0.00077 0.00097 0.00036
Ga14 0.00594 -0.00087 -0.00033
Ga15 -0.00167 -0.00019 -0.00201
Ga16 -0.00136 -0.00030 -0.00037
Ga17 0.00128 -0.00038 -0.00056
Ga18 -0.00077 0.00156 0.00024
Ga19 0.00013 0.00122 -0.00052
Ga20 0.00555 -0.01780 0.00050
Ga21 -0.00135 0.00023 -0.00105
Ga22 -0.00053 0.00056 0.00033
Ga23 -0.00064 -0.00003 -0.00172
Ga24 0.00269 -0.00224 0.00155
Ga25 -0.00078 -0.00049 0.00056
Ga26 -0.00029 -0.00062 -0.00040
Ga27 0.00292 0.00927 0.00303
Ga28 0.00083 -0.00061 0.00073
Ga29 0.00030 -0.00079 -0.00062
Ga30 0.00073 -0.00004 -0.00360
Ga31 0.00065 0.00034 0.00007
Ga32 -0.00003 -0.00015 -0.00062
Zn1 -0.04372 0.01008 -0.02107
Zn2 0.00052 -0.00276 0.00804
Zn3 0.00084 -0.00113 0.00099
Zn4 -0.00175 0.00054 -0.00056
Zn5 0.00116 -0.00052 0.00055
Zn6 0.00128 0.00012 -0.00090
Zn7 -0.00116 -0.00022 -0.00029
Zn8 0.01532 0.00807 -0.00076
Zn9 -0.00121 0.00172 0.00228
Zn10 0.00013 0.00035 0.00146
Zn11 0.00128 -0.00038 0.00221
Zn12 0.00212 -0.00024 -0.00083

Zn1 moved by -0.01500 0.00001 -0.00003; energy -181670.330025
Co1 -0.00053 0.00238 -0.00089
Co2 -0.00344 -0.00235 0.00140
Co3 -0.00112 0.00097 -0.00207
Co4 0.00037 -0.00129 0.00190
Ga1 0.00276 -0.00213 -0.00530
Ga2 -0.00450 -0.00070 0.00603
Ga3 -0.00116 0.00206 0.00076
Ga4 -0.00086 -0.00155 -0.00052
Ga5 -0.00070 0.00158 -0.00007
Ga6 0.00051 0.00092 -0.00198
Ga7 -0.00135 -0.00128 -0.00116
Ga8 0.00149 -0.00107 0.00033
Ga9 -0.00036 0.00076 0.00069
Ga10 -0.01433 0.01063 -0.01711
Ga11 0.00109 0.00030 -0.00125
Ga12 0.00077 -0.00088 -0.00007
Ga13 -0.00016 0.00065 0.00042
Ga14 -0.00661 -0.00064 0.00026
Ga15 -0.00070 -0.00056 -0.00054
Ga16 -0.00133 0.00098 0.00022
Ga17 0.00146 -0.00014 -0.00088
Ga18 0.00002 0.00103 -0.00090
Ga19 0.00002 0.00135 -0.00113
Ga20 -0.00563 0.01630 0.00163
Ga21 -0.00200 -0.00003 -0.00088
Ga22 -0.00059 0.00071 0.00032
Ga23 -0.00073 0.00021 -0.00156
Ga24 0.00230 -0.00223 0.00129
Ga25 -0.00090 -0.00017 0.00091
Ga26 -0.00081 0.00026 -0.00034
Ga27 -0.00071 -0.00666 -0.00466
Ga28 0.00065 -0.00134 0.00093
Ga29 0.00126 -0.00105 0.00125
Ga30 0.00169 0.00006 0.00326
Ga31 -0.00071 -0.00079 0.00047
Ga32 -0.00083 -0.00096 -0.00136
Zn1 0.04412 -0.01055 0.02149
Zn2 0.00169 0.00116 -0.00946
Zn3 0.00007 -0.00124 0.00099
Zn4 -0.00167 0.00061 0.00058
Zn5 0.00099 -0.00039 0.00054
Zn6 0.00048 -0.00010 -0.00027
Zn7 -0.00043 0.00074 0.00057
Zn8 -0.01129 -0.00666 -0.00001
Zn9 -0.00148 0.00146 0.00207
Zn10 0.00044 0.00028 0.00158
Zn11 0.00112 -0.00020 0.00266
Zn12 0.00163 -0.00044 -0.00017

Zn1 moved by 0.00071 0.01498 -0.00013; energy -181670.329620
Co1 -0.00113 0.00127 -0.00099
Co2 -0.00203 0.02913 -0.01270
Co3 -0.00063 0.00238 -0.00072
Co4 0.00304 -0.00096 0.00252
Ga1 0.00545 0.01420 0.01110
Ga2 -0.00112 -0.00014 -0.00095
Ga3 -0.00402 0.00316 0.00084
Ga4 -0.00131 -0.00008 -0.00011
Ga5 -0.00066 0.00115 0.00008
Ga6 -0.00122 -0.00002 0.00011
Ga7 -0.00132 -0.00076 -0.00118
Ga8 0.00333 -0.00096 0.00129
Ga9 -0.00082 0.00089 0.00042
Ga10 -0.01346 0.00039 -0.01034
Ga11 0.00270 0.00145 -0.00186
Ga12 0.00050 -0.00022 -0.00023
Ga13 0.00075 0.00097 0.00011
Ga14 -0.00044 0.00022 0.00053
Ga15 -0.00032 0.00015 -0.00173
Ga16 -0.00206 0.00063 -0.00001
Ga17 0.00101 -0.00009 -0.00061
Ga18 -0.00027 0.00134 0.00014
Ga19 0.00032 0.00111 -0.00163
Ga20 -0.01841 0.03183 0.00081
Ga21 -0.00147 -0.00010 -0.00091
Ga22 -0.00054 0.00068 0.00062
Ga23 -0.00047 -0.00014 -0.00211
Ga24 0.00230 -0.00233 0.00152
Ga25 -0.00051 -0.00030 0.00058
Ga26 -0.00005 -0.00020 -0.00111
Ga27 0.00810 0.01137 0.00924
Ga28 -0.00037 0.00050 -0.00090
Ga29 0.00173 -0.00063 0.00082
Ga30 0.00380 -0.00073 -0.00539
Ga31 0.00122 0.00126 0.00128
Ga32 -0.00099 0.00136 -0.00109
Zn1 0.00762 -0.10457 0.01975
Zn2 -0.00134 0.00032 -0.01181
Zn3 0.00027 -0.00099 0.00113
Zn4 -0.00206 0.00036 0.00015
Zn5 0.00113 -0.00049 0.00075
Zn6 0.00103 0.00008 -0.00069
Zn7 -0.00131 0.00010 0.00027
Zn8 0.01180 0.00361 -0.00099
Zn9 -0.00148 0.00163 0.00202
Zn10 0.00027 0.00071 0.00125
Zn11 0.00140 0.00169 0.00151
Zn12 0.00199 -0.00023 -0.00078

Zn1 moved by -0.00071 -0.01498 0.00013; energy -181670.329572
Co1 -0.00057 0.00287 -0.00074
Co2 -0.00392 -0.02669 0.00961
Co3 -0.00131 0.00007 -0.00268
Co4 -0.00048 -0.00266 0.00317
Ga1 -0.00309 -0.01118 -0.01402
Ga2 -0.00275 0.00049 0.00239
Ga3 0.00213 -0.00283 0.00016
Ga4 0.00069 -0.00183 -0.00043
Ga5 -0.00073 0.00170 -0.00074
Ga6 -0.00017 0.00031 -0.00128
Ga7 -0.00120 -0.00149 -0.00137
Ga8 0.00128 -0.00096 0.00031
Ga9 -0.00021 0.00049 0.00099
Ga10 0.01262 -0.00177 0.01212
Ga11 0.00001 -0.00057 -0.00103
Ga12 0.00059 -0.00125 -0.00008
Ga13 -0.00014 0.00067 0.00069
Ga14 0.00013 -0.00160 -0.00056
Ga15 -0.00205 -0.00090 -0.00083
Ga16 -0.00063 0.00006 -0.00013
Ga17 0.00174 -0.00043 -0.00083
Ga18 -0.00046 0.00126 -0.00079
Ga19 -0.00017 0.00143 -0.00003
Ga20 0.01962 -0.03476 0.00139
Ga21 -0.00188 0.00029 -0.00102
Ga22 -0.00058 0.00059 0.00004
Ga23 -0.00089 0.00032 -0.00118
Ga24 0.00268 -0.00213 0.00132
Ga25 -0.00118 -0.00038 0.00090
Ga26 -0.00105 -0.00017 0.00038
Ga27 -0.00633 -0.00904 -0.01132
Ga28 0.00182 -0.00240 0.00249
Ga29 -0.00016 -0.00121 -0.00020
Ga30 -0.00132 0.00072 0.00502
Ga31 -0.00128 -0.00167 -0.00074
Ga32 0.00013 -0.00251 -0.00089
Zn1 -0.00904 0.10356 -0.01868
Zn2 0.00367 -0.00180 0.01046
Zn3 0.00064 -0.00138 0.00086
Zn4 -0.00136 0.00079 -0.00014
Zn5 0.00102 -0.00041 0.00033
Zn6 0.00073 -0.00007 -0.00048
Zn7 -0.00027 0.00041 0.00002
Zn8 -0.00811 -0.00266 0.00027
Zn9 -0.00122 0.00155 0.00233
Zn10 0.00030 -0.00008 0.00179
Zn11 0.00096 -0.00230 0.00338
Zn12 0.00176 -0.00045 -0.00023

Zn1 moved by 0.00148 0.00497 0.01407; energy -181670.329923
Co1 -0.00123 0.00126 -0.00152
Co2 -0.00485 -0.00010 -0.00160
Co3 -0.00039 0.00123 -0.00082
Co4 -0.00011 -0.00263 0.00366
Ga1 0.00463 0.01300 0.00673
Ga2 -0.00632 -0.00010 0.00476
Ga3 -0.00164 0.00082 0.00031
Ga4 -0.00087 -0.00029 0.00021
Ga5 -0.00064 0.00122 -0.00090
Ga6 -0.00093 0.00037 -0.00088
Ga7 -0.00151 -0.00084 -0.00094
Ga8 0.00324 -0.00017 0.00260
Ga9 -0.00070 0.00057 0.00058
Ga10 0.01542 -0.01094 0.01146
Ga11 0.00121 0.00052 -0.00085
Ga12 0.00073 -0.00030 -0.00030
Ga13 0.00096 0.00141 0.00061
Ga14 0.00128 -0.00019 -0.00213
Ga15 -0.00129 -0.00019 -0.00184
Ga16 -0.00167 0.00055 -0.00005
Ga17 0.00113 -0.00052 -0.00079
Ga18 -0.00038 0.00124 -0.00069
Ga19 0.00004 0.00146 -0.00107
Ga20 -0.00418 0.00485 -0.00344
Ga21 -0.00154 0.00020 -0.00099
Ga22 -0.00085 0.00105 0.00066
Ga23 -0.00047 -0.00016 -0.00184
Ga24 0.00270 -0.00256 0.00144
Ga25 -0.00021 0.00093 0.00189
Ga26 -0.00023 -0.00049 -0.00069
Ga27 0.00741 0.01409 0.01024
Ga28 0.00102 -0.00059 0.00131
Ga29 0.00044 -0.00129 -0.00076
Ga30 -0.00292 -0.00129 0.00516
Ga31 0.00042 -0.00074 0.00071
Ga32 -0.00087 0.00049 -0.00098
Zn1 -0.02057 -0.01513 -0.05488
Zn2 0.00744 -0.00873 0.01779
Zn3 0.00089 -0.00050 0.00012
Zn4 -0.00250 0.00149 0.00230
Zn5 0.00119 -0.00037 0.00086
Zn6 0.00079 -0.00031 0.00005
Zn7 -0.00112 0.00020 0.00020
Zn8 0.00521 0.00172 -0.00219
Zn9 -0.00114 0.00161 0.00230
Zn10 0.00027 0.00007 0.00149
Zn11 0.00120 -0.00144 0.00330
Zn12 0.00155 -0.00049 -0.00060

Zn1 moved by -0.00148 -0.00497 -0.01407; energy -181670.329952
Co1 -0.00047 0.00289 -0.00019
Co2 -0.00132 0.00020 -0.00037
Co3 -0.00154 0.00122 -0.00263
Co4 0.00273 -0.00094 0.00202
Ga1 -0.00232 -0.00990 -0.00990
Ga2 0.00218 0.00031 -0.00310
Ga3 -0.00019 -0.00054 0.00069
Ga4 0.00027 -0.00161 -0.00075
Ga5 -0.00074 0.00163 0.00026
Ga6 -0.00045 -0.00009 -0.00027
Ga7 -0.00101 -0.00142 -0.00162
Ga8 0.00139 -0.00175 -0.00097
Ga9 -0.00033 0.00081 0.00083
Ga10 -0.01648 0.00999 -0.00967
Ga11 0.00147 0.00032 -0.00202
Ga12 0.00036 -0.00117 -0.00002
Ga13 -0.00034 0.00022 0.00017
Ga14 -0.00160 -0.00123 0.00214
Ga15 -0.00107 -0.00054 -0.00071
Ga16 -0.00102 0.00012 -0.00009
Ga17 0.00161 -0.00001 -0.00065
Ga18 -0.00035 0.00136 0.00003
Ga19 0.00011 0.00111 -0.00059
Ga20 0.00414 -0.00581 0.00566
Ga21 -0.00181 0.00001 -0.00095
Ga22 -0.00028 0.00023 0.00001
Ga23 -0.00089 0.00033 -0.00145
Ga24 0.00229 -0.00191 0.00140
Ga25 -0.00147 -0.00162 -0.00048
Ga26 -0.00087 0.00013 -0.00004
Ga27 -0.00570 -0.01209 -0.01222
Ga28 0.00045 -0.00136 0.00033
Ga29 0.00112 -0.00054 0.00138
Ga30 0.00551 0.00139 -0.00567
Ga31 -0.00049 0.00031 -0.00017
Ga32 0.00003 -0.00161 -0.00100
Zn1 0.02102 0.01513 0.05402
Zn2 -0.00480 0.00658 -0.01832
Zn3 0.00002 -0.00187 0.00188
Zn4 -0.00094 -0.00032 -0.00226
Zn5 0.00096 -0.00055 0.00021
Zn6 0.00097 0.00033 -0.00122
Zn7 -0.00046 0.00032 0.00009
Zn8 -0.00185 -0.00084 0.00145
Zn9 -0.00155 0.00158 0.00205
Zn10 0.00030 0.00056 0.00156
Zn11 0.00118 0.00085 0.00157
Zn12 0.00221 -0.00018 -0.00041

Zn2 moved by 0.01500 -0.00001 0.00003; energy -181670.329748
Co1 -0.00106 0.00213 -0.00050
Co2 -0.00287 -0.00024 -0.00066
Co3 -0.00096 0.00119 -0.00202
Co4 0.00144 -0.00193 0.00254
Ga1 -0.00092 0.00079 -0.00169
Ga2 0.04426 -0.00781 0.00510
Ga3 -0.00095 0.00059 0.00043
Ga4 0.00053 0.00159 -0.00124
Ga5 -0.00073 0.00112 -0.00044
Ga6 0.02833 -0.00978 0.02095
Ga7 -0.00219 -0.00154 -0.00301
Ga8 0.00351 0.01568 0.01221
Ga9 -0.00058 0.00086 0.00066
Ga10 -0.00106 -0.00038 0.00023
Ga11 0.00155 0.00076 -0.00169
Ga12 0.00056 -0.00055 -0.00004
Ga13 0.00023 0.00104 0.00050
Ga14 0.00247 -0.00034 -0.00084
Ga15 0.00087 -0.00049 -0.00182
Ga16 -0.00165 -0.00006 -0.00006
Ga17 0.00125 -0.00061 -0.00136
Ga18 -0.00065 0.00056 0.00011
Ga19 0.00093 0.00103 -0.00127
Ga20 -0.00099 -0.00266 -0.00199
Ga21 -0.00186 -0.00017 -0.00068
Ga22 -0.00034 0.00078 0.00081
Ga23 -0.00081 0.00041 -0.00188
Ga24 0.00205 -0.00228 0.00187
Ga25 -0.00086 -0.00038 0.00034
Ga26 -0.00010 -0.00050 -0.00052
Ga27 0.00167 0.00151 -0.00024
Ga28 0.00081 -0.00102 0.00092
Ga29 0.00107 -0.00084 0.00028
Ga30 0.00141 -0.00010 -0.00008
Ga31 0.00010 0.00024 0.00006
Ga32 0.00022 -0.00034 -0.00047
Zn1 -0.00055 -0.00270 0.00742
Zn2 -0.08287 -0.01230 -0.02810
Zn3 0.00289 0.00362 -0.00913
Zn4 -0.00067 -0.00217 -0.00061
Zn5 0.00118 -0.00056 -0.00027
Zn6 0.00089 0.00013 -0.00050
Zn7 -0.00098 0.00011 0.00041
Zn8 0.00216 0.00025 -0.00059
Zn9 -0.00100 0.00189 0.00216
Zn10 0.00031 0.00052 0.00184
Zn11 0.00211 0.01292 0.00297
Zn12 0.00187 0.00001 -0.00007

Zn2 moved by -0.01500 0.00001 -0.00003; energy -181670.329727
Co1 -0.00064 0.00201 -0.00119
Co2 -0.00329 0.00052 -0.00133
Co3 -0.00096 0.00128 -0.00137
Co4 0.00120 -0.00162 0.00316
Ga1 0.00309 0.00160 -0.00178
Ga2 -0.05094 0.00869 -0.00389
Ga3 -0.00089 -0.00029 0.00057
Ga4 -0.00118 -0.00348 0.00071
Ga5 -0.00065 0.00174 -0.00022
Ga6 -0.02850 0.00965 -0.02090
Ga7 -0.00031 -0.00073 0.00046
Ga8 0.00096 -0.01740 -0.01044
Ga9 -0.00044 0.00053 0.00075
Ga10 0.00037 -0.00088 0.00170
Ga11 0.00114 0.00010 -0.00118
Ga12 0.00054 -0.00093 -0.00027
Ga13 0.00037 0.00058 0.00027
Ga14 -0.00283 -0.00109 0.00079
Ga15 -0.00325 -0.00030 -0.00075
Ga16 -0.00106 0.00072 -0.00008
Ga17 0.00148 0.00007 -0.00008
Ga18 -0.00008 0.00203 -0.00074
Ga19 -0.00077 0.00154 -0.00039
Ga20 0.00085 0.00161 0.00418
Ga21 -0.00149 0.00036 -0.00125
Ga22 -0.00079 0.00048 -0.00015
Ga23 -0.00055 -0.00022 -0.00140
Ga24 0.00293 -0.00218 0.00098
Ga25 -0.00082 -0.00029 0.00113
Ga26 -0.00101 0.00014 -0.00021
Ga27 0.00050 0.00128 -0.00129
Ga28 0.00066 -0.00093 0.00071
Ga29 0.00051 -0.00101 0.00034
Ga30 0.00105 0.00013 -0.00027
Ga31 -0.00016 -0.00066 0.00048
Ga32 -0.00104 -0.00079 -0.00154
Zn1 0.00061 0.00217 -0.00754
Zn2 0.08685 0.01064 0.02517
Zn3 -0.00203 -0.00615 0.01142
Zn4 -0.00277 0.00337 0.00066
Zn5 0.00098 -0.00035 0.00135
Zn6 0.00086 -0.00012 -0.00067
Zn7 -0.00062 0.00041 -0.00013
Zn8 0.00124 0.00067 -0.00011
Zn9 -0.00169 0.00127 0.00219
Zn10 0.00027 0.00011 0.00120
Zn11 0.00043 -0.01361 0.00190
Zn12 0.00187 -0.00067 -0.00093

Zn2 moved by 0.00071 0.01498 -0.00013; energy -181670.329789
Co1 -0.00150 0.00235 -0.00047
Co2 -0.00327 0.00187 -0.00222
Co3 -0.00068 0.00117 -0.00168
Co4 0.00193 -0.00126 0.00296
Ga1 0.00149 0.00335 -0.00313
Ga2 -0.00671 -0.00456 0.00035
Ga3 -0.00074 -0.00003 0.00062
Ga4 0.00119 0.00147 -0.00078
Ga5 -0.00173 0.00119 -0.00156
Ga6 -0.00791 -0.00455 -0.00485
Ga7 -0.00114 -0.00046 -0.00030
Ga8 0.01832 0.02628 0.02482
Ga9 -0.00052 0.00080 0.00048
Ga10 0.00008 -0.00045 0.00136
Ga11 0.00119 0.00067 -0.00153
Ga12 0.00106 -0.00092 -0.00012
Ga13 -0.00007 0.00069 0.00029
Ga14 0.00012 -0.00037 0.00044
Ga15 -0.00273 0.00046 0.00015
Ga16 -0.00147 0.00017 -0.00003
Ga17 0.00072 0.00045 -0.00088
Ga18 -0.00091 0.00351 -0.00117
Ga19 0.00063 0.00147 -0.00076
Ga20 -0.00279 0.00338 0.01288
Ga21 -0.00143 -0.00007 -0.00001
Ga22 -0.00059 0.00042 0.00019
Ga23 -0.00008 -0.00032 -0.00239
Ga24 0.00258 -0.00215 0.00119
Ga25 -0.00060 -0.00037 0.00065
Ga26 -0.00100 -0.00071 -0.00170
Ga27 0.00134 0.00162 -0.00106
Ga28 0.00087 -0.00116 0.00058
Ga29 0.00061 -0.00094 -0.00004
Ga30 0.00115 -0.00003 0.00035
Ga31 -0.00006 0.00053 0.00019
Ga32 0.00119 0.00075 -0.00111
Zn1 -0.00209 0.00074 -0.00825
Zn2 -0.01402 -0.07406 -0.01388
Zn3 0.00530 0.00059 -0.00662
Zn4 -0.00421 0.00225 0.00145
Zn5 0.00115 -0.00049 0.00167
Zn6 0.00044 0.00017 -0.00118
Zn7 -0.00099 0.00034 0.00044
Zn8 0.00186 0.00097 -0.00111
Zn9 -0.00222 0.00060 0.00160
Zn10 0.00047 0.00055 0.00095
Zn11 0.01384 0.03356 0.00368
Zn12 0.00191 0.00052 -0.00047

Zn2 moved by -0.00071 -0.01498 0.00013; energy -181670.329845
Co1 -0.00018 0.00180 -0.00124
Co2 -0.00291 -0.00155 0.00018
Co3 -0.00125 0.00129 -0.00172
Co4 0.00071 -0.00230 0.00272
Ga1 0.00063 -0.00079 -0.00040
Ga2 0.00302 0.00476 0.00116
Ga3 -0.00109 0.00033 0.00037
Ga4 -0.00179 -0.00336 0.00025
Ga5 0.00035 0.00167 0.00089
Ga6 0.00645 0.00501 0.00363
Ga7 -0.00136 -0.00180 -0.00226
Ga8 -0.01296 -0.02721 -0.02201
Ga9 -0.00050 0.00058 0.00094
Ga10 -0.00075 -0.00082 0.00057
Ga11 0.00149 0.00018 -0.00134
Ga12 0.00003 -0.00054 -0.00018
Ga13 0.00067 0.00092 0.00048
Ga14 -0.00043 -0.00103 -0.00046
Ga15 0.00037 -0.00119 -0.00269
Ga16 -0.00123 0.00051 -0.00012
Ga17 0.00203 -0.00097 -0.00056
Ga18 0.00016 -0.00091 0.00051
Ga19 -0.00047 0.00106 -0.00088
Ga20 0.00283 -0.00456 -0.01118
Ga21 -0.00192 0.00027 -0.00191
Ga22 -0.00053 0.00084 0.00045
Ga23 -0.00130 0.00050 -0.00090
Ga24 0.00240 -0.00231 0.00165
Ga25 -0.00109 -0.00031 0.00082
Ga26 -0.00011 0.00036 0.00097
Ga27 0.00083 0.00117 -0.00046
Ga28 0.00059 -0.00079 0.00105
Ga29 0.00097 -0.00090 0.00065
Ga30 0.00131 0.00006 -0.00069
Ga31 0.00001 -0.00097 0.00036
Ga32 -0.00206 -0.00187 -0.00090
Zn1 0.00199 -0.00138 0.00807
Zn2 0.01653 0.07354 0.01175
Zn3 -0.00451 -0.00290 0.00876
Zn4 0.00068 -0.00101 -0.00136
Zn5 0.00100 -0.00043 -0.00058
Zn6 0.00131 -0.00015 0.00001
Zn7 -0.00060 0.00018 -0.00016
Zn8 0.00154 -0.00006 0.00040
Zn9 -0.00047 0.00255 0.00274
Zn10 0.00009 0.00008 0.00210
Zn11 -0.01232 -0.03633 0.00107
Zn12 0.00183 -0.00122 -0.00052

Zn2 moved by 0.00148 0.00497 0.01407; energy -181670.329727
Co1 -0.00172 0.00198 -0.00016
Co2 -0.00308 -0.00046 -0.00017
Co3 -0.00079 0.00127 -0.00172
Co4 0.00211 -0.00210 0.00324
Ga1 0.00087 0.00236 -0.00236
Ga2 0.00399 -0.00242 -0.00229
Ga3 -0.00102 0.00025 0.00035
Ga4 0.00032 0.00020 -0.00052
Ga5 -0.00202 0.00139 -0.00207
Ga6 0.02001 -0.00838 0.01006
Ga7 -0.00207 -0.00175 -0.00203
Ga8 0.01848 0.03312 0.02290
Ga9 -0.00025 0.00080 0.00112
Ga10 -0.00102 -0.00048 0.00080
Ga11 0.00149 0.00041 -0.00170
Ga12 0.00107 -0.00104 -0.00007
Ga13 -0.00011 0.00033 0.00042
Ga14 -0.00077 -0.00009 0.00039
Ga15 -0.00184 -0.00012 -0.00004
Ga16 -0.00126 0.00019 -0.00014
Ga17 0.00088 -0.00011 -0.00042
Ga18 0.00054 0.00032 -0.00106
Ga19 0.00016 0.00082 -0.00072
Ga20 -0.00532 0.01373 0.02064
Ga21 -0.00161 0.00052 -0.00103
Ga22 -0.00049 0.00025 -0.00014
Ga23 -0.00033 -0.00011 -0.00214
Ga24 0.00231 -0.00234 0.00112
Ga25 -0.00065 0.00000 0.00094
Ga26 -0.00135 -0.00062 -0.00114
Ga27 0.00068 0.00143 -0.00041
Ga28 0.00050 -0.00087 0.00077
Ga29 0.00066 -0.00065 0.00036
Ga30 0.00126 -0.00002 -0.00038
Ga31 -0.00024 0.00021 0.00030
Ga32 0.00068 0.00016 -0.00115
Zn1 0.00726 -0.01054 0.01844
Zn2 -0.03659 -0.03801 -0.07582
Zn3 -0.00635 -0.00760 0.01119
Zn4 -0.00303 0.00224 -0.00038
Zn5 0.00049 -0.00071 0.00272
Zn6 0.00106 -0.00009 0.00022
Zn7 -0.00092 0.00014 0.00000
Zn8 0.00134 -0.00035 -0.00014
Zn9 -0.00185 0.00136 0.00209
Zn10 0.00047 0.00036 0.00135
Zn11 0.00627 0.01523 -0.00058
Zn12 0.00177 -0.00021 -0.00062

Zn2 moved by -0.00148 -0.00497 -0.01407; energy -181670.329720
Co1 0.00002 0.00215 -0.00150
Co2 -0.00308 0.00075 -0.00183
Co3 -0.00112 0.00121 -0.00165
Co4 0.00055 -0.00145 0.00245
Ga1 0.00129 0.00004 -0.00113
Ga2 -0.00760 0.00275 0.00388
Ga3 -0.00082 0.00006 0.00064
Ga4 -0.00094 -0.00213 -0.00001
Ga5 0.00065 0.00150 0.00140
Ga6 -0.02082 0.00847 -0.01106
Ga7 -0.00042 -0.00053 -0.00052
Ga8 -0.01300 -0.03345 -0.02042
Ga9 -0.00076 0.00059 0.00029
Ga10 0.00034 -0.00079 0.00113
Ga11 0.00120 0.00044 -0.00117
Ga12 0.00003 -0.00044 -0.00024
Ga13 0.00071 0.00128 0.00033
Ga14 0.00045 -0.00132 -0.00043
Ga15 -0.00053 -0.00061 -0.00248
Ga16 -0.00143 0.00049 -0.00001
Ga17 0.00185 -0.00041 -0.00100
Ga18 -0.00126 0.00227 0.00040
Ga19 -0.00002 0.00175 -0.00093
Ga20 0.00565 -0.01579 -0.01987
Ga21 -0.00174 -0.00032 -0.00089
Ga22 -0.00064 0.00102 0.00079
Ga23 -0.00104 0.00028 -0.00113
Ga24 0.00268 -0.00213 0.00172
Ga25 -0.00103 -0.00066 0.00052
Ga26 0.00023 0.00030 0.00042
Ga27 0.00146 0.00133 -0.00117
Ga28 0.00096 -0.00107 0.00087
Ga29 0.00091 -0.00121 0.00026
Ga30 0.00121 0.00004 0.00003
Ga31 0.00018 -0.00062 0.00026
Ga32 -0.00155 -0.00128 -0.00087
Zn1 -0.00767 0.01056 -0.01943
Zn2 0.03751 0.03583 0.07505
Zn3 0.00698 0.00500 -0.00899
Zn4 -0.00044 -0.00104 0.00040
Zn5 0.00166 -0.00022 -0.00163
Zn6 0.00069 0.00010 -0.00138
Zn7 -0.00067 0.00038 0.00028
Zn8 0.00207 0.00126 -0.00056
Zn9 -0.00086 0.00178 0.00227
Zn10 0.00010 0.00027 0.00169
Zn11 -0.00393 -0.01598 0.00563
Zn12 0.00200 -0.00044 -0.00039

Zn3 moved by 0.01500 -0.00001 0.00003; energy -181670.330209
Co1 0.00037 0.00331 -0.00344
Co2 -0.00288 0.00065 -0.00125
Co3 -0.00110 0.00108 -0.00182
Co4 0.00196 -0.00201 0.00344
Ga1 0.00098 0.00067 -0.00213
Ga2 -0.00240 -0.00052 0.00346
Ga3 -0.00092 0.00008 0.00041
Ga4 -0.00020 -0.00064 -0.00049
Ga5 -0.00105 0.00173 0.00042
Ga6 0.00373 0.00340 0.00139
Ga7 0.00849 -0.00812 -0.01319
Ga8 0.00239 -0.00012 0.00008
Ga9 -0.00081 0.00058 -0.00123
Ga10 -0.00017 -0.00086 0.00119
Ga11 0.00129 0.00039 -0.00142
Ga12 0.00173 0.00033 0.00219
Ga13 0.00051 0.00091 0.00031
Ga14 -0.00034 -0.00067 -0.00061
Ga15 -0.00050 0.00089 -0.00007
Ga16 -0.00124 0.00031 0.00002
Ga17 0.00154 -0.00103 -0.00090
Ga18 0.00041 -0.00136 -0.00021
Ga19 0.00033 0.00145 -0.00053
Ga20 0.00012 -0.00031 0.00091
Ga21 -0.00555 -0.00023 -0.00258
Ga22 -0.00094 0.00045 0.00034
Ga23 -0.00067 -0.00006 -0.00166
Ga24 0.00271 -0.00204 0.00210
Ga25 -0.00078 -0.00029 0.00073
Ga26 -0.00073 -0.00011 -0.00023
Ga27 0.00142 0.00159 -0.00082
Ga28 0.00114 -0.00162 0.00108
Ga29 0.00084 -0.00096 0.00042
Ga30 0.00107 -0.00010 -0.00006
Ga31 -0.00006 -0.00046 0.00003
Ga32 -0.00018 -0.00050 -0.00112
Zn1 0.00036 -0.00046 0.00043
Zn2 0.00361 0.00398 -0.00987
Zn3 -0.02438 -0.00069 0.01589
Zn4 -0.00302 0.00046 -0.00021
Zn5 -0.00046 0.00141 0.00134
Zn6 0.00933 -0.00312 0.00413
Zn7 -0.00085 0.00048 0.00023
Zn8 0.00182 0.00051 -0.00029
Zn9 -0.00124 0.00173 0.00240
Zn10 0.00025 0.00094 0.00149
Zn11 0.00000 -0.00268 -0.00148
Zn12 0.00406 0.00164 0.00118

Zn3 moved by -0.01500 0.00001 -0.00003; energy -181670.330165
Co1 -0.00207 0.00082 0.00167
Co2 -0.00329 -0.00037 -0.00076
Co3 -0.00083 0.00137 -0.00158
Co4 0.00064 -0.00155 0.00226
Ga1 0.00118 0.00172 -0.00136
Ga2 -0.00145 0.00089 -0.00208
Ga3 -0.00093 0.00022 0.00058
Ga4 -0.00042 -0.00128 -0.00006
Ga5 -0.00036 0.00112 -0.00108
Ga6 -0.00531 -0.00310 -0.00259
Ga7 -0.01132 0.00619 0.01118
Ga8 0.00222 -0.00177 0.00154
Ga9 -0.00022 0.00081 0.00263
Ga10 -0.00051 -0.00041 0.00074
Ga11 0.00140 0.00046 -0.00145
Ga12 -0.00064 -0.00181 -0.00251
Ga13 0.00010 0.00070 0.00046
Ga14 0.00003 -0.00073 0.00061
Ga15 -0.00186 -0.00163 -0.00248
Ga16 -0.00145 0.00036 -0.00016
Ga17 0.00120 0.00050 -0.00055
Ga18 -0.00117 0.00391 -0.00046
Ga19 -0.00018 0.00112 -0.00113
Ga20 -0.00017 -0.00080 0.00118
Ga21 0.00224 0.00059 0.00055
Ga22 -0.00018 0.00083 0.00032
Ga23 -0.00070 0.00024 -0.00162
Ga24 0.00228 -0.00243 0.00075
Ga25 -0.00091 -0.00038 0.00073
Ga26 -0.00037 -0.00024 -0.00051
Ga27 0.00076 0.00120 -0.00069
Ga28 0.00033 -0.00031 0.00055
Ga29 0.00073 -0.00089 0.00019
Ga30 0.00141 0.00013 -0.00029
Ga31 -0.00001 0.00005 0.00051
Ga32 -0.00066 -0.00061 -0.00088
Zn1 -0.00040 -0.00007 -0.00055
Zn2 -0.00130 -0.00543 0.00812
Zn3 0.02560 -0.00201 -0.01407
Zn4 -0.00039 0.00068 0.00023
Zn5 0.00255 -0.00237 -0.00028
Zn6 -0.00729 0.00297 -0.00499
Zn7 -0.00074 0.00003 0.00006
Zn8 0.00158 0.00040 -0.00043
Zn9 -0.00145 0.00145 0.00196
Zn10 0.00034 -0.00031 0.00156
Zn11 0.00229 0.00211 0.00635
Zn12 -0.00031 -0.00237 -0.00220

Zn3 moved by 0.00071 0.01498 -0.00013; energy -181670.330085
Co1 0.00035 0.00244 -0.00135
Co2 -0.00301 0.00079 -0.00124
Co3 -0.00104 0.00070 -0.00168
Co4 0.00173 -0.00143 0.00328
Ga1 0.00086 -0.00059 -0.00159
Ga2 -0.00414 0.00111 -0.00275
Ga3 -0.00112 0.00019 0.00064
Ga4 0.00032 -0.00089 -0.00059
Ga5 -0.00013 0.00129 -0.00040
Ga6 -0.00159 -0.00131 -0.00051
Ga7 -0.01105 -0.00033 0.00557
Ga8 0.00430 0.00018 0.00081
Ga9 -0.00010 0.00123 0.00012
Ga10 -0.00028 -0.00085 0.00143
Ga11 0.00157 0.00054 -0.00145
Ga12 0.00133 -0.00077 0.00124
Ga13 0.00018 0.00098 0.00045
Ga14 -0.00021 -0.00072 -0.00003
Ga15 0.00039 -0.00032 -0.00010
Ga16 -0.00127 0.00027 -0.00045
Ga17 0.00170 -0.00126 -0.00084
Ga18 -0.00110 0.00164 0.00007
Ga19 -0.00012 0.00126 -0.00022
Ga20 0.00006 -0.00020 0.00145
Ga21 0.00038 0.01636 -0.01675
Ga22 -0.00065 0.00054 0.00053
Ga23 -0.00137 0.00046 -0.00154
Ga24 0.00224 -0.00252 0.00183
Ga25 -0.00122 -0.00077 0.00066
Ga26 -0.00050 -0.00026 -0.00041
Ga27 0.00113 0.00166 -0.00069
Ga28 0.00048 -0.00104 0.00017
Ga29 0.00127 -0.00128 0.00036
Ga30 0.00137 0.00003 0.00003
Ga31 -0.00011 0.00044 0.00014
Ga32 -0.00096 -0.00057 -0.00213
Zn1 0.00004 -0.00008 0.00063
Zn2 0.00629 0.00091 -0.00909
Zn3 -0.00014 -0.03868 0.00144
Zn4 -0.00211 0.00135 0.00023
Zn5 0.00368 0.00881 0.00524
Zn6 -0.00214 -0.00095 -0.00214
Zn7 -0.00081 0.00034 0.00001
Zn8 0.00167 0.00048 -0.00036
Zn9 -0.00123 0.00199 0.00225
Zn10 0.00065 0.00086 0.00126
Zn11 -0.00159 0.00335 0.01378
Zn12 0.00601 0.00464 0.00265

Zn3 moved by -0.00071 -0.01498 0.00013; energy -181670.330093
Co1 -0.00207 0.00167 -0.00051
Co2 -0.00316 -0.00049 -0.00077
Co3 -0.00090 0.00176 -0.00172
Co4 0.00089 -0.00212 0.00243
Ga1 0.00130 0.00298 -0.00190
Ga2 0.00020 -0.00080 0.00411
Ga3 -0.00072 0.00012 0.00035
Ga4 -0.00093 -0.00101 0.00003
Ga5 -0.00127 0.00158 -0.00025
Ga6 0.00023 0.00159 -0.00067
Ga7 0.00847 -0.00200 -0.00806
Ga8 0.00035 -0.00209 0.00081
Ga9 -0.00091 0.00016 0.00128
Ga10 -0.00041 -0.00042 0.00049
Ga11 0.00112 0.00030 -0.00142
Ga12 -0.00024 -0.00071 -0.00157
Ga13 0.00043 0.00063 0.00033
Ga14 -0.00010 -0.00068 0.00002
Ga15 -0.00276 -0.00039 -0.00244
Ga16 -0.00142 0.00039 0.00030
Ga17 0.00104 0.00075 -0.00060
Ga18 0.00036 0.00097 -0.00072
Ga19 0.00028 0.00130 -0.00145
Ga20 -0.00011 -0.00090 0.00065
Ga21 -0.00379 -0.01694 0.01560
Ga22 -0.00048 0.00075 0.00015
Ga23 0.00000 -0.00030 -0.00173
Ga24 0.00274 -0.00195 0.00103
Ga25 -0.00048 0.00009 0.00079
Ga26 -0.00061 -0.00009 -0.00034
Ga27 0.00105 0.00114 -0.00083
Ga28 0.00099 -0.00089 0.00147
Ga29 0.00032 -0.00055 0.00024
Ga30 0.00110 -0.00001 -0.00038
Ga31 0.00004 -0.00086 0.00040
Ga32 0.00013 -0.00055 0.00013
Zn1 -0.00010 -0.00045 -0.00073
Zn2 -0.00391 -0.00255 0.00747
Zn3 0.00122 0.03731 0.00035
Zn4 -0.00133 -0.00019 -0.00020
Zn5 -0.00142 -0.00927 -0.00380
Zn6 0.00387 0.00100 0.00096
Zn7 -0.00078 0.00017 0.00027
Zn8 0.00173 0.00044 -0.00035
Zn9 -0.00147 0.00119 0.00211
Zn10 -0.00008 -0.00026 0.00181
Zn11 0.00408 -0.00402 -0.00931
Zn12 -0.00249 -0.00578 -0.00382

Zn3 moved by 0.00148 0.00497 0.01407; energy -181670.329727
Co1 0.00095 0.00388 0.02823
Co2 -0.00282 0.00090 -0.00106
Co3 -0.00132 0.00095 -0.00149
Co4 0.00187 -0.00204 0.00372
Ga1 0.00074 0.00054 -0.00135
Ga2 0.00130 -0.00509 0.00574
Ga3 -0.00113 0.00028 0.00060
Ga4 0.00001 -0.00088 -0.00038
Ga5 0.00009 0.00059 -0.00022
Ga6 -0.00003 0.00035 -0.00076
Ga7 -0.01844 0.00576 0.00612
Ga8 0.00250 -0.00119 0.00117
Ga9 -0.00248 -0.00010 0.00239
Ga10 -0.00082 -0.00080 0.00083
Ga11 0.00162 0.00045 -0.00103
Ga12 0.00338 0.00065 0.00260
Ga13 -0.00057 0.00249 0.00215
Ga14 -0.00064 -0.00044 -0.00079
Ga15 0.00159 0.00094 0.00114
Ga16 -0.00116 0.00011 0.00006
Ga17 0.00152 -0.00112 -0.00101
Ga18 -0.00148 0.00213 -0.00022
Ga19 -0.00001 0.00145 -0.00042
Ga20 0.00010 -0.00005 0.00119
Ga21 -0.00344 -0.01102 0.00099
Ga22 -0.00037 0.00074 0.00074
Ga23 -0.00103 -0.00030 -0.00159
Ga24 0.00213 -0.00171 0.00201
Ga25 -0.00108 -0.00063 0.00074
Ga26 -0.00075 -0.00036 -0.00027
Ga27 0.00091 0.00163 -0.00034
Ga28 0.00121 -0.00273 0.00221
Ga29 0.00133 -0.00092 0.00049
Ga30 0.00136 0.00002 -0.00016
Ga31 -0.00018 0.00070 0.00029
Ga32 -0.00055 -0.00092 -0.00250
Zn1 0.00003 -0.00010 -0.00071
Zn2 -0.00652 -0.00637 0.00915
Zn3 0.01226 -0.01462 -0.09038
Zn4 -0.00170 -0.00052 -0.00013
Zn5 0.00429 0.01061 0.00408
Zn6 0.00753 -0.00264 0.00112
Zn7 -0.00084 0.00031 0.00019
Zn8 0.00183 0.00010 -0.00015
Zn9 -0.00127 0.00164 0.00221
Zn10 -0.00015 0.00047 0.00150
Zn11 -0.00435 0.01284 0.02243
Zn12 0.00461 0.00402 0.00084

Zn3 moved by -0.00148 -0.00497 -0.01407; energy -181670.329693
Co1 -0.00259 0.00025 -0.02748
Co2 -0.00335 -0.00061 -0.00097
Co3 -0.00061 0.00151 -0.00192
Co4 0.00075 -0.00151 0.00201
Ga1 0.00143 0.00186 -0.00213
Ga2 -0.00528 0.00559 -0.00444
Ga3 -0.00071 0.00002 0.00040
Ga4 -0.00062 -0.00104 -0.00017
Ga5 -0.00149 0.00225 -0.00044
Ga6 -0.00138 -0.00006 -0.00040
Ga7 0.01544 -0.00783 -0.00851
Ga8 0.00211 -0.00074 0.00043
Ga9 0.00144 0.00147 -0.00097
Ga10 0.00013 -0.00047 0.00110
Ga11 0.00107 0.00040 -0.00184
Ga12 -0.00224 -0.00211 -0.00289
Ga13 0.00117 -0.00085 -0.00131
Ga14 0.00034 -0.00094 0.00079
Ga15 -0.00397 -0.00167 -0.00368
Ga16 -0.00154 0.00055 -0.00020
Ga17 0.00122 0.00060 -0.00043
Ga18 0.00073 0.00047 -0.00044
Ga19 0.00017 0.00111 -0.00124
Ga20 -0.00015 -0.00106 0.00089
Ga21 0.00008 0.01117 -0.00304
Ga22 -0.00075 0.00053 -0.00008
Ga23 -0.00034 0.00048 -0.00169
Ga24 0.00285 -0.00276 0.00083
Ga25 -0.00061 -0.00005 0.00073
Ga26 -0.00037 0.00000 -0.00047
Ga27 0.00127 0.00117 -0.00118
Ga28 0.00026 0.00077 -0.00052
Ga29 0.00025 -0.00092 0.00013
Ga30 0.00112 0.00001 -0.00018
Ga31 0.00012 -0.00111 0.00025
Ga32 -0.00027 -0.00021 0.00048
Zn1 -0.00009 -0.00043 0.00061
Zn2 0.00907 0.00504 -0.01085
Zn3 -0.01171 0.01241 0.09123
Zn4 -0.00172 0.00165 0.00015
Zn5 -0.00203 -0.01102 -0.00281
Zn6 -0.00563 0.00256 -0.00227
Zn7 -0.00074 0.00021 0.00011
Zn8 0.00157 0.00081 -0.00057
Zn9 -0.00143 0.00153 0.00213
Zn10 0.00074 0.00017 0.00154
Zn11 0.00718 -0.01435 -0.01887
Zn12 -0.00093 -0.00488 -0.00184

Zn4 moved by 0.01500 -0.00001 0.00003; energy -181670.329783
Co1 -0.00035 0.00200 -0.00027
Co2 -0.00375 0.00018 -0.00058
Co3 -0.00061 0.00121 -0.00263
Co4 0.00090 -0.00214 0.00260
Ga1 0.00594 0.00562 -0.01527
Ga2 -0.00167 0.01627 0.01109
Ga3 -0.00085 0.00033 0.00093
Ga4 0.02139 -0.00991 0.01693
Ga5 0.00209 0.00133 -0.00122
Ga6 0.00019 0.00334 -0.00122
Ga7 -0.00007 -0.00155 -0.00155
Ga8 0.04255 -0.00847 0.00503
Ga9 -0.00019 0.00091 0.00025
Ga10 -0.00023 -0.00048 0.00109
Ga11 0.00127 0.00059 -0.00125
Ga12 0.00026 -0.00076 -0.00086
Ga13 0.00049 0.00062 0.00045
Ga14 -0.00022 -0.00130 -0.00008
Ga15 -0.00063 0.00037 -0.00132
Ga16 -0.00126 0.00001 0.00025
Ga17 0.00109 -0.00131 -0.00003
Ga18 -0.00048 0.00081 -0.00060
Ga19 -0.00047 0.00049 0.00006
Ga20 0.00012 -0.00035 0.00105
Ga21 -0.00168 0.00081 -0.00098
Ga22 -0.00171 -0.00154 -0.00274
Ga23 -0.00037 0.01242 -0.00053
Ga24 0.00299 -0.00182 0.00175
Ga25 -0.00040 -0.00022 0.00115
Ga26 -0.00039 0.00001 -0.00041
Ga27 0.00105 0.00145 -0.00106
Ga28 0.00080 -0.00090 0.00084
Ga29 0.00139 -0.00102 0.00020
Ga30 0.00101 0.00022 -0.00012
Ga31 -0.00015 -0.00012 0.00000
Ga32 -0.00081 -0.00036 -0.00088
Zn1 -0.00007 -0.00061 -0.00074
Zn2 0.00220 -0.00332 -0.00135
Zn3 -0.00086 -0.00150 0.00125
Zn4 -0.07377 -0.00864 -0.02109
Zn5 0.00113 -0.00379 0.00876
Zn6 0.00092 0.00041 -0.00068
Zn7 -0.00101 0.00005 0.00039
Zn8 0.00092 0.00033 -0.00100
Zn9 -0.00017 0.00124 0.00142
Zn10 0.00012 0.00022 0.00165
Zn11 0.00106 -0.00035 0.00217
Zn12 0.00226 -0.00077 -0.00083

Zn4 moved by -0.01500 0.00001 -0.00003; energy -181670.329894
Co1 -0.00135 0.00216 -0.00147
Co2 -0.00242 0.00012 -0.00146
Co3 -0.00136 0.00123 -0.00079
Co4 0.00170 -0.00143 0.00308
Ga1 -0.00365 -0.00306 0.01143
Ga2 -0.00205 -0.01608 -0.00973
Ga3 -0.00098 -0.00004 0.00008
Ga4 -0.02306 0.00834 -0.01852
Ga5 -0.00343 0.00153 0.00059
Ga6 -0.00157 -0.00306 0.00004
Ga7 -0.00245 -0.00071 -0.00101
Ga8 -0.03566 0.00613 -0.00327
Ga9 -0.00083 0.00046 0.00117
Ga10 -0.00046 -0.00078 0.00086
Ga11 0.00142 0.00025 -0.00162
Ga12 0.00084 -0.00072 0.00056
Ga13 0.00012 0.00099 0.00034
Ga14 -0.00010 -0.00013 0.00006
Ga15 -0.00173 -0.00107 -0.00123
Ga16 -0.00143 0.00066 -0.00039
Ga17 0.00166 0.00079 -0.00142
Ga18 -0.00025 0.00179 -0.00006
Ga19 0.00064 0.00208 -0.00172
Ga20 -0.00016 -0.00074 0.00106
Ga21 -0.00167 -0.00062 -0.00095
Ga22 0.00069 0.00276 0.00329
Ga23 -0.00110 -0.01218 -0.00276
Ga24 0.00200 -0.00264 0.00110
Ga25 -0.00130 -0.00045 0.00034
Ga26 -0.00073 -0.00037 -0.00032
Ga27 0.00113 0.00134 -0.00046
Ga28 0.00067 -0.00105 0.00081
Ga29 0.00018 -0.00082 0.00042
Ga30 0.00146 -0.00019 -0.00021
Ga31 0.00008 -0.00030 0.00054
Ga32 -0.00004 -0.00076 -0.00111
Zn1 0.00001 0.00009 0.00066
Zn2 0.00010 0.00167 -0.00013
Zn3 0.00177 -0.00086 0.00072
Zn4 0.06887 0.00991 0.02246
Zn5 0.00091 0.00286 -0.00758
Zn6 0.00085 -0.00040 -0.00049
Zn7 -0.00057 0.00046 -0.00009
Zn8 0.00247 0.00060 0.00031
Zn9 -0.00251 0.00197 0.00294
Zn10 0.00047 0.00042 0.00140
Zn11 0.00133 -0.00024 0.00270
Zn12 0.00150 0.00010 -0.00018

Zn4 moved by 0.00071 0.01498 -0.00013; energy -181670.329883
Co1 -0.00077 0.00352 -0.00152
Co2 -0.00352 0.00063 -0.00023
Co3 -0.00118 0.00142 -0.00143
Co4 0.00151 -0.00216 0.00258
Ga1 0.00655 -0.00006 -0.00939
Ga2 0.01283 0.02617 0.02419
Ga3 -0.00199 0.00023 -0.00039
Ga4 -0.00576 -0.00436 -0.00325
Ga5 -0.00035 0.00153 0.00008
Ga6 0.00042 0.00210 -0.00095
Ga7 -0.00080 -0.00066 -0.00234
Ga8 -0.00151 -0.00464 0.00034
Ga9 -0.00051 0.00109 0.00044
Ga10 0.00008 -0.00075 0.00087
Ga11 0.00161 0.00022 -0.00161
Ga12 0.00087 -0.00061 -0.00008
Ga13 0.00001 0.00088 0.00076
Ga14 -0.00111 -0.00084 -0.00098
Ga15 -0.00211 -0.00131 -0.00192
Ga16 -0.00121 0.00056 -0.00023
Ga17 0.00000 0.00263 -0.00198
Ga18 -0.00113 0.00201 -0.00029
Ga19 -0.00031 0.00091 0.00002
Ga20 0.00004 -0.00081 0.00071
Ga21 -0.00160 0.00053 -0.00121
Ga22 -0.00435 0.00361 0.01420
Ga23 0.01279 0.03563 -0.00072
Ga24 0.00326 -0.00142 0.00110
Ga25 -0.00022 -0.00013 0.00038
Ga26 -0.00024 0.00035 -0.00026
Ga27 0.00126 0.00111 -0.00065
Ga28 0.00061 -0.00116 0.00037
Ga29 0.00054 -0.00123 -0.00090
Ga30 0.00088 -0.00012 -0.00021
Ga31 -0.00012 -0.00096 0.00115
Ga32 -0.00022 0.00006 -0.00099
Zn1 -0.00006 -0.00049 0.00094
Zn2 -0.00152 0.00082 0.00063
Zn3 0.00030 -0.00045 -0.00040
Zn4 -0.01427 -0.06624 -0.01385
Zn5 -0.00178 0.00110 -0.00850
Zn6 0.00110 -0.00001 -0.00094
Zn7 -0.00091 0.00023 0.00039
Zn8 0.00188 0.00088 -0.00031
Zn9 -0.00266 0.00185 0.00285
Zn10 -0.00003 -0.00006 0.00129
Zn11 0.00134 -0.00020 0.00251
Zn12 0.00237 -0.00140 -0.00030

Zn4 moved by -0.00071 -0.01498 0.00013; energy -181670.329863
Co1 -0.00093 0.00060 -0.00016
Co2 -0.00266 -0.00034 -0.00179
Co3 -0.00077 0.00104 -0.00197
Co4 0.00109 -0.00142 0.00309
Ga1 -0.00432 0.00237 0.00585
Ga2 -0.01743 -0.02686 -0.02395
Ga3 0.00016 0.00005 0.00138
Ga4 0.00520 0.00229 0.00274
Ga5 -0.00104 0.00131 -0.00074
Ga6 -0.00184 -0.00183 -0.00023
Ga7 -0.00173 -0.00158 -0.00020
Ga8 0.00596 0.00285 0.00121
Ga9 -0.00051 0.00029 0.00097
Ga10 -0.00076 -0.00051 0.00107
Ga11 0.00107 0.00062 -0.00127
Ga12 0.00022 -0.00086 -0.00023
Ga13 0.00060 0.00073 0.00002
Ga14 0.00080 -0.00060 0.00097
Ga15 -0.00024 0.00061 -0.00063
Ga16 -0.00147 0.00011 0.00009
Ga17 0.00275 -0.00313 0.00054
Ga18 0.00037 0.00060 -0.00039
Ga19 0.00046 0.00169 -0.00166
Ga20 -0.00008 -0.00028 0.00142
Ga21 -0.00176 -0.00032 -0.00073
Ga22 0.00315 -0.00232 -0.01319
Ga23 -0.01333 -0.03343 -0.00251
Ga24 0.00177 -0.00302 0.00175
Ga25 -0.00146 -0.00054 0.00110
Ga26 -0.00088 -0.00071 -0.00048
Ga27 0.00092 0.00168 -0.00086
Ga28 0.00086 -0.00078 0.00127
Ga29 0.00104 -0.00063 0.00151
Ga30 0.00159 0.00016 -0.00013
Ga31 0.00006 0.00053 -0.00059
Ga32 -0.00063 -0.00117 -0.00100
Zn1 0.00001 -0.00004 -0.00103
Zn2 0.00391 -0.00247 -0.00215
Zn3 0.00064 -0.00195 0.00239
Zn4 0.01069 0.06650 0.01458
Zn5 0.00401 -0.00192 0.00974
Zn6 0.00065 0.00002 -0.00022
Zn7 -0.00067 0.00029 -0.00009
Zn8 0.00152 0.00004 -0.00040
Zn9 -0.00003 0.00133 0.00150
Zn10 0.00061 0.00070 0.00176
Zn11 0.00107 -0.00041 0.00236
Zn12 0.00139 0.00074 -0.00072

Zn4 moved by 0.00148 0.00497 0.01407; energy -181670.329713
Co1 -0.00103 0.00229 0.00011
Co2 -0.00399 0.00011 -0.00058
Co3 -0.00052 0.00072 -0.00092
Co4 0.00162 -0.00261 0.00230
Ga1 -0.00700 -0.00430 0.01102
Ga2 0.01285 0.03309 0.02161
Ga3 -0.00043 -0.00027 0.00191
Ga4 0.01625 -0.00939 0.00896
Ga5 -0.00129 0.00202 0.00064
Ga6 0.00001 0.00163 -0.00095
Ga7 -0.00167 -0.00249 -0.00115
Ga8 0.00612 -0.00238 -0.00297
Ga9 -0.00020 0.00061 0.00043
Ga10 -0.00007 -0.00097 0.00066
Ga11 0.00120 0.00014 -0.00107
Ga12 -0.00032 -0.00069 -0.00027
Ga13 0.00019 0.00070 0.00031
Ga14 -0.00166 -0.00120 -0.00110
Ga15 -0.00172 -0.00008 -0.00144
Ga16 -0.00081 0.00050 0.00012
Ga17 0.00178 -0.00018 -0.00136
Ga18 -0.00104 0.00141 -0.00060
Ga19 -0.00040 0.00131 -0.00045
Ga20 0.00039 -0.00082 0.00052
Ga21 -0.00197 0.00066 -0.00106
Ga22 -0.00741 0.01648 0.02422
Ga23 0.00521 0.01348 -0.00606
Ga24 0.00336 -0.00196 0.00081
Ga25 -0.00075 0.00002 0.00161
Ga26 -0.00072 0.00036 -0.00005
Ga27 0.00145 0.00159 -0.00043
Ga28 0.00069 -0.00082 0.00062
Ga29 0.00024 -0.00129 -0.00031
Ga30 0.00073 -0.00041 -0.00024
Ga31 0.00000 0.00021 0.00035
Ga32 -0.00049 -0.00046 -0.00142
Zn1 -0.00058 -0.00018 0.00249
Zn2 -0.00024 0.00086 -0.00112
Zn3 0.00009 -0.00075 0.00035
Zn4 -0.03154 -0.03489 -0.07817
Zn5 0.00974 -0.01235 0.01846
Zn6 0.00069 0.00010 -0.00068
Zn7 -0.00089 0.00009 0.00006
Zn8 0.00181 -0.00020 -0.00157
Zn9 -0.00175 0.00178 0.00268
Zn10 0.00038 0.00001 0.00149
Zn11 0.00146 -0.00009 0.00256
Zn12 0.00223 -0.00139 -0.00034

Zn4 moved by -0.00148 -0.00497 -0.01407; energy -181670.329716
Co1 -0.00068 0.00186 -0.00185
Co2 -0.00218 0.00020 -0.00150
Co3 -0.00145 0.00172 -0.00249
Co4 0.00097 -0.00098 0.00336
Ga1 0.00951 0.00693 -0.01481
Ga2 -0.01757 -0.03439 -0.02103
Ga3 -0.00140 0.00056 -0.00092
Ga4 -0.01736 0.00765 -0.00965
Ga5 -0.00010 0.00084 -0.00128
Ga6 -0.00139 -0.00133 -0.00023
Ga7 -0.00085 0.00023 -0.00142
Ga8 -0.00174 0.00048 0.00448
Ga9 -0.00082 0.00077 0.00099
Ga10 -0.00061 -0.00029 0.00128
Ga11 0.00147 0.00070 -0.00181
Ga12 0.00141 -0.00078 -0.00003
Ga13 0.00042 0.00092 0.00048
Ga14 0.00134 -0.00026 0.00109
Ga15 -0.00063 -0.00061 -0.00113
Ga16 -0.00187 0.00018 -0.00025
Ga17 0.00094 -0.00035 -0.00007
Ga18 0.00031 0.00119 -0.00006
Ga19 0.00053 0.00125 -0.00121
Ga20 -0.00043 -0.00027 0.00162
Ga21 -0.00139 -0.00047 -0.00088
Ga22 0.00586 -0.01423 -0.02207
Ga23 -0.00654 -0.01320 0.00261
Ga24 0.00167 -0.00249 0.00206
Ga25 -0.00088 -0.00065 -0.00007
Ga26 -0.00039 -0.00070 -0.00068
Ga27 0.00072 0.00119 -0.00107
Ga28 0.00079 -0.00112 0.00102
Ga29 0.00135 -0.00059 0.00091
Ga30 0.00174 0.00045 -0.00010
Ga31 -0.00007 -0.00063 0.00019
Ga32 -0.00036 -0.00065 -0.00057
Zn1 0.00053 -0.00034 -0.00260
Zn2 0.00258 -0.00250 -0.00033
Zn3 0.00083 -0.00161 0.00163
Zn4 0.02929 0.03678 0.07752
Zn5 -0.00722 0.01087 -0.01658
Zn6 0.00107 -0.00010 -0.00049
Zn7 -0.00068 0.00043 0.00024
Zn8 0.00156 0.00112 0.00085
Zn9 -0.00093 0.00139 0.00165
Zn10 0.00021 0.00062 0.00156
Zn11 0.00093 -0.00050 0.00231
Zn12 0.00153 0.00073 -0.00066

Zn5 moved by 0.01500 -0.00001 0.00003; energy -181670.329981
Co1 -0.00158 0.00579 -0.00433
Co2 -0.00329 -0.00008 -0.00064
Co3 -0.00010 0.00089 -0.00088
Co4 0.00152 -0.00163 0.00343
Ga1 0.00099 0.00135 -0.00166
Ga2 -0.00134 0.00003 0.00122
Ga3 -0.00048 0.00040 -0.00027
Ga4 -0.00155 -0.00167 0.00154
Ga5 0.00806 0.00143 0.00028
Ga6 -0.00002 0.00036 -0.00113
Ga7 0.01654 0.00802 -0.00060
Ga8 0.00686 0.00025 -0.00755
Ga9 -0.00034 0.00067 0.00094
Ga10 -0.00055 -0.00051 0.00089
Ga11 0.00138 0.00019 -0.00146
Ga12 0.01337 -0.01309 0.01795
Ga13 0.00023 0.00067 -0.00295
Ga14 -0.00027 -0.00078 -0.00012
Ga15 -0.00129 -0.00021 -0.00126
Ga16 -0.00186 0.00033 -0.00005
Ga17 0.00129 -0.00017 -0.00026
Ga18 -0.00064 0.00111 -0.00035
Ga19 0.00042 0.00129 -0.00130
Ga20 0.00015 -0.00076 0.00103
Ga21 -0.00096 0.00098 -0.00097
Ga22 0.00624 -0.01479 -0.00101
Ga23 -0.00047 0.00052 -0.00206
Ga24 0.00269 -0.00216 0.00175
Ga25 0.00016 0.00648 0.00332
Ga26 -0.00083 -0.00022 -0.00123
Ga27 0.00091 0.00099 -0.00078
Ga28 0.00078 -0.00041 0.00034
Ga29 0.00105 -0.00100 0.00037
Ga30 0.00160 0.00019 -0.00030
Ga31 0.00029 -0.00021 0.00030
Ga32 -0.00026 -0.00049 -0.00106
Zn1 0.00006 -0.00021 0.00005
Zn2 0.00124 -0.00071 -0.00138
Zn3 -0.00102 0.00148 0.00359
Zn4 -0.00156 -0.00223 0.01003
Zn5 -0.05107 0.00748 -0.01759
Zn6 0.00102 -0.00063 -0.00056
Zn7 -0.00105 -0.00006 -0.00013
Zn8 0.00172 0.00064 -0.00026
Zn9 -0.00151 0.00171 0.00171
Zn10 0.00016 -0.00042 0.00147
Zn11 0.00138 -0.00042 0.00248
Zn12 0.00193 -0.00038 -0.00057

Zn5 moved by -0.01500 0.00001 -0.00003; energy -181670.329988
Co1 0.00002 -0.00158 0.00259
Co2 -0.00288 0.00037 -0.00137
Co3 -0.00184 0.00159 -0.00253
Co4 0.00111 -0.00191 0.00227
Ga1 0.00117 0.00105 -0.00182
Ga2 -0.00253 0.00030 0.00026
Ga3 -0.00136 -0.00010 0.00126
Ga4 0.00091 -0.00025 -0.00207
Ga5 -0.00893 0.00161 -0.00087
Ga6 -0.00141 -0.00010 -0.00006
Ga7 -0.01980 -0.01087 -0.00190
Ga8 -0.00207 -0.00206 0.00873
Ga9 -0.00068 0.00073 0.00046
Ga10 -0.00014 -0.00076 0.00105
Ga11 0.00131 0.00065 -0.00142
Ga12 -0.01195 0.01113 -0.01758
Ga13 0.00041 0.00095 0.00372
Ga14 -0.00005 -0.00062 0.00009
Ga15 -0.00107 -0.00053 -0.00129
Ga16 -0.00084 0.00035 -0.00009
Ga17 0.00145 -0.00034 -0.00117
Ga18 -0.00011 0.00146 -0.00030
Ga19 -0.00026 0.00131 -0.00036
Ga20 -0.00020 -0.00034 0.00109
Ga21 -0.00240 -0.00077 -0.00096
Ga22 -0.00735 0.01648 0.00167
Ga23 -0.00090 -0.00034 -0.00122
Ga24 0.00231 -0.00230 0.00109
Ga25 -0.00192 -0.00701 -0.00176
Ga26 -0.00027 -0.00015 0.00049
Ga27 0.00127 0.00180 -0.00074
Ga28 0.00069 -0.00152 0.00129
Ga29 0.00051 -0.00085 0.00025
Ga30 0.00086 -0.00017 -0.00005
Ga31 -0.00036 -0.00021 0.00025
Ga32 -0.00058 -0.00062 -0.00092
Zn1 -0.00011 -0.00032 -0.00014
Zn2 0.00104 -0.00086 -0.00007
Zn3 0.00200 -0.00381 -0.00158
Zn4 -0.00177 0.00343 -0.01010
Zn5 0.05274 -0.00842 0.01831
Zn6 0.00074 0.00066 -0.00061
Zn7 -0.00053 0.00057 0.00043
Zn8 0.00169 0.00027 -0.00045
Zn9 -0.00118 0.00149 0.00264
Zn10 0.00042 0.00105 0.00157
Zn11 0.00101 -0.00018 0.00238
Zn12 0.00183 -0.00029 -0.00043

Zn5 moved by 0.00071 0.01498 -0.00013; energy -181670.329718
Co1 0.00216 0.02571 -0.01092
Co2 -0.00324 -0.00038 -0.00079
Co3 0.00152 0.00195 -0.00206
Co4 0.00161 -0.00080 0.00389
Ga1 0.00053 0.00130 -0.00196
Ga2 -0.00100 0.00011 0.00107
Ga3 -0.00074 0.00021 0.00020
Ga4 -0.00075 -0.00114 0.00074
Ga5 0.00021 0.00338 0.00067
Ga6 -0.00178 0.00051 -0.00049
Ga7 0.01168 0.00199 -0.00143
Ga8 0.00369 -0.00188 -0.00187
Ga9 0.00078 0.00115 0.00034
Ga10 -0.00082 -0.00003 0.00067
Ga11 0.00123 0.00041 -0.00149
Ga12 -0.01492 0.00161 -0.01404
Ga13 0.00199 0.00008 -0.00387
Ga14 -0.00013 -0.00077 0.00041
Ga15 -0.00143 -0.00016 -0.00133
Ga16 -0.00143 0.00094 -0.00018
Ga17 0.00132 -0.00017 -0.00056
Ga18 -0.00054 0.00120 -0.00046
Ga19 0.00021 0.00134 -0.00059
Ga20 0.00010 -0.00032 0.00126
Ga21 -0.00056 0.00193 -0.00078
Ga22 -0.01883 0.02880 0.00101
Ga23 -0.00071 0.00242 -0.00226
Ga24 0.00194 -0.00167 0.00183
Ga25 0.00588 0.00907 0.01054
Ga26 0.00066 0.00054 0.00030
Ga27 0.00148 0.00163 -0.00106
Ga28 -0.00047 0.00059 -0.00089
Ga29 0.00141 -0.00150 0.00002
Ga30 0.00199 0.00037 -0.00047
Ga31 0.00000 -0.00077 0.00022
Ga32 -0.00078 -0.00052 -0.00104
Zn1 -0.00009 -0.00030 0.00007
Zn2 0.00105 -0.00083 -0.00100
Zn3 0.00219 0.00768 0.00903
Zn4 -0.00511 0.00204 -0.01233
Zn5 0.00732 -0.09057 0.02502
Zn6 -0.00120 0.00257 -0.00024
Zn7 -0.00117 0.00015 0.00012
Zn8 0.00166 0.00073 -0.00026
Zn9 -0.00044 0.00213 0.00194
Zn10 -0.00015 0.00055 0.00166
Zn11 0.00155 -0.00015 0.00230
Zn12 0.00212 -0.00114 -0.00095

Zn5 moved by -0.00071 -0.01498 0.00013; energy -181670.329677
Co1 -0.00426 -0.02343 0.01028
Co2 -0.00292 0.00066 -0.00120
Co3 -0.00341 0.00055 -0.00134
Co4 0.00100 -0.00276 0.00180
Ga1 0.00163 0.00111 -0.00152
Ga2 -0.00287 0.00022 0.00041
Ga3 -0.00110 0.00009 0.00080
Ga4 0.00014 -0.00076 -0.00128
Ga5 -0.00157 -0.00054 -0.00133
Ga6 0.00038 -0.00022 -0.00067
Ga7 -0.01455 -0.00428 -0.00112
Ga8 0.00089 -0.00008 0.00350
Ga9 -0.00183 0.00020 0.00109
Ga10 0.00015 -0.00124 0.00126
Ga11 0.00146 0.00044 -0.00139
Ga12 0.01627 -0.00300 0.01397
Ga13 -0.00138 0.00157 0.00466
Ga14 -0.00019 -0.00064 -0.00044
Ga15 -0.00093 -0.00058 -0.00122
Ga16 -0.00126 -0.00027 0.00004
Ga17 0.00142 -0.00035 -0.00088
Ga18 -0.00020 0.00137 -0.00021
Ga19 -0.00005 0.00125 -0.00108
Ga20 -0.00015 -0.00078 0.00086
Ga21 -0.00281 -0.00175 -0.00114
Ga22 0.01659 -0.02605 -0.00033
Ga23 -0.00063 -0.00218 -0.00105
Ga24 0.00306 -0.00275 0.00101
Ga25 -0.00723 -0.00928 -0.00855
Ga26 -0.00177 -0.00090 -0.00105
Ga27 0.00071 0.00117 -0.00046
Ga28 0.00195 -0.00258 0.00256
Ga29 0.00015 -0.00033 0.00059
Ga30 0.00048 -0.00035 0.00011
Ga31 -0.00007 0.00035 0.00033
Ga32 -0.00006 -0.00060 -0.00094
Zn1 0.00003 -0.00023 -0.00016
Zn2 0.00124 -0.00075 -0.00043
Zn3 -0.00140 -0.01054 -0.00744
Zn4 0.00161 -0.00097 0.01220
Zn5 -0.00378 0.09006 -0.02532
Zn6 0.00299 -0.00257 -0.00094
Zn7 -0.00043 0.00037 0.00017
Zn8 0.00174 0.00018 -0.00045
Zn9 -0.00225 0.00106 0.00241
Zn10 0.00072 0.00008 0.00138
Zn11 0.00083 -0.00044 0.00257
Zn12 0.00163 0.00049 -0.00005

Zn5 moved by 0.00148 0.00497 0.01407; energy -181670.330030
Co1 -0.00344 0.00073 0.00113
Co2 -0.00326 -0.00029 -0.00180
Co3 -0.00206 0.00055 -0.00114
Co4 0.00209 -0.00155 0.00303
Ga1 0.00165 0.00172 -0.00251
Ga2 -0.00088 0.00077 0.00265
Ga3 -0.00097 -0.00053 0.00085
Ga4 -0.00056 -0.00045 -0.00089
Ga5 0.00125 0.00242 -0.00211
Ga6 -0.00110 0.00025 -0.00002
Ga7 0.00332 0.00018 -0.00357
Ga8 -0.00341 -0.00181 0.00577
Ga9 -0.00095 0.00081 0.00113
Ga10 -0.00064 -0.00007 0.00075
Ga11 0.00129 0.00015 -0.00145
Ga12 0.01648 -0.01244 0.01055
Ga13 -0.00274 -0.00036 0.00450
Ga14 0.00002 -0.00046 -0.00031
Ga15 -0.00116 -0.00056 -0.00095
Ga16 -0.00124 0.00039 -0.00009
Ga17 0.00136 -0.00028 -0.00064
Ga18 -0.00045 0.00114 -0.00030
Ga19 0.00034 0.00128 -0.00093
Ga20 -0.00029 -0.00002 0.00166
Ga21 -0.00137 0.00007 -0.00124
Ga22 -0.00565 0.00646 -0.00349
Ga23 -0.00087 -0.00076 -0.00098
Ga24 0.00193 -0.00216 0.00178
Ga25 0.00530 0.01130 0.01051
Ga26 -0.00073 -0.00059 -0.00112
Ga27 0.00155 0.00235 0.00038
Ga28 0.00110 -0.00077 0.00125
Ga29 0.00134 -0.00178 0.00005
Ga30 0.00206 0.00059 0.00000
Ga31 -0.00021 -0.00050 0.00063
Ga32 -0.00036 -0.00078 -0.00099
Zn1 -0.00003 -0.00007 0.00026
Zn2 0.00036 0.00031 0.00099
Zn3 0.00165 0.00606 0.00573
Zn4 0.00464 -0.00765 0.01624
Zn5 -0.01844 -0.00612 -0.04942
Zn6 0.00046 0.00056 -0.00086
Zn7 -0.00128 0.00029 0.00006
Zn8 0.00161 0.00056 -0.00051
Zn9 -0.00110 0.00180 0.00201
Zn10 0.00013 0.00053 0.00151
Zn11 0.00147 -0.00054 0.00240
Zn12 0.00180 -0.00071 -0.00049

Zn5 moved by -0.00148 -0.00497 -0.01407; energy -181670.329953
Co1 0.00176 0.00357 -0.00293
Co2 -0.00290 0.00058 -0.00022
Co3 0.00012 0.00194 -0.00225
Co4 0.00053 -0.00199 0.00270
Ga1 0.00051 0.00068 -0.00099
Ga2 -0.00302 -0.00042 -0.00120
Ga3 -0.00087 0.00083 0.00015
Ga4 -0.00006 -0.00146 0.00033
Ga5 -0.00262 0.00043 0.00142
Ga6 -0.00031 0.00001 -0.00116
Ga7 -0.00579 -0.00239 0.00108
Ga8 0.00830 0.00005 -0.00436
Ga9 -0.00007 0.00058 0.00028
Ga10 -0.00004 -0.00120 0.00119
Ga11 0.00140 0.00070 -0.00143
Ga12 -0.01502 0.01061 -0.01071
Ga13 0.00327 0.00196 -0.00364
Ga14 -0.00035 -0.00095 0.00027
Ga15 -0.00120 -0.00019 -0.00160
Ga16 -0.00145 0.00029 -0.00006
Ga17 0.00138 -0.00025 -0.00079
Ga18 -0.00029 0.00145 -0.00036
Ga19 -0.00019 0.00130 -0.00073
Ga20 0.00026 -0.00109 0.00045
Ga21 -0.00198 0.00014 -0.00069
Ga22 0.00450 -0.00528 0.00404
Ga23 -0.00048 0.00095 -0.00229
Ga24 0.00306 -0.00230 0.00105
Ga25 -0.00662 -0.01126 -0.00864
Ga26 -0.00035 0.00022 0.00038
Ga27 0.00062 0.00046 -0.00184
Ga28 0.00037 -0.00117 0.00038
Ga29 0.00023 -0.00006 0.00056
Ga30 0.00040 -0.00057 -0.00034
Ga31 0.00014 0.00008 -0.00008
Ga32 -0.00048 -0.00033 -0.00100
Zn1 -0.00001 -0.00045 -0.00033
Zn2 0.00193 -0.00190 -0.00245
Zn3 -0.00081 -0.00890 -0.00393
Zn4 -0.00844 0.00939 -0.01702
Zn5 0.02006 0.00446 0.05122
Zn6 0.00130 -0.00053 -0.00030
Zn7 -0.00031 0.00022 0.00023
Zn8 0.00180 0.00035 -0.00021
Zn9 -0.00159 0.00137 0.00234
Zn10 0.00044 0.00010 0.00154
Zn11 0.00092 -0.00006 0.00247
Zn12 0.00196 0.00006 -0.00052

Zn6 moved by 0.01500 -0.00001 0.00003; energy -181670.329789
Co1 0.02085 -0.00714 -0.00995
Co2 -0.00314 -0.00028 -0.00045
Co3 -0.00066 0.00031 -0.00227
Co4 0.00150 -0.00158 0.00366
Ga1 0.00113 0.00100 -0.00174
Ga2 -0.00300 -0.00023 0.00214
Ga3 -0.00098 0.00014 0.00037
Ga4 0.00003 -0.00079 -0.00049
Ga5 0.00006 0.00188 -0.00010
Ga6 -0.00125 0.00275 -0.00600
Ga7 0.00545 0.00241 0.00067
Ga8 0.00246 -0.00122 0.00053
Ga9 0.01836 -0.00231 0.01456
Ga10 -0.00012 -0.00112 0.00086
Ga11 0.00150 0.00061 -0.00146
Ga12 -0.00587 -0.00363 -0.00254
Ga13 0.00062 -0.00082 -0.00146
Ga14 0.00000 -0.00074 0.00022
Ga15 -0.00125 -0.00074 -0.00099
Ga16 -0.00129 0.00039 -0.00017
Ga17 0.00154 -0.00016 -0.00056
Ga18 -0.00257 -0.00108 -0.00623
Ga19 0.00030 0.00130 -0.00044
Ga20 0.00019 -0.00052 0.00106
Ga21 0.01562 0.01073 0.00061
Ga22 -0.00005 0.00062 0.00051
Ga23 -0.00078 0.00007 -0.00169
Ga24 0.00302 -0.00133 0.00154
Ga25 -0.00081 0.00032 0.00033
Ga26 0.00009 0.00027 -0.00042
Ga27 0.00094 0.00133 -0.00062
Ga28 0.00223 0.00055 -0.00551
Ga29 0.00051 -0.00083 -0.00036
Ga30 0.00108 -0.00016 -0.00037
Ga31 0.00002 -0.00055 0.00012
Ga32 -0.00045 -0.00010 -0.00048
Zn1 0.00037 -0.00014 -0.00023
Zn2 0.00116 -0.00123 -0.00036
Zn3 0.00859 -0.00443 0.00815
Zn4 -0.00168 0.00079 -0.00027
Zn5 0.00121 -0.00255 0.00082
Zn6 -0.07558 0.02109 0.00368
Zn7 -0.00064 0.00057 0.00023
Zn8 0.00150 0.00053 -0.00057
Zn9 -0.00140 0.00164 0.00230
Zn10 0.00581 -0.01448 0.00192
Zn11 0.00151 0.00020 0.00265
Zn12 0.00388 -0.00133 -0.00117

Zn6 moved by -0.01500 0.00001 -0.00003; energy -181670.329802
Co1 -0.02403 0.01212 0.00918
Co2 -0.00302 0.00057 -0.00156
Co3 -0.00127 0.00216 -0.00114
Co4 0.00112 -0.00196 0.00205
Ga1 0.00103 0.00140 -0.00175
Ga2 -0.00088 0.00056 -0.00066
Ga3 -0.00086 0.00016 0.00062
Ga4 -0.00064 -0.00113 -0.00005
Ga5 -0.00145 0.00097 -0.00056
Ga6 -0.00013 -0.00242 0.00470
Ga7 -0.00777 -0.00443 -0.00318
Ga8 0.00216 -0.00070 0.00108
Ga9 -0.01847 0.00356 -0.01224
Ga10 -0.00057 -0.00014 0.00108
Ga11 0.00119 0.00023 -0.00141
Ga12 0.00700 0.00198 0.00209
Ga13 -0.00004 0.00246 0.00226
Ga14 -0.00031 -0.00067 -0.00024
Ga15 -0.00111 0.00001 -0.00156
Ga16 -0.00139 0.00029 0.00002
Ga17 0.00120 -0.00036 -0.00088
Ga18 0.00175 0.00373 0.00570
Ga19 -0.00016 0.00128 -0.00121
Ga20 -0.00024 -0.00057 0.00104
Ga21 -0.01976 -0.01112 -0.00253
Ga22 -0.00107 0.00065 0.00015
Ga23 -0.00059 0.00011 -0.00159
Ga24 0.00197 -0.00314 0.00130
Ga25 -0.00089 -0.00100 0.00115
Ga26 -0.00119 -0.00062 -0.00031
Ga27 0.00125 0.00146 -0.00089
Ga28 -0.00076 -0.00250 0.00720
Ga29 0.00108 -0.00102 0.00098
Ga30 0.00139 0.00019 0.00003
Ga31 -0.00009 0.00014 0.00042
Ga32 -0.00039 -0.00102 -0.00150
Zn1 -0.00043 -0.00041 0.00015
Zn2 0.00114 -0.00036 -0.00107
Zn3 -0.00802 0.00226 -0.00651
Zn4 -0.00175 0.00036 0.00030
Zn5 0.00093 0.00164 0.00026
Zn6 0.07882 -0.02112 -0.00631
Zn7 -0.00095 -0.00006 0.00006
Zn8 0.00190 0.00038 -0.00015
Zn9 -0.00129 0.00153 0.00205
Zn10 -0.00517 0.01467 0.00107
Zn11 0.00089 -0.00079 0.00222
Zn12 -0.00013 0.00064 0.00015

Zn6 moved by 0.00071 0.01498 -0.00013; energy -181670.329926
Co1 -0.00973 0.00604 0.00132
Co2 -0.00298 0.00029 -0.00095
Co3 -0.00153 0.00197 -0.00143
Co4 0.00107 -0.00181 0.00328
Ga1 0.00109 0.00137 -0.00168
Ga2 -0.00261 0.00003 0.00169
Ga3 -0.00097 0.00032 0.00094
Ga4 -0.00009 -0.00089 -0.00059
Ga5 0.00044 0.00250 0.00008
Ga6 0.00094 0.00282 -0.00643
Ga7 0.00047 0.00236 -0.00018
Ga8 0.00274 -0.00076 0.00034
Ga9 0.00007 -0.00093 -0.00076
Ga10 -0.00055 -0.00072 0.00104
Ga11 0.00079 0.00046 -0.00157
Ga12 0.00134 0.02437 0.02330
Ga13 -0.00006 0.00114 0.00075
Ga14 0.00001 -0.00055 -0.00010
Ga15 -0.00107 -0.00034 -0.00115
Ga16 -0.00153 0.00070 0.00003
Ga17 0.00132 -0.00056 -0.00119
Ga18 -0.00235 0.00401 0.01588
Ga19 -0.00011 0.00041 -0.00116
Ga20 -0.00003 -0.00070 0.00059
Ga21 0.00645 0.00410 -0.00032
Ga22 -0.00051 0.00140 0.00014
Ga23 -0.00049 -0.00018 -0.00163
Ga24 0.00253 -0.00040 0.00061
Ga25 -0.00081 -0.00028 0.00071
Ga26 -0.00120 -0.00024 -0.00134
Ga27 0.00068 0.00176 -0.00078
Ga28 0.00011 -0.00227 -0.00018
Ga29 -0.00066 -0.00110 0.00065
Ga30 0.00139 0.00025 -0.00039
Ga31 -0.00007 -0.00017 0.00043
Ga32 -0.00032 -0.00036 -0.00104
Zn1 0.00010 -0.00019 -0.00043
Zn2 0.00127 -0.00065 -0.00089
Zn3 -0.00222 -0.00220 -0.00083
Zn4 -0.00130 0.00056 0.00007
Zn5 0.00043 0.00205 0.00028
Zn6 0.01794 -0.06577 -0.03127
Zn7 -0.00068 0.00040 0.00011
Zn8 0.00173 0.00029 -0.00039
Zn9 -0.00162 0.00133 0.00209
Zn10 -0.01207 0.02014 -0.00002
Zn11 0.00107 -0.00026 0.00238
Zn12 0.00157 0.00028 0.00000

Zn6 moved by -0.00071 -0.01498 0.00013; energy -181670.329852
Co1 0.00789 -0.00195 -0.00296
Co2 -0.00318 0.00000 -0.00105
Co3 -0.00038 0.00046 -0.00196
Co4 0.00155 -0.00174 0.00242
Ga1 0.00108 0.00103 -0.00181
Ga2 -0.00128 0.00030 -0.00020
Ga3 -0.00087 -0.00002 0.00006
Ga4 -0.00053 -0.00101 0.00005
Ga5 -0.00182 0.00041 -0.00075
Ga6 -0.00225 -0.00252 0.00508
Ga7 -0.00280 -0.00452 -0.00236
Ga8 0.00187 -0.00115 0.00124
Ga9 -0.00117 0.00234 0.00212
Ga10 -0.00013 -0.00054 0.00089
Ga11 0.00189 0.00039 -0.00130
Ga12 -0.00032 -0.02485 -0.02248
Ga13 0.00066 0.00047 0.00003
Ga14 -0.00032 -0.00086 0.00008
Ga15 -0.00129 -0.00040 -0.00141
Ga16 -0.00116 -0.00003 -0.00018
Ga17 0.00141 0.00005 -0.00023
Ga18 0.00166 -0.00142 -0.01686
Ga19 0.00025 0.00217 -0.00051
Ga20 -0.00001 -0.00040 0.00152
Ga21 -0.01008 -0.00391 -0.00162
Ga22 -0.00064 -0.00013 0.00051
Ga23 -0.00087 0.00037 -0.00165
Ga24 0.00249 -0.00408 0.00221
Ga25 -0.00087 -0.00042 0.00077
Ga26 0.00008 -0.00010 0.00060
Ga27 0.00150 0.00103 -0.00074
Ga28 0.00138 0.00035 0.00179
Ga29 0.00225 -0.00076 -0.00003
Ga30 0.00108 -0.00023 0.00005
Ga31 0.00001 -0.00025 0.00012
Ga32 -0.00052 -0.00075 -0.00094
Zn1 -0.00016 -0.00035 0.00035
Zn2 0.00102 -0.00093 -0.00056
Zn3 0.00314 -0.00021 0.00281
Zn4 -0.00212 0.00059 -0.00005
Zn5 0.00171 -0.00294 0.00078
Zn6 -0.01689 0.06590 0.02958
Zn7 -0.00090 0.00011 0.00018
Zn8 0.00167 0.00062 -0.00031
Zn9 -0.00107 0.00183 0.00226
Zn10 0.01351 -0.02069 0.00299
Zn11 0.00133 -0.00033 0.00249
Zn12 0.00219 -0.00095 -0.00101

Zn6 moved by 0.00148 0.00497 0.01407; energy -181670.329762
Co1 -0.01366 0.00454 0.00446
Co2 -0.00368 0.00058 -0.00147
Co3 -0.00105 0.00052 -0.00114
Co4 0.00167 -0.00181 0.00245
Ga1 0.00097 0.00146 -0.00183
Ga2 -0.00188 0.00056 0.00010
Ga3 -0.00118 0.00066 0.00105
Ga4 -0.00033 -0.00128 -0.00031
Ga5 -0.00023 0.00187 -0.00023
Ga6 -0.00335 -0.00498 0.00356
Ga7 -0.00037 0.00144 -0.00315
Ga8 0.00240 -0.00089 0.00086
Ga9 0.01268 -0.00340 0.00995
Ga10 -0.00034 -0.00089 0.00096
Ga11 0.00230 0.00004 -0.00029
Ga12 0.00078 0.03102 0.02060
Ga13 0.00040 0.00175 0.00136
Ga14 0.00005 -0.00065 -0.00015
Ga15 0.00001 -0.00011 -0.00252
Ga16 -0.00121 0.00066 -0.00015
Ga17 0.00149 0.00004 -0.00099
Ga18 -0.00434 0.01463 0.02784
Ga19 -0.00045 0.00036 -0.00148
Ga20 0.00009 -0.00081 0.00073
Ga21 0.00243 0.00193 -0.00268
Ga22 -0.00064 0.00091 0.00026
Ga23 -0.00047 -0.00038 -0.00155
Ga24 0.00295 -0.00122 0.00102
Ga25 -0.00080 -0.00035 0.00096
Ga26 -0.00152 0.00004 -0.00113
Ga27 0.00090 0.00166 -0.00058
Ga28 -0.00177 -0.00357 0.00560
Ga29 0.00032 -0.00078 0.00015
Ga30 0.00174 0.00000 -0.00032
Ga31 -0.00010 -0.00032 0.00031
Ga32 -0.00031 -0.00045 -0.00095
Zn1 -0.00025 -0.00031 0.00051
Zn2 0.00126 -0.00133 0.00024
Zn3 0.00447 -0.00340 0.00282
Zn4 -0.00166 0.00025 0.00004
Zn5 0.00090 0.00052 0.00008
Zn6 0.00477 -0.04980 -0.06932
Zn7 -0.00065 0.00040 0.00021
Zn8 0.00169 0.00048 -0.00058
Zn9 -0.00151 0.00161 0.00241
Zn10 -0.00601 0.00853 -0.00215
Zn11 0.00202 -0.00001 0.00395
Zn12 0.00148 0.00025 0.00050

Zn6 moved by -0.00148 -0.00497 -0.01407; energy -181670.329774
Co1 0.01168 -0.00035 -0.00616
Co2 -0.00250 -0.00029 -0.00054
Co3 -0.00089 0.00194 -0.00226
Co4 0.00096 -0.00174 0.00323
Ga1 0.00120 0.00095 -0.00167
Ga2 -0.00201 -0.00024 0.00138
Ga3 -0.00065 -0.00036 -0.00005
Ga4 -0.00028 -0.00064 -0.00024
Ga5 -0.00116 0.00098 -0.00043
Ga6 0.00212 0.00540 -0.00485
Ga7 -0.00214 -0.00370 0.00054
Ga8 0.00222 -0.00102 0.00073
Ga9 -0.01317 0.00464 -0.00837
Ga10 -0.00034 -0.00038 0.00098
Ga11 0.00039 0.00079 -0.00256
Ga12 0.00021 -0.03099 -0.02006
Ga13 0.00020 -0.00013 -0.00057
Ga14 -0.00036 -0.00076 0.00012
Ga15 -0.00239 -0.00064 -0.00004
Ga16 -0.00148 0.00002 0.00000
Ga17 0.00125 -0.00056 -0.00045
Ga18 0.00406 -0.01303 -0.03030
Ga19 0.00060 0.00223 -0.00019
Ga20 -0.00012 -0.00029 0.00139
Ga21 -0.00574 -0.00168 0.00079
Ga22 -0.00048 0.00036 0.00040
Ga23 -0.00089 0.00057 -0.00173
Ga24 0.00204 -0.00325 0.00181
Ga25 -0.00089 -0.00033 0.00052
Ga26 0.00040 -0.00035 0.00041
Ga27 0.00128 0.00113 -0.00094
Ga28 0.00316 0.00155 -0.00385
Ga29 0.00124 -0.00108 0.00047
Ga30 0.00073 0.00003 -0.00002
Ga31 0.00004 -0.00010 0.00023
Ga32 -0.00055 -0.00067 -0.00104
Zn1 0.00019 -0.00023 -0.00060
Zn2 0.00102 -0.00024 -0.00170
Zn3 -0.00370 0.00111 -0.00085
Zn4 -0.00177 0.00090 -0.00002
Zn5 0.00126 -0.00143 0.00100
Zn6 -0.00357 0.04920 0.06890
Zn7 -0.00094 0.00011 0.00008
Zn8 0.00171 0.00042 -0.00012
Zn9 -0.00118 0.00156 0.00194
Zn10 0.00661 -0.00790 0.00529
Zn11 0.00037 -0.00059 0.00090
Zn12 0.00227 -0.00093 -0.00152

Zn7 moved by 0.01500 -0.00001 0.00003; energy -181670.330115
Co1 -0.00095 0.00176 -0.00040
Co2 -0.00338 -0.00022 -0.00049
Co3 0.00658 -0.00772 0.00888
Co4 0.00667 -0.00915 0.01092
Ga1 0.00108 0.00139 -0.00172
Ga2 -0.00201 0.00002 0.00038
Ga3 -0.00091 0.00032 0.00076
Ga4 -0.00046 -0.00097 -0.00021
Ga5 -0.00064 0.00383 0.00533
Ga6 -0.00078 0.00021 -0.00057
Ga7 -0.00152 -0.00102 -0.00133
Ga8 0.00221 -0.00115 0.00042
Ga9 -0.00060 0.00067 0.00060
Ga10 -0.00022 0.00050 0.00130
Ga11 0.00133 0.00054 -0.00162
Ga12 0.00089 0.00028 0.00028
Ga13 0.00099 -0.00371 -0.00054
Ga14 -0.00073 0.00211 0.00599
Ga15 -0.00083 -0.00046 -0.00048
Ga16 -0.00142 -0.00067 0.00057
Ga17 0.00148 -0.00033 -0.00092
Ga18 -0.00053 0.00143 -0.00049
Ga19 0.00019 0.00110 -0.00101
Ga20 0.00061 -0.00117 -0.00020
Ga21 -0.00146 0.00042 -0.00111
Ga22 -0.00019 0.00028 -0.00105
Ga23 -0.00082 0.00017 -0.00208
Ga24 0.00264 -0.00252 0.00167
Ga25 0.00577 -0.00022 0.00147
Ga26 -0.00040 0.00346 -0.00128
Ga27 0.00963 0.00135 0.00085
Ga28 0.00120 -0.00062 0.00073
Ga29 0.00048 0.00109 -0.00018
Ga30 0.00182 -0.00472 -0.00129
Ga31 0.00035 -0.00011 0.00031
Ga32 -0.00034 -0.00044 -0.00093
Zn1 -0.00039 -0.00077 -0.00018
Zn2 0.00097 -0.00097 -0.00077
Zn3 0.00041 -0.00120 0.00094
Zn4 -0.00193 0.00047 -0.00004
Zn5 0.00082 -0.00081 0.00017
Zn6 0.00104 0.00011 -0.00049
Zn7 -0.03062 0.01629 -0.02796
Zn8 0.00156 0.00055 -0.00033
Zn9 -0.00111 0.00139 0.00258
Zn10 0.00036 -0.00030 0.00203
Zn11 0.00116 -0.00012 0.00209
Zn12 0.00199 -0.00039 -0.00063

Zn7 moved by -0.01500 0.00001 -0.00003; energy -181670.330187
Co1 -0.00075 0.00238 -0.00131
Co2 -0.00279 0.00052 -0.00152
Co3 -0.00845 0.01041 -0.01260
Co4 -0.00408 0.00536 -0.00491
Ga1 0.00108 0.00101 -0.00176
Ga2 -0.00186 0.00031 0.00111
Ga3 -0.00094 -0.00002 0.00025
Ga4 -0.00015 -0.00094 -0.00033
Ga5 -0.00070 -0.00099 -0.00605
Ga6 -0.00062 0.00007 -0.00061
Ga7 -0.00101 -0.00124 -0.00123
Ga8 0.00239 -0.00076 0.00117
Ga9 -0.00042 0.00071 0.00081
Ga10 -0.00048 -0.00175 0.00064
Ga11 0.00136 0.00031 -0.00125
Ga12 0.00021 -0.00177 -0.00060
Ga13 -0.00041 0.00523 0.00131
Ga14 0.00036 -0.00350 -0.00596
Ga15 -0.00152 -0.00029 -0.00208
Ga16 -0.00126 0.00135 -0.00071
Ga17 0.00126 -0.00020 -0.00051
Ga18 -0.00020 0.00115 -0.00016
Ga19 -0.00004 0.00148 -0.00064
Ga20 -0.00062 0.00007 0.00228
Ga21 -0.00190 -0.00022 -0.00083
Ga22 -0.00097 0.00098 0.00172
Ga23 -0.00055 0.00002 -0.00120
Ga24 0.00236 -0.00195 0.00118
Ga25 -0.00760 -0.00045 -0.00014
Ga26 -0.00066 -0.00383 0.00054
Ga27 -0.00722 0.00144 -0.00219
Ga28 0.00027 -0.00133 0.00091
Ga29 0.00105 -0.00295 0.00081
Ga30 0.00067 0.00484 0.00095
Ga31 -0.00042 -0.00030 0.00024
Ga32 -0.00051 -0.00067 -0.00105
Zn1 0.00034 0.00024 0.00010
Zn2 0.00132 -0.00060 -0.00067
Zn3 0.00051 -0.00117 0.00103
Zn4 -0.00149 0.00068 0.00006
Zn5 0.00134 -0.00009 0.00090
Zn6 0.00072 -0.00010 -0.00069
Zn7 0.02890 -0.01574 0.02822
Zn8 0.00186 0.00036 -0.00038
Zn9 -0.00158 0.00179 0.00177
Zn10 0.00021 0.00093 0.00100
Zn11 0.00123 -0.00047 0.00277
Zn12 0.00177 -0.00029 -0.00037

Zn7 moved by 0.00071 0.01498 -0.00013; energy -181670.329924
Co1 -0.00086 0.00132 -0.00162
Co2 -0.00317 -0.00080 -0.00172
Co3 -0.00908 0.01995 -0.02105
Co4 -0.00513 0.01255 -0.01106
Ga1 0.00116 0.00120 -0.00187
Ga2 -0.00240 0.00029 0.00104
Ga3 -0.00050 0.00032 0.00054
Ga4 -0.00030 -0.00103 -0.00030
Ga5 -0.00052 0.00107 0.00133
Ga6 -0.00058 0.00022 -0.00054
Ga7 -0.00141 -0.00050 -0.00111
Ga8 0.00221 -0.00091 0.00127
Ga9 -0.00071 0.00076 0.00069
Ga10 0.00034 0.00022 0.00116
Ga11 0.00122 0.00055 -0.00167
Ga12 0.00068 -0.00007 0.00022
Ga13 -0.00531 0.00715 0.00185
Ga14 0.00054 -0.00110 0.00247
Ga15 -0.00174 -0.00038 -0.00292
Ga16 -0.00066 0.00152 -0.00013
Ga17 0.00125 -0.00035 -0.00063
Ga18 -0.00068 0.00117 -0.00021
Ga19 0.00012 0.00130 -0.00084
Ga20 0.00178 -0.00211 -0.00179
Ga21 -0.00142 0.00001 -0.00134
Ga22 0.00100 -0.00088 -0.00222
Ga23 -0.00101 0.00015 -0.00113
Ga24 0.00089 -0.00141 0.00073
Ga25 -0.00176 -0.00229 -0.00025
Ga26 0.00675 0.00918 -0.00439
Ga27 -0.00010 -0.00068 -0.00161
Ga28 0.00105 -0.00029 0.00075
Ga29 0.00581 0.00535 -0.00289
Ga30 -0.00468 0.00750 0.00147
Ga31 0.00018 -0.00055 -0.00016
Ga32 -0.00174 0.00024 -0.00152
Zn1 -0.00053 -0.00043 -0.00002
Zn2 0.00098 -0.00071 -0.00087
Zn3 0.00068 -0.00111 0.00099
Zn4 -0.00193 0.00055 -0.00014
Zn5 0.00075 -0.00056 0.00063
Zn6 0.00120 0.00014 -0.00051
Zn7 0.01403 -0.05931 0.04426
Zn8 0.00149 0.00096 -0.00022
Zn9 -0.00160 0.00155 0.00118
Zn10 0.00076 0.00111 0.00155
Zn11 0.00097 -0.00038 0.00298
Zn12 0.00193 -0.00047 -0.00040

Zn7 moved by -0.00071 -0.01498 0.00013; energy -181670.329936
Co1 -0.00083 0.00279 -0.00009
Co2 -0.00301 0.00113 -0.00030
Co3 0.00665 -0.01701 0.01649
Co4 0.00817 -0.01659 0.01776
Ga1 0.00099 0.00119 -0.00162
Ga2 -0.00149 0.00004 0.00045
Ga3 -0.00135 -0.00002 0.00047
Ga4 -0.00031 -0.00088 -0.00024
Ga5 -0.00083 0.00184 -0.00193
Ga6 -0.00081 0.00006 -0.00064
Ga7 -0.00110 -0.00176 -0.00145
Ga8 0.00240 -0.00101 0.00031
Ga9 -0.00032 0.00062 0.00074
Ga10 -0.00100 -0.00148 0.00079
Ga11 0.00147 0.00030 -0.00122
Ga12 0.00039 -0.00141 -0.00055
Ga13 0.00612 -0.00576 -0.00110
Ga14 -0.00088 -0.00038 -0.00255
Ga15 -0.00063 -0.00036 0.00036
Ga16 -0.00202 -0.00084 -0.00001
Ga17 0.00148 -0.00018 -0.00081
Ga18 -0.00006 0.00142 -0.00044
Ga19 0.00002 0.00128 -0.00082
Ga20 -0.00181 0.00101 0.00388
Ga21 -0.00193 0.00018 -0.00059
Ga22 -0.00215 0.00213 0.00289
Ga23 -0.00036 0.00003 -0.00215
Ga24 0.00410 -0.00305 0.00210
Ga25 0.00012 0.00160 0.00174
Ga26 -0.00812 -0.00990 0.00388
Ga27 0.00222 0.00349 0.00007
Ga28 0.00042 -0.00166 0.00089
Ga29 -0.00409 -0.00701 0.00335
Ga30 0.00691 -0.00719 -0.00177
Ga31 -0.00024 0.00015 0.00070
Ga32 0.00090 -0.00136 -0.00045
Zn1 0.00047 -0.00011 -0.00007
Zn2 0.00130 -0.00086 -0.00058
Zn3 0.00024 -0.00126 0.00099
Zn4 -0.00149 0.00060 0.00017
Zn5 0.00140 -0.00034 0.00046
Zn6 0.00056 -0.00013 -0.00067
Zn7 -0.01541 0.05997 -0.04389
Zn8 0.00191 -0.00005 -0.00048
Zn9 -0.00109 0.00163 0.00316
Zn10 -0.00019 -0.00049 0.00149
Zn11 0.00142 -0.00021 0.00189
Zn12 0.00182 -0.00021 -0.00060

Zn7 moved by 0.00148 0.00497 0.01407; energy -181670.329909
Co1 -0.00056 0.00273 -0.00029
Co2 -0.00270 0.00050 -0.00036
Co3 0.00585 -0.01294 0.02088
Co4 0.00766 -0.01476 0.02175
Ga1 0.00126 0.00083 -0.00169
Ga2 -0.00258 0.00001 0.00018
Ga3 -0.00071 -0.00005 0.00062
Ga4 -0.00049 -0.00074 -0.00021
Ga5 0.00414 0.00718 0.00950
Ga6 -0.00067 0.00029 -0.00028
Ga7 -0.00166 -0.00065 -0.00119
Ga8 0.00196 -0.00114 0.00020
Ga9 -0.00040 0.00074 0.00026
Ga10 0.00068 0.00046 0.00034
Ga11 0.00144 0.00025 -0.00203
Ga12 0.00143 0.00017 -0.00055
Ga13 -0.00052 0.00070 -0.00039
Ga14 0.00547 0.00581 0.01168
Ga15 -0.00105 -0.00062 -0.00084
Ga16 -0.00153 -0.00040 0.00077
Ga17 0.00148 -0.00053 -0.00074
Ga18 -0.00051 0.00113 -0.00024
Ga19 -0.00009 0.00114 -0.00066
Ga20 -0.00420 -0.00164 0.00532
Ga21 -0.00181 0.00036 -0.00103
Ga22 -0.00466 -0.00053 0.00491
Ga23 -0.00110 -0.00015 -0.00155
Ga24 0.00398 -0.00277 0.00254
Ga25 0.00294 -0.00125 0.00018
Ga26 -0.00082 -0.00240 -0.00209
Ga27 0.00555 0.00027 -0.00171
Ga28 0.00086 -0.00080 0.00087
Ga29 0.00042 -0.00302 -0.00083
Ga30 0.00059 -0.00045 -0.00126
Ga31 -0.00030 0.00020 0.00034
Ga32 0.00063 -0.00117 -0.00019
Zn1 -0.00063 -0.00022 0.00000
Zn2 0.00133 -0.00051 -0.00103
Zn3 0.00061 -0.00129 0.00106
Zn4 -0.00158 0.00077 -0.00023
Zn5 0.00068 -0.00053 0.00048
Zn6 0.00108 0.00003 -0.00048
Zn7 -0.02465 0.02378 -0.06863
Zn8 0.00146 0.00111 -0.00020
Zn9 -0.00123 0.00162 0.00267
Zn10 0.00007 -0.00047 0.00223
Zn11 0.00103 -0.00057 0.00235
Zn12 0.00182 -0.00045 -0.00042

Zn7 moved by -0.00148 -0.00497 -0.01407; energy -181670.329953
Co1 -0.00114 0.00140 -0.00145
Co2 -0.00347 -0.00019 -0.00163
Co3 -0.00819 0.01637 -0.02510
Co4 -0.00469 0.01038 -0.01537
Ga1 0.00090 0.00158 -0.00180
Ga2 -0.00133 0.00031 0.00127
Ga3 -0.00114 0.00035 0.00038
Ga4 -0.00012 -0.00117 -0.00033
Ga5 -0.00579 -0.00454 -0.01068
Ga6 -0.00073 -0.00001 -0.00089
Ga7 -0.00086 -0.00162 -0.00137
Ga8 0.00268 -0.00077 0.00142
Ga9 -0.00062 0.00066 0.00115
Ga10 -0.00134 -0.00171 0.00157
Ga11 0.00125 0.00059 -0.00084
Ga12 -0.00036 -0.00166 0.00026
Ga13 0.00107 0.00101 0.00118
Ga14 -0.00548 -0.00699 -0.01110
Ga15 -0.00131 -0.00013 -0.00172
Ga16 -0.00115 0.00107 -0.00091
Ga17 0.00126 0.00001 -0.00070
Ga18 -0.00023 0.00146 -0.00041
Ga19 0.00024 0.00145 -0.00099
Ga20 0.00405 0.00048 -0.00312
Ga21 -0.00154 -0.00016 -0.00091
Ga22 0.00364 0.00185 -0.00435
Ga23 -0.00027 0.00033 -0.00173
Ga24 0.00101 -0.00169 0.00030
Ga25 -0.00467 0.00060 0.00133
Ga26 -0.00023 0.00213 0.00131
Ga27 -0.00332 0.00249 0.00015
Ga28 0.00061 -0.00113 0.00077
Ga29 0.00111 0.00113 0.00148
Ga30 0.00194 0.00036 0.00090
Ga31 0.00024 -0.00062 0.00020
Ga32 -0.00148 0.00006 -0.00180
Zn1 0.00057 -0.00032 -0.00009
Zn2 0.00096 -0.00107 -0.00041
Zn3 0.00031 -0.00109 0.00092
Zn4 -0.00185 0.00038 0.00026
Zn5 0.00147 -0.00038 0.00060
Zn6 0.00068 -0.00001 -0.00069
Zn7 0.02305 -0.02342 0.06902
Zn8 0.00194 -0.00018 -0.00051
Zn9 -0.00146 0.00157 0.00169
Zn10 0.00050 0.00110 0.00081
Zn11 0.00137 -0.00002 0.00251
Zn12 0.00193 -0.00022 -0.00058

Zn8 moved by 0.01500 -0.00001 0.00003; energy -181670.329750
Co1 -0.00039 0.00221 -0.00139
Co2 0.02359 -0.00873 0.00832
Co3 -0.00083 0.00100 -0.00207
Co4 0.00143 -0.00161 0.00340
Ga1 0.01289 -0.00897 -0.01960
Ga2 -0.00141 -0.00067 0.00243
Ga3 0.00964 0.00770 -0.00086
Ga4 0.00330 0.00157 0.01485
Ga5 -0.00088 0.00093 -0.00109
Ga6 -0.00035 0.00030 -0.00033
Ga7 -0.00056 -0.00141 -0.00139
Ga8 0.00227 -0.00075 -0.00011
Ga9 0.00046 0.00079 0.00095
Ga10 0.01355 -0.00099 -0.00689
Ga11 -0.00416 -0.00202 -0.00022
Ga12 0.00020 -0.00075 -0.00017
Ga13 0.00045 0.00101 0.00042
Ga14 0.00799 -0.03016 0.00014
Ga15 -0.00129 -0.00042 -0.00164
Ga16 -0.00136 0.00026 -0.00078
Ga17 0.00238 0.00009 -0.00021
Ga18 -0.00100 0.00135 -0.00052
Ga19 -0.00009 0.00207 -0.00093
Ga20 0.00025 0.00015 0.00090
Ga21 -0.00172 0.00053 -0.00112
Ga22 -0.00039 0.00104 0.00051
Ga23 -0.00052 0.00015 -0.00063
Ga24 0.00222 -0.00264 0.00114
Ga25 -0.00089 -0.00038 0.00092
Ga26 -0.00031 0.00035 0.00031
Ga27 0.00087 0.00160 -0.00038
Ga28 0.00069 -0.00232 0.00261
Ga29 0.00164 -0.00143 -0.00018
Ga30 0.00258 0.00245 0.00866
Ga31 0.00069 -0.00231 -0.00050
Ga32 0.00046 -0.00057 -0.00118
Zn1 0.01295 0.00881 -0.00096
Zn2 0.00160 -0.00066 -0.00121
Zn3 0.00058 -0.00122 0.00113
Zn4 -0.00248 0.00080 0.00015
Zn5 0.00109 -0.00050 0.00045
Zn6 0.00068 0.00004 -0.00059
Zn7 -0.00094 0.00005 -0.00002
Zn8 -0.08684 0.03278 -0.00861
Zn9 -0.00129 0.00147 0.00244
Zn10 0.00029 0.00006 0.00172
Zn11 0.00128 -0.00033 0.00264
Zn12 0.00171 -0.00076 -0.00049

Zn8 moved by -0.01500 0.00001 -0.00003; energy -181670.329657
Co1 -0.00130 0.00195 -0.00032
Co2 -0.03131 0.00995 -0.01108
Co3 -0.00111 0.00145 -0.00133
Co4 0.00119 -0.00192 0.00230
Ga1 -0.01118 0.01174 0.01681
Ga2 -0.00248 0.00100 -0.00094
Ga3 -0.01110 -0.00690 0.00191
Ga4 -0.00398 -0.00344 -0.01519
Ga5 -0.00050 0.00191 0.00041
Ga6 -0.00104 -0.00001 -0.00085
Ga7 -0.00195 -0.00085 -0.00117
Ga8 0.00234 -0.00116 0.00170
Ga9 -0.00147 0.00059 0.00046
Ga10 -0.01365 -0.00037 0.00829
Ga11 0.00685 0.00268 -0.00251
Ga12 0.00090 -0.00072 -0.00013
Ga13 0.00015 0.00060 0.00036
Ga14 -0.00836 0.02814 -0.00015
Ga15 -0.00107 -0.00032 -0.00091
Ga16 -0.00133 0.00040 0.00064
Ga17 0.00036 -0.00057 -0.00122
Ga18 0.00028 0.00123 -0.00014
Ga19 0.00023 0.00051 -0.00073
Ga20 -0.00028 -0.00124 0.00122
Ga21 -0.00164 -0.00033 -0.00081
Ga22 -0.00072 0.00023 0.00014
Ga23 -0.00086 0.00002 -0.00266
Ga24 0.00277 -0.00182 0.00171
Ga25 -0.00080 -0.00030 0.00056
Ga26 -0.00080 -0.00071 -0.00105
Ga27 0.00132 0.00117 -0.00115
Ga28 0.00075 0.00039 -0.00100
Ga29 -0.00006 -0.00042 0.00079
Ga30 -0.00011 -0.00244 -0.00915
Ga31 -0.00076 0.00189 0.00105
Ga32 -0.00131 -0.00054 -0.00081
Zn1 -0.01366 -0.00985 0.00092
Zn2 0.00068 -0.00092 -0.00024
Zn3 0.00034 -0.00115 0.00086
Zn4 -0.00093 0.00036 -0.00011
Zn5 0.00106 -0.00041 0.00063
Zn6 0.00108 -0.00004 -0.00058
Zn7 -0.00065 0.00047 0.00031
Zn8 0.09205 -0.03236 0.00823
Zn9 -0.00140 0.00171 0.00191
Zn10 0.00029 0.00057 0.00132
Zn11 0.00111 -0.00026 0.00224
Zn12 0.00205 0.00008 -0.00052

Zn8 moved by 0.00071 0.01498 -0.00013; energy -181670.329727
Co1 -0.00126 0.00199 -0.00141
Co2 -0.01617 0.00543 -0.00488
Co3 -0.00062 0.00159 -0.00085
Co4 0.00171 -0.00235 0.00200
Ga1 -0.00539 0.00099 0.00553
Ga2 -0.00339 0.00066 -0.00052
Ga3 0.00728 0.00762 0.00148
Ga4 0.00143 -0.00157 0.00828
Ga5 -0.00095 0.00151 -0.00058
Ga6 -0.00097 -0.00042 -0.00086
Ga7 -0.00112 -0.00112 -0.00103
Ga8 0.00214 -0.00097 0.00103
Ga9 -0.00088 0.00039 0.00190
Ga10 -0.00272 -0.00450 0.00340
Ga11 0.00181 0.02848 -0.02474
Ga12 0.00011 -0.00047 -0.00020
Ga13 0.00057 0.00113 0.00079
Ga14 -0.02380 0.04396 0.00015
Ga15 -0.00114 -0.00123 -0.00074
Ga16 -0.00086 0.00158 -0.00072
Ga17 0.00198 0.00026 -0.00002
Ga18 -0.00033 0.00122 -0.00071
Ga19 -0.00032 0.00133 -0.00074
Ga20 0.00053 0.00186 0.00115
Ga21 -0.00161 -0.00001 -0.00093
Ga22 -0.00012 0.00079 0.00028
Ga23 -0.00022 0.00009 -0.00154
Ga24 0.00214 -0.00225 0.00117
Ga25 -0.00109 -0.00073 0.00080
Ga26 -0.00052 0.00025 -0.00001
Ga27 0.00165 0.00067 -0.00198
Ga28 0.00054 -0.00035 0.00022
Ga29 0.00109 -0.00099 0.00023
Ga30 0.00107 -0.00149 0.00118
Ga31 -0.00065 0.00304 -0.00006
Ga32 -0.00002 0.00074 -0.00104
Zn1 0.00782 0.00295 -0.00047
Zn2 0.00096 -0.00025 -0.00177
Zn3 0.00052 -0.00117 0.00061
Zn4 -0.00187 0.00101 -0.00081
Zn5 0.00126 -0.00019 0.00054
Zn6 0.00095 -0.00017 -0.00050
Zn7 -0.00070 0.00075 0.00064
Zn8 0.02921 -0.09091 0.01094
Zn9 -0.00160 0.00155 0.00186
Zn10 0.00028 0.00024 0.00143
Zn11 0.00131 -0.00041 0.00232
Zn12 0.00195 -0.00052 -0.00082

Zn8 moved by -0.00071 -0.01498 0.00013; energy -181670.329661
Co1 -0.00044 0.00215 -0.00030
Co2 0.00986 -0.00522 0.00283
Co3 -0.00131 0.00085 -0.00257
Co4 0.00094 -0.00126 0.00369
Ga1 0.00753 0.00129 -0.00899
Ga2 -0.00054 -0.00032 0.00198
Ga3 -0.00870 -0.00712 -0.00043
Ga4 -0.00206 -0.00046 -0.00883
Ga5 -0.00044 0.00134 -0.00009
Ga6 -0.00043 0.00070 -0.00031
Ga7 -0.00140 -0.00114 -0.00153
Ga8 0.00248 -0.00095 0.00056
Ga9 -0.00015 0.00100 -0.00048
Ga10 0.00199 0.00323 -0.00141
Ga11 0.00084 -0.02644 0.02064
Ga12 0.00098 -0.00100 -0.00011
Ga13 0.00003 0.00049 0.00000
Ga14 0.02519 -0.04790 -0.00013
Ga15 -0.00122 0.00050 -0.00182
Ga16 -0.00182 -0.00083 0.00059
Ga17 0.00077 -0.00076 -0.00140
Ga18 -0.00039 0.00137 0.00006
Ga19 0.00046 0.00127 -0.00091
Ga20 -0.00056 -0.00296 0.00097
Ga21 -0.00174 0.00021 -0.00101
Ga22 -0.00100 0.00047 0.00038
Ga23 -0.00115 0.00010 -0.00174
Ga24 0.00285 -0.00221 0.00167
Ga25 -0.00059 0.00006 0.00068
Ga26 -0.00058 -0.00062 -0.00074
Ga27 0.00052 0.00210 0.00046
Ga28 0.00093 -0.00159 0.00141
Ga29 0.00047 -0.00085 0.00040
Ga30 0.00140 0.00154 -0.00149
Ga31 0.00057 -0.00343 0.00063
Ga32 -0.00085 -0.00184 -0.00094
Zn1 -0.00814 -0.00352 0.00038
Zn2 0.00133 -0.00132 0.00032
Zn3 0.00040 -0.00121 0.00138
Zn4 -0.00155 0.00015 0.00083
Zn5 0.00089 -0.00071 0.00055
Zn6 0.00082 0.00017 -0.00067
Zn7 -0.00088 -0.00024 -0.00034
Zn8 -0.02742 0.09319 -0.01061
Zn9 -0.00109 0.00164 0.00249
Zn10 0.00029 0.00039 0.00161
Zn11 0.00108 -0.00018 0.00256
Zn12 0.00180 -0.00015 -0.00018

Zn8 moved by 0.00148 0.00497 0.01407; energy -181670.329940
Co1 -0.00095 0.00165 -0.00081
Co2 0.00354 -0.00199 -0.00004
Co3 0.00034 0.00057 -0.00166
Co4 0.00134 -0.00061 0.00282
Ga1 -0.01348 0.00734 0.00755
Ga2 -0.00096 -0.00118 0.00160
Ga3 0.00491 0.00503 -0.00192
Ga4 0.01281 0.00684 0.03029
Ga5 -0.00113 0.00131 -0.00012
Ga6 -0.00044 0.00017 -0.00075
Ga7 -0.00100 -0.00103 -0.00138
Ga8 0.00123 -0.00225 0.00470
Ga9 0.00003 0.00044 0.00050
Ga10 -0.00602 -0.00060 0.00547
Ga11 -0.00042 -0.01254 0.00295
Ga12 0.00034 -0.00068 0.00014
Ga13 0.00026 0.00085 0.00042
Ga14 -0.00694 0.01069 -0.00382
Ga15 -0.00108 -0.00041 -0.00098
Ga16 -0.00124 0.00109 -0.00043
Ga17 0.00228 -0.00121 -0.00116
Ga18 -0.00017 0.00142 -0.00063
Ga19 -0.00069 0.00198 -0.00037
Ga20 0.00005 -0.00033 0.00102
Ga21 -0.00173 -0.00031 -0.00080
Ga22 0.00008 0.00048 0.00003
Ga23 0.00039 0.00097 -0.00126
Ga24 0.00226 -0.00242 0.00128
Ga25 -0.00129 -0.00016 0.00057
Ga26 -0.00046 -0.00079 -0.00015
Ga27 0.00149 0.00099 -0.00092
Ga28 0.00072 -0.00139 0.00176
Ga29 0.00007 -0.00028 0.00163
Ga30 0.00604 0.00426 0.01094
Ga31 -0.00059 0.00031 -0.00016
Ga32 -0.00036 -0.00025 -0.00100
Zn1 0.00340 0.00101 -0.00182
Zn2 0.00090 -0.00130 -0.00064
Zn3 0.00055 -0.00119 0.00108
Zn4 -0.00244 0.00081 -0.00142
Zn5 0.00122 -0.00029 0.00035
Zn6 0.00069 -0.00008 -0.00076
Zn7 -0.00076 0.00053 0.00040
Zn8 -0.00435 -0.01782 -0.05647
Zn9 -0.00186 0.00048 0.00104
Zn10 0.00025 0.00025 0.00139
Zn11 0.00137 -0.00018 0.00241
Zn12 0.00178 -0.00021 -0.00088

Zn8 moved by -0.00148 -0.00497 -0.01407; energy -181670.329936
Co1 -0.00075 0.00249 -0.00090
Co2 -0.00966 0.00231 -0.00189
Co3 -0.00229 0.00186 -0.00180
Co4 0.00127 -0.00296 0.00288
Ga1 0.01505 -0.00474 -0.01077
Ga2 -0.00297 0.00154 -0.00015
Ga3 -0.00668 -0.00469 0.00286
Ga4 -0.01246 -0.00824 -0.02894
Ga5 -0.00025 0.00154 -0.00053
Ga6 -0.00094 0.00011 -0.00041
Ga7 -0.00152 -0.00123 -0.00117
Ga8 0.00337 0.00032 -0.00305
Ga9 -0.00105 0.00096 0.00090
Ga10 0.00553 -0.00066 -0.00352
Ga11 0.00313 0.01344 -0.00568
Ga12 0.00075 -0.00080 -0.00045
Ga13 0.00035 0.00076 0.00036
Ga14 0.00662 -0.01196 0.00395
Ga15 -0.00128 -0.00033 -0.00156
Ga16 -0.00145 -0.00041 0.00029
Ga17 0.00047 0.00071 -0.00026
Ga18 -0.00056 0.00117 -0.00001
Ga19 0.00083 0.00062 -0.00127
Ga20 -0.00009 -0.00077 0.00110
Ga21 -0.00161 0.00051 -0.00113
Ga22 -0.00121 0.00079 0.00063
Ga23 -0.00176 -0.00081 -0.00203
Ga24 0.00274 -0.00203 0.00157
Ga25 -0.00039 -0.00050 0.00091
Ga26 -0.00065 0.00044 -0.00059
Ga27 0.00069 0.00179 -0.00060
Ga28 0.00074 -0.00056 -0.00013
Ga29 0.00150 -0.00157 -0.00105
Ga30 -0.00392 -0.00437 -0.01191
Ga31 0.00052 -0.00075 0.00071
Ga32 -0.00048 -0.00086 -0.00099
Zn1 -0.00342 -0.00150 0.00177
Zn2 0.00140 -0.00027 -0.00083
Zn3 0.00037 -0.00118 0.00090
Zn4 -0.00098 0.00036 0.00144
Zn5 0.00093 -0.00062 0.00074
Zn6 0.00107 0.00009 -0.00041
Zn7 -0.00083 -0.00001 -0.00011
Zn8 0.00738 0.01784 0.05381
Zn9 -0.00082 0.00269 0.00331
Zn10 0.00032 0.00037 0.00165
Zn11 0.00102 -0.00041 0.00246
Zn12 0.00197 -0.00046 -0.00012

Zn9 moved by 0.01500 -0.00001 0.00003; energy -181670.330135
Co1 -0.00097 0.00221 -0.00077
Co2 -0.00230 -0.00003 -0.00028
Co3 -0.00127 0.00273 -0.00206
Co4 0.00184 -0.00190 0.00280
Ga1 0.00134 0.00224 -0.00007
Ga2 -0.00179 0.00010 0.00097
Ga3 -0.00115 0.00033 0.00148
Ga4 -0.00099 -0.00531 -0.00352
Ga5 -0.00472 -0.00047 -0.00095
Ga6 -0.00090 -0.00016 -0.00084
Ga7 -0.00142 -0.00098 -0.00122
Ga8 0.00515 0.00299 0.00247
Ga9 -0.00070 0.00067 0.00102
Ga10 -0.00058 -0.00066 0.00080
Ga11 0.00187 0.00073 -0.00143
Ga12 0.00050 -0.00070 -0.00012
Ga13 0.00019 0.00077 0.00033
Ga14 -0.00018 -0.00093 -0.00010
Ga15 -0.00134 -0.00025 -0.00145
Ga16 -0.00149 -0.00020 0.00034
Ga17 0.00904 0.00852 -0.01453
Ga18 -0.00191 0.00141 -0.00080
Ga19 -0.00104 0.00026 0.00229
Ga20 -0.00005 -0.00064 0.00099
Ga21 -0.00189 0.00040 -0.00034
Ga22 0.00859 -0.00291 0.00525
Ga23 0.00755 0.00453 -0.00047
Ga24 0.01073 -0.01014 -0.01199
Ga25 -0.00069 -0.00060 -0.00037
Ga26 -0.00077 -0.00006 -0.00047
Ga27 0.00104 0.00150 -0.00089
Ga28 0.00063 -0.00100 0.00076
Ga29 0.00208 0.00005 0.00261
Ga30 0.00136 0.00011 0.00009
Ga31 0.00035 0.00023 0.00015
Ga32 -0.00029 -0.00076 -0.00083
Zn1 0.00010 -0.00041 0.00021
Zn2 0.00149 -0.00169 -0.00097
Zn3 0.00057 -0.00107 0.00103
Zn4 -0.00057 -0.00081 -0.00007
Zn5 0.00091 0.00046 0.00050
Zn6 0.00082 -0.00027 -0.00066
Zn7 -0.00056 -0.00001 0.00033
Zn8 0.00176 0.00020 -0.00082
Zn9 -0.03321 -0.00144 0.01769
Zn10 -0.00050 0.00295 0.00242
Zn11 0.00138 -0.00011 0.00237
Zn12 0.00201 0.00011 -0.00087

Zn9 moved by -0.01500 0.00001 -0.00003; energy -181670.330131
Co1 -0.00073 0.00194 -0.00095
Co2 -0.00386 0.00032 -0.00173
Co3 -0.00075 -0.00029 -0.00145
Co4 0.00078 -0.00166 0.00290
Ga1 0.00080 0.00014 -0.00344
Ga2 -0.00210 0.00022 0.00049
Ga3 -0.00069 -0.00004 -0.00049
Ga4 0.00029 0.00341 0.00297
Ga5 0.00336 0.00344 0.00023
Ga6 -0.00049 0.00045 -0.00034
Ga7 -0.00111 -0.00127 -0.00133
Ga8 -0.00050 -0.00499 -0.00090
Ga9 -0.00033 0.00071 0.00039
Ga10 -0.00009 -0.00061 0.00113
Ga11 0.00082 0.00012 -0.00145
Ga12 0.00060 -0.00077 -0.00020
Ga13 0.00042 0.00084 0.00046
Ga14 -0.00013 -0.00048 0.00007
Ga15 -0.00103 -0.00050 -0.00110
Ga16 -0.00119 0.00088 -0.00050
Ga17 -0.00624 -0.00882 0.01262
Ga18 0.00118 0.00115 0.00015
Ga19 0.00123 0.00237 -0.00405
Ga20 0.00001 -0.00046 0.00112
Ga21 -0.00147 -0.00020 -0.00159
Ga22 -0.00946 0.00404 -0.00432
Ga23 -0.00939 -0.00428 -0.00293
Ga24 -0.00599 0.00602 0.01536
Ga25 -0.00100 -0.00007 0.00182
Ga26 -0.00034 -0.00030 -0.00026
Ga27 0.00114 0.00129 -0.00063
Ga28 0.00084 -0.00094 0.00088
Ga29 -0.00051 -0.00191 -0.00200
Ga30 0.00112 -0.00009 -0.00045
Ga31 -0.00040 -0.00064 0.00041
Ga32 -0.00055 -0.00035 -0.00116
Zn1 -0.00016 -0.00014 -0.00030
Zn2 0.00080 0.00010 -0.00047
Zn3 0.00035 -0.00130 0.00096
Zn4 -0.00290 0.00193 0.00009
Zn5 0.00124 -0.00137 0.00059
Zn6 0.00093 0.00028 -0.00051
Zn7 -0.00103 0.00053 -0.00005
Zn8 0.00165 0.00072 0.00011
Zn9 0.03114 0.00416 -0.01312
Zn10 0.00101 -0.00235 0.00062
Zn11 0.00100 -0.00048 0.00249
Zn12 0.00174 -0.00077 -0.00013

Zn9 moved by 0.00071 0.01498 -0.00013; energy -181670.330163
Co1 -0.00116 0.00165 -0.00077
Co2 -0.00273 0.00063 -0.00037
Co3 0.00091 0.00138 -0.00136
Co4 0.00132 -0.00145 0.00265
Ga1 0.00208 0.00094 -0.00055
Ga2 -0.00149 -0.00031 0.00110
Ga3 -0.00117 -0.00024 0.00092
Ga4 -0.00408 0.00090 0.00980
Ga5 -0.00038 0.01080 -0.01212
Ga6 -0.00166 0.00040 -0.00107
Ga7 -0.00154 -0.00128 -0.00107
Ga8 0.01210 0.01114 0.00405
Ga9 -0.00099 0.00037 0.00052
Ga10 -0.00016 -0.00081 0.00089
Ga11 0.00133 0.00058 -0.00134
Ga12 0.00103 -0.00097 -0.00010
Ga13 0.00048 0.00091 0.00052
Ga14 -0.00023 0.00014 0.00011
Ga15 -0.00101 -0.00161 -0.00144
Ga16 -0.00076 0.00049 0.00082
Ga17 0.00977 0.00243 -0.01126
Ga18 -0.00132 0.00326 -0.00021
Ga19 -0.00225 0.00339 -0.00467
Ga20 -0.00031 -0.00064 0.00132
Ga21 -0.00089 0.00004 -0.00114
Ga22 -0.00279 -0.00115 -0.00102
Ga23 -0.00260 -0.00154 -0.00128
Ga24 -0.00872 0.00016 0.01013
Ga25 -0.00089 -0.00009 -0.00047
Ga26 -0.00081 -0.00015 -0.00008
Ga27 0.00128 0.00126 -0.00059
Ga28 0.00085 -0.00096 0.00057
Ga29 0.00155 -0.00084 0.00193
Ga30 0.00085 0.00031 0.00000
Ga31 -0.00034 -0.00032 0.00062
Ga32 -0.00060 -0.00050 -0.00092
Zn1 0.00011 -0.00024 -0.00005
Zn2 0.00148 -0.00181 -0.00064
Zn3 0.00060 -0.00079 0.00090
Zn4 -0.00202 0.00079 0.00015
Zn5 0.00117 0.00011 0.00058
Zn6 0.00093 -0.00025 -0.00047
Zn7 -0.00098 0.00023 0.00020
Zn8 0.00159 0.00040 -0.00150
Zn9 -0.00566 -0.03478 0.00013
Zn10 0.00342 0.00820 0.00497
Zn11 0.00141 -0.00043 0.00231
Zn12 0.00325 0.00025 -0.00068

Zn9 moved by -0.00071 -0.01498 0.00013; energy -181670.330029
Co1 -0.00055 0.00248 -0.00093
Co2 -0.00344 -0.00034 -0.00164
Co3 -0.00287 0.00105 -0.00224
Co4 0.00129 -0.00209 0.00304
Ga1 0.00008 0.00148 -0.00294
Ga2 -0.00239 0.00062 0.00036
Ga3 -0.00067 0.00053 0.00006
Ga4 0.00358 -0.00286 -0.01068
Ga5 -0.00100 -0.00839 0.01196
Ga6 0.00026 -0.00011 -0.00010
Ga7 -0.00098 -0.00098 -0.00145
Ga8 -0.00793 -0.01391 -0.00270
Ga9 -0.00004 0.00101 0.00087
Ga10 -0.00052 -0.00045 0.00105
Ga11 0.00136 0.00027 -0.00154
Ga12 0.00008 -0.00048 -0.00023
Ga13 0.00012 0.00071 0.00026
Ga14 -0.00008 -0.00156 -0.00014
Ga15 -0.00134 0.00086 -0.00111
Ga16 -0.00195 0.00019 -0.00096
Ga17 -0.00693 -0.00307 0.00962
Ga18 0.00055 -0.00065 -0.00044
Ga19 0.00233 -0.00080 0.00290
Ga20 0.00027 -0.00046 0.00078
Ga21 -0.00247 0.00018 -0.00078
Ga22 0.00163 0.00245 0.00165
Ga23 0.00128 0.00173 -0.00200
Ga24 0.01358 -0.00469 -0.00718
Ga25 -0.00079 -0.00058 0.00192
Ga26 -0.00030 -0.00021 -0.00065
Ga27 0.00090 0.00153 -0.00093
Ga28 0.00062 -0.00099 0.00107
Ga29 0.00001 -0.00102 -0.00133
Ga30 0.00162 -0.00029 -0.00035
Ga31 0.00028 -0.00009 -0.00007
Ga32 -0.00025 -0.00061 -0.00106
Zn1 -0.00016 -0.00030 -0.00004
Zn2 0.00082 0.00024 -0.00079
Zn3 0.00031 -0.00158 0.00109
Zn4 -0.00141 0.00037 -0.00012
Zn5 0.00097 -0.00104 0.00052
Zn6 0.00083 0.00028 -0.00069
Zn7 -0.00060 0.00029 0.00008
Zn8 0.00182 0.00051 0.00081
Zn9 0.00329 0.03906 0.00446
Zn10 -0.00271 -0.00720 -0.00165
Zn11 0.00099 -0.00016 0.00256
Zn12 0.00053 -0.00092 -0.00032

Zn9 moved by 0.00148 0.00497 0.01407; energy -181670.329750
Co1 -0.00144 0.00179 -0.00078
Co2 -0.00240 0.00021 -0.00030
Co3 0.00380 0.00324 0.03392
Co4 0.00155 -0.00112 0.00280
Ga1 0.00285 0.00209 0.00043
Ga2 -0.00131 -0.00008 0.00096
Ga3 -0.00070 0.00041 -0.00020
Ga4 -0.00654 0.01022 0.01575
Ga5 -0.00236 -0.00777 0.00094
Ga6 -0.00153 -0.00011 -0.00066
Ga7 -0.00155 -0.00054 -0.00099
Ga8 0.00841 0.00698 0.00121
Ga9 -0.00082 0.00033 0.00074
Ga10 -0.00054 -0.00074 0.00075
Ga11 0.00103 0.00041 -0.00158
Ga12 0.00084 -0.00052 0.00009
Ga13 0.00033 0.00083 0.00040
Ga14 -0.00020 0.00043 0.00006
Ga15 -0.00129 -0.00128 -0.00131
Ga16 -0.00088 0.00052 -0.00086
Ga17 -0.01015 -0.00849 0.01143
Ga18 -0.00096 0.00035 -0.00067
Ga19 0.00283 -0.00297 0.00318
Ga20 -0.00027 -0.00041 0.00111
Ga21 -0.00070 -0.00040 -0.00074
Ga22 0.00653 -0.00243 0.00150
Ga23 0.00105 0.00085 -0.00136
Ga24 -0.01658 0.00708 0.01063
Ga25 -0.00272 -0.00148 0.00280
Ga26 -0.00074 -0.00043 -0.00052
Ga27 0.00134 0.00170 -0.00024
Ga28 0.00082 -0.00107 0.00077
Ga29 0.00368 0.00040 0.00308
Ga30 0.00002 0.00142 0.00184
Ga31 -0.00018 -0.00015 -0.00055
Ga32 -0.00007 -0.00084 -0.00053
Zn1 0.00013 -0.00043 0.00015
Zn2 0.00127 -0.00174 -0.00062
Zn3 0.00072 -0.00099 0.00096
Zn4 -0.00243 0.00120 0.00040
Zn5 0.00066 -0.00038 0.00050
Zn6 0.00101 -0.00018 -0.00030
Zn7 -0.00045 -0.00073 0.00099
Zn8 0.00193 0.00010 -0.00182
Zn9 0.00893 -0.01442 -0.08972
Zn10 0.00386 0.00974 0.00414
Zn11 0.00125 0.00004 0.00260
Zn12 0.00196 -0.00064 -0.00037

Zn9 moved by -0.00148 -0.00497 -0.01407; energy -181670.329656
Co1 -0.00027 0.00236 -0.00093
Co2 -0.00376 0.00009 -0.00171
Co3 -0.00545 -0.00078 -0.03448
Co4 0.00106 -0.00242 0.00287
Ga1 -0.00073 0.00031 -0.00394
Ga2 -0.00258 0.00042 0.00051
Ga3 -0.00114 -0.00014 0.00118
Ga4 0.00633 -0.01277 -0.01720
Ga5 0.00096 0.01052 -0.00164
Ga6 0.00014 0.00039 -0.00053
Ga7 -0.00098 -0.00172 -0.00156
Ga8 -0.00390 -0.00916 0.00045
Ga9 -0.00022 0.00103 0.00067
Ga10 -0.00015 -0.00053 0.00119
Ga11 0.00166 0.00045 -0.00130
Ga12 0.00026 -0.00095 -0.00040
Ga13 0.00028 0.00079 0.00038
Ga14 -0.00011 -0.00184 -0.00010
Ga15 -0.00107 0.00054 -0.00124
Ga16 -0.00182 0.00016 0.00072
Ga17 0.01317 0.00825 -0.01313
Ga18 0.00023 0.00223 0.00002
Ga19 -0.00271 0.00565 -0.00494
Ga20 0.00023 -0.00068 0.00100
Ga21 -0.00266 0.00060 -0.00119
Ga22 -0.00750 0.00362 -0.00084
Ga23 -0.00243 -0.00065 -0.00188
Ga24 0.02096 -0.01125 -0.00752
Ga25 0.00100 0.00080 -0.00132
Ga26 -0.00037 0.00007 -0.00022
Ga27 0.00084 0.00109 -0.00128
Ga28 0.00065 -0.00087 0.00088
Ga29 -0.00206 -0.00222 -0.00243
Ga30 0.00244 -0.00138 -0.00211
Ga31 0.00012 -0.00024 0.00111
Ga32 -0.00078 -0.00027 -0.00146
Zn1 -0.00018 -0.00012 -0.00024
Zn2 0.00103 0.00017 -0.00084
Zn3 0.00019 -0.00139 0.00102
Zn4 -0.00100 -0.00005 -0.00038
Zn5 0.00149 -0.00051 0.00058
Zn6 0.00076 0.00020 -0.00086
Zn7 -0.00112 0.00123 -0.00066
Zn8 0.00150 0.00081 0.00112
Zn9 -0.01210 0.01759 0.09192
Zn10 -0.00316 -0.00871 -0.00096
Zn11 0.00114 -0.00064 0.00227
Zn12 0.00179 -0.00004 -0.00064

Zn10 moved by 0.01500 -0.00001 0.00003; energy -181670.329996
Co1 0.00021 0.00122 -0.00066
Co2 -0.00281 0.00046 -0.00022
Co3 -0.00125 0.00469 -0.00507
Co4 0.00109 -0.00223 0.00340
Ga1 0.00093 0.00096 -0.00159
Ga2 -0.00113 0.00074 -0.00009
Ga3 -0.00085 0.00001 0.00044
Ga4 -0.00010 -0.00103 -0.00014
Ga5 -0.00029 0.00247 -0.00037
Ga6 -0.00062 0.00049 -0.00080
Ga7 -0.00037 -0.00125 -0.00124
Ga8 0.00225 -0.00098 0.00063
Ga9 0.00129 0.00779 0.00465
Ga10 -0.00057 -0.00050 -0.00016
Ga11 0.00121 0.00009 -0.00141
Ga12 0.00036 -0.00067 0.00026
Ga13 0.00057 0.00098 0.00033
Ga14 -0.00001 -0.00083 0.00012
Ga15 -0.00146 -0.00054 -0.00082
Ga16 -0.00112 0.00045 -0.00024
Ga17 0.00132 -0.00011 -0.00136
Ga18 0.00158 -0.00339 0.01250
Ga19 0.00041 0.00115 -0.00002
Ga20 -0.00025 -0.00084 0.00093
Ga21 0.00827 0.00081 -0.00010
Ga22 -0.00003 -0.00036 0.00040
Ga23 -0.00012 -0.00034 -0.00215
Ga24 0.02009 0.00576 0.00110
Ga25 -0.00091 -0.00042 0.00097
Ga26 -0.00065 -0.00015 -0.00036
Ga27 0.00118 0.00117 -0.00114
Ga28 0.00033 -0.00128 0.00086
Ga29 0.01268 -0.01343 0.02028
Ga30 0.00119 0.00005 -0.00270
Ga31 -0.00011 -0.00002 0.00010
Ga32 -0.00027 -0.00042 -0.00146
Zn1 -0.00018 -0.00028 -0.00004
Zn2 0.00117 -0.00060 -0.00059
Zn3 0.00042 -0.00081 0.00038
Zn4 -0.00189 0.00026 0.00023
Zn5 0.00095 -0.00088 0.00054
Zn6 0.00636 -0.01290 -0.00327
Zn7 -0.00071 0.00072 -0.00026
Zn8 0.00170 0.00045 -0.00039
Zn9 -0.00208 0.00472 0.00490
Zn10 -0.05213 0.00828 -0.02204
Zn11 -0.00002 -0.00050 0.00291
Zn12 0.00439 0.00107 -0.00726

Zn10 moved by -0.01500 0.00001 -0.00003; energy -181670.329970
Co1 -0.00190 0.00295 -0.00106
Co2 -0.00335 -0.00015 -0.00178
Co3 -0.00056 -0.00220 0.00165
Co4 0.00153 -0.00132 0.00230
Ga1 0.00123 0.00143 -0.00191
Ga2 -0.00275 -0.00040 0.00156
Ga3 -0.00099 0.00028 0.00056
Ga4 -0.00051 -0.00088 -0.00040
Ga5 -0.00112 0.00040 -0.00029
Ga6 -0.00078 -0.00021 -0.00037
Ga7 -0.00215 -0.00101 -0.00132
Ga8 0.00237 -0.00094 0.00097
Ga9 -0.00238 -0.00630 -0.00315
Ga10 -0.00011 -0.00078 0.00208
Ga11 0.00148 0.00076 -0.00147
Ga12 0.00074 -0.00079 -0.00057
Ga13 0.00003 0.00064 0.00045
Ga14 -0.00030 -0.00057 -0.00015
Ga15 -0.00089 -0.00020 -0.00173
Ga16 -0.00157 0.00023 0.00010
Ga17 0.00141 -0.00040 -0.00009
Ga18 -0.00222 0.00606 -0.01329
Ga19 -0.00026 0.00144 -0.00163
Ga20 0.00020 -0.00026 0.00118
Ga21 -0.01099 -0.00033 -0.00177
Ga22 -0.00110 0.00164 0.00025
Ga23 -0.00127 0.00050 -0.00114
Ga24 -0.01584 -0.01079 0.00183
Ga25 -0.00078 -0.00024 0.00049
Ga26 -0.00045 -0.00021 -0.00038
Ga27 0.00100 0.00163 -0.00038
Ga28 0.00114 -0.00066 0.00080
Ga29 -0.01086 0.01115 -0.01899
Ga30 0.00131 -0.00001 0.00234
Ga31 0.00003 -0.00039 0.00043
Ga32 -0.00057 -0.00069 -0.00052
Zn1 0.00013 -0.00026 -0.00005
Zn2 0.00113 -0.00098 -0.00085
Zn3 0.00050 -0.00153 0.00159
Zn4 -0.00154 0.00088 -0.00021
Zn5 0.00121 -0.00002 0.00054
Zn6 -0.00462 0.01328 0.00212
Zn7 -0.00087 -0.00020 0.00054
Zn8 0.00170 0.00046 -0.00032
Zn9 -0.00056 -0.00154 -0.00053
Zn10 0.05224 -0.00771 0.02467
Zn11 0.00241 -0.00009 0.00194
Zn12 -0.00048 -0.00167 0.00593

Zn10 moved by 0.00071 0.01498 -0.00013; energy -181670.329694
Co1 -0.00040 0.00298 -0.00085
Co2 -0.00294 0.00105 -0.00031
Co3 0.00169 0.02360 -0.01100
Co4 0.00111 -0.00229 0.00307
Ga1 0.00075 0.00123 -0.00188
Ga2 -0.00209 0.00032 0.00091
Ga3 -0.00095 0.00052 0.00086
Ga4 -0.00002 -0.00096 -0.00032
Ga5 0.00058 0.00368 0.00003
Ga6 -0.00089 0.00227 -0.00153
Ga7 -0.00123 0.00076 -0.00097
Ga8 0.00291 -0.00184 -0.00004
Ga9 0.00360 0.00976 0.01019
Ga10 0.00090 -0.00026 0.00151
Ga11 0.00165 0.00074 -0.00157
Ga12 0.00112 -0.00051 -0.00034
Ga13 0.00120 0.00135 0.00025
Ga14 -0.00010 -0.00103 0.00000
Ga15 -0.00129 -0.00029 -0.00127
Ga16 -0.00138 0.00011 0.00016
Ga17 0.00105 -0.00038 -0.00127
Ga18 -0.00474 0.00443 -0.01546
Ga19 0.00118 0.00109 -0.00033
Ga20 -0.00042 -0.00048 0.00114
Ga21 0.00091 0.00180 -0.00001
Ga22 -0.00375 0.00472 0.00097
Ga23 -0.00179 0.00051 -0.00179
Ga24 0.01483 0.00040 0.00085
Ga25 0.00035 0.00032 0.00034
Ga26 -0.00095 0.00035 -0.00056
Ga27 0.00104 0.00152 -0.00067
Ga28 0.00070 -0.00119 0.00074
Ga29 -0.01388 0.00060 -0.01430
Ga30 0.00263 -0.00020 -0.00379
Ga31 -0.00005 -0.00010 0.00046
Ga32 -0.00029 -0.00036 -0.00106
Zn1 0.00000 0.00012 -0.00045
Zn2 0.00136 -0.00056 -0.00076
Zn3 0.00108 -0.00063 0.00086
Zn4 -0.00183 0.00019 -0.00016
Zn5 0.00034 -0.00020 0.00076
Zn6 -0.01389 0.02112 0.00218
Zn7 -0.00140 0.00109 -0.00092
Zn8 0.00145 0.00039 -0.00037
Zn9 0.00117 0.00913 0.00898
Zn10 0.00656 -0.08388 0.02746
Zn11 0.00124 -0.00059 0.00320
Zn12 0.00284 -0.00043 -0.00295

Zn10 moved by -0.00071 -0.01498 0.00013; energy -181670.329789
Co1 -0.00127 0.00122 -0.00085
Co2 -0.00323 -0.00075 -0.00170
Co3 -0.00403 -0.02298 0.00867
Co4 0.00150 -0.00127 0.00264
Ga1 0.00141 0.00116 -0.00160
Ga2 -0.00179 0.00001 0.00056
Ga3 -0.00090 -0.00022 0.00014
Ga4 -0.00061 -0.00096 -0.00023
Ga5 -0.00199 -0.00086 -0.00068
Ga6 -0.00047 -0.00193 0.00032
Ga7 -0.00127 -0.00298 -0.00159
Ga8 0.00170 -0.00005 0.00163
Ga9 -0.00431 -0.00792 -0.00820
Ga10 -0.00159 -0.00102 0.00042
Ga11 0.00104 0.00011 -0.00131
Ga12 -0.00003 -0.00094 0.00004
Ga13 -0.00060 0.00026 0.00052
Ga14 -0.00022 -0.00038 -0.00003
Ga15 -0.00108 -0.00043 -0.00128
Ga16 -0.00131 0.00056 -0.00031
Ga17 0.00168 -0.00014 -0.00016
Ga18 0.00389 -0.00192 0.01453
Ga19 -0.00102 0.00150 -0.00133
Ga20 0.00038 -0.00062 0.00096
Ga21 -0.00420 -0.00164 -0.00191
Ga22 0.00268 -0.00350 -0.00032
Ga23 0.00043 -0.00033 -0.00148
Ga24 -0.01016 -0.00487 0.00201
Ga25 -0.00208 -0.00103 0.00116
Ga26 -0.00016 -0.00071 -0.00018
Ga27 0.00114 0.00127 -0.00085
Ga28 0.00076 -0.00075 0.00090
Ga29 0.01568 -0.00234 0.01515
Ga30 -0.00016 0.00024 0.00344
Ga31 -0.00001 -0.00031 0.00008
Ga32 -0.00055 -0.00074 -0.00092
Zn1 -0.00006 -0.00067 0.00036
Zn2 0.00094 -0.00103 -0.00068
Zn3 -0.00017 -0.00172 0.00112
Zn4 -0.00161 0.00096 0.00019
Zn5 0.00182 -0.00070 0.00033
Zn6 0.01472 -0.01992 -0.00327
Zn7 -0.00017 -0.00060 0.00124
Zn8 0.00196 0.00051 -0.00034
Zn9 -0.00401 -0.00637 -0.00495
Zn10 -0.00470 0.08506 -0.02588
Zn11 0.00115 0.00000 0.00167
Zn12 0.00088 -0.00028 0.00198

Zn10 moved by 0.00148 0.00497 0.01407; energy -181670.329979
Co1 -0.00283 0.00141 -0.00047
Co2 -0.00252 0.00082 -0.00082
Co3 -0.00346 -0.00036 0.00082
Co4 0.00105 -0.00215 0.00162
Ga1 0.00121 0.00081 -0.00154
Ga2 -0.00206 0.00007 0.00060
Ga3 -0.00122 0.00083 0.00101
Ga4 -0.00031 -0.00118 -0.00022
Ga5 -0.00029 0.00158 -0.00039
Ga6 -0.00085 0.00010 -0.00023
Ga7 -0.00169 -0.00039 -0.00117
Ga8 0.00244 -0.00122 0.00077
Ga9 0.00395 0.01289 0.01135
Ga10 -0.00064 -0.00145 0.00004
Ga11 0.00214 0.00167 -0.00023
Ga12 0.00084 -0.00074 -0.00045
Ga13 0.00108 0.00156 0.00079
Ga14 -0.00018 -0.00085 0.00005
Ga15 -0.00073 0.00039 -0.00211
Ga16 -0.00142 0.00041 0.00033
Ga17 0.00048 0.00097 0.00062
Ga18 0.00747 -0.00974 0.01810
Ga19 0.00141 0.00229 0.00151
Ga20 0.00043 -0.00063 0.00127
Ga21 0.00213 0.00130 -0.00265
Ga22 -0.00144 0.00169 0.00003
Ga23 -0.00114 0.00071 -0.00100
Ga24 0.00655 -0.00149 -0.00083
Ga25 -0.00104 -0.00007 0.00126
Ga26 -0.00061 0.00034 -0.00028
Ga27 0.00090 0.00120 -0.00060
Ga28 0.00055 -0.00101 0.00062
Ga29 0.01801 -0.01407 0.01428
Ga30 -0.00069 -0.00152 0.00266
Ga31 -0.00009 -0.00020 -0.00038
Ga32 -0.00101 -0.00019 -0.00091
Zn1 -0.00009 -0.00039 -0.00012
Zn2 0.00151 -0.00125 -0.00073
Zn3 0.00062 -0.00123 0.00098
Zn4 -0.00165 0.00020 0.00000
Zn5 0.00077 -0.00027 0.00056
Zn6 -0.00303 0.00425 -0.00322
Zn7 -0.00051 0.00059 0.00041
Zn8 0.00181 0.00034 -0.00048
Zn9 0.00025 0.00733 0.00602
Zn10 -0.02432 -0.00193 -0.05218
Zn11 0.00117 0.00014 0.00134
Zn12 -0.00296 -0.00155 0.00396

Zn10 moved by -0.00148 -0.00497 -0.01407; energy -181670.329965
Co1 0.00114 0.00277 -0.00124
Co2 -0.00364 -0.00052 -0.00116
Co3 0.00154 0.00297 -0.00432
Co4 0.00156 -0.00141 0.00405
Ga1 0.00096 0.00158 -0.00195
Ga2 -0.00182 0.00026 0.00088
Ga3 -0.00061 -0.00054 -0.00003
Ga4 -0.00031 -0.00073 -0.00033
Ga5 -0.00110 0.00127 -0.00027
Ga6 -0.00054 0.00017 -0.00093
Ga7 -0.00082 -0.00187 -0.00139
Ga8 0.00218 -0.00068 0.00082
Ga9 -0.00460 -0.01071 -0.00943
Ga10 -0.00002 0.00016 0.00189
Ga11 0.00054 -0.00081 -0.00259
Ga12 0.00025 -0.00073 0.00013
Ga13 -0.00048 0.00006 0.00000
Ga14 -0.00013 -0.00056 -0.00007
Ga15 -0.00163 -0.00113 -0.00046
Ga16 -0.00125 0.00028 -0.00046
Ga17 0.00226 -0.00151 -0.00206
Ga18 -0.00863 0.01302 -0.01955
Ga19 -0.00130 0.00030 -0.00319
Ga20 -0.00047 -0.00046 0.00083
Ga21 -0.00547 -0.00110 0.00068
Ga22 0.00031 -0.00041 0.00064
Ga23 -0.00024 -0.00054 -0.00229
Ga24 -0.00148 -0.00291 0.00371
Ga25 -0.00065 -0.00060 0.00021
Ga26 -0.00049 -0.00068 -0.00045
Ga27 0.00127 0.00159 -0.00092
Ga28 0.00092 -0.00093 0.00102
Ga29 -0.01597 0.01179 -0.01341
Ga30 0.00312 0.00154 -0.00298
Ga31 0.00002 -0.00022 0.00091
Ga32 0.00016 -0.00091 -0.00107
Zn1 0.00003 -0.00015 0.00002
Zn2 0.00078 -0.00034 -0.00071
Zn3 0.00029 -0.00114 0.00101
Zn4 -0.00179 0.00095 0.00001
Zn5 0.00138 -0.00063 0.00053
Zn6 0.00474 -0.00425 0.00193
Zn7 -0.00108 -0.00007 -0.00011
Zn8 0.00160 0.00057 -0.00023
Zn9 -0.00303 -0.00452 -0.00181
Zn10 0.02432 0.00152 0.05572
Zn11 0.00121 -0.00073 0.00351
Zn12 0.00696 0.00099 -0.00512

Zn11 moved by 0.01500 -0.00001 0.00003; energy -181670.329949
Co1 -0.00042 0.00238 -0.00098
Co2 -0.00328 -0.00002 -0.00075
Co3 -0.00110 0.00101 -0.00178
Co4 0.00552 -0.00115 0.00374
Ga1 0.00107 0.00028 -0.00199
Ga2 -0.00190 0.00105 0.00086
Ga3 -0.00119 0.00030 0.00044
Ga4 0.00000 -0.00131 -0.00047
Ga5 -0.00096 0.00132 -0.00010
Ga6 0.00196 0.00179 0.00067
Ga7 -0.00086 -0.00092 -0.00054
Ga8 0.00269 -0.00100 0.00092
Ga9 -0.00027 0.00055 0.00100
Ga10 -0.00047 -0.00074 0.00106
Ga11 0.00135 0.00050 -0.00143
Ga12 0.00036 -0.00037 0.00029
Ga13 0.00031 0.00078 0.00018
Ga14 -0.00080 -0.00095 0.00008
Ga15 0.01352 -0.00219 0.00089
Ga16 -0.00164 -0.00095 -0.00061
Ga17 0.00109 0.00097 -0.00146
Ga18 0.02389 -0.00544 0.01890
Ga19 0.00228 -0.00813 -0.00320
Ga20 0.00487 0.00356 -0.00948
Ga21 -0.00167 -0.00014 -0.00295
Ga22 -0.00001 0.00067 0.00067
Ga23 -0.00097 0.00135 -0.00174
Ga24 0.00236 -0.00232 0.00199
Ga25 -0.00081 -0.00037 0.00081
Ga26 -0.00031 -0.00053 -0.00089
Ga27 0.00185 0.00122 -0.00048
Ga28 0.00055 -0.00084 0.00053
Ga29 0.00124 -0.00085 -0.00008
Ga30 0.00126 0.00007 -0.00025
Ga31 -0.00030 0.00018 -0.00034
Ga32 0.00208 0.00222 0.01159
Zn1 0.00005 -0.00006 -0.00011
Zn2 0.00190 0.01230 -0.00001
Zn3 -0.00064 -0.00401 -0.00402
Zn4 -0.00185 0.00073 0.00026
Zn5 0.00126 -0.00010 0.00069
Zn6 0.00118 -0.00014 0.00032
Zn7 -0.00083 0.00003 0.00005
Zn8 0.00179 0.00057 -0.00022
Zn9 -0.00116 0.00179 0.00214
Zn10 -0.00093 0.00042 0.00158
Zn11 -0.06952 -0.01638 0.00158
Zn12 0.01747 0.01288 -0.01737

Zn11 moved by -0.01500 0.00001 -0.00003; energy -181670.329735
Co1 -0.00130 0.00176 -0.00074
Co2 -0.00287 0.00031 -0.00126
Co3 -0.00082 0.00144 -0.00162
Co4 -0.00289 -0.00241 0.00191
Ga1 0.00109 0.00212 -0.00151
Ga2 -0.00199 -0.00071 0.00060
Ga3 -0.00065 -0.00001 0.00055
Ga4 -0.00062 -0.00061 -0.00007
Ga5 -0.00043 0.00153 -0.00056
Ga6 -0.00341 -0.00147 -0.00184
Ga7 -0.00166 -0.00133 -0.00199
Ga8 0.00193 -0.00089 0.00069
Ga9 -0.00076 0.00083 0.00041
Ga10 -0.00021 -0.00053 0.00088
Ga11 0.00134 0.00035 -0.00144
Ga12 0.00073 -0.00109 -0.00060
Ga13 0.00031 0.00084 0.00061
Ga14 0.00049 -0.00044 -0.00013
Ga15 -0.01693 0.00157 -0.00373
Ga16 -0.00106 0.00160 0.00044
Ga17 0.00168 -0.00152 0.00002
Ga18 -0.02357 0.00756 -0.01855
Ga19 -0.00216 0.01055 0.00155
Ga20 -0.00489 -0.00450 0.01129
Ga21 -0.00166 0.00034 0.00101
Ga22 -0.00111 0.00060 -0.00001
Ga23 -0.00038 -0.00114 -0.00153
Ga24 0.00264 -0.00215 0.00085
Ga25 -0.00086 -0.00030 0.00066
Ga26 -0.00081 0.00016 0.00015
Ga27 0.00032 0.00157 -0.00104
Ga28 0.00093 -0.00111 0.00111
Ga29 0.00033 -0.00100 0.00069
Ga30 0.00121 -0.00004 -0.00009
Ga31 0.00023 -0.00058 0.00089
Ga32 -0.00279 -0.00341 -0.01378
Zn1 -0.00011 -0.00049 0.00003
Zn2 0.00022 -0.01378 -0.00146
Zn3 0.00165 0.00161 0.00596
Zn4 -0.00158 0.00043 -0.00023
Zn5 0.00089 -0.00080 0.00039
Zn6 0.00057 0.00014 -0.00148
Zn7 -0.00076 0.00048 0.00024
Zn8 0.00162 0.00035 -0.00050
Zn9 -0.00154 0.00139 0.00221
Zn10 0.00150 0.00021 0.00145
Zn11 0.07247 0.01672 0.00237
Zn12 -0.01433 -0.01418 0.01721

Zn11 moved by 0.00071 0.01498 -0.00013; energy -181670.329825
Co1 -0.00040 0.00266 -0.00150
Co2 -0.00321 0.00079 -0.00129
Co3 -0.00099 0.00097 -0.00108
Co4 -0.00053 -0.00122 0.00211
Ga1 0.00130 0.00101 -0.00245
Ga2 -0.00519 0.00146 -0.00096
Ga3 -0.00069 0.00011 -0.00018
Ga4 -0.00123 0.00036 -0.00051
Ga5 -0.00065 0.00167 -0.00042
Ga6 0.00044 0.00079 -0.00010
Ga7 -0.00095 -0.00092 -0.00102
Ga8 0.00194 -0.00165 0.00018
Ga9 -0.00023 0.00048 0.00061
Ga10 -0.00037 -0.00055 0.00071
Ga11 0.00118 0.00079 -0.00117
Ga12 0.00019 -0.00070 -0.00010
Ga13 0.00010 0.00089 0.00038
Ga14 -0.00074 -0.00079 -0.00024
Ga15 0.00080 -0.00176 -0.00149
Ga16 -0.00116 0.00072 0.00001
Ga17 0.00359 0.00114 -0.00035
Ga18 -0.00772 -0.00309 -0.00584
Ga19 -0.00661 0.01821 0.00102
Ga20 0.00553 0.00208 -0.00960
Ga21 -0.00148 0.00004 -0.00146
Ga22 -0.00053 0.00069 0.00018
Ga23 0.00026 0.00144 -0.00185
Ga24 0.00253 -0.00253 0.00139
Ga25 -0.00088 -0.00041 0.00086
Ga26 -0.00005 0.00008 -0.00009
Ga27 0.00113 0.00130 -0.00077
Ga28 0.00054 -0.00095 0.00078
Ga29 0.00098 -0.00059 0.00018
Ga30 0.00104 0.00023 -0.00044
Ga31 -0.00047 0.00131 0.00256
Ga32 0.00272 0.00057 0.01045
Zn1 -0.00012 0.00175 -0.00199
Zn2 0.01489 0.03526 0.00252
Zn3 -0.00203 0.00254 0.01414
Zn4 -0.00177 0.00069 0.00021
Zn5 0.00097 -0.00028 0.00025
Zn6 0.00138 0.00001 -0.00030
Zn7 -0.00062 0.00015 -0.00013
Zn8 0.00166 0.00035 -0.00019
Zn9 -0.00116 0.00146 0.00256
Zn10 0.00002 0.00003 0.00212
Zn11 -0.01923 -0.07302 0.00431
Zn12 0.01583 0.00644 -0.01201

Zn11 moved by -0.00071 -0.01498 0.00013; energy -181670.329831
Co1 -0.00131 0.00149 -0.00021
Co2 -0.00296 -0.00049 -0.00072
Co3 -0.00094 0.00149 -0.00231
Co4 0.00315 -0.00232 0.00359
Ga1 0.00088 0.00140 -0.00102
Ga2 0.00124 -0.00110 0.00244
Ga3 -0.00115 0.00020 0.00119
Ga4 0.00061 -0.00230 -0.00004
Ga5 -0.00074 0.00119 -0.00024
Ga6 -0.00186 -0.00050 -0.00109
Ga7 -0.00158 -0.00133 -0.00153
Ga8 0.00269 -0.00025 0.00142
Ga9 -0.00080 0.00090 0.00081
Ga10 -0.00032 -0.00071 0.00122
Ga11 0.00152 0.00005 -0.00170
Ga12 0.00091 -0.00077 -0.00022
Ga13 0.00051 0.00072 0.00041
Ga14 0.00043 -0.00060 0.00021
Ga15 -0.00310 0.00102 -0.00102
Ga16 -0.00155 -0.00007 -0.00015
Ga17 -0.00088 -0.00168 -0.00110
Ga18 0.00696 0.00574 0.00516
Ga19 0.00735 -0.01657 -0.00263
Ga20 -0.00543 -0.00324 0.01146
Ga21 -0.00186 0.00017 -0.00049
Ga22 -0.00060 0.00058 0.00049
Ga23 -0.00160 -0.00128 -0.00141
Ga24 0.00246 -0.00194 0.00144
Ga25 -0.00081 -0.00026 0.00060
Ga26 -0.00107 -0.00044 -0.00064
Ga27 0.00105 0.00150 -0.00074
Ga28 0.00093 -0.00099 0.00085
Ga29 0.00059 -0.00127 0.00044
Ga30 0.00143 -0.00021 0.00009
Ga31 0.00042 -0.00173 -0.00203
Ga32 -0.00360 -0.00152 -0.01253
Zn1 0.00004 -0.00225 0.00186
Zn2 -0.01172 -0.03464 -0.00379
Zn3 0.00285 -0.00481 -0.01175
Zn4 -0.00166 0.00046 -0.00018
Zn5 0.00119 -0.00061 0.00083
Zn6 0.00037 0.00000 -0.00087
Zn7 -0.00097 0.00037 0.00042
Zn8 0.00173 0.00056 -0.00053
Zn9 -0.00154 0.00171 0.00178
Zn10 0.00056 0.00059 0.00092
Zn11 0.02063 0.07085 -0.00003
Zn12 -0.01246 -0.00713 0.01135

Zn11 moved by 0.00148 0.00497 0.01407; energy -181670.329735
Co1 -0.00134 0.00143 -0.00193
Co2 -0.00296 0.00023 -0.00084
Co3 -0.00072 0.00129 -0.00130
Co4 0.00226 -0.00183 0.00534
Ga1 0.00106 0.00116 -0.00190
Ga2 -0.00390 0.00211 -0.00081
Ga3 -0.00100 0.00014 0.00019
Ga4 -0.00087 -0.00038 -0.00028
Ga5 -0.00049 0.00158 -0.00060
Ga6 0.00109 0.00154 -0.00075
Ga7 -0.00061 -0.00063 -0.00047
Ga8 0.00251 -0.00131 0.00089
Ga9 -0.00067 0.00051 0.00115
Ga10 -0.00014 -0.00050 0.00134
Ga11 0.00111 0.00085 -0.00120
Ga12 0.00005 -0.00054 0.00006
Ga13 0.00059 0.00054 -0.00001
Ga14 0.00025 -0.00042 -0.00028
Ga15 0.00366 -0.00113 -0.00068
Ga16 -0.00150 0.00001 -0.00019
Ga17 0.00166 0.00019 -0.00011
Ga18 0.01645 -0.00523 0.00895
Ga19 -0.00306 0.00492 -0.00272
Ga20 -0.00915 -0.00763 0.01367
Ga21 -0.00151 -0.00022 0.00170
Ga22 -0.00088 0.00040 0.00025
Ga23 -0.00061 0.00045 -0.00139
Ga24 0.00301 -0.00261 0.00105
Ga25 -0.00012 -0.00059 0.00038
Ga26 -0.00018 -0.00026 0.00108
Ga27 0.00073 0.00163 0.00058
Ga28 0.00072 -0.00070 0.00126
Ga29 0.00011 -0.00116 0.00020
Ga30 0.00142 -0.00024 -0.00025
Ga31 -0.00059 0.00130 0.00224
Ga32 0.01286 0.00953 0.03007
Zn1 -0.00026 -0.00046 0.00050
Zn2 0.00617 0.01315 -0.00328
Zn3 -0.00438 0.01148 0.02266
Zn4 -0.00199 0.00071 0.00022
Zn5 0.00110 -0.00049 0.00046
Zn6 0.00127 -0.00005 0.00112
Zn7 -0.00106 0.00073 -0.00018
Zn8 0.00188 0.00031 -0.00029
Zn9 -0.00132 0.00144 0.00251
Zn10 0.00055 0.00092 0.00035
Zn11 -0.01122 -0.02450 -0.08283
Zn12 -0.01001 -0.00767 0.00406

Zn11 moved by -0.00148 -0.00497 -0.01407; energy -181670.329666
Co1 -0.00038 0.00272 0.00026
Co2 -0.00320 0.00007 -0.00117
Co3 -0.00122 0.00117 -0.00210
Co4 0.00034 -0.00171 0.00032
Ga1 0.00111 0.00125 -0.00159
Ga2 0.00003 -0.00179 0.00229
Ga3 -0.00084 0.00016 0.00080
Ga4 0.00025 -0.00154 -0.00026
Ga5 -0.00090 0.00128 -0.00005
Ga6 -0.00248 -0.00123 -0.00045
Ga7 -0.00190 -0.00162 -0.00209
Ga8 0.00211 -0.00059 0.00071
Ga9 -0.00035 0.00088 0.00026
Ga10 -0.00054 -0.00076 0.00059
Ga11 0.00158 -0.00001 -0.00166
Ga12 0.00103 -0.00093 -0.00039
Ga13 0.00003 0.00107 0.00082
Ga14 -0.00057 -0.00099 0.00025
Ga15 -0.00606 0.00042 -0.00180
Ga16 -0.00119 0.00066 0.00003
Ga17 0.00108 -0.00070 -0.00133
Ga18 -0.01674 0.00756 -0.00953
Ga19 0.00324 -0.00233 0.00116
Ga20 0.00951 0.00691 -0.01194
Ga21 -0.00182 0.00042 -0.00363
Ga22 -0.00024 0.00087 0.00041
Ga23 -0.00075 -0.00026 -0.00189
Ga24 0.00199 -0.00187 0.00179
Ga25 -0.00156 -0.00009 0.00108
Ga26 -0.00092 -0.00011 -0.00186
Ga27 0.00144 0.00119 -0.00213
Ga28 0.00074 -0.00122 0.00039
Ga29 0.00144 -0.00071 0.00041
Ga30 0.00105 0.00027 -0.00009
Ga31 0.00054 -0.00173 -0.00171
Ga32 -0.01470 -0.01132 -0.03417
Zn1 0.00021 -0.00010 -0.00059
Zn2 -0.00382 -0.01455 0.00167
Zn3 0.00486 -0.01291 -0.01939
Zn4 -0.00143 0.00045 -0.00019
Zn5 0.00105 -0.00041 0.00063
Zn6 0.00048 0.00006 -0.00227
Zn7 -0.00053 -0.00022 0.00048
Zn8 0.00152 0.00060 -0.00043
Zn9 -0.00137 0.00173 0.00184
Zn10 0.00002 -0.00029 0.00270
Zn11 0.01422 0.02338 0.08897
Zn12 0.01362 0.00687 -0.00517

Zn12 moved by 0.01500 -0.00001 0.00003; energy -181670.329933
Co1 0.00020 0.00207 -0.00110
Co2 -0.00276 0.00083 -0.00102
Co3 -0.00080 0.00073 -0.00173
Co4 0.00201 -0.00150 0.00203
Ga1 0.00117 0.00147 -0.00154
Ga2 -0.00171 0.00120 0.00053
Ga3 -0.00078 -0.00022 0.00043
Ga4 -0.00028 -0.00176 -0.00031
Ga5 -0.00088 0.00156 -0.00035
Ga6 -0.00043 -0.00246 -0.00150
Ga7 -0.00136 -0.00188 -0.00156
Ga8 0.00255 -0.00105 0.00106
Ga9 0.00016 0.00111 -0.00034
Ga10 -0.00059 -0.00096 0.00060
Ga11 0.00142 0.00001 -0.00126
Ga12 0.00049 -0.00051 -0.00037
Ga13 0.00036 0.00072 0.00033
Ga14 -0.00065 -0.00059 0.00049
Ga15 -0.00212 -0.00625 0.00803
Ga16 -0.00072 0.00168 0.00011
Ga17 0.00559 0.01622 0.01042
Ga18 0.02758 -0.00321 -0.00067
Ga19 0.00156 0.00241 0.00002
Ga20 -0.00116 -0.00094 0.00184
Ga21 0.00354 0.00303 0.02128
Ga22 -0.00027 0.00086 0.00029
Ga23 0.00132 -0.00686 -0.00111
Ga24 0.00274 -0.00374 0.00325
Ga25 -0.00099 -0.00053 0.00124
Ga26 -0.00023 -0.00005 -0.00007
Ga27 0.00130 0.00143 -0.00103
Ga28 0.00059 -0.00119 0.00019
Ga29 0.00131 -0.00097 0.00022
Ga30 0.00121 -0.00002 -0.00052
Ga31 -0.00002 0.00010 -0.00018
Ga32 -0.00037 -0.00048 -0.00156
Zn1 0.00022 -0.00018 -0.00046
Zn2 0.00115 -0.00076 -0.00087
Zn3 0.00264 0.00303 0.00225
Zn4 -0.00133 0.00105 0.00018
Zn5 0.00113 -0.00021 0.00037
Zn6 0.00289 -0.00038 -0.00104
Zn7 -0.00068 0.00031 0.00006
Zn8 0.00153 0.00054 -0.00047
Zn9 -0.00120 0.00293 0.00178
Zn10 0.00264 0.00108 -0.00412
Zn11 0.01738 0.01323 -0.01690
Zn12 -0.06534 -0.02090 -0.01689

Zn12 moved by -0.01500 0.00001 -0.00003; energy -181670.329796
Co1 -0.00192 0.00209 -0.00061
Co2 -0.00341 -0.00053 -0.00098
Co3 -0.00115 0.00172 -0.00170
Co4 0.00059 -0.00204 0.00363
Ga1 0.00100 0.00092 -0.00196
Ga2 -0.00219 -0.00089 0.00096
Ga3 -0.00108 0.00051 0.00058
Ga4 -0.00035 -0.00016 -0.00023
Ga5 -0.00052 0.00129 -0.00031
Ga6 -0.00096 0.00277 0.00034
Ga7 -0.00115 -0.00038 -0.00099
Ga8 0.00207 -0.00086 0.00053
Ga9 -0.00118 0.00027 0.00175
Ga10 -0.00010 -0.00031 0.00133
Ga11 0.00127 0.00084 -0.00162
Ga12 0.00060 -0.00096 0.00006
Ga13 0.00024 0.00089 0.00046
Ga14 0.00033 -0.00082 -0.00051
Ga15 -0.00017 0.00562 -0.01074
Ga16 -0.00196 -0.00099 -0.00026
Ga17 -0.00273 -0.01710 -0.01207
Ga18 -0.03004 0.00626 -0.00009
Ga19 -0.00147 0.00014 -0.00171
Ga20 0.00113 -0.00016 0.00027
Ga21 -0.00702 -0.00278 -0.02283
Ga22 -0.00084 0.00041 0.00036
Ga23 -0.00274 0.00692 -0.00216
Ga24 0.00222 -0.00072 -0.00039
Ga25 -0.00070 -0.00016 0.00024
Ga26 -0.00088 -0.00030 -0.00067
Ga27 0.00088 0.00136 -0.00048
Ga28 0.00088 -0.00076 0.00143
Ga29 0.00028 -0.00088 0.00039
Ga30 0.00126 0.00005 0.00018
Ga31 -0.00006 -0.00052 0.00070
Ga32 -0.00048 -0.00062 -0.00039
Zn1 -0.00027 -0.00037 0.00037
Zn2 0.00115 -0.00083 -0.00059
Zn3 -0.00173 -0.00530 -0.00024
Zn4 -0.00210 0.00010 -0.00016
Zn5 0.00102 -0.00069 0.00071
Zn6 -0.00113 0.00044 -0.00007
Zn7 -0.00090 0.00021 0.00023
Zn8 0.00187 0.00037 -0.00024
Zn9 -0.00147 0.00022 0.00258
Zn10 -0.00222 -0.00054 0.00752
Zn11 -0.01443 -0.01321 0.02097
Zn12 0.07050 0.01947 0.01640

Zn12 moved by 0.00071 0.01498 -0.00013; energy -181670.329916
Co1 0.00027 0.00395 0.00233
Co2 -0.00268 0.00002 -0.00110
Co3 -0.00077 0.00251 -0.00223
Co4 0.00139 -0.00166 0.00444
Ga1 0.00145 0.00030 -0.00183
Ga2 -0.00157 0.00152 0.00055
Ga3 -0.00098 -0.00040 0.00047
Ga4 -0.00092 -0.00236 -0.00075
Ga5 -0.00078 0.00143 -0.00054
Ga6 -0.00117 0.00202 0.00078
Ga7 -0.00123 -0.00072 -0.00057
Ga8 0.00211 0.00078 0.00018
Ga9 -0.00015 0.00107 0.00075
Ga10 -0.00029 0.00003 0.00104
Ga11 0.00145 0.00029 -0.00146
Ga12 0.00041 -0.00069 0.00002
Ga13 0.00024 0.00079 0.00006
Ga14 0.00001 -0.00110 0.00013
Ga15 -0.00490 0.00344 -0.01374
Ga16 -0.00120 0.00028 0.00098
Ga17 0.02139 0.02464 0.02058
Ga18 -0.00573 -0.00167 0.00049
Ga19 0.00069 0.00104 0.00027
Ga20 -0.00097 -0.00064 0.00160
Ga21 0.00204 -0.00054 0.00845
Ga22 -0.00089 0.00105 0.00011
Ga23 -0.01010 0.01295 -0.00513
Ga24 0.00170 -0.00212 -0.00084
Ga25 -0.00085 0.00009 0.00072
Ga26 -0.00020 -0.00018 -0.00010
Ga27 0.00113 0.00157 -0.00065
Ga28 0.00059 -0.00092 0.00062
Ga29 0.00033 -0.00108 -0.00010
Ga30 0.00115 0.00006 -0.00009
Ga31 0.00015 0.00008 0.00066
Ga32 -0.00012 -0.00093 -0.00254
Zn1 0.00009 -0.00016 -0.00028
Zn2 0.00150 0.00008 -0.00095
Zn3 0.00267 0.00436 0.00385
Zn4 -0.00213 -0.00047 -0.00069
Zn5 0.00104 -0.00126 0.00041
Zn6 0.00000 0.00064 -0.00012
Zn7 -0.00084 0.00013 0.00007
Zn8 0.00128 0.00030 -0.00011
Zn9 -0.00090 0.00222 0.00159
Zn10 0.00183 0.00024 -0.00025
Zn11 0.01582 0.00648 -0.01003
Zn12 -0.02140 -0.05745 -0.00702

Zn12 moved by -0.00071 -0.01498 0.00013; energy -181670.329948
Co1 -0.00197 0.00019 -0.00404
Co2 -0.00349 0.00028 -0.00090
Co3 -0.00117 -0.00008 -0.00117
Co4 0.00122 -0.00189 0.00125
Ga1 0.00071 0.00209 -0.00166
Ga2 -0.00236 -0.00113 0.00091
Ga3 -0.00088 0.00071 0.00054
Ga4 0.00031 0.00047 0.00020
Ga5 -0.00061 0.00142 -0.00012
Ga6 -0.00022 -0.00173 -0.00193
Ga7 -0.00130 -0.00151 -0.00197
Ga8 0.00252 -0.00268 0.00143
Ga9 -0.00088 0.00030 0.00067
Ga10 -0.00039 -0.00130 0.00090
Ga11 0.00124 0.00055 -0.00142
Ga12 0.00068 -0.00078 -0.00033
Ga13 0.00036 0.00083 0.00073
Ga14 -0.00033 -0.00032 -0.00015
Ga15 0.00241 -0.00414 0.01083
Ga16 -0.00149 0.00040 -0.00113
Ga17 -0.01950 -0.02641 -0.02313
Ga18 0.00510 0.00417 -0.00109
Ga19 -0.00056 0.00155 -0.00192
Ga20 0.00094 -0.00045 0.00050
Ga21 -0.00549 0.00057 -0.01054
Ga22 -0.00022 0.00019 0.00055
Ga23 0.00914 -0.01347 0.00186
Ga24 0.00328 -0.00233 0.00370
Ga25 -0.00084 -0.00077 0.00075
Ga26 -0.00091 -0.00018 -0.00063
Ga27 0.00105 0.00122 -0.00087
Ga28 0.00088 -0.00103 0.00102
Ga29 0.00123 -0.00077 0.00072
Ga30 0.00132 -0.00003 -0.00025
Ga31 -0.00022 -0.00049 -0.00013
Ga32 -0.00073 -0.00020 0.00057
Zn1 -0.00014 -0.00038 0.00018
Zn2 0.00083 -0.00164 -0.00051
Zn3 -0.00151 -0.00626 -0.00169
Zn4 -0.00130 0.00160 0.00071
Zn5 0.00112 0.00034 0.00067
Zn6 0.00177 -0.00064 -0.00105
Zn7 -0.00075 0.00039 0.00022
Zn8 0.00213 0.00061 -0.00058
Zn9 -0.00180 0.00097 0.00276
Zn10 -0.00125 0.00043 0.00329
Zn11 -0.01305 -0.00704 0.01454
Zn12 0.02510 0.05834 0.00772

Zn12 moved by 0.00148 0.00497 0.01407; energy -181670.329681
Co1 0.00000 0.00359 0.00209
Co2 -0.00289 0.00055 -0.00119
Co3 -0.00144 0.00153 -0.00150
Co4 0.00051 -0.00167 0.00165
Ga1 0.00122 0.00113 -0.00180
Ga2 -0.00216 0.00042 0.00069
Ga3 -0.00090 -0.00052 0.00038
Ga4 -0.00070 -0.00216 -0.00010
Ga5 -0.00062 0.00155 -0.00033
Ga6 -0.00083 -0.00030 -0.00129
Ga7 -0.00084 -0.00083 -0.00092
Ga8 0.00230 -0.00064 0.00075
Ga9 -0.00058 0.00116 0.00241
Ga10 -0.00092 -0.00070 0.00135
Ga11 0.00171 0.00035 -0.00148
Ga12 0.00039 -0.00070 -0.00010
Ga13 0.00051 0.00084 0.00068
Ga14 -0.00006 -0.00043 -0.00008
Ga15 0.00457 -0.00844 0.01002
Ga16 -0.00043 0.00055 0.00188
Ga17 0.01876 0.02725 0.01675
Ga18 0.00134 -0.00069 -0.00348
Ga19 0.00061 0.00205 -0.00050
Ga20 0.00065 0.00004 0.00069
Ga21 0.01925 0.00790 0.04648
Ga22 -0.00076 0.00037 0.00042
Ga23 -0.00522 0.00336 -0.00490
Ga24 0.00322 -0.00308 0.00190
Ga25 -0.00052 -0.00074 0.00084
Ga26 -0.00047 0.00004 -0.00011
Ga27 0.00100 0.00119 -0.00016
Ga28 0.00033 -0.00037 0.00008
Ga29 0.00109 -0.00108 0.00149
Ga30 0.00141 -0.00041 -0.00024
Ga31 0.00001 0.00061 0.00121
Ga32 -0.00052 -0.00037 0.00146
Zn1 -0.00027 -0.00047 -0.00013
Zn2 0.00166 -0.00050 -0.00096
Zn3 0.00297 0.00400 0.00213
Zn4 -0.00212 0.00048 -0.00010
Zn5 0.00100 -0.00111 0.00065
Zn6 0.00014 0.00071 0.00044
Zn7 -0.00092 0.00032 0.00017
Zn8 0.00156 0.00011 -0.00056
Zn9 -0.00153 0.00177 0.00217
Zn10 -0.00534 -0.00169 0.00644
Zn11 -0.00893 -0.00704 0.00677
Zn12 -0.02727 -0.02795 -0.09207

Zn12 moved by -0.00148 -0.00497 -0.01407; energy -181670.329612
Co1 -0.00169 0.00055 -0.00378
Co2 -0.00327 -0.00024 -0.00082
Co3 -0.00052 0.00093 -0.00191
Co4 0.00209 -0.00187 0.00398
Ga1 0.00094 0.00125 -0.00169
Ga2 -0.00172 -0.00010 0.00079
Ga3 -0.00096 0.00081 0.00061
Ga4 0.00009 0.00027 -0.00045
Ga5 -0.00078 0.00130 -0.00033
Ga6 -0.00056 0.00056 0.00010
Ga7 -0.00169 -0.00141 -0.00163
Ga8 0.00232 -0.00128 0.00085
Ga9 -0.00046 0.00026 -0.00096
Ga10 0.00024 -0.00056 0.00060
Ga11 0.00096 0.00049 -0.00139
Ga12 0.00069 -0.00076 -0.00021
Ga13 0.00009 0.00078 0.00010
Ga14 -0.00026 -0.00100 0.00005
Ga15 -0.00718 0.00810 -0.01288
Ga16 -0.00227 0.00013 -0.00206
Ga17 -0.01675 -0.02921 -0.01875
Ga18 -0.00190 0.00326 0.00284
Ga19 -0.00048 0.00053 -0.00113
Ga20 -0.00067 -0.00113 0.00142
Ga21 -0.02114 -0.00734 -0.04555
Ga22 -0.00036 0.00090 0.00024
Ga23 0.00384 -0.00314 0.00164
Ga24 0.00176 -0.00140 0.00091
Ga25 -0.00117 0.00007 0.00063
Ga26 -0.00063 -0.00040 -0.00064
Ga27 0.00118 0.00160 -0.00135
Ga28 0.00114 -0.00159 0.00153
Ga29 0.00047 -0.00081 -0.00086
Ga30 0.00106 0.00044 -0.00011
Ga31 -0.00007 -0.00104 -0.00069
Ga32 -0.00034 -0.00075 -0.00345
Zn1 0.00023 -0.00007 0.00004
Zn2 0.00063 -0.00108 -0.00048
Zn3 -0.00196 -0.00616 -0.00018
Zn4 -0.00130 0.00066 0.00011
Zn5 0.00115 0.00021 0.00043
Zn6 0.00164 -0.00068 -0.00158
Zn7 -0.00067 0.00020 0.00012
Zn8 0.00184 0.00081 -0.00015
Zn9 -0.00115 0.00142 0.00218
Zn10 0.00567 0.00219 -0.00323
Zn11 0.01142 0.00657 -0.00179
Zn12 0.03051 0.02774 0.08884
```

The force constants are Φ(iα, jβ) = −ΔF(jβ)/Δu(iα), with the forces at rest taken off. In the first cell the force on Co1 changes by -0.18185 eV/Å along its shift, so its spring that way is 0.18185/0.015 = 12.123 eV/Å² from this one sense. The two senses are averaged, and symmetry supplies the other atoms.

An exact Φ is symmetric, and each row sums to zero over the atoms, since moving the whole crystal costs nothing. The raw one is asymmetric by 0.00017 eV/Å² in root mean square and 0.0028 at most, and its sums miss zero by up to 0.00051. Both faults were taken out. That repair, weighted by the masses and applied to a mode's eigenvector, measures the mode's noise, which is taken as no less than the root-mean-square asymmetry divided by the mode's mean mass, weighted by the squared displacements. For the lowest mode its size is 1.31e-05 eV/Å²/amu, which is worth 521.47 × √1.31e-05 = 1.9 cm⁻¹. A mode whose frequency is under its own noise can't be told from zero.

Each site's own block of Φ gives the springs that hold it when all other atoms stand still, and the frequencies at which it would rattle alone:

| Site | Atoms | Principal springs (eV/Å²) | Lone frequencies (cm⁻¹) |
| --- | --- | --- | --- |
| Co1 | 1 | 11.39 13.08 13.67 | 229 246 251 |
| Co2 | 1 | 10.89 12.24 12.88 | 224 238 244 |
| Co3 | 1 | 10.82 12.08 13.52 | 223 236 250 |
| Co4 | 1 | 10.46 11.65 13.34 | 220 232 248 |
| Ga1 | 1 | 1.94 2.61 7.74 | 87 101 174 |
| Ga2 | 1 | 3.39 4.97 7.90 | 115 139 176 |
| Ga3 | 1 | 3.98 4.48 8.91 | 125 132 186 |
| Ga4 | 1 | 4.02 5.41 6.79 | 125 145 163 |
| Ga5 | 1 | 4.31 4.65 10.55 | 130 135 203 |
| Ga6 | 1 | 4.20 5.33 6.61 | 128 144 161 |
| Ga7 | 1 | 3.87 5.01 10.36 | 123 140 201 |
| Ga8 | 1 | 4.21 5.26 7.62 | 128 143 172 |
| Ga9 | 1 | 3.83 4.75 11.42 | 122 136 211 |
| Ga10 | 1 | 3.15 4.57 12.16 | 111 133 218 |
| Ga11 | 1 | 4.08 4.43 11.64 | 126 131 213 |
| Ga12 | 1 | 3.26 4.57 12.75 | 113 134 223 |
| Ga13 | 1 | 1.93 2.63 14.13 | 87 101 235 |
| Ga14 | 1 | 3.87 5.06 10.13 | 123 140 199 |
| Ga15 | 1 | 2.76 3.34 8.18 | 104 114 179 |
| Ga16 | 1 | 3.14 4.48 9.34 | 111 132 191 |
| Ga17 | 1 | 3.83 4.92 7.79 | 122 138 174 |
| Ga18 | 1 | 3.63 4.72 7.92 | 119 136 176 |
| Ga19 | 1 | 3.08 5.44 7.39 | 110 146 170 |
| Ga20 | 1 | 3.60 5.11 8.27 | 118 141 180 |
| Ga21 | 1 | 4.07 5.83 9.84 | 126 151 196 |
| Ga22 | 1 | 3.05 4.87 8.25 | 109 138 179 |
| Ga23 | 1 | 3.33 5.75 6.13 | 114 150 155 |
| Ga24 | 1 | 3.70 4.05 10.67 | 120 126 204 |
| Ga25 | 1 | 3.93 4.38 11.40 | 124 131 211 |
| Ga26 | 1 | 2.89 4.27 13.15 | 106 129 226 |
| Ga27 | 1 | 3.65 4.23 11.36 | 119 128 210 |
| Ga28 | 1 | 1.91 2.42 13.50 | 86 97 229 |
| Ga29 | 1 | 3.15 4.14 12.74 | 111 127 223 |
| Ga30 | 1 | 1.90 2.68 12.27 | 86 102 219 |
| Ga31 | 1 | 3.77 4.91 11.42 | 121 138 211 |
| Ga32 | 1 | 4.47 4.67 10.75 | 132 135 205 |
| Zn1 | 1 | 2.01 4.29 7.78 | 91 134 180 |
| Zn2 | 1 | 3.44 4.45 7.54 | 120 136 177 |
| Zn3 | 1 | 1.47 2.54 6.74 | 78 103 167 |
| Zn4 | 1 | 3.41 3.95 6.85 | 119 128 169 |
| Zn5 | 1 | 2.38 3.86 7.31 | 99 127 174 |
| Zn6 | 1 | 2.07 4.53 7.23 | 93 137 173 |
| Zn7 | 1 | 1.19 1.88 8.66 | 70 88 190 |
| Zn8 | 1 | 3.85 4.01 8.46 | 126 129 188 |
| Zn9 | 1 | 1.82 2.54 6.72 | 87 103 167 |
| Zn10 | 1 | 2.11 3.94 7.39 | 94 128 175 |
| Zn11 | 1 | 3.63 5.84 6.15 | 123 156 160 |
| Zn12 | 1 | 2.74 4.66 7.07 | 107 139 171 |

#### The modes

Dividing Φ by the square roots of the two masses gives the dynamical matrix, whose eigenvalues are the squared frequencies. Three are the crystal's rigid translations, which leaves 141 optical modes. The matrix was first split by the point group's representations, so that each mode has a label however close two frequencies lie. By symmetry the optical modes are 141A, allowed in both Raman and infrared spectra.

For the highest mode the eigenvalue is 0.3424 eV/Å²/amu, and 521.47 × √0.3424 = 305.1 cm⁻¹. The number of atoms that take part is the inverse of the sum of the squares of their shares of the kinetic energy.

| Mode | cm⁻¹ | THz | Symmetry | Allowed in | Atoms taking part | Kinetic energy and motion |
| --- | --- | --- | --- | --- | --- | --- |
| 1 | 19.1 | 0.57 | A | Raman and infrared | 24.9 | Ga 79%, Zn 20% |
| 2 | 26.8 | 0.80 | A | Raman and infrared | 16.0 | Ga 73%, Zn 26% |
| 3 | 34.8 | 1.04 | A | Raman and infrared | 18.3 | Ga 76%, Zn 23% |
| 4 | 37.9 | 1.14 | A | Raman and infrared | 16.3 | Ga 77%, Zn 22% |
| 5 | 38.2 | 1.15 | A | Raman and infrared | 20.5 | Ga 55%, Zn 45% |
| 6 | 41.0 | 1.23 | A | Raman and infrared | 27.7 | Ga 70%, Zn 30% |
| 7 | 43.9 | 1.32 | A | Raman and infrared | 23.1 | Ga 73%, Zn 27% |
| 8 | 47.4 | 1.42 | A | Raman and infrared | 25.3 | Ga 72%, Zn 27% |
| 9 | 48.1 | 1.44 | A | Raman and infrared | 17.7 | Ga 62%, Zn 37% |
| 10 | 50.0 | 1.50 | A | Raman and infrared | 23.9 | Ga 66%, Zn 33% |
| 11 | 51.5 | 1.54 | A | Raman and infrared | 23.7 | Ga 74%, Zn 25% |
| 12 | 52.6 | 1.58 | A | Raman and infrared | 29.2 | Ga 61%, Zn 38% |
| 13 | 53.8 | 1.61 | A | Raman and infrared | 27.7 | Ga 67%, Zn 32% |
| 14 | 55.7 | 1.67 | A | Raman and infrared | 15.6 | Ga 81%, Zn 18% |
| 15 | 56.1 | 1.68 | A | Raman and infrared | 11.5 | Ga 62%, Zn 37% |
| 16 | 57.7 | 1.73 | A | Raman and infrared | 17.4 | Ga 67%, Zn 33% |
| 17 | 58.8 | 1.76 | A | Raman and infrared | 34.2 | Ga 74%, Zn 24% |
| 18 | 59.3 | 1.78 | A | Raman and infrared | 32.0 | Ga 75%, Zn 25% |
| 19 | 61.1 | 1.83 | A | Raman and infrared | 24.5 | Ga 69%, Zn 30% |
| 20 | 62.1 | 1.86 | A | Raman and infrared | 27.5 | Ga 71%, Zn 28% |
| 21 | 62.2 | 1.86 | A | Raman and infrared | 24.5 | Ga 65%, Zn 34% |
| 22 | 63.9 | 1.92 | A | Raman and infrared | 18.6 | Ga 63%, Zn 35% |
| 23 | 66.1 | 1.98 | A | Raman and infrared | 22.1 | Ga 60%, Zn 38% |
| 24 | 66.5 | 1.99 | A | Raman and infrared | 18.8 | Ga 57%, Zn 41% |
| 25 | 68.4 | 2.05 | A | Raman and infrared | 24.9 | Ga 66%, Zn 33% |
| 26 | 70.3 | 2.11 | A | Raman and infrared | 16.7 | Ga 66%, Zn 33% |
| 27 | 72.0 | 2.16 | A | Raman and infrared | 16.3 | Ga 80%, Zn 19% |
| 28 | 73.2 | 2.20 | A | Raman and infrared | 28.2 | Ga 61%, Zn 39% |
| 29 | 73.9 | 2.22 | A | Raman and infrared | 16.4 | Ga 71%, Zn 29% |
| 30 | 74.8 | 2.24 | A | Raman and infrared | 20.8 | Ga 71%, Zn 28% |
| 31 | 76.7 | 2.30 | A | Raman and infrared | 20.6 | Ga 55%, Zn 45% |
| 32 | 78.4 | 2.35 | A | Raman and infrared | 20.1 | Ga 73%, Zn 26% |
| 33 | 79.8 | 2.39 | A | Raman and infrared | 23.7 | Ga 83%, Zn 17% |
| 34 | 80.1 | 2.40 | A | Raman and infrared | 23.4 | Ga 66%, Zn 34% |
| 35 | 81.6 | 2.44 | A | Raman and infrared | 31.5 | Ga 74%, Zn 26% |
| 36 | 82.3 | 2.47 | A | Raman and infrared | 8.9 | Ga 70%, Zn 29% |
| 37 | 85.3 | 2.56 | A | Raman and infrared | 22.9 | Ga 68%, Zn 32% |
| 38 | 86.0 | 2.58 | A | Raman and infrared | 25.2 | Ga 70%, Zn 29% |
| 39 | 88.7 | 2.66 | A | Raman and infrared | 21.6 | Ga 64%, Zn 36% |
| 40 | 88.9 | 2.67 | A | Raman and infrared | 18.6 | Ga 66%, Zn 34% |
| 41 | 90.5 | 2.71 | A | Raman and infrared | 17.6 | Ga 78%, Zn 22% |
| 42 | 93.9 | 2.81 | A | Raman and infrared | 30.2 | Ga 65%, Zn 34% |
| 43 | 95.0 | 2.85 | A | Raman and infrared | 28.1 | Ga 65%, Zn 33% |
| 44 | 97.4 | 2.92 | A | Raman and infrared | 25.7 | Ga 58%, Zn 41% |
| 45 | 99.0 | 2.97 | A | Raman and infrared | 21.5 | Ga 70%, Zn 30% |
| 46 | 100.2 | 3.00 | A | Raman and infrared | 26.7 | Ga 66%, Zn 33% |
| 47 | 102.0 | 3.06 | A | Raman and infrared | 22.8 | Ga 75%, Zn 24% |
| 48 | 104.4 | 3.13 | A | Raman and infrared | 26.3 | Ga 75%, Zn 24% |
| 49 | 105.6 | 3.17 | A | Raman and infrared | 19.0 | Ga 77%, Zn 22% |
| 50 | 106.6 | 3.20 | A | Raman and infrared | 29.4 | Ga 66%, Zn 33% |
| 51 | 108.2 | 3.24 | A | Raman and infrared | 26.9 | Ga 66%, Zn 33% |
| 52 | 111.1 | 3.33 | A | Raman and infrared | 30.4 | Ga 75%, Zn 24% |
| 53 | 111.5 | 3.34 | A | Raman and infrared | 27.9 | Ga 82%, Zn 17% |
| 54 | 111.9 | 3.35 | A | Raman and infrared | 28.6 | Ga 73%, Zn 25% |
| 55 | 114.3 | 3.43 | A | Raman and infrared | 24.4 | Ga 56%, Zn 42% |
| 56 | 114.7 | 3.44 | A | Raman and infrared | 28.2 | Ga 71%, Zn 26% |
| 57 | 116.7 | 3.50 | A | Raman and infrared | 25.0 | Ga 75%, Zn 24% |
| 58 | 117.9 | 3.54 | A | Raman and infrared | 26.6 | Ga 68%, Zn 29% |
| 59 | 119.6 | 3.58 | A | Raman and infrared | 16.5 | Ga 79%, Zn 18% |
| 60 | 121.2 | 3.63 | A | Raman and infrared | 24.6 | Ga 75%, Zn 24% |
| 61 | 121.5 | 3.64 | A | Raman and infrared | 25.2 | Ga 71%, Zn 26% |
| 62 | 123.4 | 3.70 | A | Raman and infrared | 30.3 | Ga 70%, Zn 29% |
| 63 | 125.3 | 3.76 | A | Raman and infrared | 23.8 | Ga 77%, Zn 22% |
| 64 | 126.1 | 3.78 | A | Raman and infrared | 24.4 | Ga 75%, Zn 24% |
| 65 | 127.1 | 3.81 | A | Raman and infrared | 26.1 | Ga 66%, Zn 33% |
| 66 | 128.7 | 3.86 | A | Raman and infrared | 13.3 | Ga 51%, Zn 48% |
| 67 | 132.4 | 3.97 | A | Raman and infrared | 28.9 | Ga 69%, Zn 27% |
| 68 | 133.2 | 3.99 | A | Raman and infrared | 27.9 | Ga 66%, Zn 29% |
| 69 | 134.7 | 4.04 | A | Raman and infrared | 22.5 | Ga 77%, Zn 17% |
| 70 | 135.7 | 4.07 | A | Raman and infrared | 27.7 | Ga 67%, Zn 26% |
| 71 | 137.5 | 4.12 | A | Raman and infrared | 28.1 | Ga 72%, Zn 25% |
| 72 | 137.9 | 4.14 | A | Raman and infrared | 30.6 | Ga 72%, Zn 23% |
| 73 | 138.3 | 4.15 | A | Raman and infrared | 29.9 | Ga 63%, Zn 29% |
| 74 | 140.5 | 4.21 | A | Raman and infrared | 30.1 | Ga 65%, Zn 23% |
| 75 | 141.1 | 4.23 | A | Raman and infrared | 26.9 | Ga 66%, Zn 27% |
| 76 | 142.8 | 4.28 | A | Raman and infrared | 22.9 | Ga 76% |
| 77 | 143.1 | 4.29 | A | Raman and infrared | 27.2 | Ga 75%, Zn 20% |
| 78 | 145.0 | 4.35 | A | Raman and infrared | 26.6 | Ga 62%, Zn 25% |
| 79 | 145.9 | 4.37 | A | Raman and infrared | 31.5 | Ga 68%, Zn 24% |
| 80 | 146.8 | 4.40 | A | Raman and infrared | 27.9 | Ga 69%, Zn 22% |
| 81 | 147.7 | 4.43 | A | Raman and infrared | 30.8 | Ga 68%, Zn 20% |
| 82 | 150.8 | 4.52 | A | Raman and infrared | 28.9 | Ga 70%, Zn 22% |
| 83 | 151.0 | 4.53 | A | Raman and infrared | 30.7 | Ga 75%, Zn 19% |
| 84 | 153.9 | 4.61 | A | Raman and infrared | 28.8 | Ga 64%, Zn 32% |
| 85 | 154.9 | 4.64 | A | Raman and infrared | 27.8 | Ga 74%, Zn 21% |
| 86 | 157.3 | 4.71 | A | Raman and infrared | 22.1 | Ga 72%, Zn 23% |
| 87 | 158.9 | 4.76 | A | Raman and infrared | 24.2 | Ga 77%, Zn 20% |
| 88 | 162.4 | 4.87 | A | Raman and infrared | 29.6 | Ga 72%, Zn 25% |
| 89 | 162.9 | 4.88 | A | Raman and infrared | 32.8 | Ga 70%, Zn 23% |
| 90 | 166.3 | 4.99 | A | Raman and infrared | 28.5 | Ga 68%, Zn 25% |
| 91 | 167.0 | 5.01 | A | Raman and infrared | 19.2 | Ga 72%, Zn 25% |
| 92 | 168.6 | 5.05 | A | Raman and infrared | 30.4 | Ga 65%, Zn 31% |
| 93 | 170.7 | 5.12 | A | Raman and infrared | 29.9 | Ga 68%, Zn 29% |
| 94 | 172.2 | 5.16 | A | Raman and infrared | 20.2 | Ga 75%, Zn 21% |
| 95 | 173.9 | 5.21 | A | Raman and infrared | 26.6 | Ga 66%, Zn 31% |
| 96 | 174.6 | 5.23 | A | Raman and infrared | 32.6 | Ga 69%, Zn 28% |
| 97 | 175.2 | 5.25 | A | Raman and infrared | 17.8 | Ga 71%, Zn 28% |
| 98 | 176.3 | 5.29 | A | Raman and infrared | 25.9 | Ga 75%, Zn 21% |
| 99 | 178.2 | 5.34 | A | Raman and infrared | 17.4 | Ga 73%, Zn 24% |
| 100 | 181.1 | 5.43 | A | Raman and infrared | 27.5 | Ga 72%, Zn 26% |
| 101 | 182.1 | 5.46 | A | Raman and infrared | 23.8 | Ga 67%, Zn 29% |
| 102 | 183.1 | 5.49 | A | Raman and infrared | 27.2 | Ga 70%, Zn 27% |
| 103 | 185.9 | 5.57 | A | Raman and infrared | 21.2 | Ga 66%, Zn 29% |
| 104 | 188.2 | 5.64 | A | Raman and infrared | 29.9 | Ga 62%, Zn 33% |
| 105 | 189.1 | 5.67 | A | Raman and infrared | 16.9 | Ga 77%, Zn 19% |
| 106 | 191.1 | 5.73 | A | Raman and infrared | 22.7 | Ga 63%, Zn 32% |
| 107 | 194.0 | 5.82 | A | Raman and infrared | 23.0 | Ga 67%, Zn 29% |
| 108 | 195.8 | 5.87 | A | Raman and infrared | 24.4 | Ga 73%, Zn 17% |
| 109 | 196.7 | 5.90 | A | Raman and infrared | 13.4 | Ga 60%, Zn 37% |
| 110 | 198.2 | 5.94 | A | Raman and infrared | 17.5 | Ga 75%, Zn 19% |
| 111 | 200.4 | 6.01 | A | Raman and infrared | 15.3 | Ga 64%, Zn 35% |
| 112 | 203.6 | 6.10 | A | Raman and infrared | 17.8 | Ga 54%, Zn 44% |
| 113 | 205.0 | 6.15 | A | Raman and infrared | 22.2 | Ga 53%, Zn 26%, Co 21% |
| 114 | 207.3 | 6.22 | A | Raman and infrared | 27.1 | Ga 60%, Zn 21%, Co 19% |
| 115 | 209.3 | 6.28 | A | Raman and infrared | 16.5 | Ga 56%, Zn 41% |
| 116 | 210.9 | 6.32 | A | Raman and infrared | 20.9 | Ga 79% |
| 117 | 212.7 | 6.38 | A | Raman and infrared | 20.2 | Ga 67%, Zn 20% |
| 118 | 214.3 | 6.43 | A | Raman and infrared | 24.8 | Ga 61%, Zn 26% |
| 119 | 223.1 | 6.69 | A | Raman and infrared | 20.4 | Ga 63%, Co 19%, Zn 18% |
| 120 | 225.6 | 6.76 | A | Raman and infrared | 18.2 | Ga 57%, Zn 23%, Co 20% |
| 121 | 226.7 | 6.80 | A | Raman and infrared | 9.7 | Ga 64%, Zn 28% |
| 122 | 228.4 | 6.85 | A | Raman and infrared | 16.1 | Ga 63%, Zn 31% |
| 123 | 229.4 | 6.88 | A | Raman and infrared | 19.1 | Ga 77%, Zn 17% |
| 124 | 230.7 | 6.92 | A | Raman and infrared | 18.8 | Ga 67%, Zn 22% |
| 125 | 237.3 | 7.11 | A | Raman and infrared | 23.4 | Ga 69%, Zn 21% |
| 126 | 240.7 | 7.22 | A | Raman and infrared | 13.5 | Ga 44%, Co 42% |
| 127 | 247.3 | 7.41 | A | Raman and infrared | 10.3 | Co 48%, Ga 44% |
| 128 | 249.7 | 7.49 | A | Raman and infrared | 14.8 | Ga 61%, Co 28% |
| 129 | 255.3 | 7.65 | A | Raman and infrared | 6.1 | Co 76%, Ga 21% |
| 130 | 258.4 | 7.75 | A | Raman and infrared | 8.7 | Co 61%, Ga 28% |
| 131 | 264.5 | 7.93 | A | Raman and infrared | 9.1 | Co 57%, Ga 37% |
| 132 | 266.5 | 7.99 | A | Raman and infrared | 8.6 | Co 51%, Ga 42% |
| 133 | 271.5 | 8.14 | A | Raman and infrared | 10.8 | Co 49%, Ga 42% |
| 134 | 276.5 | 8.29 | A | Raman and infrared | 9.9 | Ga 49%, Co 48% |
| 135 | 278.2 | 8.34 | A | Raman and infrared | 9.9 | Ga 70%, Co 29% |
| 136 | 282.7 | 8.48 | A | Raman and infrared | 14.2 | Ga 87% |
| 137 | 290.3 | 8.70 | A | Raman and infrared | 8.6 | Ga 58%, Co 40% |
| 138 | 293.7 | 8.80 | A | Raman and infrared | 6.6 | Ga 50%, Co 47% |
| 139 | 297.8 | 8.93 | A | Raman and infrared | 7.9 | Ga 57%, Co 41% |
| 140 | 302.4 | 9.07 | A | Raman and infrared | 8.9 | Ga 62%, Co 36% |
| 141 | 305.1 | 9.15 | A | Raman and infrared | 3.7 | Co 52%, Ga 47% |

The eigenvectors of the lowest and highest modes follow, weighted by mass and of unit length, with one partner of any degenerate set:

| Atom | 19 cm⁻¹ (A) | 27 cm⁻¹ (A) | 35 cm⁻¹ (A) | 302 cm⁻¹ (A) | 305 cm⁻¹ (A) |
| --- | --- | --- | --- | --- | --- |
| Co1 | -0.007 0.004 -0.004 | 0.011 -0.011 -0.015 | -0.001 0.007 -0.008 | 0.357 -0.078 0.259 | 0.081 -0.314 -0.411 |
| Co2 | 0.000 0.010 -0.009 | 0.011 0.027 -0.020 | -0.005 0.032 0.001 | -0.021 -0.199 0.099 | -0.052 0.126 -0.033 |
| Co3 | -0.005 -0.007 0.003 | 0.034 -0.038 0.015 | 0.003 0.002 0.010 | 0.088 0.124 0.079 | -0.024 0.076 0.014 |
| Co4 | 0.011 0.011 0.007 | 0.006 0.011 0.018 | -0.020 0.010 -0.004 | -0.211 -0.122 -0.137 | 0.074 -0.318 -0.330 |
| Ga1 | -0.003 0.051 -0.006 | 0.071 -0.054 -0.017 | 0.006 -0.043 0.013 | -0.002 -0.006 -0.007 | -0.004 0.001 0.007 |
| Ga2 | -0.161 -0.017 0.042 | -0.303 0.050 0.057 | -0.030 0.022 -0.110 | -0.002 0.009 0.006 | -0.003 0.012 0.001 |
| Ga3 | 0.035 0.049 0.062 | 0.024 0.027 0.024 | -0.056 -0.012 -0.087 | 0.000 -0.018 0.000 | 0.028 -0.021 -0.010 |
| Ga4 | 0.021 0.046 0.022 | -0.040 0.133 0.010 | 0.049 0.042 0.023 | 0.002 -0.004 -0.001 | 0.002 -0.004 0.002 |
| Ga5 | -0.172 -0.030 0.129 | 0.224 -0.031 -0.028 | -0.055 0.002 -0.018 | 0.028 -0.103 -0.036 | -0.002 -0.033 -0.005 |
| Ga6 | -0.173 -0.095 0.014 | -0.294 -0.137 -0.050 | 0.004 -0.058 -0.039 | -0.002 0.010 0.006 | 0.010 0.000 0.007 |
| Ga7 | 0.115 0.140 -0.152 | -0.105 -0.204 -0.056 | 0.054 0.056 -0.078 | -0.122 0.107 -0.059 | -0.044 0.029 -0.034 |
| Ga8 | 0.054 0.012 0.011 | 0.056 0.017 0.064 | 0.053 -0.026 -0.042 | 0.005 -0.008 0.008 | 0.000 0.000 0.005 |
| Ga9 | -0.107 0.225 0.001 | 0.103 -0.144 0.000 | -0.045 0.100 -0.016 | -0.061 -0.048 0.119 | -0.016 -0.022 0.026 |
| Ga10 | -0.057 0.113 0.003 | -0.011 0.050 0.008 | 0.110 -0.181 0.052 | 0.042 0.008 0.085 | 0.003 0.001 0.022 |
| Ga11 | 0.070 -0.112 -0.012 | -0.002 0.075 0.001 | -0.118 0.266 -0.005 | 0.075 0.030 -0.124 | -0.009 0.007 -0.016 |
| Ga12 | 0.116 -0.232 0.007 | -0.057 0.130 -0.009 | 0.075 -0.108 -0.033 | -0.229 -0.124 -0.308 | 0.067 0.029 -0.006 |
| Ga13 | 0.039 0.020 0.005 | -0.043 -0.044 0.009 | 0.099 0.084 -0.023 | -0.009 0.012 0.021 | -0.199 0.337 0.476 |
| Ga14 | 0.098 0.017 -0.073 | -0.035 0.025 -0.013 | -0.339 0.006 0.040 | -0.019 0.071 0.020 | -0.002 0.088 0.011 |
| Ga15 | -0.028 0.027 0.012 | -0.011 -0.034 0.030 | 0.092 -0.040 -0.003 | -0.012 -0.002 0.044 | 0.002 -0.006 0.049 |
| Ga16 | -0.038 0.001 -0.057 | 0.008 0.013 0.002 | 0.062 0.048 0.125 | -0.031 0.063 -0.047 | 0.000 0.072 -0.032 |
| Ga17 | -0.070 0.091 0.021 | -0.053 0.100 0.046 | -0.002 0.002 0.041 | 0.010 -0.002 0.017 | 0.003 0.000 0.013 |
| Ga18 | 0.128 -0.213 0.005 | 0.127 -0.249 0.063 | 0.088 -0.065 -0.015 | 0.000 0.000 -0.021 | 0.001 -0.001 -0.004 |
| Ga19 | -0.110 -0.012 -0.057 | -0.127 0.046 -0.075 | -0.056 -0.018 0.053 | -0.011 0.002 -0.013 | 0.000 0.003 0.009 |
| Ga20 | 0.044 0.085 0.064 | 0.007 0.050 0.035 | -0.114 -0.116 -0.068 | 0.031 -0.062 -0.042 | -0.029 0.008 0.003 |
| Ga21 | -0.155 -0.020 0.098 | 0.179 -0.024 -0.018 | -0.056 -0.005 0.045 | 0.023 -0.033 -0.006 | -0.002 0.090 0.026 |
| Ga22 | -0.102 -0.136 -0.086 | 0.093 0.064 -0.027 | -0.026 -0.035 -0.010 | -0.009 0.019 0.011 | 0.009 -0.003 0.000 |
| Ga23 | -0.042 -0.060 0.007 | 0.013 -0.080 -0.046 | -0.009 -0.105 0.051 | -0.004 0.007 -0.002 | 0.000 -0.002 -0.003 |
| Ga24 | 0.108 0.125 -0.116 | -0.070 -0.163 0.077 | 0.024 0.046 0.048 | -0.023 0.034 -0.013 | 0.030 -0.036 0.015 |
| Ga25 | -0.124 0.227 -0.007 | 0.122 -0.228 -0.010 | -0.011 0.035 0.029 | -0.052 -0.020 0.087 | 0.008 0.012 -0.027 |
| Ga26 | -0.040 0.148 -0.001 | -0.006 0.020 0.007 | 0.103 -0.246 -0.013 | 0.204 0.098 0.319 | 0.100 0.038 0.046 |
| Ga27 | 0.078 -0.093 -0.006 | -0.022 0.042 -0.002 | -0.165 0.256 0.028 | 0.048 0.031 -0.097 | -0.018 -0.034 0.037 |
| Ga28 | -0.048 -0.025 -0.011 | 0.075 0.006 -0.045 | -0.115 -0.026 0.009 | -0.095 0.178 -0.241 | 0.039 -0.080 0.103 |
| Ga29 | 0.115 -0.219 -0.018 | 0.003 0.016 0.018 | 0.050 -0.088 0.054 | -0.077 -0.030 -0.099 | -0.015 -0.009 -0.007 |
| Ga30 | 0.032 0.018 -0.003 | -0.021 -0.021 -0.011 | 0.111 0.123 -0.020 | 0.016 -0.027 -0.034 | 0.013 -0.030 -0.040 |
| Ga31 | 0.061 0.029 -0.130 | -0.062 0.037 -0.057 | -0.152 0.009 0.126 | -0.026 0.138 0.053 | 0.002 -0.063 -0.017 |
| Ga32 | -0.006 -0.009 0.090 | 0.035 0.086 0.042 | 0.056 0.114 -0.153 | 0.087 -0.091 0.020 | -0.053 0.054 -0.029 |
| Zn1 | -0.074 0.019 -0.047 | 0.009 0.032 -0.068 | 0.232 0.037 0.014 | -0.011 0.052 -0.022 | 0.000 -0.021 0.005 |
| Zn2 | -0.138 0.143 0.001 | -0.260 0.240 -0.022 | -0.041 -0.023 0.009 | 0.001 0.007 0.014 | 0.000 0.002 -0.005 |
| Zn3 | 0.076 -0.070 0.013 | 0.041 0.029 0.007 | 0.018 -0.018 -0.009 | 0.016 0.000 -0.040 | -0.004 -0.005 0.051 |
| Zn4 | 0.053 -0.111 -0.019 | 0.022 -0.050 -0.064 | 0.026 -0.117 0.022 | -0.007 -0.002 -0.012 | 0.001 -0.002 0.003 |
| Zn5 | 0.143 0.016 0.093 | -0.135 -0.028 -0.028 | 0.072 0.011 0.045 | 0.039 -0.025 0.033 | 0.004 0.034 -0.021 |
| Zn6 | -0.075 -0.128 -0.083 | 0.098 0.050 0.027 | -0.043 -0.068 -0.055 | -0.052 0.069 0.056 | -0.030 0.013 0.009 |
| Zn7 | -0.014 0.003 0.010 | 0.057 0.011 0.018 | -0.189 -0.094 -0.002 | 0.005 -0.012 0.017 | 0.012 -0.027 0.027 |
| Zn8 | -0.032 -0.040 0.068 | 0.038 0.065 -0.048 | 0.109 0.225 -0.068 | 0.010 -0.032 0.013 | 0.029 -0.035 0.010 |
| Zn9 | 0.029 -0.061 0.013 | -0.060 0.063 0.020 | -0.067 0.046 0.012 | 0.004 0.002 -0.019 | -0.001 0.002 0.000 |
| Zn10 | 0.132 0.012 0.107 | -0.034 -0.045 0.073 | 0.083 0.001 0.039 | 0.016 -0.036 0.025 | 0.000 -0.012 0.003 |
| Zn11 | 0.102 0.050 0.019 | 0.118 0.111 0.047 | 0.036 -0.030 -0.011 | 0.002 -0.007 0.006 | 0.004 -0.001 0.000 |
| Zn12 | 0.132 -0.009 -0.024 | 0.176 -0.028 0.010 | 0.107 -0.060 -0.001 | -0.001 -0.006 -0.011 | -0.008 0.009 -0.009 |

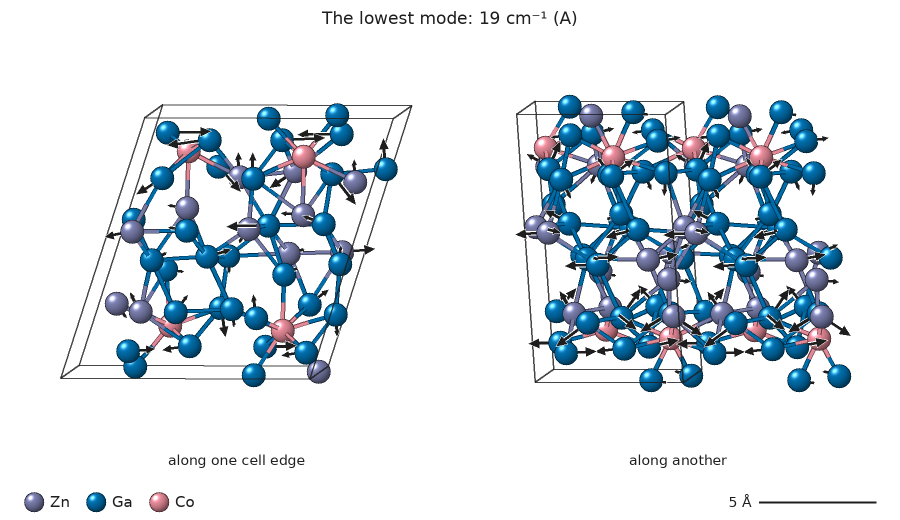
The lowest mode of ordering F2-567 (P1), at 19 cm⁻¹ (A). Its kinetic energy and motion: Ga 79%, Zn 20%. The arrows give the atoms' displacements, much enlarged and seen along two edges of the cell. Those under 15% of the largest are left out.

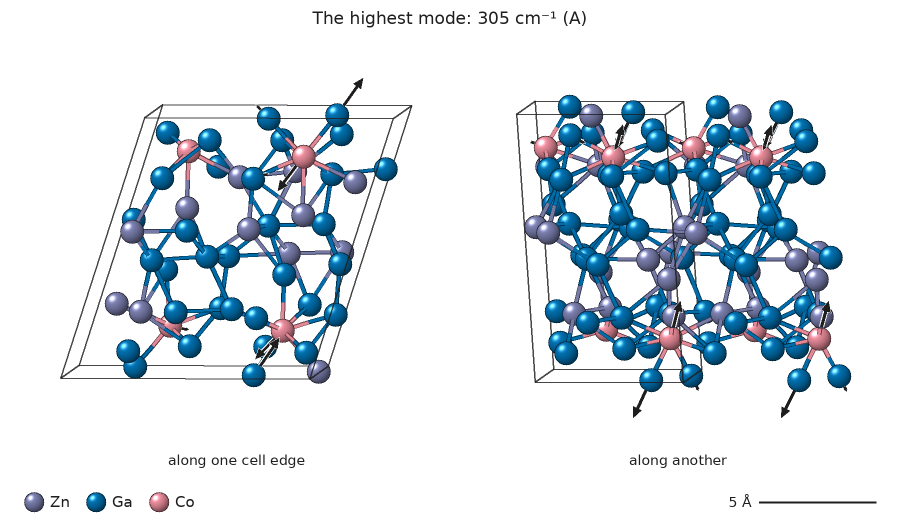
The highest mode of ordering F2-567 (P1), at 305 cm⁻¹ (A). Its kinetic energy and motion: Co 52%, Ga 47%. The arrows give the atoms' displacements, much enlarged and seen along two edges of the cell. Those under 15% of the largest are left out.

#### Convergence and error bars

To test the settings, a mode was frozen in, by 0.03 Å for the atom that moves most, in both senses. The table has its normal coordinate Q in Å √amu, and the returned forces projected on it, in eV/(Å √amu). The frequency is 521.47 times the root of (F₋ − F₊)/2Q.

| Mode | k-mesh | Cutoff (eV) | Q | F₊ | F₋ | cm⁻¹ |
| --- | --- | --- | --- | --- | --- | --- |
| 19 cm⁻¹ (A) | 6×4×3 | 500 | 0.96643 | -0.001513 | 0.001207 | 19.56 |
| 19 cm⁻¹ (A) | 8×5×5 | 500 | 0.96643 | -0.000679 | 0.001992 | 19.38 |
| 19 cm⁻¹ (A) | 6×4×3 | 650 | 0.96643 | -0.001505 | 0.001215 | 19.56 |
| 305 cm⁻¹ (A) | 6×4×3 | 500 | 0.40614 | -0.138445 | 0.141449 | 306.11 |
| 305 cm⁻¹ (A) | 8×5×5 | 500 | 0.40614 | -0.137614 | 0.141984 | 305.95 |
| 305 cm⁻¹ (A) | 6×4×3 | 650 | 0.40614 | -0.138460 | 0.141458 | 306.12 |

So the mode at 19 cm⁻¹ (A) moves by 0.18 for the finer mesh, 0.00 for the higher cutoff, 0.44 for freezing the mode in place of single atoms and 0.09 for the noise in the force constants, which add in quadrature to ±0.5 cm⁻¹.

So the mode at 305 cm⁻¹ (A) moves by 0.16 for the finer mesh, 0.01 for the higher cutoff, 0.97 for freezing the mode in place of single atoms and 0.02 for the noise in the force constants, which add in quadrature to ±1.0 cm⁻¹.

The error bars are numerical, and rounded up. They leave out the functional's own error, which is usually the larger, and all effects of temperature.

#### Against the learned potential

The search kept no frequencies for this cell, so they can't be compared.

```
Our DFT code, r²SCAN+rVV10, a relaxation of the cell and the atoms: 48 atoms (P1 at rest), 6×4×3 k-points, 500 eV, 3.1 min on one NVIDIA H100 GPU
Our DFT code, r²SCAN+rVV10, the forces and stress at rest: 48 atoms (P1 at rest), 6×4×3 k-points, 500 eV, 22 s on one NVIDIA H100 GPU
Our DFT code, r²SCAN+rVV10, the forces of a displaced cell: 48 atoms (P1 at rest), 6×4×3 k-points, 500 eV, 21 s (median of 288 runs) on one NVIDIA H100 GPU
Our DFT code, r²SCAN+rVV10, the forces of a frozen mode: 48 atoms (P1 at rest), 6×4×3 k-points, 500 eV, 22 s (median of 4 runs) on one NVIDIA H100 GPU
Our DFT code, r²SCAN+rVV10, the forces of a frozen mode: 48 atoms (P1 at rest), 8×5×5 k-points, 500 eV, 43 s (median of 4 runs) on one NVIDIA H100 GPU
Our DFT code, r²SCAN+rVV10, the forces of a frozen mode: 48 atoms (P1 at rest), 6×4×3 k-points, 650 eV, 31 s (median of 4 runs) on one NVIDIA H100 GPU
Our DFT code, r²SCAN+rVV10, a relaxation of the cell and the atoms: 48 atoms (P1 at rest), 6×4×3 k-points, 500 eV, 4.6 min on one NVIDIA GB200 GPU
Our DFT code, r²SCAN+rVV10, the forces and stress at rest: 48 atoms (P1 at rest), 6×4×3 k-points, 500 eV, 17 s on one NVIDIA GB200 GPU
Our DFT code, r²SCAN+rVV10, the forces of a displaced cell: 48 atoms (P1 at rest), 6×4×3 k-points, 500 eV, 16 s (median of 288 runs) on one NVIDIA GB200 GPU
Our DFT code, r²SCAN+rVV10, the forces of a frozen mode: 48 atoms (P1 at rest), 6×4×3 k-points, 500 eV, 16 s (median of 4 runs) on one NVIDIA GB200 GPU
Our DFT code, r²SCAN+rVV10, the forces of a frozen mode: 48 atoms (P1 at rest), 8×5×5 k-points, 500 eV, 36 s (median of 4 runs) on one NVIDIA GB200 GPU
Our DFT code, r²SCAN+rVV10, the forces of a frozen mode: 48 atoms (P1 at rest), 6×4×3 k-points, 650 eV, 24 s (median of 4 runs) on one NVIDIA GB200 GPU
```

### Limits

Only Γ was calculated, so these modes say nothing of distortions that enlarge the cell. They are harmonic, at 0 K.
